# Simulated properties of NaCuAgAuO2, polymorph F1 (part 1 of 2)

The nominal charges in NaCuAgAuO2 are Na +1, Cu +1, Ag +1, Au +1 and O -2. A structure search gave the polymorphs and their orderings their names. “The learned potential” is the interatomic potential of that search. PET-MAD and PET-OMat are open learned potentials, and are named wherever they're used. Our DFT code, like VASP, is a plane-wave DFT code. These logs supplement a report on the compound, whose other calculations supply the inputs that aren't derived here.

F1-1, one ordering of polymorph F1, as relaxed in r²SCAN+rVV10 with no U, in fractional coordinates:
P21/m; a 5.995, b 2.813, c 18.756, α 90.0, β 90.7, γ 90.0
Na 2e 0.905 0.250 0.301
Na 2e 0.370 0.250 0.570
Cu 2e 0.601 0.750 0.716
Cu 2e 0.867 0.250 0.567
Ag 2e 0.124 0.750 0.160
Ag 2e 0.635 0.750 0.165
Au 2e 0.873 0.250 0.055
Au 2e 0.381 0.250 0.056
O 2e 0.813 0.250 0.724
O 2e 0.066 0.750 0.578
O 2e 0.389 0.250 0.711
O 2e 0.668 0.750 0.557
Na has 5 or 6 O at 2.26–2.65 Å; Cu has 4 O at 1.85–1.90 Å; Ag has 1 O at 2.20–2.32 Å.
By those neighbours, the Na polyhedra share edges with one another and form chains; the Cu polyhedra share edges with one another and form chains; no two Ag share an anion; no two Au share an anion. All the bonds between cations and anions together form isolated groups and sheets.

F1-19, an ordering of polymorph F1, as relaxed in r²SCAN+rVV10 with no U, in fractional coordinates:
P1; a 5.625, b 6.597, c 18.847, α 89.3, β 90.0, γ 64.9
Na 0.041 0.660 0.693
Na 0.695 0.848 0.296
Na 0.928 0.383 0.565
Na 0.307 0.123 0.426
Na 0.541 0.659 0.693
Na 0.807 0.123 0.424
Na 0.194 0.849 0.296
Na 0.428 0.383 0.565
Cu 0.676 0.886 0.562
Cu 0.941 0.355 0.278
Cu 0.294 0.153 0.712
Cu 0.059 0.620 0.427
Cu 0.176 0.886 0.562
Cu 0.794 0.153 0.712
Cu 0.559 0.620 0.428
Cu 0.442 0.355 0.279
Ag 0.680 0.879 0.835
Ag 0.059 0.621 0.155
Ag 0.925 0.391 0.830
Ag 0.933 0.373 0.050
Ag 0.808 0.117 0.161
Ag 0.177 0.883 0.835
Ag 0.557 0.627 0.155
Ag 0.424 0.392 0.830
Au 0.309 0.115 0.158
Au 0.682 0.877 0.051
Au 0.302 0.135 0.938
Au 0.055 0.629 0.940
Au 0.180 0.877 0.051
Au 0.802 0.136 0.939
Au 0.434 0.373 0.051
Au 0.556 0.628 0.940
O 0.649 0.942 0.719
O 0.327 0.085 0.552
O 0.709 0.819 0.416
O 0.299 0.142 0.283
O 0.938 0.366 0.708
O 0.026 0.686 0.573
O 0.908 0.421 0.438
O 0.087 0.566 0.271
O 0.149 0.942 0.719
O 0.827 0.085 0.551
O 0.210 0.819 0.416
O 0.796 0.143 0.285
O 0.437 0.366 0.708
O 0.526 0.686 0.573
O 0.408 0.421 0.438
O 0.585 0.566 0.271
Na has 5 or 6 O at 2.25–2.70 Å; Cu has 4 O at 1.85–1.90 Å; Ag has 0 or 1 O at 2.20–2.35 Å; Au has 0 or 1 O at 2.35 Å.
By those neighbours, the Na polyhedra share edges with one another and form chains; the Cu polyhedra share edges with one another and form chains; no two Ag share an anion; no two Au share an anion. All the bonds between cations and anions together form isolated groups and sheets.

A calculation below may use another cell or other axes, or relax the structure again.

## The Hubbard U of NaCuAgAuO2, polymorph F1

Semilocal functionals spread the electrons of a partly filled d or f shell too far, because each electron partly repels itself. DFT+U adds a penalty on fractional occupations of that shell, and its strength U has to come from somewhere. Here it is calculated in two ways, in VASP 6.6.1 with r²SCAN.

The structure is state F1-1 of polymorph F1. These are its lattice vectors in Å, and its atoms with their fractional coordinates:

```
   0.0000   -2.8132    0.0000
  -5.9946    0.0000    0.0023
   0.2098    0.0000  -18.7550
1 O 0.2500 0.1874 0.2756
2 O 0.7500 0.9338 0.4220
3 O 0.2500 0.0662 0.5780
4 O 0.7500 0.8126 0.7244
5 O 0.2500 0.6109 0.2887
6 O 0.7500 0.3320 0.4429
7 O 0.2500 0.6680 0.5571
8 O 0.7500 0.3891 0.7113
9 Na 0.2500 0.0953 0.6986
10 Na 0.7500 0.9047 0.3014
11 Na 0.2500 0.6297 0.4297
12 Na 0.7500 0.3703 0.5703
13 Cu 0.7500 0.3986 0.2836
14 Cu 0.2500 0.1332 0.4330
15 Cu 0.2500 0.6014 0.7164
16 Cu 0.7500 0.8668 0.5670
17 Ag 0.7500 0.8760 0.8403
18 Ag 0.2500 0.1240 0.1597
19 Ag 0.7500 0.3649 0.8346
20 Ag 0.2500 0.6351 0.1654
21 Au 0.2500 0.1270 0.9447
22 Au 0.7500 0.8730 0.0553
23 Au 0.2500 0.6191 0.9437
24 Au 0.7500 0.3809 0.0563
```

### The U that matches a hybrid functional

A hybrid functional removes part of the same self-interaction error as a U does, with no parameter for each element. So one way to fix U is to ask at which value r²SCAN+U leaves the same moment on the open shell as HSE06 does. That moment measures how far the shell's electrons are shared with its neighbours. All these runs have the cell of 24 atoms, a 5×2×1 k-mesh and a cutoff of 500 eV, so that they can be compared directly. The U has Dudarev's form, in which it stands for U − J. Every run starts from the orbitals at U = 4 eV, directly or through its neighbours in U, and is restarted if it doesn't settle, sometimes from free atoms. The inputs shown are excerpts, and the cycles shown are the last start's last. HSE06 has PRECFOCK = Fast. In the tables of moments, ion 13 is Cu, ion 14 is Cu, ion 15 is Cu, ion 16 is Cu.

#### r²SCAN+U at U = 0 eV

```
DAV:  12    -0.400407542610E+03   -0.54343E-04   -0.27654E-04  5376   0.170E-01    0.745E-02
DAV:  13    -0.400407544238E+03   -0.16280E-05   -0.27641E-05  2872   0.154E-01
   1 F= -.40040754E+03 E0= -.40038617E+03  d E =-.427582E-01  mag=     1.5177

 magnetization (x)
# of ion       s       p       d       f       tot
   13       -0.006  -0.010   0.506  -0.000   0.490
   14       -0.000   0.000   0.010  -0.000   0.010
   15       -0.006  -0.010   0.506  -0.000   0.490
   16       -0.000   0.000   0.010  -0.000   0.010
```

| Spin | Highest filled level (eV) | Lowest empty level (eV) |
| --- | --- | --- |
| 1 | 5.4463 | 5.5022 |
| 2 | 5.4090 | 5.4823 |

The number of filled bands differs between k-points. A band crosses the Fermi level on this mesh, so there is no gap.

#### r²SCAN+U at U = 2 eV

```
DAV:  14    -0.397205976560E+03   -0.26265E-04   -0.28210E-04  5800   0.428E-01    0.450E-02
DAV:  15    -0.397205957355E+03    0.19205E-04   -0.81514E-05  3944   0.146E-01
   1 F= -.39720596E+03 E0= -.39718602E+03  d E =-.398744E-01  mag=     1.5520

 magnetization (x)
# of ion       s       p       d       f       tot
   13       -0.005  -0.008   0.576  -0.000   0.563
   14       -0.000  -0.000   0.000  -0.000   0.000
   15       -0.005  -0.008   0.576  -0.000   0.563
   16       -0.000  -0.000   0.000  -0.000   0.000
```

| Spin | Highest filled level (eV) | Lowest empty level (eV) |
| --- | --- | --- |
| 1 | 5.4196 | 5.4512 |
| 2 | 5.3843 | 5.4553 |

The number of filled bands differs between k-points. A band crosses the Fermi level on this mesh, so there is no gap.

#### r²SCAN+U at U = 4 eV

```
ENCUT = 500
LASPH = True
LMAXMIX = 6
EDIFF = 2.4e-05
ISMEAR = 0
SIGMA = 0.1
ISPIN = 2
LDAU = True
LDAUTYPE = 2
LDAUL = -1 -1 2 -1 -1
LDAUU = 0 0 4 0 0
LDAUJ = 0 0 0 0 0
METAGGA = R2SCAN
ISTART = 0
ICHARG = 2
```

```
DAV:  23    -0.394178512546E+03    0.43926E-04   -0.72160E-05  3488   0.210E-01    0.158E-02
DAV:  24    -0.394178518025E+03   -0.54783E-05   -0.89924E-05  3712   0.971E-02
   1 F= -.39417852E+03 E0= -.39415862E+03  d E =-.398037E-01  mag=     1.5821

 magnetization (x)
# of ion       s       p       d       f       tot
   13       -0.003  -0.005   0.639  -0.000   0.630
   14       -0.000  -0.000   0.000  -0.000   0.000
   15       -0.003  -0.005   0.639  -0.000   0.630
   16       -0.000  -0.000   0.000  -0.000   0.000
```

| Spin | Highest filled level (eV) | Lowest empty level (eV) |
| --- | --- | --- |
| 1 | 5.4021 | 5.4226 |
| 2 | 5.3761 | 5.4427 |

The number of filled bands differs between k-points. A band crosses the Fermi level on this mesh, so there is no gap.

#### r²SCAN+U at U = 6 eV

```
DAV:  14    -0.391328709617E+03   -0.40780E-04   -0.14349E-04  4056   0.145E-01    0.389E-02
DAV:  15    -0.391328712798E+03   -0.31813E-05   -0.26902E-05  2816   0.120E-01
   1 F= -.39132871E+03 E0= -.39130761E+03  d E =-.422122E-01  mag=     1.6173

 magnetization (x)
# of ion       s       p       d       f       tot
   13       -0.002  -0.003   0.705  -0.000   0.700
   14       -0.000  -0.000  -0.000  -0.000  -0.000
   15       -0.002  -0.003   0.705  -0.000   0.700
   16       -0.000  -0.000  -0.000  -0.000  -0.000
```

| Spin | Highest filled level (eV) | Lowest empty level (eV) |
| --- | --- | --- |
| 1 | 5.3867 | 5.3991 |
| 2 | 5.3611 | 5.4213 |

The number of filled bands differs between k-points. A band crosses the Fermi level on this mesh, so there is no gap.

#### r²SCAN+U at U = 8 eV

```
DAV:  14    -0.388659967755E+03   -0.73377E-04   -0.50952E-04  6232   0.230E-01    0.329E-02
DAV:  15    -0.388659980702E+03   -0.12948E-04   -0.26141E-05  2856   0.114E-01
   1 F= -.38865998E+03 E0= -.38863801E+03  d E =-.439375E-01  mag=     1.6694

 magnetization (x)
# of ion       s       p       d       f       tot
   13       -0.001  -0.001   0.768  -0.000   0.766
   14        0.000   0.000   0.000  -0.000   0.000
   15       -0.001  -0.001   0.768  -0.000   0.766
   16        0.000   0.000   0.000  -0.000   0.000
```

| Spin | Highest filled level (eV) | Lowest empty level (eV) |
| --- | --- | --- |
| 1 | 4.8602 | 5.3703 |
| 2 | 5.3348 | 5.3973 |

The number of filled bands differs between k-points. A band crosses the Fermi level on this mesh, so there is no gap.

#### r²SCAN+U at U = 10 eV

```
DAV:  13    -0.386163438992E+03   -0.10393E-03   -0.44897E-04  6392   0.264E-01    0.717E-02
DAV:  14    -0.386163438003E+03    0.98892E-06   -0.18649E-04  5280   0.191E-01
   1 F= -.38616344E+03 E0= -.38614178E+03  d E =-.433142E-01  mag=     1.7184

 magnetization (x)
# of ion       s       p       d       f       tot
   13        0.001   0.001   0.819  -0.000   0.820
   14       -0.000  -0.000  -0.001  -0.000  -0.002
   15        0.001   0.001   0.819  -0.000   0.820
   16       -0.000  -0.000  -0.001  -0.000  -0.002
```

| Spin | Highest filled level (eV) | Lowest empty level (eV) |
| --- | --- | --- |
| 1 | 4.8476 | 5.3473 |
| 2 | 5.3118 | 5.3772 |

The number of filled bands differs between k-points. A band crosses the Fermi level on this mesh, so there is no gap.

#### HSE06

```
ENCUT = 500
LASPH = True
LMAXMIX = 6
EDIFF = 9.6e-05
ISMEAR = 0
SIGMA = 0.1
ISPIN = 2
GGA = PE
LHFCALC = True
HFSCREEN = 0.20787
PRECFOCK = Fast
ISTART = 1
ICHARG = 0
```

```
DAV:  11    -0.911753966912E+02    0.28385E-03   -0.46337E-04  4448   0.303E-01    0.587E-01
DAV:  12    -0.911754017893E+02   -0.50981E-05   -0.53421E-04  4176   0.240E-01
   1 F= -.91175402E+02 E0= -.91166096E+02  d E =-.186121E-01  mag=     1.8771

 magnetization (x)
# of ion       s       p       d       f       tot
   13       -0.004  -0.006   0.630   0.000   0.620
   14        0.000   0.000   0.001  -0.000   0.001
   15       -0.004  -0.006   0.630   0.000   0.620
   16        0.000   0.000   0.001  -0.000   0.001
```

| Spin | Highest filled level (eV) | Lowest empty level (eV) |
| --- | --- | --- |
| 1 | 5.4051 | 5.5433 |
| 2 | 5.3709 | 5.5480 |

The number of filled bands differs between k-points. A band crosses the Fermi level on this mesh, so there is no gap.

#### Matching

Every run is a metal, so the gap fixes no U.

Cu's mean moment is 0.3155 μB in HSE06, and 0.2880 and 0.3195 at U = 2 and 4 eV. So U = 2 + 2 × (0.3155 − 0.2880) / (0.3195 − 0.2880) = 3.75 eV. Atom by atom the same working gives 3.71, 1.80, 3.71, 1.80, and those that match have a standard deviation of 0.96 eV. The moment changes by 0.0158 μB per eV there, so its last printed digit is worth 0.06 eV. In quadrature these give ± 0.96 eV, which is numerical only.

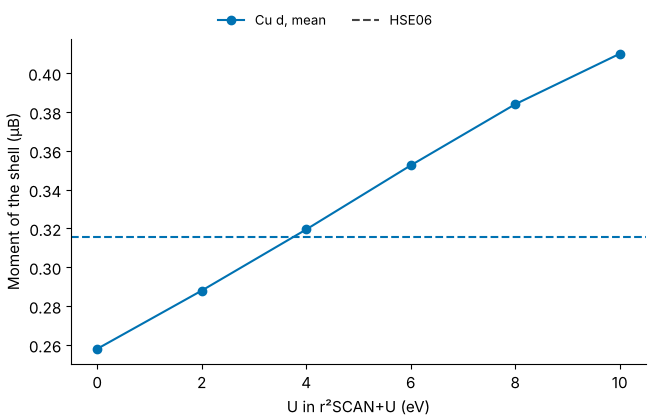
The open shell's moment in r²SCAN+U against U. The dashed lines are HSE06's values on the same cell and k-mesh.

### Linear response

The exact energy is straight between whole numbers of electrons, and a semilocal functional's is curved. DFT+U assumes that the same should hold for one shell. Linear response measures that curvature. The levels of one atom's shell are lowered by a small amount α, and the shell's electrons N are counted. With the density held the answer is χ₀ = dN/dα, which comes from the orbitals mixing anew, and in a metal also from their refilling. Once the density is self-consistent it is χ, which the electrons' repulsion has made smaller. Then U = 1/χ − 1/χ₀. In VASP the shift is LDAUTYPE = 3, whose LDAUU and LDAUJ lower the two spins' levels. It can't be joined with a U, so the state that answers is plain r²SCAN's. A meta-GGA's potential depends on the kinetic-energy density too, so that is held along with the density. The occupation matrices are held with them, which is why the bare count is read from the table of charges. Only the shifted atom's own answer is inverted, and not the matrix over all sites.

#### Cu (atom 13), in a cell of 24 atoms

The cell is the primitive one, which puts the shifted atom's nearest image 2.81 Å away, and the k-mesh is 10×5×2. The shifted atom is made a species of its own, so these outputs number the ions anew, with it as ion 1. Of the other Cu, ion 22 lies 3.53 Å from it, ion 23 lies 8.32 Å from it, ion 24 lies 5.98 Å from it.

The main lines of the ground state's input and its cycles, both from its last start if it needed several, the shell's occupation matrix for each spin, and the charges and moments:

```
ENCUT = 500
LASPH = True
LMAXMIX = 6
EDIFF = 4.800000000000001e-07
ISMEAR = 0
SIGMA = 0.1
ISPIN = 2
METAGGA = R2SCAN
LDAU = True
LDAUTYPE = 3
LDAUL = 2 -1 -1 -1 -1 2
LDAUU = 0 0 0 0 0 0
LDAUJ = 0 0 0 0 0 0
ISTART = 0
ICHARG = 2
```

```
       N       E                     dE             d eps       ncg     rms          rms(c)
DAV:   1     0.990937937838E+04    0.99094E+04   -0.14320E+05 27032   0.299E+03
DAV:   2     0.192449250024E+04   -0.79849E+04   -0.77570E+04 28472   0.149E+03
DAV:   3    -0.814567930887E+02   -0.20059E+04   -0.18756E+04 41280   0.867E+02
DAV:   4    -0.488800875018E+03   -0.40734E+03   -0.37441E+03 49984   0.469E+02
DAV:   5    -0.544462309563E+03   -0.55661E+02   -0.51168E+02 50184   0.184E+02
DAV:   6    -0.554258566187E+03   -0.97963E+01   -0.91390E+01 50688   0.734E+01    0.482E+01
DAV:   7    -0.408879020058E+03    0.14538E+03   -0.14207E+02 44432   0.127E+02    0.397E+01
DAV:   8    -0.400686609115E+03    0.81924E+01   -0.71503E+01 46792   0.113E+02    0.158E+01
DAV:   9    -0.400538787361E+03    0.14782E+00   -0.10891E+01 48688   0.550E+01    0.149E+01
DAV:  10    -0.400447056779E+03    0.91731E-01   -0.54438E+00 45712   0.389E+01    0.110E+01
DAV:  11    -0.400508923620E+03   -0.61867E-01   -0.18616E+00 37984   0.289E+01    0.660E+00
DAV:  12    -0.400528043475E+03   -0.19120E-01   -0.10264E+00 48328   0.215E+01    0.303E+00
DAV:  13    -0.400531206590E+03   -0.31631E-02   -0.37088E-01 49144   0.109E+01    0.147E+00
DAV:  14    -0.400528240812E+03    0.29658E-02   -0.12963E-01 48200   0.640E+00    0.995E-01
DAV:  15    -0.400528113448E+03    0.12736E-03   -0.22578E-02 46792   0.315E+00    0.682E-01
DAV:  16    -0.400526106956E+03    0.20065E-02   -0.22945E-02 46248   0.225E+00    0.393E-01
DAV:  17    -0.400525733311E+03    0.37364E-03   -0.98553E-03 47400   0.146E+00    0.235E-01
DAV:  18    -0.400525815044E+03   -0.81733E-04   -0.44516E-03 47568   0.135E+00    0.128E-01
DAV:  19    -0.400525715027E+03    0.10002E-03   -0.11064E-03 46584   0.579E-01    0.934E-02
DAV:  20    -0.400525686933E+03    0.28094E-04   -0.24676E-04 49680   0.256E-01    0.530E-02
DAV:  21    -0.400525676927E+03    0.10006E-04   -0.74847E-05 45256   0.217E-01    0.244E-02
DAV:  22    -0.400525684972E+03   -0.80458E-05   -0.40947E-05 45128   0.109E-01    0.167E-02
DAV:  23    -0.400525688541E+03   -0.35684E-05   -0.97683E-06 38376   0.701E-02    0.709E-03
DAV:  24    -0.400525688233E+03    0.30822E-06   -0.22281E-06 25920   0.230E-02
   1 F= -.40052569E+03 E0= -.40051228E+03  d E =-.268066E-01  mag=     1.2732
```

```
spin component  1
  0.8795 -0.0054  0.0000  0.0000  0.0000
 -0.0054  0.9517  0.0000  0.0000  0.0000
  0.0000  0.0000  0.9080  0.0072 -0.0041
  0.0000  0.0000  0.0072  0.9496  0.0013
  0.0000  0.0000 -0.0041  0.0013  0.9584
spin component  2
  0.4527 -0.0520  0.0000  0.0000  0.0000
 -0.0520  0.9432  0.0000  0.0000  0.0000
  0.0000  0.0000  0.8922  0.0097 -0.0055
  0.0000  0.0000  0.0097  0.9457  0.0019
  0.0000  0.0000 -0.0055  0.0019  0.9575
```

```
 total charge
# of ion       s       p       d       f       tot
    1        2.269   6.493   8.812   0.017  17.590
   22        2.289   6.563   8.762   0.023  17.637
   23        2.269   6.493   8.812   0.017  17.590
   24        2.289   6.563   8.762   0.023  17.637

 magnetization (x)
# of ion       s       p       d       f       tot
    1       -0.005  -0.009   0.456  -0.000   0.441
   22        0.000   0.000  -0.001  -0.000  -0.001
   23       -0.005  -0.009   0.456  -0.000   0.441
   24        0.000   0.000  -0.001  -0.000  -0.001
```

The two traces add to 4.6472 + 4.1913 = 8.8385 d electrons. The table of charges is a slightly different projection, and has 8.812. A run with the density held has this input, and a self-consistent one ICHARG = 1 in place of 11:

```
ENCUT = 500
LASPH = True
LMAXMIX = 6
EDIFF = 4.800000000000001e-07
ISMEAR = 0
SIGMA = 0.1
ISPIN = 2
METAGGA = R2SCAN
LDAU = True
LDAUTYPE = 3
LDAUL = 2 -1 -1 -1 -1 2
LDAUU = 0.1 0.0 0.0 0.0 0.0 0.0
LDAUJ = 0.1 0.0 0.0 0.0 0.0 0.0
ISTART = 1
ICHARG = 11
```

With the density held, and LDAUU = 0 and LDAUJ = 0, which should give back the ground state:

```
DAV:   5    -0.400525691347E+03   -0.22381E-07   -0.22980E-07 15840   0.660E-03
DAV:   6    -0.400525691365E+03   -0.18146E-07   -0.17699E-07 15752   0.546E-03
   1 F= -.40052569E+03 E0= -.40051229E+03  d E =-.267964E-01  mag=     1.2732

 total charge
# of ion       s       p       d       f       tot
    1        2.269   6.493   8.812   0.017  17.590
   22        2.289   6.563   8.762   0.023  17.637
   23        2.269   6.493   8.812   0.017  17.590
   24        2.289   6.563   8.762   0.023  17.637

 magnetization (x)
# of ion       s       p       d       f       tot
    1       -0.005  -0.009   0.456  -0.000   0.441
   22        0.000   0.000  -0.001  -0.000  -0.001
   23       -0.005  -0.009   0.456  -0.000   0.441
   24        0.000   0.000  -0.001  -0.000  -0.001
```

With the density held, and LDAUU = 0.1 and LDAUJ = 0.1:

```
DAV:   5    -0.401410754009E+03   -0.10725E-06   -0.10712E-06 15768   0.116E-02
DAV:   6    -0.401410754084E+03   -0.75670E-07   -0.75615E-07 15704   0.913E-03
   1 F= -.40141075E+03 E0= -.40139707E+03  d E =-.273712E-01  mag=     1.2732

 total charge
# of ion       s       p       d       f       tot
    1        2.268   6.493   8.836   0.017  17.614
   22        2.289   6.563   8.761   0.023  17.636
   23        2.269   6.493   8.811   0.017  17.589
   24        2.289   6.563   8.761   0.023  17.636

 magnetization (x)
# of ion       s       p       d       f       tot
    1       -0.005  -0.009   0.456  -0.000   0.441
   22        0.000   0.000  -0.001  -0.000  -0.001
   23       -0.005  -0.009   0.455  -0.000   0.441
   24        0.000   0.000  -0.001  -0.000  -0.001
```

With the density held, and LDAUU = -0.1 and LDAUJ = -0.1:

```
DAV:   5    -0.399643042470E+03   -0.11452E-06   -0.11513E-06 15872   0.119E-02
DAV:   6    -0.399643042552E+03   -0.82480E-07   -0.82250E-07 15744   0.951E-03
   1 F= -.39964304E+03 E0= -.39962973E+03  d E =-.266304E-01  mag=     1.2732

 total charge
# of ion       s       p       d       f       tot
    1        2.269   6.493   8.788   0.017  17.566
   22        2.289   6.563   8.764   0.023  17.638
   23        2.269   6.493   8.813   0.017  17.591
   24        2.289   6.563   8.763   0.023  17.638

 magnetization (x)
# of ion       s       p       d       f       tot
    1       -0.005  -0.009   0.457  -0.000   0.442
   22        0.000   0.000  -0.001  -0.000  -0.001
   23       -0.005  -0.009   0.457  -0.000   0.442
   24        0.000   0.000  -0.001  -0.000  -0.001
```

Self-consistent, with LDAUU = 0.1 and LDAUJ = 0.1:

```
DAV:   9    -0.401409832015E+03   -0.13951E-05   -0.25756E-07 16224   0.107E-02    0.132E-03
DAV:  10    -0.401409832182E+03   -0.16744E-06   -0.16026E-07 15728   0.796E-03
   1 F= -.40140983E+03 E0= -.40139642E+03  d E =-.268163E-01  mag=     1.2733

spin component  1
  0.8803 -0.0053  0.0000  0.0000  0.0000
 -0.0053  0.9519  0.0000  0.0000  0.0000
  0.0000  0.0000  0.9086  0.0071 -0.0041
  0.0000  0.0000  0.0071  0.9497  0.0013
  0.0000  0.0000 -0.0041  0.0013  0.9585
spin component  2
  0.4562 -0.0516  0.0000  0.0000  0.0000
 -0.0516  0.9434  0.0000  0.0000  0.0000
  0.0000  0.0000  0.8931  0.0095 -0.0054
  0.0000  0.0000  0.0095  0.9459  0.0018
  0.0000  0.0000 -0.0054  0.0018  0.9576
```

The traces are 4.6490 + 4.1962 = 8.8452.

Self-consistent, with LDAUU = -0.1 and LDAUJ = -0.1:

```
DAV:   9    -0.399642212731E+03    0.18364E-05   -0.47318E-07 17368   0.128E-02    0.165E-03
DAV:  10    -0.399642212455E+03    0.27640E-06   -0.14719E-07 15600   0.832E-03
   1 F= -.39964221E+03 E0= -.39962882E+03  d E =-.267885E-01  mag=     1.2722

spin component  1
  0.8785 -0.0054  0.0000  0.0000  0.0000
 -0.0054  0.9516  0.0000  0.0000  0.0000
  0.0000  0.0000  0.9074  0.0073 -0.0042
  0.0000  0.0000  0.0073  0.9494  0.0013
  0.0000  0.0000 -0.0042  0.0013  0.9583
spin component  2
  0.4494 -0.0523  0.0000  0.0000  0.0000
 -0.0523  0.9430  0.0000  0.0000  0.0000
  0.0000  0.0000  0.8913  0.0098 -0.0055
  0.0000  0.0000  0.0098  0.9455  0.0019
  0.0000  0.0000 -0.0055  0.0019  0.9574
```

The traces are 4.6452 + 4.1866 = 8.8318.

With the density held, and LDAUU = 0.05 and LDAUJ = 0.05:

```
DAV:   5    -0.400967917983E+03   -0.11035E-06   -0.11039E-06 15792   0.109E-02
DAV:   6    -0.400967918067E+03   -0.84343E-07   -0.84145E-07 15712   0.104E-02
   1 F= -.40096792E+03 E0= -.40095440E+03  d E =-.270453E-01  mag=     1.2732

 total charge
# of ion       s       p       d       f       tot
    1        2.269   6.493   8.824   0.017  17.602
   22        2.289   6.563   8.762   0.023  17.636
   23        2.269   6.493   8.811   0.017  17.589
   24        2.289   6.563   8.762   0.023  17.636

 magnetization (x)
# of ion       s       p       d       f       tot
    1       -0.005  -0.009   0.456  -0.000   0.441
   22        0.000   0.000  -0.001  -0.000  -0.001
   23       -0.005  -0.009   0.456  -0.000   0.441
   24        0.000   0.000  -0.001  -0.000  -0.001
```

With the density held, and LDAUU = -0.05 and LDAUJ = -0.05:

```
DAV:   5    -0.400084065550E+03   -0.10688E-06   -0.10597E-06 15848   0.107E-02
DAV:   6    -0.400084065631E+03   -0.81069E-07   -0.81741E-07 15744   0.102E-02
   1 F= -.40008407E+03 E0= -.40007074E+03  d E =-.266524E-01  mag=     1.2732

 total charge
# of ion       s       p       d       f       tot
    1        2.269   6.493   8.800   0.017  17.578
   22        2.289   6.563   8.763   0.023  17.638
   23        2.269   6.493   8.812   0.017  17.590
   24        2.289   6.563   8.763   0.023  17.638

 magnetization (x)
# of ion       s       p       d       f       tot
    1       -0.005  -0.009   0.457  -0.000   0.442
   22        0.000   0.000  -0.001  -0.000  -0.001
   23       -0.005  -0.009   0.456  -0.000   0.442
   24        0.000   0.000  -0.001  -0.000  -0.001
```

Self-consistent, with LDAUU = 0.05 and LDAUJ = 0.05:

```
DAV:   9    -0.400967677074E+03   -0.67883E-06   -0.14521E-07 15784   0.745E-03    0.773E-04
DAV:  10    -0.400967677075E+03   -0.11350E-08   -0.85266E-08 15648   0.586E-03
   1 F= -.40096768E+03 E0= -.40095427E+03  d E =-.268086E-01  mag=     1.2730

spin component  1
  0.8799 -0.0054  0.0000  0.0000  0.0000
 -0.0054  0.9518  0.0000  0.0000  0.0000
  0.0000  0.0000  0.9083  0.0071 -0.0041
  0.0000  0.0000  0.0071  0.9496  0.0013
  0.0000  0.0000 -0.0041  0.0013  0.9584
spin component  2
  0.4545 -0.0518  0.0000  0.0000  0.0000
 -0.0518  0.9433  0.0000  0.0000  0.0000
  0.0000  0.0000  0.8926  0.0096 -0.0054
  0.0000  0.0000  0.0096  0.9458  0.0019
  0.0000  0.0000 -0.0054  0.0019  0.9576
```

The traces are 4.6480 + 4.1938 = 8.8418.

Self-consistent, with LDAUU = -0.05 and LDAUJ = -0.05:

```
DAV:   9    -0.400083867248E+03    0.99959E-06   -0.17730E-07 15728   0.829E-03    0.820E-04
DAV:  10    -0.400083867106E+03    0.14201E-06   -0.87607E-08 15624   0.555E-03
   1 F= -.40008387E+03 E0= -.40007047E+03  d E =-.267946E-01  mag=     1.2725

spin component  1
  0.8790 -0.0054  0.0000  0.0000  0.0000
 -0.0054  0.9517  0.0000  0.0000  0.0000
  0.0000  0.0000  0.9077  0.0072 -0.0042
  0.0000  0.0000  0.0072  0.9495  0.0013
  0.0000  0.0000 -0.0042  0.0013  0.9583
spin component  2
  0.4511 -0.0522  0.0000  0.0000  0.0000
 -0.0522  0.9431  0.0000  0.0000  0.0000
  0.0000  0.0000  0.8918  0.0097 -0.0055
  0.0000  0.0000  0.0097  0.9456  0.0019
  0.0000  0.0000 -0.0055  0.0019  0.9574
```

The traces are 4.6462 + 4.1890 = 8.8352.

With the density held, and LDAUU = 0.1 and LDAUJ = -0.1:

```
DAV:   5    -0.400572495812E+03   -0.11385E-06   -0.11332E-06 15816   0.118E-02
DAV:   6    -0.400572495893E+03   -0.80196E-07   -0.80725E-07 15728   0.942E-03
   1 F= -.40057250E+03 E0= -.40055873E+03  d E =-.275338E-01  mag=     1.2732

 total charge
# of ion       s       p       d       f       tot
    1        2.269   6.493   8.811   0.017  17.589
   22        2.289   6.563   8.761   0.023  17.636
   23        2.269   6.493   8.811   0.017  17.589
   24        2.289   6.563   8.761   0.023  17.636

 magnetization (x)
# of ion       s       p       d       f       tot
    1       -0.006  -0.009   0.481  -0.000   0.466
   22        0.000   0.000  -0.001  -0.000  -0.001
   23       -0.005  -0.009   0.456  -0.000   0.441
   24        0.000   0.000  -0.001  -0.000  -0.001
```

With the density held, and LDAUU = -0.1 and LDAUJ = 0.1:

```
DAV:   5    -0.400481332686E+03   -0.10860E-06   -0.10893E-06 15824   0.117E-02
DAV:   6    -0.400481332764E+03   -0.77518E-07   -0.77140E-07 15720   0.922E-03
   1 F= -.40048133E+03 E0= -.40046809E+03  d E =-.264924E-01  mag=     1.2732

 total charge
# of ion       s       p       d       f       tot
    1        2.269   6.493   8.813   0.017  17.591
   22        2.289   6.563   8.763   0.023  17.638
   23        2.269   6.493   8.812   0.017  17.590
   24        2.289   6.563   8.763   0.023  17.638

 magnetization (x)
# of ion       s       p       d       f       tot
    1       -0.005  -0.009   0.432  -0.000   0.417
   22        0.000   0.000  -0.001  -0.000  -0.001
   23       -0.005  -0.009   0.457  -0.000   0.442
   24        0.000   0.000  -0.001  -0.000  -0.001
```

Self-consistent, with LDAUU = 0.1 and LDAUJ = -0.1:

```
DAV:  12    -0.400572817646E+03    0.80822E-06   -0.17069E-07 15768   0.681E-03    0.539E-04
DAV:  13    -0.400572817485E+03    0.16084E-06   -0.15981E-07 15456   0.525E-03
   1 F= -.40057282E+03 E0= -.40055907E+03  d E =-.274940E-01  mag=     1.2907

spin component  1
  0.8889 -0.0046  0.0000  0.0000  0.0000
 -0.0046  0.9525  0.0000  0.0000  0.0000
  0.0000  0.0000  0.9108  0.0068 -0.0039
  0.0000  0.0000  0.0068  0.9504  0.0013
  0.0000  0.0000 -0.0039  0.0013  0.9589
spin component  2
  0.4414 -0.0531  0.0000  0.0000  0.0000
 -0.0531  0.9423  0.0000  0.0000  0.0000
  0.0000  0.0000  0.8885  0.0102 -0.0058
  0.0000  0.0000  0.0102  0.9448  0.0019
  0.0000  0.0000 -0.0058  0.0019  0.9570
```

The traces are 4.6615 + 4.1740 = 8.8355.

Self-consistent, with LDAUU = -0.1 and LDAUJ = 0.1:

```
DAV:   9    -0.400481782078E+03    0.22213E-06   -0.15248E-06 22296   0.163E-02    0.236E-03
DAV:  10    -0.400481782517E+03   -0.43902E-06   -0.34554E-07 16592   0.798E-03
   1 F= -.40048178E+03 E0= -.40046857E+03  d E =-.264247E-01  mag=     1.2551

spin component  1
  0.8694 -0.0062  0.0000  0.0000  0.0000
 -0.0062  0.9510  0.0000  0.0000  0.0000
  0.0000  0.0000  0.9052  0.0076 -0.0044
  0.0000  0.0000  0.0076  0.9487  0.0014
  0.0000  0.0000 -0.0044  0.0014  0.9578
spin component  2
  0.4649 -0.0508  0.0000  0.0000  0.0000
 -0.0508  0.9441  0.0000  0.0000  0.0000
  0.0000  0.0000  0.8957  0.0091 -0.0052
  0.0000  0.0000  0.0091  0.9466  0.0018
  0.0000  0.0000 -0.0052  0.0018  0.9580
```

The traces are 4.6321 + 4.2093 = 8.8414.

For shifts of ±0.1 eV, χ₀ = (8.836 − 8.788) / 0.2 = 0.24000 and χ = (8.8452 − 8.8318) / 0.2 = 0.06700 electrons per eV. So U = 1/χ − 1/χ₀ = 14.93 − 4.17 = 10.76 eV, which the rounding of the printed numbers leaves uncertain by 0.15.

The energy falls by Nα + χα²/2, so the last cycles' energies give the same quantities by another road: χ₀ = (2 × (-400.5256914) − (-401.4107541) − (-399.6430426)) / 0.1² = 0.24139, and χ = (2 × (-400.5256882) − (-401.4098322) − (-399.6422125)) / 0.1² = 0.06682. From these U = 10.82 eV.

For shifts of ±0.05 eV, χ₀ = (8.824 − 8.800) / 0.1 = 0.24000 and χ = (8.8418 − 8.8352) / 0.1 = 0.06600 electrons per eV. So U = 1/χ − 1/χ₀ = 15.15 − 4.17 = 10.98 eV, which the rounding of the printed numbers leaves uncertain by 0.30.

The energy falls by Nα + χα²/2, so the last cycles' energies give the same quantities by another road: χ₀ = (2 × (-400.5256914) − (-400.9679181) − (-400.0840656)) / 0.05² = 0.24039, and χ = (2 × (-400.5256882) − (-400.9676771) − (-400.0838671)) / 0.05² = 0.06709. From these U = 10.75 eV.

For Hund's J the two spins are counted apart. With the density held they are half the sum and half the difference of the charge and the moment.

| Run | Lowering of ↑ (eV) | Of ↓ (eV) | ↑ electrons | ↓ electrons |
| --- | --- | --- | --- | --- |
| bare | 0.1 | 0.1 | 4.6460 | 4.1900 |
| bare | -0.1 | -0.1 | 4.6225 | 4.1655 |
| bare | 0.1 | -0.1 | 4.6460 | 4.1650 |
| bare | -0.1 | 0.1 | 4.6225 | 4.1905 |
| screened | 0.1 | 0.1 | 4.6490 | 4.1962 |
| screened | -0.1 | -0.1 | 4.6452 | 4.1866 |
| screened | 0.1 | -0.1 | 4.6615 | 4.1740 |
| screened | -0.1 | 0.1 | 4.6321 | 4.2093 |

Half the sum of the two kinds of shift's slopes is the answer to ↑ alone, and half their difference that to ↓ alone. With a row for each spin that answers and a column for each that is shifted, χ₀ = [[0.1175, 0.0000], [-0.0025, 0.1250]] and χ = [[0.0830, -0.0640], [-0.0642, 0.1122]]. Then f = χ⁻¹ − χ₀⁻¹ = [[13.06, 12.30], [12.17, 7.95]] eV, and J = (f↑↓ + f↓↑ − f↑↑ − f↓↓) / 4 = 0.87 eV. With no numerical error f↑↓ and f↓↑ would be equal. That formula weighs the two spins equally. Under opposite shifts they really change by a = 0.1470 and b = -0.1765 per eV, and with those weights J = −((f↑↑ − f↓↑)a + (f↑↓ − f↓↓)b) / (2(a − b)) = 0.99 eV. The latter is the one quoted, and moving the printed numbers at random by their rounding moves it by 0.035 eV.

#### Cu (atom 13), in a cell of 72 atoms

The cell is the primitive one repeated 3×1×1, which puts the shifted atom's nearest image 5.99 Å away, and the k-mesh is 3×5×2. The shifted atom is made a species of its own, so these outputs number the ions anew, with it as ion 1. Of the other Cu, ion 62 lies 3.53 Å from it, ion 63 lies 8.32 Å from it, ion 64 lies 5.98 Å from it, ion 65 lies 2.81 Å from it, ion 66 lies 3.53 Å from it, ion 67 lies 8.32 Å from it, ion 68 lies 6.61 Å from it, ion 69 lies 2.81 Å from it, ion 70 lies 5.32 Å from it, ion 71 lies 9.22 Å from it, ion 72 lies 6.61 Å from it.

The main lines of the ground state's input and its cycles, both from its last start if it needed several, the shell's occupation matrix for each spin, and the charges and moments:

```
ENCUT = 500
LASPH = True
LMAXMIX = 6
EDIFF = 1.44e-06
ISMEAR = 0
SIGMA = 0.1
ISPIN = 2
METAGGA = R2SCAN
LDAU = True
LDAUTYPE = 3
LDAUL = 2 -1 -1 -1 -1 2
LDAUU = 0 0 0 0 0 0
LDAUJ = 0 0 0 0 0 0
ISTART = 0
ICHARG = 2
```

```
       N       E                     dE             d eps       ncg     rms          rms(c)
DAV:   1     0.310728567541E+05    0.31073E+05   -0.41620E+05 26040   0.302E+03
DAV:   2     0.631111911720E+04   -0.24762E+05   -0.24271E+05 27208   0.149E+03
DAV:   3    -0.450231604179E+02   -0.63561E+04   -0.59894E+04 39632   0.891E+02
DAV:   4    -0.140740007252E+04   -0.13624E+04   -0.12572E+04 49696   0.520E+02
DAV:   5    -0.161765701119E+04   -0.21026E+03   -0.19405E+03 49568   0.234E+02
DAV:   6    -0.165813822568E+04   -0.40481E+02   -0.37934E+02 50296   0.101E+02    0.818E+01
DAV:   7    -0.122390365423E+04    0.43423E+03   -0.37885E+02 44120   0.135E+02    0.655E+01
DAV:   8    -0.120081210722E+04    0.23092E+02   -0.20913E+02 45944   0.126E+02    0.298E+01
DAV:   9    -0.120215404737E+04   -0.13419E+01   -0.44343E+01 46416   0.709E+01    0.288E+01
DAV:  10    -0.120104872459E+04    0.11053E+01   -0.19130E+01 44520   0.484E+01    0.206E+01
DAV:  11    -0.120132035200E+04   -0.27163E+00   -0.70863E+00 37664   0.291E+01    0.109E+01
DAV:  12    -0.120137529244E+04   -0.54940E-01   -0.34059E+00 48400   0.218E+01    0.765E+00
DAV:  13    -0.120153244854E+04   -0.15716E+00   -0.19795E+00 48624   0.149E+01    0.535E+00
DAV:  14    -0.120159605176E+04   -0.63603E-01   -0.75889E-01 47888   0.101E+01    0.212E+00
DAV:  15    -0.120160925843E+04   -0.13207E-01   -0.28644E-01 48208   0.456E+00    0.174E+00
DAV:  16    -0.120161141342E+04   -0.21550E-02   -0.54742E-02 46184   0.223E+00    0.101E+00
DAV:  17    -0.120160763010E+04    0.37833E-02   -0.69718E-02 45344   0.254E+00    0.609E-01
DAV:  18    -0.120160726988E+04    0.36022E-03   -0.20453E-02 41368   0.171E+00    0.416E-01
DAV:  19    -0.120160729623E+04   -0.26350E-04   -0.72892E-03 43880   0.100E+00    0.176E-01
DAV:  20    -0.120160726080E+04    0.35436E-04   -0.32825E-03 48536   0.406E-01    0.133E-01
DAV:  21    -0.120160720925E+04    0.51543E-04   -0.54991E-04 43776   0.288E-01    0.853E-02
DAV:  22    -0.120160728120E+04   -0.71949E-04   -0.19957E-04 42032   0.126E-01    0.781E-02
DAV:  23    -0.120160733972E+04   -0.58522E-04   -0.39853E-05 40064   0.593E-02    0.790E-02
DAV:  24    -0.120160727853E+04    0.61199E-04   -0.11105E-05 28960   0.446E-02    0.795E-02
DAV:  25    -0.120160752952E+04   -0.25099E-03   -0.21734E-04 34472   0.139E-01    0.812E-02
DAV:  26    -0.120160762385E+04   -0.94333E-04   -0.69025E-05 37744   0.536E-02    0.874E-02
DAV:  27    -0.120160687593E+04    0.74791E-03   -0.16601E-03 38056   0.374E-01    0.857E-02
DAV:  28    -0.120160645329E+04    0.42264E-03   -0.23768E-03 42224   0.466E-01    0.715E-02
DAV:  29    -0.120160681386E+04   -0.36057E-03   -0.64187E-04 42048   0.296E-01    0.398E-02
DAV:  30    -0.120160675765E+04    0.56212E-04   -0.93970E-05 36816   0.139E-01    0.295E-02
DAV:  31    -0.120160673212E+04    0.25533E-04   -0.91444E-05 38000   0.936E-02    0.164E-02
DAV:  32    -0.120160673969E+04   -0.75712E-05   -0.25280E-05 35912   0.337E-02    0.893E-03
DAV:  33    -0.120160673280E+04    0.68907E-05   -0.10615E-05 26760   0.404E-02    0.532E-03
DAV:  34    -0.120160673106E+04    0.17349E-05   -0.62652E-06 26256   0.154E-02    0.422E-03
DAV:  35    -0.120160672650E+04    0.45672E-05   -0.85325E-07 15160   0.118E-02    0.307E-03
DAV:  36    -0.120160672422E+04    0.22812E-05   -0.47104E-07 14896   0.834E-03    0.202E-03
DAV:  37    -0.120160672323E+04    0.98901E-06   -0.38979E-07 14720   0.820E-03
   1 F= -.12016067E+04 E0= -.12015608E+04  d E =-.919165E-01  mag=     4.2163
```

```
spin component  1
  0.8775 -0.0055  0.0000  0.0000  0.0000
 -0.0055  0.9519  0.0000  0.0000  0.0000
  0.0000  0.0000  0.9088  0.0070 -0.0043
  0.0000  0.0000  0.0070  0.9497  0.0014
  0.0000  0.0000 -0.0043  0.0014  0.9584
spin component  2
  0.4526 -0.0520  0.0000  0.0000  0.0000
 -0.0520  0.9433  0.0000  0.0000  0.0000
  0.0000  0.0000  0.8926  0.0095 -0.0058
  0.0000  0.0000  0.0095  0.9457  0.0020
  0.0000  0.0000 -0.0058  0.0020  0.9574
```

```
 total charge
# of ion       s       p       d       f       tot
    1        2.269   6.493   8.811   0.017  17.589
   62        2.289   6.563   8.762   0.023  17.637
   63        2.269   6.493   8.811   0.017  17.590
   64        2.289   6.563   8.762   0.023  17.637
   65        2.269   6.493   8.811   0.017  17.590
   66        2.289   6.563   8.762   0.023  17.637
   67        2.269   6.493   8.811   0.017  17.590
   68        2.289   6.563   8.762   0.023  17.637
   69        2.269   6.493   8.811   0.017  17.590
   70        2.289   6.563   8.762   0.023  17.637
   71        2.269   6.493   8.811   0.017  17.589
   72        2.289   6.563   8.762   0.023  17.637

 magnetization (x)
# of ion       s       p       d       f       tot
    1       -0.005  -0.009   0.455  -0.000   0.440
   62       -0.000  -0.000   0.011  -0.000   0.011
   63       -0.005  -0.009   0.456  -0.000   0.442
   64       -0.000  -0.000   0.011  -0.000   0.011
   65       -0.005  -0.009   0.456  -0.000   0.442
   66       -0.000  -0.000   0.011  -0.000   0.011
   67       -0.005  -0.009   0.456  -0.000   0.442
   68       -0.000  -0.000   0.011  -0.000   0.011
   69       -0.005  -0.009   0.456  -0.000   0.442
   70       -0.000  -0.000   0.011  -0.000   0.011
   71       -0.005  -0.009   0.455  -0.000   0.440
   72       -0.000  -0.000   0.011  -0.000   0.011
```

The two traces add to 4.6463 + 4.1916 = 8.8379 d electrons. The table of charges is a slightly different projection, and has 8.811. A run with the density held has this input, and a self-consistent one ICHARG = 1 in place of 11:

```
ENCUT = 500
LASPH = True
LMAXMIX = 6
EDIFF = 1.44e-06
ISMEAR = 0
SIGMA = 0.1
ISPIN = 2
METAGGA = R2SCAN
LDAU = True
LDAUTYPE = 3
LDAUL = 2 -1 -1 -1 -1 2
LDAUU = 0.1 0.0 0.0 0.0 0.0 0.0
LDAUJ = 0.1 0.0 0.0 0.0 0.0 0.0
ISTART = 1
ICHARG = 11
```

With the density held, and LDAUU = 0 and LDAUJ = 0, which should give back the ground state:

```
DAV:   5    -0.120160672341E+04   -0.78871E-07   -0.78789E-07 14320   0.777E-03
DAV:   6    -0.120160672347E+04   -0.59867E-07   -0.60405E-07 14256   0.479E-03
   1 F= -.12016067E+04 E0= -.12015608E+04  d E =-.919199E-01  mag=     4.2163

 total charge
# of ion       s       p       d       f       tot
    1        2.269   6.493   8.811   0.017  17.589
   62        2.289   6.563   8.762   0.023  17.637
   63        2.269   6.493   8.811   0.017  17.590
   64        2.289   6.563   8.762   0.023  17.637
   65        2.269   6.493   8.811   0.017  17.590
   66        2.289   6.563   8.762   0.023  17.637
   67        2.269   6.493   8.811   0.017  17.590
   68        2.289   6.563   8.762   0.023  17.637
   69        2.269   6.493   8.811   0.017  17.590
   70        2.289   6.563   8.762   0.023  17.637
   71        2.269   6.493   8.811   0.017  17.589
   72        2.289   6.563   8.762   0.023  17.637

 magnetization (x)
# of ion       s       p       d       f       tot
    1       -0.005  -0.009   0.455  -0.000   0.440
   62       -0.000  -0.000   0.011  -0.000   0.011
   63       -0.005  -0.009   0.456  -0.000   0.442
   64       -0.000  -0.000   0.011  -0.000   0.011
   65       -0.005  -0.009   0.456  -0.000   0.442
   66       -0.000  -0.000   0.011  -0.000   0.011
   67       -0.005  -0.009   0.456  -0.000   0.442
   68       -0.000  -0.000   0.011  -0.000   0.011
   69       -0.005  -0.009   0.456  -0.000   0.442
   70       -0.000  -0.000   0.011  -0.000   0.011
   71       -0.005  -0.009   0.455  -0.000   0.440
   72       -0.000  -0.000   0.011  -0.000   0.011
```

With the density held, and LDAUU = 0.1 and LDAUJ = 0.1:

```
DAV:   5    -0.120249217329E+04   -0.37116E-06   -0.37096E-06 14328   0.118E-02
DAV:   6    -0.120249217358E+04   -0.29212E-06   -0.29122E-06 14264   0.974E-03
   1 F= -.12024922E+04 E0= -.12024460E+04  d E =-.922533E-01  mag=     4.2163

 total charge
# of ion       s       p       d       f       tot
    1        2.269   6.493   8.844   0.017  17.622
   62        2.289   6.563   8.761   0.023  17.636
   63        2.269   6.493   8.811   0.017  17.589
   64        2.289   6.563   8.762   0.023  17.636
   65        2.269   6.493   8.808   0.017  17.587
   66        2.289   6.563   8.761   0.023  17.636
   67        2.269   6.493   8.811   0.017  17.589
   68        2.289   6.563   8.761   0.023  17.636
   69        2.269   6.493   8.808   0.017  17.587
   70        2.289   6.563   8.761   0.023  17.636
   71        2.269   6.493   8.811   0.017  17.589
   72        2.289   6.563   8.761   0.023  17.636

 magnetization (x)
# of ion       s       p       d       f       tot
    1       -0.005  -0.009   0.463  -0.000   0.448
   62       -0.000  -0.000   0.011  -0.000   0.011
   63       -0.005  -0.009   0.456  -0.000   0.441
   64       -0.000  -0.000   0.011  -0.000   0.011
   65       -0.005  -0.009   0.453  -0.000   0.439
   66       -0.000  -0.000   0.011  -0.000   0.011
   67       -0.005  -0.009   0.456  -0.000   0.441
   68       -0.000  -0.000   0.011  -0.000   0.011
   69       -0.005  -0.009   0.453  -0.000   0.439
   70       -0.000  -0.000   0.011  -0.000   0.011
   71       -0.005  -0.009   0.455  -0.000   0.440
   72       -0.000  -0.000   0.011  -0.000   0.011
```

With the density held, and LDAUU = -0.1 and LDAUJ = -0.1:

```
DAV:   5    -0.120072469437E+04   -0.35483E-06   -0.35465E-06 14328   0.116E-02
DAV:   6    -0.120072469464E+04   -0.27669E-06   -0.27715E-06 14248   0.957E-03
   1 F= -.12007247E+04 E0= -.12006789E+04  d E =-.915116E-01  mag=     4.2163

 total charge
# of ion       s       p       d       f       tot
    1        2.269   6.493   8.776   0.017  17.554
   62        2.289   6.563   8.763   0.023  17.638
   63        2.269   6.493   8.812   0.017  17.590
   64        2.289   6.563   8.763   0.023  17.638
   65        2.269   6.493   8.815   0.017  17.593
   66        2.289   6.563   8.763   0.023  17.638
   67        2.269   6.493   8.812   0.017  17.590
   68        2.289   6.563   8.763   0.023  17.638
   69        2.269   6.493   8.815   0.017  17.593
   70        2.289   6.563   8.763   0.023  17.638
   71        2.269   6.493   8.812   0.017  17.590
   72        2.289   6.563   8.763   0.023  17.638

 magnetization (x)
# of ion       s       p       d       f       tot
    1       -0.005  -0.009   0.444  -0.000   0.430
   62       -0.000  -0.000   0.011  -0.000   0.011
   63       -0.005  -0.009   0.457  -0.000   0.442
   64       -0.000  -0.000   0.011  -0.000   0.011
   65       -0.005  -0.009   0.460  -0.000   0.445
   66       -0.000  -0.000   0.011  -0.000   0.011
   67       -0.005  -0.009   0.457  -0.000   0.442
   68       -0.000  -0.000   0.011  -0.000   0.011
   69       -0.005  -0.009   0.460  -0.000   0.445
   70       -0.000  -0.000   0.011  -0.000   0.011
   71       -0.005  -0.009   0.456  -0.000   0.441
   72       -0.000  -0.000   0.011  -0.000   0.011
```

Self-consistent, with LDAUU = 0.1 and LDAUJ = 0.1:

```
DAV:   9    -0.120249082676E+04   -0.99454E-06   -0.71326E-07 14728   0.871E-03    0.300E-03
DAV:  10    -0.120249082791E+04   -0.11552E-05   -0.35920E-07 14384   0.767E-03
   1 F= -.12024908E+04 E0= -.12024448E+04  d E =-.919640E-01  mag=     4.2141

spin component  1
  0.8804 -0.0053  0.0000  0.0000  0.0000
 -0.0053  0.9520  0.0000  0.0000  0.0000
  0.0000  0.0000  0.9093  0.0069 -0.0042
  0.0000  0.0000  0.0069  0.9498  0.0014
  0.0000  0.0000 -0.0042  0.0014  0.9585
spin component  2
  0.4548 -0.0517  0.0000  0.0000  0.0000
 -0.0517  0.9434  0.0000  0.0000  0.0000
  0.0000  0.0000  0.8933  0.0094 -0.0058
  0.0000  0.0000  0.0094  0.9459  0.0019
  0.0000  0.0000 -0.0058  0.0019  0.9575
```

The traces are 4.6500 + 4.1949 = 8.8449.

Self-consistent, with LDAUU = -0.1 and LDAUJ = -0.1:

```
DAV:   9    -0.120072332081E+04    0.77442E-06   -0.62766E-07 14600   0.885E-03    0.262E-03
DAV:  10    -0.120072332002E+04    0.78793E-06   -0.36571E-07 14352   0.710E-03
   1 F= -.12007233E+04 E0= -.12006774E+04  d E =-.919074E-01  mag=     4.2147

spin component  1
  0.8746 -0.0058  0.0000  0.0000  0.0000
 -0.0058  0.9518  0.0000  0.0000  0.0000
  0.0000  0.0000  0.9082  0.0071 -0.0043
  0.0000  0.0000  0.0071  0.9496  0.0014
  0.0000  0.0000 -0.0043  0.0014  0.9583
spin component  2
  0.4504 -0.0522  0.0000  0.0000  0.0000
 -0.0522  0.9431  0.0000  0.0000  0.0000
  0.0000  0.0000  0.8919  0.0097 -0.0059
  0.0000  0.0000  0.0097  0.9456  0.0020
  0.0000  0.0000 -0.0059  0.0020  0.9574
```

The traces are 4.6425 + 4.1884 = 8.8309.

With the density held, and LDAUU = 0.1 and LDAUJ = -0.1:

```
DAV:   5    -0.120165386717E+04   -0.35707E-06   -0.35766E-06 14328   0.117E-02
DAV:   6    -0.120165386745E+04   -0.27972E-06   -0.27961E-06 14272   0.958E-03
   1 F= -.12016539E+04 E0= -.12016076E+04  d E =-.924373E-01  mag=     4.2163

 total charge
# of ion       s       p       d       f       tot
    1        2.269   6.493   8.819   0.017  17.597
   62        2.289   6.563   8.762   0.023  17.636
   63        2.269   6.493   8.811   0.017  17.589
   64        2.289   6.563   8.762   0.023  17.636
   65        2.269   6.493   8.808   0.017  17.587
   66        2.289   6.563   8.762   0.023  17.636
   67        2.269   6.493   8.811   0.017  17.589
   68        2.289   6.563   8.762   0.023  17.636
   69        2.269   6.493   8.808   0.017  17.587
   70        2.289   6.563   8.762   0.023  17.636
   71        2.269   6.493   8.811   0.017  17.589
   72        2.289   6.563   8.762   0.023  17.636

 magnetization (x)
# of ion       s       p       d       f       tot
    1       -0.006  -0.009   0.488  -0.000   0.473
   62       -0.000  -0.000   0.011  -0.000   0.011
   63       -0.005  -0.009   0.456  -0.000   0.441
   64       -0.000  -0.000   0.011  -0.000   0.011
   65       -0.005  -0.009   0.454  -0.000   0.439
   66       -0.000  -0.000   0.011  -0.000   0.011
   67       -0.005  -0.009   0.456  -0.000   0.441
   68       -0.000  -0.000   0.011  -0.000   0.011
   69       -0.005  -0.009   0.454  -0.000   0.439
   70       -0.000  -0.000   0.011  -0.000   0.011
   71       -0.005  -0.009   0.455  -0.000   0.440
   72       -0.000  -0.000   0.011  -0.000   0.011
```

With the density held, and LDAUU = -0.1 and LDAUJ = 0.1:

```
DAV:   5    -0.120156302208E+04   -0.36825E-06   -0.36794E-06 14328   0.117E-02
DAV:   6    -0.120156302237E+04   -0.28929E-06   -0.28876E-06 14240   0.972E-03
   1 F= -.12015630E+04 E0= -.12015174E+04  d E =-.913297E-01  mag=     4.2163

 total charge
# of ion       s       p       d       f       tot
    1        2.269   6.493   8.800   0.017  17.579
   62        2.289   6.563   8.763   0.023  17.638
   63        2.269   6.493   8.812   0.017  17.590
   64        2.289   6.563   8.763   0.023  17.637
   65        2.269   6.493   8.815   0.017  17.593
   66        2.289   6.563   8.763   0.023  17.638
   67        2.269   6.493   8.812   0.017  17.590
   68        2.289   6.563   8.763   0.023  17.638
   69        2.269   6.493   8.815   0.017  17.593
   70        2.289   6.563   8.763   0.023  17.638
   71        2.269   6.493   8.812   0.017  17.590
   72        2.289   6.563   8.763   0.023  17.638

 magnetization (x)
# of ion       s       p       d       f       tot
    1       -0.005  -0.009   0.419  -0.000   0.405
   62       -0.000  -0.000   0.011  -0.000   0.011
   63       -0.005  -0.009   0.457  -0.000   0.442
   64       -0.000  -0.000   0.011  -0.000   0.011
   65       -0.005  -0.009   0.460  -0.000   0.445
   66       -0.000  -0.000   0.011  -0.000   0.011
   67       -0.005  -0.009   0.457  -0.000   0.442
   68       -0.000  -0.000   0.011  -0.000   0.011
   69       -0.005  -0.009   0.460  -0.000   0.445
   70       -0.000  -0.000   0.011  -0.000   0.011
   71       -0.005  -0.009   0.455  -0.000   0.441
   72       -0.000  -0.000   0.011  -0.000   0.011
```

Self-consistent, with LDAUU = 0.1 and LDAUJ = -0.1:

```
DAV:   9    -0.120165499014E+04   -0.16041E-05   -0.42590E-06 20168   0.335E-02    0.591E-03
DAV:  10    -0.120165498993E+04    0.20748E-06   -0.20880E-06 17560   0.137E-02
   1 F= -.12016550E+04 E0= -.12016088E+04  d E =-.924661E-01  mag=     4.2390

spin component  1
  0.9009 -0.0034  0.0000  0.0000  0.0000
 -0.0034  0.9526  0.0000  0.0000  0.0000
  0.0000  0.0000  0.9112  0.0067 -0.0041
  0.0000  0.0000  0.0067  0.9504  0.0013
  0.0000  0.0000 -0.0041  0.0013  0.9587
spin component  2
  0.4336 -0.0539  0.0000  0.0000  0.0000
 -0.0539  0.9419  0.0000  0.0000  0.0000
  0.0000  0.0000  0.8874  0.0104 -0.0063
  0.0000  0.0000  0.0104  0.9444  0.0021
  0.0000  0.0000 -0.0063  0.0021  0.9567
```

The traces are 4.6738 + 4.1640 = 8.8378.

Self-consistent, with LDAUU = -0.1 and LDAUJ = 0.1:

```
DAV:   9    -0.120156445339E+04   -0.53061E-05   -0.14814E-05 28448   0.614E-02    0.842E-03
DAV:  10    -0.120156445383E+04   -0.44637E-06   -0.41911E-06 22312   0.174E-02
   1 F= -.12015645E+04 E0= -.12015189E+04  d E =-.912008E-01  mag=     4.1852

spin component  1
  0.8484 -0.0083  0.0000  0.0000  0.0000
 -0.0083  0.9511  0.0000  0.0000  0.0000
  0.0000  0.0000  0.9064  0.0073 -0.0044
  0.0000  0.0000  0.0073  0.9491  0.0014
  0.0000  0.0000 -0.0044  0.0014  0.9581
spin component  2
  0.4756 -0.0496  0.0000  0.0000  0.0000
 -0.0496  0.9447  0.0000  0.0000  0.0000
  0.0000  0.0000  0.8979  0.0087 -0.0053
  0.0000  0.0000  0.0087  0.9471  0.0018
  0.0000  0.0000 -0.0053  0.0018  0.9583
```

The traces are 4.6131 + 4.2236 = 8.8367.

For shifts of ±0.1 eV, χ₀ = (8.844 − 8.776) / 0.2 = 0.34000 and χ = (8.8449 − 8.8309) / 0.2 = 0.07000 electrons per eV. So U = 1/χ − 1/χ₀ = 14.29 − 2.94 = 11.34 eV, which the rounding of the printed numbers leaves uncertain by 0.13.

The energy falls by Nα + χα²/2, so the last cycles' energies give the same quantities by another road: χ₀ = (2 × (-1201.6067235) − (-1202.4921736) − (-1200.7246946)) / 0.1² = 0.34213, and χ = (2 × (-1201.6067232) − (-1202.4908279) − (-1200.7233200)) / 0.1² = 0.07015. From these U = 11.33 eV.

For Hund's J the two spins are counted apart. With the density held they are half the sum and half the difference of the charge and the moment.

| Run | Lowering of ↑ (eV) | Of ↓ (eV) | ↑ electrons | ↓ electrons |
| --- | --- | --- | --- | --- |
| bare | 0.1 | 0.1 | 4.6535 | 4.1905 |
| bare | -0.1 | -0.1 | 4.6100 | 4.1660 |
| bare | 0.1 | -0.1 | 4.6535 | 4.1655 |
| bare | -0.1 | 0.1 | 4.6095 | 4.1905 |
| screened | 0.1 | 0.1 | 4.6500 | 4.1949 |
| screened | -0.1 | -0.1 | 4.6425 | 4.1884 |
| screened | 0.1 | -0.1 | 4.6738 | 4.1640 |
| screened | -0.1 | 0.1 | 4.6131 | 4.2236 |

Half the sum of the two kinds of shift's slopes is the answer to ↑ alone, and half their difference that to ↓ alone. With a row for each spin that answers and a column for each that is shifted, χ₀ = [[0.2187, -0.0013], [-0.0012, 0.1238]] and χ = [[0.1705, -0.1330], [-0.1328, 0.1653]]. Then f = χ⁻¹ − χ₀⁻¹ = [[11.14, 12.60], [12.57, 8.13]] eV, and J = (f↑↓ + f↓↑ − f↑↑ − f↓↓) / 4 = 1.48 eV. With no numerical error f↑↓ and f↓↑ would be equal. That formula weighs the two spins equally. Under opposite shifts they really change by a = 0.3035 and b = -0.2980 per eV, and with those weights J = −((f↑↑ − f↓↑)a + (f↑↓ − f↓↓)b) / (2(a − b)) = 1.47 eV. The latter is the one quoted, and moving the printed numbers at random by their rounding moves it by 0.022 eV.

#### Cu (atom 16), in a cell of 24 atoms

The cell is the primitive one, which puts the shifted atom's nearest image 2.81 Å away, and the k-mesh is 10×5×2. The shifted atom is made a species of its own, so these outputs number the ions anew, with it as ion 1. Of the other Cu, ion 22 lies 5.98 Å from it, ion 23 lies 3.31 Å from it, ion 24 lies 3.53 Å from it.

The main lines of the ground state's input and its cycles, both from its last start if it needed several, the shell's occupation matrix for each spin, and the charges and moments:

```
ENCUT = 500
LASPH = True
LMAXMIX = 6
EDIFF = 4.800000000000001e-07
ISMEAR = 0
SIGMA = 0.1
ISPIN = 2
METAGGA = R2SCAN
LDAU = True
LDAUTYPE = 3
LDAUL = 2 -1 -1 -1 -1 2
LDAUU = 0 0 0 0 0 0
LDAUJ = 0 0 0 0 0 0
ISTART = 0
ICHARG = 2
```

```
       N       E                     dE             d eps       ncg     rms          rms(c)
DAV:   1     0.990937937838E+04    0.99094E+04   -0.14320E+05 27032   0.299E+03
DAV:   2     0.192449250025E+04   -0.79849E+04   -0.77570E+04 28472   0.149E+03
DAV:   3    -0.814567930845E+02   -0.20059E+04   -0.18756E+04 41280   0.867E+02
DAV:   4    -0.488800875017E+03   -0.40734E+03   -0.37441E+03 49984   0.469E+02
DAV:   5    -0.544462309560E+03   -0.55661E+02   -0.51168E+02 50184   0.184E+02
DAV:   6    -0.554258566184E+03   -0.97963E+01   -0.91390E+01 50688   0.734E+01    0.482E+01
DAV:   7    -0.408879020055E+03    0.14538E+03   -0.14207E+02 44432   0.127E+02    0.397E+01
DAV:   8    -0.400686609112E+03    0.81924E+01   -0.71503E+01 46792   0.113E+02    0.158E+01
DAV:   9    -0.400538787357E+03    0.14782E+00   -0.10891E+01 48688   0.550E+01    0.149E+01
DAV:  10    -0.400447056776E+03    0.91731E-01   -0.54438E+00 45712   0.389E+01    0.110E+01
DAV:  11    -0.400508923618E+03   -0.61867E-01   -0.18616E+00 37984   0.289E+01    0.660E+00
DAV:  12    -0.400528043472E+03   -0.19120E-01   -0.10264E+00 48328   0.215E+01    0.303E+00
DAV:  13    -0.400531206587E+03   -0.31631E-02   -0.37088E-01 49144   0.109E+01    0.147E+00
DAV:  14    -0.400528240809E+03    0.29658E-02   -0.12963E-01 48200   0.640E+00    0.995E-01
DAV:  15    -0.400528113445E+03    0.12736E-03   -0.22578E-02 46792   0.315E+00    0.682E-01
DAV:  16    -0.400526106952E+03    0.20065E-02   -0.22945E-02 46248   0.225E+00    0.393E-01
DAV:  17    -0.400525733309E+03    0.37364E-03   -0.98553E-03 47400   0.146E+00    0.235E-01
DAV:  18    -0.400525815041E+03   -0.81732E-04   -0.44516E-03 47568   0.135E+00    0.128E-01
DAV:  19    -0.400525715025E+03    0.10002E-03   -0.11064E-03 46584   0.579E-01    0.934E-02
DAV:  20    -0.400525686930E+03    0.28095E-04   -0.24676E-04 49680   0.256E-01    0.530E-02
DAV:  21    -0.400525676924E+03    0.10006E-04   -0.74847E-05 45256   0.217E-01    0.244E-02
DAV:  22    -0.400525684969E+03   -0.80449E-05   -0.40947E-05 45128   0.109E-01    0.167E-02
DAV:  23    -0.400525688538E+03   -0.35688E-05   -0.97683E-06 38376   0.701E-02    0.709E-03
DAV:  24    -0.400525688230E+03    0.30772E-06   -0.22291E-06 25928   0.230E-02
   1 F= -.40052569E+03 E0= -.40051228E+03  d E =-.268066E-01  mag=     1.2732
```

```
spin component  1
  0.5970 -0.0574  0.0000  0.0000  0.0000
 -0.0574  0.9490  0.0000  0.0000  0.0000
  0.0000  0.0000  0.9312  0.0057 -0.0042
  0.0000  0.0000  0.0057  0.9544  0.0023
  0.0000  0.0000 -0.0042  0.0023  0.9626
spin component  2
  0.5981 -0.0583  0.0000  0.0000  0.0000
 -0.0583  0.9486  0.0000  0.0000  0.0000
  0.0000  0.0000  0.9313  0.0057 -0.0042
  0.0000  0.0000  0.0057  0.9544  0.0023
  0.0000  0.0000 -0.0042  0.0023  0.9626
```

```
 total charge
# of ion       s       p       d       f       tot
    1        2.289   6.563   8.762   0.023  17.637
   22        2.269   6.493   8.812   0.017  17.590
   23        2.289   6.563   8.762   0.023  17.637
   24        2.269   6.493   8.812   0.017  17.590

 magnetization (x)
# of ion       s       p       d       f       tot
    1        0.000   0.000  -0.001  -0.000  -0.001
   22       -0.005  -0.009   0.456  -0.000   0.441
   23        0.000   0.000  -0.001  -0.000  -0.001
   24       -0.005  -0.009   0.456  -0.000   0.441
```

The two traces add to 4.3942 + 4.3950 = 8.7892 d electrons. The table of charges is a slightly different projection, and has 8.762. A run with the density held has this input, and a self-consistent one ICHARG = 1 in place of 11:

```
ENCUT = 500
LASPH = True
LMAXMIX = 6
EDIFF = 4.800000000000001e-07
ISMEAR = 0
SIGMA = 0.1
ISPIN = 2
METAGGA = R2SCAN
LDAU = True
LDAUTYPE = 3
LDAUL = 2 -1 -1 -1 -1 2
LDAUU = 0.1 0.0 0.0 0.0 0.0 0.0
LDAUJ = 0.1 0.0 0.0 0.0 0.0 0.0
ISTART = 1
ICHARG = 11
```

With the density held, and LDAUU = 0 and LDAUJ = 0, which should give back the ground state:

```
DAV:   5    -0.400525691342E+03   -0.21748E-07   -0.22913E-07 15840   0.659E-03
DAV:   6    -0.400525691361E+03   -0.18474E-07   -0.17649E-07 15752   0.545E-03
   1 F= -.40052569E+03 E0= -.40051229E+03  d E =-.267964E-01  mag=     1.2732

 total charge
# of ion       s       p       d       f       tot
    1        2.289   6.563   8.762   0.023  17.637
   22        2.269   6.493   8.812   0.017  17.590
   23        2.289   6.563   8.762   0.023  17.637
   24        2.269   6.493   8.812   0.017  17.590

 magnetization (x)
# of ion       s       p       d       f       tot
    1        0.000   0.000  -0.001  -0.000  -0.001
   22       -0.005  -0.009   0.456  -0.000   0.441
   23        0.000   0.000  -0.001  -0.000  -0.001
   24       -0.005  -0.009   0.456  -0.000   0.441
```

With the density held, and LDAUU = 0.1 and LDAUJ = 0.1:

```
DAV:   5    -0.401406255486E+03   -0.81869E-07   -0.82234E-07 15816   0.995E-03
DAV:   6    -0.401406255544E+03   -0.57669E-07   -0.57665E-07 15712   0.774E-03
   1 F= -.40140626E+03 E0= -.40139252E+03  d E =-.274638E-01  mag=     1.2732

 total charge
# of ion       s       p       d       f       tot
    1        2.288   6.563   8.796   0.023  17.670
   22        2.269   6.493   8.810   0.017  17.588
   23        2.289   6.563   8.760   0.023  17.635
   24        2.269   6.493   8.810   0.017  17.588

 magnetization (x)
# of ion       s       p       d       f       tot
    1        0.000   0.000  -0.001  -0.000  -0.001
   22       -0.005  -0.009   0.455  -0.000   0.440
   23        0.000   0.000  -0.001  -0.000  -0.001
   24       -0.005  -0.009   0.455  -0.000   0.440
```

With the density held, and LDAUU = -0.1 and LDAUJ = -0.1:

```
DAV:   5    -0.399648313838E+03   -0.78617E-07   -0.77596E-07 15792   0.974E-03
DAV:   6    -0.399648313892E+03   -0.53507E-07   -0.53780E-07 15720   0.755E-03
   1 F= -.39964831E+03 E0= -.39963506E+03  d E =-.264992E-01  mag=     1.2732

 total charge
# of ion       s       p       d       f       tot
    1        2.289   6.563   8.732   0.023  17.607
   22        2.269   6.493   8.813   0.017  17.591
   23        2.289   6.563   8.764   0.023  17.638
   24        2.269   6.493   8.813   0.017  17.591

 magnetization (x)
# of ion       s       p       d       f       tot
    1        0.000   0.000  -0.001  -0.000  -0.001
   22       -0.005  -0.009   0.457  -0.000   0.442
   23        0.000   0.000  -0.001  -0.000  -0.001
   24       -0.005  -0.009   0.457  -0.000   0.442
```

Self-consistent, with LDAUU = 0.1 and LDAUJ = 0.1:

```
DAV:  11    -0.401404939498E+03   -0.79352E-06   -0.16848E-07 15424   0.645E-03    0.563E-04
DAV:  12    -0.401404939564E+03   -0.66233E-07   -0.11020E-07 15192   0.521E-03
   1 F= -.40140494E+03 E0= -.40139155E+03  d E =-.267874E-01  mag=     1.2721

spin component  1
  0.5994 -0.0570  0.0000  0.0000  0.0000
 -0.0570  0.9491  0.0000  0.0000  0.0000
  0.0000  0.0000  0.9316  0.0056 -0.0042
  0.0000  0.0000  0.0056  0.9545  0.0023
  0.0000  0.0000 -0.0042  0.0023  0.9627
spin component  2
  0.6008 -0.0578  0.0000  0.0000  0.0000
 -0.0578  0.9488  0.0000  0.0000  0.0000
  0.0000  0.0000  0.9317  0.0056 -0.0041
  0.0000  0.0000  0.0056  0.9545  0.0023
  0.0000  0.0000 -0.0041  0.0023  0.9627
```

The traces are 4.3973 + 4.3985 = 8.7958.

Self-consistent, with LDAUU = -0.1 and LDAUJ = -0.1:

```
DAV:  11    -0.399647095753E+03    0.60687E-06   -0.11137E-07 15464   0.851E-03    0.322E-04
DAV:  12    -0.399647095399E+03    0.35420E-06   -0.16490E-07 15544   0.361E-03
   1 F= -.39964710E+03 E0= -.39963369E+03  d E =-.268168E-01  mag=     1.2733

spin component  1
  0.5944 -0.0578  0.0000  0.0000  0.0000
 -0.0578  0.9488  0.0000  0.0000  0.0000
  0.0000  0.0000  0.9309  0.0057 -0.0043
  0.0000  0.0000  0.0057  0.9542  0.0024
  0.0000  0.0000 -0.0043  0.0024  0.9625
spin component  2
  0.5956 -0.0586  0.0000  0.0000  0.0000
 -0.0586  0.9485  0.0000  0.0000  0.0000
  0.0000  0.0000  0.9310  0.0057 -0.0042
  0.0000  0.0000  0.0057  0.9542  0.0024
  0.0000  0.0000 -0.0042  0.0024  0.9625
```

The traces are 4.3908 + 4.3918 = 8.7826.

With the density held, and LDAUU = 0.05 and LDAUJ = 0.05:

```
DAV:   5    -0.400965556474E+03   -0.77489E-07   -0.77935E-07 15808   0.931E-03
DAV:   6    -0.400965556534E+03   -0.59561E-07   -0.58791E-07 15720   0.816E-03
   1 F= -.40096556E+03 E0= -.40095202E+03  d E =-.270765E-01  mag=     1.2732

 total charge
# of ion       s       p       d       f       tot
    1        2.289   6.563   8.779   0.023  17.653
   22        2.269   6.493   8.811   0.017  17.589
   23        2.289   6.563   8.761   0.023  17.636
   24        2.269   6.493   8.811   0.017  17.589

 magnetization (x)
# of ion       s       p       d       f       tot
    1        0.000   0.000  -0.001  -0.000  -0.001
   22       -0.005  -0.009   0.456  -0.000   0.441
   23        0.000   0.000  -0.001  -0.000  -0.001
   24       -0.005  -0.009   0.456  -0.000   0.441
```

With the density held, and LDAUU = -0.05 and LDAUJ = -0.05:

```
DAV:   5    -0.400086621941E+03   -0.75073E-07   -0.75116E-07 15816   0.902E-03
DAV:   6    -0.400086621998E+03   -0.56767E-07   -0.56774E-07 15704   0.808E-03
   1 F= -.40008662E+03 E0= -.40007332E+03  d E =-.266105E-01  mag=     1.2732

 total charge
# of ion       s       p       d       f       tot
    1        2.289   6.563   8.747   0.023  17.622
   22        2.269   6.493   8.812   0.017  17.590
   23        2.289   6.563   8.763   0.023  17.638
   24        2.269   6.493   8.812   0.017  17.591

 magnetization (x)
# of ion       s       p       d       f       tot
    1        0.000   0.000  -0.001  -0.000  -0.001
   22       -0.005  -0.009   0.457  -0.000   0.442
   23        0.000   0.000  -0.001  -0.000  -0.001
   24       -0.005  -0.009   0.457  -0.000   0.442
```

Self-consistent, with LDAUU = 0.05 and LDAUJ = 0.05:

```
DAV:   9    -0.400965231220E+03   -0.85534E-06   -0.11525E-07 16008   0.615E-03    0.655E-04
DAV:  10    -0.400965231517E+03   -0.29740E-06   -0.76894E-08 15552   0.565E-03
   1 F= -.40096523E+03 E0= -.40095183E+03  d E =-.267943E-01  mag=     1.2725

spin component  1
  0.5981 -0.0572  0.0000  0.0000  0.0000
 -0.0572  0.9490  0.0000  0.0000  0.0000
  0.0000  0.0000  0.9314  0.0056 -0.0042
  0.0000  0.0000  0.0056  0.9544  0.0023
  0.0000  0.0000 -0.0042  0.0023  0.9627
spin component  2
  0.5995 -0.0580  0.0000  0.0000  0.0000
 -0.0580  0.9487  0.0000  0.0000  0.0000
  0.0000  0.0000  0.9315  0.0056 -0.0042
  0.0000  0.0000  0.0056  0.9544  0.0023
  0.0000  0.0000 -0.0042  0.0023  0.9627
```

The traces are 4.3956 + 4.3968 = 8.7924.

Self-consistent, with LDAUU = -0.05 and LDAUJ = -0.05:

```
DAV:   9    -0.400086311103E+03    0.28879E-06   -0.22716E-07 16064   0.686E-03    0.647E-04
DAV:  10    -0.400086310837E+03    0.26583E-06   -0.13871E-07 15592   0.567E-03
   1 F= -.40008631E+03 E0= -.40007291E+03  d E =-.268089E-01  mag=     1.2730

spin component  1
  0.5957 -0.0576  0.0000  0.0000  0.0000
 -0.0576  0.9489  0.0000  0.0000  0.0000
  0.0000  0.0000  0.9310  0.0057 -0.0042
  0.0000  0.0000  0.0057  0.9543  0.0024
  0.0000  0.0000 -0.0042  0.0024  0.9626
spin component  2
  0.5969 -0.0584  0.0000  0.0000  0.0000
 -0.0584  0.9486  0.0000  0.0000  0.0000
  0.0000  0.0000  0.9312  0.0057 -0.0042
  0.0000  0.0000  0.0057  0.9543  0.0023
  0.0000  0.0000 -0.0042  0.0023  0.9626
```

The traces are 4.3925 + 4.3936 = 8.7861.

With the density held, and LDAUU = 0.1 and LDAUJ = -0.1:

```
DAV:   5    -0.400527287345E+03   -0.77947E-07   -0.78254E-07 15792   0.974E-03
DAV:   6    -0.400527287400E+03   -0.55436E-07   -0.54689E-07 15712   0.759E-03
   1 F= -.40052729E+03 E0= -.40051380E+03  d E =-.269749E-01  mag=     1.2732

 total charge
# of ion       s       p       d       f       tot
    1        2.289   6.563   8.764   0.023  17.639
   22        2.269   6.493   8.812   0.017  17.590
   23        2.289   6.563   8.762   0.023  17.637
   24        2.269   6.493   8.812   0.017  17.590

 magnetization (x)
# of ion       s       p       d       f       tot
    1       -0.000   0.000   0.033   0.000   0.033
   22       -0.005  -0.009   0.456  -0.000   0.441
   23        0.000   0.000  -0.001  -0.000  -0.000
   24       -0.005  -0.009   0.456  -0.000   0.441
```

With the density held, and LDAUU = -0.1 and LDAUJ = 0.1:

```
DAV:   5    -0.400527487444E+03   -0.81418E-07   -0.81588E-07 15816   0.995E-03
DAV:   6    -0.400527487501E+03   -0.56818E-07   -0.56764E-07 15720   0.769E-03
   1 F= -.40052749E+03 E0= -.40051390E+03  d E =-.271736E-01  mag=     1.2732

 total charge
# of ion       s       p       d       f       tot
    1        2.289   6.563   8.765   0.023  17.639
   22        2.269   6.493   8.812   0.017  17.590
   23        2.289   6.563   8.762   0.023  17.636
   24        2.269   6.493   8.812   0.017  17.590

 magnetization (x)
# of ion       s       p       d       f       tot
    1        0.000  -0.000  -0.035  -0.000  -0.035
   22       -0.005  -0.009   0.456  -0.000   0.441
   23        0.000   0.000  -0.001  -0.000  -0.001
   24       -0.005  -0.009   0.456  -0.000   0.441
```

Self-consistent, with LDAUU = 0.1 and LDAUJ = -0.1:

```
DAV:  16    -0.400531614116E+03   -0.57941E-06   -0.25413E-07 15664   0.104E-02    0.893E-04
DAV:  17    -0.400531614496E+03   -0.38038E-06   -0.20911E-07 15040   0.748E-03
   1 F= -.40053161E+03 E0= -.40051774E+03  d E =-.277481E-01  mag=     1.3924

spin component  1
  0.6414 -0.0493  0.0000  0.0000  0.0000
 -0.0493  0.9510  0.0000  0.0000  0.0000
  0.0000  0.0000  0.9329  0.0054 -0.0040
  0.0000  0.0000  0.0054  0.9550  0.0023
  0.0000  0.0000 -0.0040  0.0023  0.9630
spin component  2
  0.5554 -0.0664  0.0000  0.0000  0.0000
 -0.0664  0.9463  0.0000  0.0000  0.0000
  0.0000  0.0000  0.9289  0.0061 -0.0045
  0.0000  0.0000  0.0061  0.9535  0.0025
  0.0000  0.0000 -0.0045  0.0025  0.9621
```

The traces are 4.4433 + 4.3462 = 8.7895.

Self-consistent, with LDAUU = -0.1 and LDAUJ = 0.1:

```
DAV:  16    -0.400531728903E+03   -0.62159E-06   -0.28728E-07 16224   0.740E-03    0.137E-03
DAV:  17    -0.400531729356E+03   -0.45272E-06   -0.27401E-07 15200   0.883E-03
   1 F= -.40053173E+03 E0= -.40051786E+03  d E =-.277438E-01  mag=     1.1432

spin component  1
  0.5551 -0.0654  0.0000  0.0000  0.0000
 -0.0654  0.9467  0.0000  0.0000  0.0000
  0.0000  0.0000  0.9288  0.0061 -0.0045
  0.0000  0.0000  0.0061  0.9535  0.0025
  0.0000  0.0000 -0.0045  0.0025  0.9621
spin component  2
  0.6415 -0.0501  0.0000  0.0000  0.0000
 -0.0501  0.9507  0.0000  0.0000  0.0000
  0.0000  0.0000  0.9330  0.0054 -0.0040
  0.0000  0.0000  0.0054  0.9550  0.0023
  0.0000  0.0000 -0.0040  0.0023  0.9630
```

The traces are 4.3462 + 4.4432 = 8.7894.

For shifts of ±0.1 eV, χ₀ = (8.796 − 8.732) / 0.2 = 0.32000 and χ = (8.7958 − 8.7826) / 0.2 = 0.06600 electrons per eV. So U = 1/χ − 1/χ₀ = 15.15 − 3.12 = 12.03 eV, which the rounding of the printed numbers leaves uncertain by 0.15.

The energy falls by Nα + χα²/2, so the last cycles' energies give the same quantities by another road: χ₀ = (2 × (-400.5256914) − (-401.4062555) − (-399.6483139)) / 0.1² = 0.31867, and χ = (2 × (-400.5256882) − (-401.4049396) − (-399.6470954)) / 0.1² = 0.06585. From these U = 12.05 eV.

For shifts of ±0.05 eV, χ₀ = (8.779 − 8.747) / 0.1 = 0.32000 and χ = (8.7924 − 8.7861) / 0.1 = 0.06300 electrons per eV. So U = 1/χ − 1/χ₀ = 15.87 − 3.12 = 12.75 eV, which the rounding of the printed numbers leaves uncertain by 0.33.

The energy falls by Nα + χα²/2, so the last cycles' energies give the same quantities by another road: χ₀ = (2 × (-400.5256914) − (-400.9655565) − (-400.0866220)) / 0.05² = 0.31832, and χ = (2 × (-400.5256882) − (-400.9652315) − (-400.0863108)) / 0.05² = 0.06636. From these U = 11.93 eV.

For Hund's J the two spins are counted apart. With the density held they are half the sum and half the difference of the charge and the moment.

| Run | Lowering of ↑ (eV) | Of ↓ (eV) | ↑ electrons | ↓ electrons |
| --- | --- | --- | --- | --- |
| bare | 0.1 | 0.1 | 4.3975 | 4.3985 |
| bare | -0.1 | -0.1 | 4.3655 | 4.3665 |
| bare | 0.1 | -0.1 | 4.3985 | 4.3655 |
| bare | -0.1 | 0.1 | 4.3650 | 4.4000 |
| screened | 0.1 | 0.1 | 4.3973 | 4.3985 |
| screened | -0.1 | -0.1 | 4.3908 | 4.3918 |
| screened | 0.1 | -0.1 | 4.4433 | 4.3462 |
| screened | -0.1 | 0.1 | 4.3462 | 4.4432 |

Half the sum of the two kinds of shift's slopes is the answer to ↑ alone, and half their difference that to ↓ alone. With a row for each spin that answers and a column for each that is shifted, χ₀ = [[0.1637, -0.0037], [-0.0063, 0.1663]] and χ = [[0.2590, -0.2265], [-0.2258, 0.2593]]. Then f = χ⁻¹ − χ₀⁻¹ = [[10.08, 14.01], [13.87, 10.15]] eV, and J = (f↑↓ + f↓↑ − f↑↑ − f↓↓) / 4 = 1.91 eV. With no numerical error f↑↓ and f↓↑ would be equal. That formula weighs the two spins equally. Under opposite shifts they really change by a = 0.4855 and b = -0.4850 per eV, and with those weights J = −((f↑↑ − f↓↑)a + (f↑↓ − f↓↓)b) / (2(a − b)) = 1.91 eV. The latter is the one quoted, and moving the printed numbers at random by their rounding moves it by 0.018 eV.

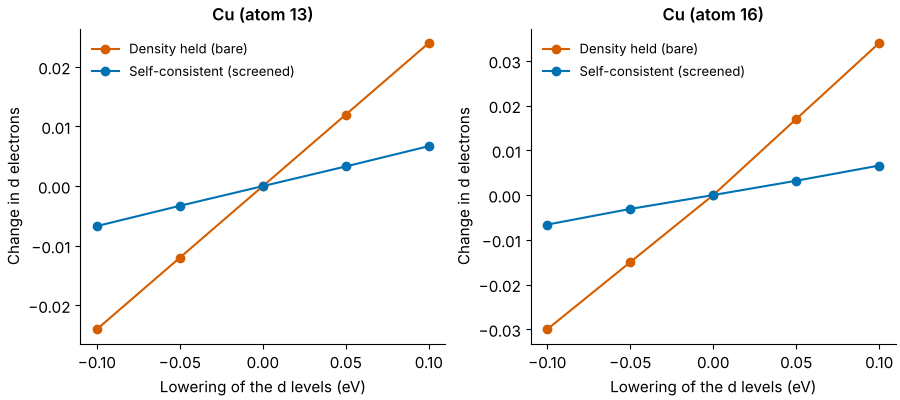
The electrons that one atom's shell gains as its levels are lowered, in the cell of 24 atoms. U is the inverse slope of the screened line less that of the bare one.

#### Results of the linear response

Cu (atom 13) has U = 11.34 eV in the cell of 72 atoms, from the counts. Its errors are 0.13 eV from the printed digits, 0.01 eV from the difference between counts and energies, 0.08 eV from halving the shift (by the energies), 0.59 eV from the change from the smaller cell, or 0.61 eV in quadrature. Its J is 1.47 ± 0.48 eV, with 0.02 from the printed digits, 0.01 from the weighting of the spins, 0.48 from the cell.

Cu (atom 16) has U = 12.03 eV in the cell of 24 atoms, from the counts. Its errors are 0.15 eV from the printed digits, 0.02 eV from the difference between counts and energies, 0.12 eV from halving the shift (by the energies), or 0.19 eV in quadrature. Its J is 1.91 ± 0.02 eV, with 0.02 from the printed digits, 0.00 from the weighting of the spins.

### The U that is adopted

All of this crystal's polymorphs share one U for each element, so that their results can be compared. It was fixed on polymorph F1, and is rounded to 0.1 eV. Cu takes the U that matches HSE06's moment, since a d shell's sharing of electrons with its neighbours sets bond lengths and magnetic couplings.

| Element | U (eV) | Fixed by |
| --- | --- | --- |
| Cu | 3.7 | HSE06's moment |

```
```

### Limits

The open shells' moments start parallel. That need not be the lowest spin order, so gaps in another order or on another k-mesh will differ. There is no spin–orbit coupling, and the atoms are held where r²SCAN+rVV10 put them. The runs leave out rVV10. A U belongs to the projectors on which it acts, here those of VASP's Cu_sv_GW, and doesn't carry over to another code or another PAW file. The structure was relaxed with Cu_GW. Plain r²SCAN makes this state a metal. The linear response includes the refilling of levels. Only the atoms named were shifted. Any other kind of site may answer differently, which the errors leave out. A matched U is a fit to HSE06, and the linear response's is a curvature of r²SCAN's energy, so the two need not agree, and neither's error covers their difference. Cu (atom 16)'s response gives an implausibly large U, so its results are in doubt. The response is from one cell only, whose size is untested, for Cu (atom 16). The cell's net moment with no U is 1.525 μB with the scan's k-mesh and smearing and 1.273 with the response's, so it isn't converged in those. The linear response of Cu (atom 16) in 72 atoms has no result, as its runs didn't finish.

## Charges and bonding of NaCuAgAuO2 in polymorph F1

Values are weighted means over 3 orderings of this polymorph, ordering F1-1 (P21/m) (85%), ordering F1-19 (P1) (13%) and ordering F1-277 (P1) (1%), which together stand for 100% of its weight at 300 K. Each one's share includes the orderings that it stands for, which have no DFT of their own.

Bader's analysis divides space at the surfaces across which the electron density has no gradient, so that each nucleus has a basin. The basins were found in the density of all electrons, rebuilt from the projector-augmented waves, with the weights of Yu and Trinkle in critic2. The smooth valence density was then added up in them, since a grid can't resolve the cusps at the nuclei.

### Ordering F1-1 (P21/m)

The cell has 24 atoms, and these vectors in Å, which fix the axes x, y and z and all fractional coordinates: a₁ = (0.0000, -2.8132, 0.0000); a₂ = (-5.9946, 0.0000, 0.0023); a₃ = (0.2098, 0.0000, -18.7550). The density is that of r²SCAN+rVV10 in VASP at 600 eV, on a 12×6×2 mesh of k-points, and is tabulated on a grid of 48×100×320 points. A Hubbard U − J of 3.7 eV on the d shell of Cu is added, as calculated in VASP for this composition, chosen within the range tried to match HSE06's moment, and the structure is kept as it was relaxed, without a U and with the relaxation's own spins. That relaxation ended with no gap. The spins are parallel, as in the relaxation, which need not be the lowest order.

```
       N       E                     dE             d eps       ncg     rms          rms(c)
DAV:   1     0.110601543455E+05    0.11060E+05   -0.15299E+05 43604   0.376E+03
DAV:   2     0.257506214150E+04   -0.84851E+04   -0.82302E+04 45208   0.171E+03
DAV:   3     0.127471694887E+03   -0.24476E+04   -0.23174E+04 63568   0.103E+03
DAV:   4    -0.424380811174E+03   -0.55185E+03   -0.49704E+03 76302   0.591E+02
DAV:   5    -0.517206296856E+03   -0.92825E+02   -0.85355E+02 77312   0.293E+02
DAV:   6    -0.536579531960E+03   -0.19373E+02   -0.17908E+02 77952   0.137E+02    0.492E+01
DAV:   7    -0.388404767371E+03    0.14817E+03   -0.16647E+02 70688   0.158E+02    0.350E+01
DAV:   8    -0.384370363592E+03    0.40344E+01   -0.75376E+01 73800   0.146E+02    0.161E+01
DAV:   9    -0.385044760641E+03   -0.67440E+00   -0.16224E+01 74336   0.862E+01    0.151E+01
DAV:  10    -0.385047438719E+03   -0.26781E-02   -0.53395E+00 73792   0.479E+01    0.104E+01
DAV:  11    -0.385629033840E+03   -0.58160E+00   -0.19922E+00 70928   0.210E+01    0.628E+00
DAV:  12    -0.385917747343E+03   -0.28871E+00   -0.97751E-01 75064   0.270E+01    0.258E+00
DAV:  13    -0.385977962184E+03   -0.60215E-01   -0.66011E-01 77264   0.122E+01    0.186E+00
DAV:  14    -0.385987620097E+03   -0.96579E-02   -0.13848E-01 71672   0.504E+00    0.127E+00
DAV:  15    -0.385990855912E+03   -0.32358E-02   -0.86597E-02 76128   0.448E+00    0.500E-01
DAV:  16    -0.385991205580E+03   -0.34967E-03   -0.19273E-02 75384   0.221E+00    0.290E-01
DAV:  17    -0.385990842843E+03    0.36274E-03   -0.53867E-03 75016   0.115E+00    0.133E-01
DAV:  18    -0.385990813000E+03    0.29843E-04   -0.13252E-03 74448   0.539E-01    0.935E-02
DAV:  19    -0.385990785170E+03    0.27830E-04   -0.25291E-04 64496   0.408E-01    0.412E-02
DAV:  20    -0.385990795713E+03   -0.10543E-04   -0.11443E-04 58528   0.238E-01    0.392E-02
DAV:  21    -0.385990794281E+03    0.14321E-05   -0.17617E-05 31440   0.143E-01
   1 F= -.38599079E+03 E0= -.38597969E+03  d E =-.222086E-01  mag=     1.5116
```

This is critic2's table, with the atoms in order of atomic number. Volumes are in bohr³, each of 0.14818 Å³. The last column has the valence electrons in each basin, and the columns cp, ncp and mult, which label the sites, aren't used. Nor are Pop and Lap, the sums of the whole density and its Laplacian, which the cusps spoil.

```
* Integrated atomic properties
# Integrable properties 1 to 4
# Id   cp   ncp   Name  Z   mult     Volume            Pop             Lap          electrons
  1    1    1      O    8   --   8.25960193E+01  9.16604713E+00 -3.02052872E-01  7.13715505E+00
  2    2    2      O    8   --   8.97223185E+01  9.09766429E+00 -7.57201408E-03  7.07982719E+00
  3    3    2      O    8   --   8.97223185E+01  9.09766429E+00 -7.57201434E-03  7.07982719E+00
  4    4    1      O    8   --   8.25960193E+01  9.16604713E+00 -3.02052872E-01  7.13715505E+00
  5    5    3      O    8   --   8.90791163E+01  9.17866568E+00  5.15160681E-02  7.15989443E+00
  6    6    4      O    8   --   9.28161904E+01  9.08850305E+00 -1.40568748E-01  7.06657270E+00
  7    7    4      O    8   --   9.28161904E+01  9.08850305E+00 -1.40568747E-01  7.06657270E+00
  8    8    3      O    8   --   8.90791163E+01  9.17866568E+00  5.15160640E-02  7.15989443E+00
  9    9    5      Na   11  --   5.02203974E+01  1.00723499E+01  3.30012595E-01  6.15370146E+00
  10   10   5      Na   11  --   5.02203974E+01  1.00723499E+01  3.30012594E-01  6.15370146E+00
  11   11   6      Na   11  --   5.23126115E+01  1.01525258E+01 -3.15443545E-01  6.13831203E+00
  12   12   6      Na   11  --   5.23126115E+01  1.01525258E+01 -3.15443544E-01  6.13831203E+00
  13   13   7      Cu   29  --   6.76106347E+01  2.94613317E+01 -1.79931358E+00  1.78611231E+01
  14   14   8      Cu   29  --   6.46005313E+01  2.68965214E+01  3.62269376E-02  1.77541103E+01
  15   15   7      Cu   29  --   6.76106347E+01  2.94613317E+01 -1.79931355E+00  1.78611231E+01
  16   16   8      Cu   29  --   6.46005313E+01  2.68965214E+01  3.62269377E-02  1.77541103E+01
  17   17   9      Ag   47  --   1.15680606E+02  4.57208271E+01 -3.25991691E-01  1.87078120E+01
  18   18   9      Ag   47  --   1.15680606E+02  4.57208271E+01 -3.25991645E-01  1.87078120E+01
  19   19   10     Ag   47  --   1.18270969E+02  4.54135787E+01  2.69517869E+00  1.87284299E+01
  20   20   10     Ag   47  --   1.18270969E+02  4.54135787E+01  2.69517868E+00  1.87284299E+01
  21   21   11     Au   79  --   1.21791676E+02  7.79337268E+01  8.62605420E-01  1.91051421E+01
  22   22   11     Au   79  --   1.21791676E+02  7.79337268E+01  8.62605440E-01  1.91051421E+01
  23   23   12     Au   79  --   1.22499332E+02  1.82794812E+02 -1.08459727E+00  1.91079178E+01
  24   24   12     Au   79  --   1.22499332E+02  1.82794812E+02 -1.08459733E+00  1.91079178E+01
------------------------------------------------------------------------------------------------
  Sum                            2.13440080E+03  9.29953108E+02 -3.21002114E-10  3.03999996E+02
```

critic2 took 3.9 s, reading the grids included, with 16 threads (AMD EPYC).

The basins hold 304.000 of the cell's 304 valence electrons, and fill 316.29 of its 316.29 Å³. An atom's charge is the valence count that the calculation gives it, less the electrons N in its basin. Its radius is that of a sphere of the basin's volume.

The moments are sums of VASP's spin density in soft-edged spheres round the atoms, as large as can be without overlapping (radii Cu 0.84 Å). They miss the spin between the spheres, so they can lie below VASP's projected moments.

| Site | Atoms | Fractional position | Valence | N | Charge (e) | Volume (Å³) | Radius (Å) | Moment in a sphere (μB) |
| --- | --- | --- | --- | --- | --- | --- | --- | --- |
| Na1 | 2 | 0.250 0.095 0.699 | 7 | 6.154 | +0.846 | 7.44 | 1.21 | 0.00, 0.00 |
| Na2 | 2 | 0.250 0.630 0.430 | 7 | 6.138 | +0.862 | 7.75 | 1.23 | 0.00, 0.00 |
| Cu1 | 2 | 0.750 0.399 0.284 | 19 | 17.861 | +1.139 | 10.02 | 1.34 | +0.60, +0.60 |
| Cu2 | 2 | 0.250 0.133 0.433 | 19 | 17.754 | +1.246 | 9.57 | 1.32 | 0.00, 0.00 |
| Ag1 | 2 | 0.750 0.876 0.840 | 19 | 18.708 | +0.292 | 17.14 | 1.60 | 0.00, 0.00 |
| Ag2 | 2 | 0.750 0.365 0.835 | 19 | 18.728 | +0.272 | 17.53 | 1.61 | 0.00, 0.00 |
| Au1 | 2 | 0.250 0.127 0.945 | 19 | 19.105 | -0.105 | 18.05 | 1.63 | 0.00, 0.00 |
| Au2 | 2 | 0.250 0.619 0.944 | 19 | 19.108 | -0.108 | 18.15 | 1.63 | 0.00, 0.00 |
| O1 | 2 | 0.250 0.187 0.276 | 6 | 7.137 | -1.137 | 12.24 | 1.43 | +0.07, +0.07 |
| O2 | 2 | 0.750 0.934 0.422 | 6 | 7.080 | -1.080 | 13.30 | 1.47 | 0.00, 0.00 |
| O3 | 2 | 0.250 0.611 0.289 | 6 | 7.160 | -1.160 | 13.20 | 1.47 | +0.08, +0.08 |
| O4 | 2 | 0.750 0.332 0.443 | 6 | 7.067 | -1.067 | 13.75 | 1.49 | 0.00, 0.00 |

For an error bar the charges were found again in r²SCAN+U with lighter settings: 500 eV, a 4×2×1 mesh, a grid of 40×90×270 points and no rVV10.

```
* Integrated atomic properties
# Integrable properties 1 to 4
# Id   cp   ncp   Name  Z   mult     Volume            Pop             Lap          electrons
  1    1    1      O    8   --   8.24520397E+01  9.14469149E+00 -1.07620856E+00  7.13269214E+00
  2    2    2      O    8   --   8.99355098E+01  9.34641529E+00 -7.57860098E-01  7.08977612E+00
  3    3    2      O    8   --   8.99355098E+01  9.34641529E+00 -7.57860098E-01  7.08977612E+00
  4    4    1      O    8   --   8.24520397E+01  9.14469149E+00 -1.07620856E+00  7.13269214E+00
  5    5    3      O    8   --   8.88081217E+01  9.42498239E+00  7.81565257E-02  7.15229772E+00
  6    6    4      O    8   --   9.30881857E+01  9.08518890E+00 -7.15031339E-01  7.07436851E+00
  7    7    4      O    8   --   9.30881857E+01  9.08518890E+00 -7.15031339E-01  7.07436851E+00
  8    8    3      O    8   --   8.88081217E+01  9.42498239E+00  7.81565257E-02  7.15229772E+00
  9    9    5      Na   11  --   5.04144497E+01  1.00643669E+01  5.16026389E-01  6.15460808E+00
  10   10   5      Na   11  --   5.04144497E+01  1.00643669E+01  5.16026389E-01  6.15460808E+00
  11   11   6      Na   11  --   5.25512788E+01  1.03011619E+01 -1.01508700E-01  6.13933552E+00
  12   12   6      Na   11  --   5.25512788E+01  1.03011619E+01 -1.01508700E-01  6.13933552E+00
  13   13   7      Cu   29  --   6.74374856E+01  2.73388212E+01  3.04885495E-01  1.78585332E+01
  14   14   8      Cu   29  --   6.44277063E+01  4.31998657E+01  3.32248716E+00  1.77614665E+01
  15   15   7      Cu   29  --   6.74374856E+01  2.73388212E+01  3.04885494E-01  1.78585332E+01
  16   16   8      Cu   29  --   6.44277063E+01  4.31998657E+01  3.32248716E+00  1.77614665E+01
  17   17   9      Ag   47  --   1.15815502E+02  5.66750573E+01  3.93050030E-01  1.87131897E+01
  18   18   9      Ag   47  --   1.15815502E+02  5.66750573E+01  3.93050031E-01  1.87131897E+01
  19   19   10     Ag   47  --   1.18206449E+02  4.60866470E+01 -1.99455594E+00  1.87268456E+01
  20   20   10     Ag   47  --   1.18206449E+02  4.60866470E+01 -1.99455594E+00  1.87268456E+01
  21   21   11     Au   79  --   1.21614936E+02  7.97365791E+01  2.05453720E+00  1.90929935E+01
  22   22   11     Au   79  --   1.21614936E+02  7.97365791E+01  2.05453721E+00  1.90929935E+01
  23   23   12     Au   79  --   1.22448738E+02  8.22841479E+01 -2.02397817E+00  1.91039023E+01
  24   24   12     Au   79  --   1.22448738E+02  8.22841479E+01 -2.02397817E+00  1.91039023E+01
------------------------------------------------------------------------------------------------
  Sum                            2.13440080E+03  7.85375850E+02  1.36513023E-12  3.04000018E+02
```

critic2 took 2.5 s, reading the grids included, with 16 threads (AMD EPYC).

The error bar is the size of the change in each element's mean. It covers the settings, but neither the functional nor the choice of how to divide space.

| Element | First run (e) | Lighter settings (e) | ± |
| --- | --- | --- | --- |
| Na | +0.854 | +0.853 | 0.001 |
| Cu | +1.192 | +1.190 | 0.002 |
| Ag | +0.282 | +0.280 | 0.002 |
| Au | -0.107 | -0.098 | 0.008 |
| O | -1.111 | -1.112 | 0.001 |

Hirshfeld's rule divides space otherwise. It shares the density at each point among the atoms in proportion to their free, neutral densities, and usually gives smaller charges. Here it was applied to the smooth valence density of the first run.

```
* Integrated atomic properties
# Integrable properties 1 to 4
# Id   cp   ncp   Name  Z   mult     Volume            Pop             Lap          electrons
  1    1    1      O    8   --   5.54196895E+01  8.41771585E+00 -1.66507306E+00  6.39938940E+00
  2    2    2      O    8   --   5.80498821E+01  8.36400586E+00 -1.66447676E+00  6.35856233E+00
  3    3    2      O    8   --   5.80498821E+01  8.36400586E+00 -1.66447676E+00  6.35856233E+00
  4    4    1      O    8   --   5.54196895E+01  8.41771585E+00 -1.66507306E+00  6.39938940E+00
  5    5    3      O    8   --   5.72022611E+01  8.40630226E+00 -1.72910761E+00  6.39817947E+00
  6    6    4      O    8   --   5.94800820E+01  8.36373024E+00 -1.64213789E+00  6.35424465E+00
  7    7    4      O    8   --   5.94800820E+01  8.36373024E+00 -1.64213789E+00  6.35424465E+00
  8    8    3      O    8   --   5.72022611E+01  8.40630226E+00 -1.72910761E+00  6.39817947E+00
  9    9    5      Na   11  --   8.69087996E+01  1.07751902E+01  1.97970351E+00  6.86132621E+00
  10   10   5      Na   11  --   8.69087996E+01  1.07751902E+01  1.97970351E+00  6.86132621E+00
  11   11   6      Na   11  --   9.01941086E+01  1.08147326E+01  1.96854316E+00  6.80703905E+00
  12   12   6      Na   11  --   9.01941086E+01  1.08147326E+01  1.96854316E+00  6.80703905E+00
  13   13   7      Cu   29  --   9.04394539E+01  3.02057855E+01  1.26585998E+00  1.85773761E+01
  14   14   8      Cu   29  --   9.08871901E+01  2.76579603E+01  1.24839960E+00  1.84833983E+01
  15   15   7      Cu   29  --   9.04394539E+01  3.02057855E+01  1.26585998E+00  1.85773761E+01
  16   16   8      Cu   29  --   9.08871901E+01  2.76579603E+01  1.24839960E+00  1.84833983E+01
  17   17   9      Ag   47  --   1.19215428E+02  4.58940711E+01  3.23108616E-01  1.88793965E+01
  18   18   9      Ag   47  --   1.19215428E+02  4.58940711E+01  3.23108616E-01  1.88793965E+01
  19   19   10     Ag   47  --   1.20888780E+02  4.55581214E+01  2.71139108E-01  1.88722430E+01
  20   20   10     Ag   47  --   1.20888780E+02  4.55581214E+01  2.71139108E-01  1.88722430E+01
  21   21   11     Au   79  --   1.19041241E+02  7.78292085E+01 -1.39743771E-01  1.90034068E+01
  22   22   11     Au   79  --   1.19041241E+02  7.78292085E+01 -1.39743771E-01  1.90034068E+01
  23   23   12     Au   79  --   1.19473487E+02  1.82689730E+02 -2.16214871E-01  1.90054363E+01
  24   24   12     Au   79  --   1.19473487E+02  1.82689730E+02 -2.16214871E-01  1.90054363E+01
------------------------------------------------------------------------------------------------
  Sum                            2.13440080E+03  9.29953108E+02 -3.07697451E-10  3.03999996E+02
```

critic2 took 14.7 s, reading the grids included, with 16 threads (AMD EPYC).

| Element | Valence | Mean N | Hirshfeld charge (e) | Bader charge (e) |
| --- | --- | --- | --- | --- |
| Na | 7 | 6.834 | +0.166 | +0.854 |
| Cu | 19 | 18.530 | +0.470 | +1.192 |
| Ag | 19 | 18.876 | +0.124 | +0.282 |
| Au | 19 | 19.004 | -0.004 | -0.107 |
| O | 6 | 6.378 | -0.378 | -1.111 |

The nominal charges are oxidation states that were assumed with the composition, and not calculated, so they need not be this structure's. Against them the mean Bader charges are Na +0.85 for +1 (85%), Cu +1.19 for +1 (119%), Ag +0.28 for +1 (28%), Au -0.11 for +1 (the opposite sign) and O -1.11 for -2 (56%).

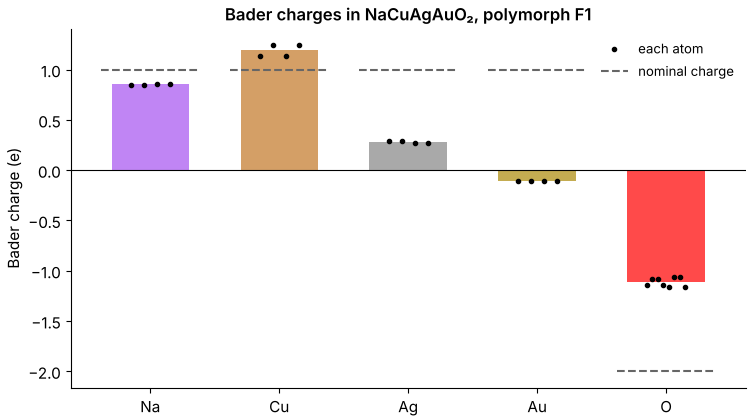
Ordering F1-1 (P21/m). The Bader charge of each atom (dots) and each element's mean (bars), with the assumed nominal charges (dashed).

Neighbours are pairs with no third atom in the sphere that they span, and within 1.2 times either atom's nearest distance, with each distance scaled by the two covalent radii. A contact with under a fifth of the density of the densest one between the same elements is left out, as is one whose line dips twice. Along each pair's straight line the density of all electrons was interpolated, and its least value found. That lies close to the bond critical point of an unbent bond. It is low where closed shells touch, and higher where electrons are shared. Its place divides the distance into two radii.

| Pair | Distance (Å) | In the cell | Least density (e/Å³) | First radius (Å) | Second radius (Å) |
| --- | --- | --- | --- | --- | --- |
| Cu2–O4 | 1.852 | 4 | 0.824 | 0.91 | 0.94 |
| Cu2–O2 | 1.856 | 4 | 0.814 | 0.91 | 0.95 |
| Cu1–O1 | 1.897 | 4 | 0.717 | 0.93 | 0.97 |
| Cu1–O3 | 1.899 | 4 | 0.715 | 0.93 | 0.97 |
| Ag1–O1 | 2.201 | 2 | 0.483 | 1.14 | 1.06 |
| Ag2–O3 | 2.318 | 2 | 0.378 | 1.21 | 1.11 |
| Au1–Au1 | 2.813 | 2 | 0.323 | 1.41 | 1.41 |
| Au2–Au2 | 2.813 | 2 | 0.324 | 1.41 | 1.41 |
| Au2–Au2 | 2.922 | 2 | 0.258 | 1.46 | 1.46 |
| Au1–Au2 | 2.933 | 4 | 0.253 | 1.47 | 1.47 |
| Au1–Au1 | 2.946 | 2 | 0.248 | 1.47 | 1.47 |
| Au1–Au2 | 2.950 | 2 | 0.252 | 1.48 | 1.48 |
| Au1–Au2 | 3.044 | 2 | 0.216 | 1.52 | 1.52 |
| Ag1–Au1 | 2.830 | 4 | 0.271 | 1.36 | 1.47 |
| Ag1–Au2 | 2.861 | 4 | 0.252 | 1.37 | 1.49 |
| Ag2–Au1 | 2.889 | 4 | 0.244 | 1.39 | 1.50 |
| Ag2–Au2 | 2.902 | 4 | 0.235 | 1.39 | 1.51 |
| Ag1–Ag1 | 2.813 | 2 | 0.230 | 1.41 | 1.41 |
| Ag2–Ag2 | 2.813 | 2 | 0.229 | 1.41 | 1.41 |
| Ag1–Ag2 | 2.934 | 2 | 0.188 | 1.47 | 1.47 |
| Ag1–Ag2 | 3.064 | 2 | 0.146 | 1.53 | 1.53 |
| Na1–O1 | 2.259 | 4 | 0.171 | 1.02 | 1.24 |
| Na1–O3 | 2.265 | 4 | 0.168 | 1.02 | 1.25 |
| Na1–O2 | 2.267 | 2 | 0.175 | 1.02 | 1.25 |
| Na2–O4 | 2.288 | 4 | 0.152 | 1.03 | 1.26 |
| Na2–O2 | 2.308 | 4 | 0.144 | 1.04 | 1.27 |
| Na2–O4 | 2.399 | 2 | 0.126 | 1.08 | 1.32 |
| Na2–O3 | 2.646 | 2 | 0.070 | 1.16 | 1.48 |
| Cu1–Ag2 | 2.995 | 4 | 0.144 | 1.44 | 1.56 |
| Na1–Na1 | 2.813 | 2 | 0.041 | 1.41 | 1.41 |
| Na2–Na2 | 2.813 | 2 | 0.035 | 1.41 | 1.41 |

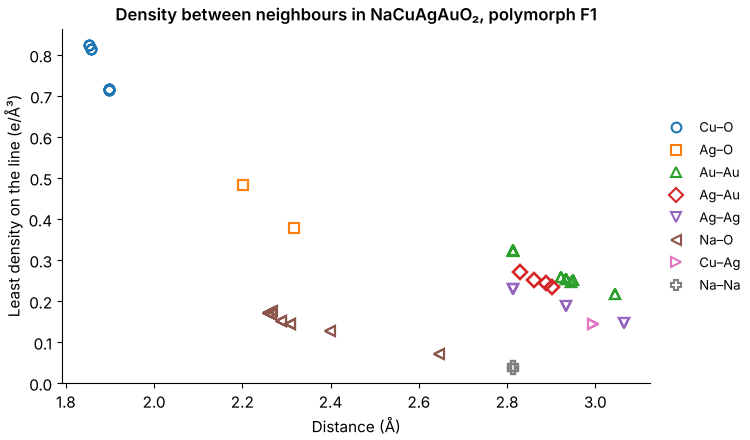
Ordering F1-1 (P21/m). The least electron density on the straight line between each pair of neighbours, against their distance.

This is the density in e/Å³ along the densest contact of each pair of elements, against the share of the way from the first atom to the second.

| Share | Cu–O, 1.85 Å | Ag–O, 2.20 Å | Au–Au, 2.81 Å | Ag–Au, 2.83 Å | Ag–Ag, 2.81 Å | Na–O, 2.27 Å | Cu–Ag, 3.00 Å | Na–Na, 2.81 Å |
| --- | --- | --- | --- | --- | --- | --- | --- | --- |
| 0.15 | 37.7 | 23.5 | 20.6 | 15.5 | 15.4 | 12 | 12.4 | 6.48 |
| 0.20 | 20.6 | 14.8 | 8.73 | 7.76 | 7.86 | 5.07 | 3.59 | 2.14 |
| 0.25 | 9.49 | 8.52 | 3.81 | 3.23 | 3.32 | 2.08 | 1.22 | 0.719 |
| 0.30 | 4.26 | 4.28 | 1.73 | 1.38 | 1.43 | 0.867 | 0.513 | 0.258 |
| 0.35 | 2.07 | 2.09 | 0.867 | 0.661 | 0.682 | 0.391 | 0.274 | 0.108 |
| 0.40 | 1.2 | 1.08 | 0.507 | 0.384 | 0.38 | 0.216 | 0.186 | 0.0588 |
| 0.45 | 0.881 | 0.649 | 0.362 | 0.286 | 0.262 | 0.175 | 0.15 | 0.0445 |
| 0.50 | 0.828 | 0.496 | 0.324 | 0.275 | 0.23 | 0.209 | 0.145 | 0.0414 |
| 0.55 | 0.944 | 0.505 | 0.362 | 0.332 | 0.262 | 0.307 | 0.173 | 0.0445 |
| 0.60 | 1.22 | 0.64 | 0.507 | 0.489 | 0.38 | 0.486 | 0.254 | 0.0588 |
| 0.65 | 1.69 | 0.936 | 0.867 | 0.855 | 0.682 | 0.806 | 0.46 | 0.108 |
| 0.70 | 2.4 | 1.48 | 1.73 | 1.71 | 1.43 | 1.38 | 1 | 0.258 |
| 0.75 | 3.45 | 2.37 | 3.81 | 3.77 | 3.32 | 2.34 | 2.48 | 0.719 |
| 0.80 | 4.83 | 3.79 | 8.73 | 8.61 | 7.86 | 3.9 | 6.38 | 2.14 |
| 0.85 | 6.62 | 5.72 | 20.6 | 20.3 | 15.4 | 6.1 | 14.1 | 6.48 |

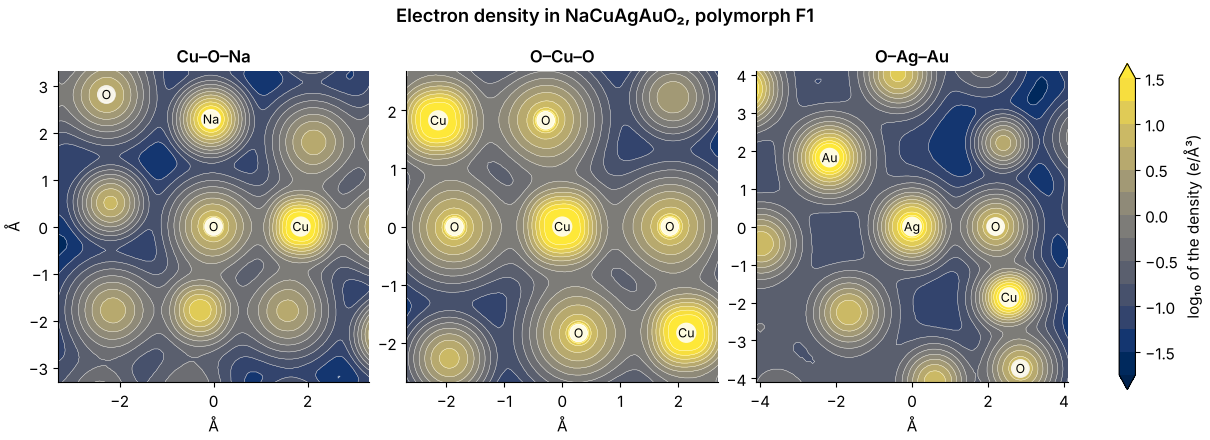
Ordering F1-1 (P21/m). The density of all electrons in planes through Cu–O–Na, O–Cu–O and O–Ag–Au, with contours a quarter of a decade apart. Atoms within 0.35 Å of a plane are labelled.

The electron localisation function, ELF, is near 1 where electrons pair, 0.5 in a uniform gas, and near 0 between closed shells. It was found from the smooth valence orbitals, as the mean of the two spins', on a grid of 18×36×112 points, so it is only qualitative near a nucleus, and means nothing inside the cores. These are its values along the same lines.

| Share | Cu–O | Ag–O | Au–Au | Ag–Au | Ag–Ag | Na–O | Cu–Ag | Na–Na |
| --- | --- | --- | --- | --- | --- | --- | --- | --- |
| 0.25 | 0.45 | 0.62 | 0.54 | 0.54 | 0.54 | 0.31 | 0.25 | 0.33 |
| 0.30 | 0.31 | 0.56 | 0.43 | 0.39 | 0.42 | 0.29 | 0.16 | 0.16 |
| 0.35 | 0.19 | 0.43 | 0.33 | 0.25 | 0.29 | 0.16 | 0.12 | 0.04 |
| 0.40 | 0.13 | 0.26 | 0.27 | 0.18 | 0.20 | 0.02 | 0.11 | 0.01 |
| 0.45 | 0.14 | 0.14 | 0.24 | 0.16 | 0.15 | 0.02 | 0.10 | 0.01 |
| 0.50 | 0.28 | 0.11 | 0.23 | 0.19 | 0.13 | 0.20 | 0.10 | 0.01 |
| 0.55 | 0.53 | 0.22 | 0.24 | 0.24 | 0.15 | 0.49 | 0.10 | 0.01 |
| 0.60 | 0.74 | 0.47 | 0.27 | 0.29 | 0.20 | 0.74 | 0.13 | 0.01 |
| 0.65 | 0.82 | 0.70 | 0.33 | 0.35 | 0.29 | 0.85 | 0.20 | 0.04 |
| 0.70 | 0.82 | 0.81 | 0.43 | 0.45 | 0.42 | 0.88 | 0.34 | 0.16 |
| 0.75 | 0.78 | 0.83 | 0.54 | 0.55 | 0.54 | 0.88 | 0.51 | 0.33 |

| Pair | Mean ELF where the density is least |
| --- | --- |
| Cu–O | 0.22 |
| Ag–O | 0.13 |
| Au–Au | 0.19 |
| Ag–Au | 0.16 |
| Ag–Ag | 0.12 |
| Na–O | 0.02 |
| Cu–Ag | 0.10 |
| Na–Na | 0.01 |

Its maxima above 0.6 that lie over 0.45 Å from every nucleus mark bonding pairs, lone pairs, or the closed outer shell of an anion or a cation. One this close to a heavy atom can lie inside its core. In a void with almost no density the function is unreliable. Those over 0.5 Å beyond the nearest atom's covalent radius aren't listed. This is the highest beside each site.

| Nearest site | ELF | Fractional position | Distance (Å) | Next nearest | Its distance (Å) |
| --- | --- | --- | --- | --- | --- |
| O4 | 0.88 | 0.222 0.639 0.527 | 0.60 | Na2 | 1.82 |
| O2 | 0.88 | 0.278 0.083 0.607 | 0.56 | Na1 | 1.72 |
| O1 | 0.88 | 0.278 0.111 0.295 | 0.59 | Na1 | 1.82 |
| O3 | 0.88 | 0.722 0.306 0.696 | 0.58 | Na1 | 1.83 |
| Au2 | 0.63 | 0.889 0.333 0.054 | 0.49 | Ag1 | 2.57 |
| Au1 | 0.63 | 0.167 0.056 0.946 | 0.49 | Ag1 | 2.54 |
| Ag2 | 0.62 | 0.167 0.667 0.188 | 0.51 | O3 | 1.95 |
| Ag1 | 0.62 | 0.722 0.889 0.812 | 0.53 | O1 | 1.71 |

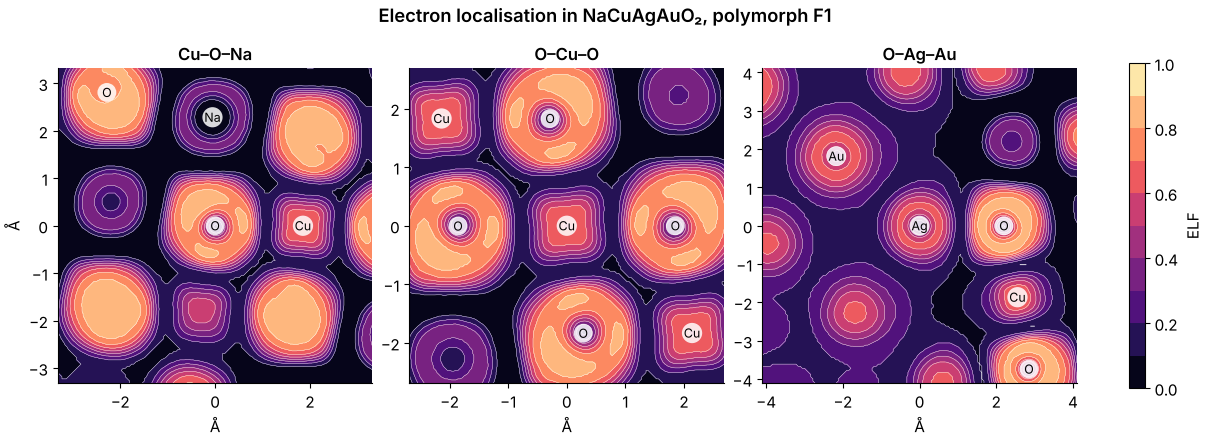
Ordering F1-1 (P21/m). The electron localisation function of the valence electrons in planes through Cu–O–Na, O–Cu–O and O–Ag–Au. Atoms within 0.35 Å of a plane are labelled, and values inside their cores mean nothing. Any specks or ragged edges where the density is low are numerical noise.

VASP averages an electron's electrostatic energy in the smooth density over a small sphere round each nucleus. Between atoms of one element, a lower energy tends to bind the core electrons more tightly. It isn't a core level, which also feels exchange and correlation, and the true shape of the atom's own shells inside its sphere. So calculated core levels can split by more or less. These are VASP's values in eV, with the atoms in order of atomic number.

```
 average (electrostatic) potential at core
       1-118.2275       2-118.6292       3-118.6292       4-118.2275       5-118.1874
       6-118.6249       7-118.6249       8-118.1874       9 -46.9486      10 -46.9486
      11 -47.3873      12 -47.3873      13 -97.1306      14 -97.9845      15 -97.1306
      16 -97.9845      17 -94.2415      18 -94.2415      19 -94.2723      20 -94.2723
      21 -94.5881      22 -94.5881      23 -94.5743      24 -94.5743
```

| Site | Energy at the core (eV) | Below the element's mean (eV) | Madelung potential of the Bader charges (V) | Of the nominal charges (V) |
| --- | --- | --- | --- | --- |
| Na1 | -46.949 | -0.22 | -10.19 | -46.13 |
| Na2 | -47.387 | +0.22 | -10.64 | -92.55 |
| Cu1 | -97.131 | -0.43 | -15.21 | -42.63 |
| Cu2 | -97.984 | +0.43 | -16.93 | -101.08 |
| Ag1 | -94.242 | -0.02 | -1.43 | +40.77 |
| Ag2 | -94.272 | +0.02 | -0.95 | +38.38 |
| Au1 | -94.588 | +0.01 | +1.97 | +82.96 |
| Au2 | -94.574 | -0.01 | +1.93 | +82.54 |
| O1 | -118.228 | -0.19 | +12.10 | -1.07 |
| O2 | -118.629 | +0.21 | +11.52 | -60.26 |
| O3 | -118.187 | -0.23 | +12.20 | -7.33 |
| O4 | -118.625 | +0.21 | +11.10 | -64.22 |

The Madelung potentials are Ewald sums over point charges at the other nuclei. A higher one binds electrons more tightly, but it leaves out the atom's own charge and the shapes of its neighbours, so it need not follow small shifts. Their energy, E = ½ Σ qV, is -4.56 eV per atom with the Bader charges and 9.50 with the nominal ones.

### Ordering F1-19 (P1)

The cell has 48 atoms, and these vectors in Å, which fix the axes x, y and z and all fractional coordinates: a₁ = (5.6248, 0.0000, 0.0015); a₂ = (-2.7933, 5.9760, -0.0152); a₃ = (-0.0049, -0.2195, 18.8453). The density is that of r²SCAN+rVV10 in VASP at 600 eV, on a 7×6×2 mesh of k-points, and is tabulated on a grid of 96×120×320 points. A Hubbard U − J of 3.7 eV on the d shell of Cu is added, as calculated in VASP for this composition, chosen within the range tried to match HSE06's moment, and the structure is kept as it was relaxed, without a U and with the relaxation's own spins. That relaxation ended with no gap. The spins are parallel, as in the relaxation, which need not be the lowest order.

```
       N       E                     dE             d eps       ncg     rms          rms(c)
DAV:   1     0.231194504710E+05    0.23119E+05   -0.29352E+05 64496   0.377E+03
DAV:   2     0.567225520759E+04   -0.17447E+05   -0.17027E+05 70288   0.168E+03
DAV:   3     0.433371435524E+03   -0.52389E+04   -0.49412E+04 97384   0.106E+03
DAV:   4    -0.774119000584E+03   -0.12075E+04   -0.10988E+04119492   0.662E+02
DAV:   5    -0.100978190165E+04   -0.23566E+03   -0.21633E+03118248   0.368E+02
DAV:   6    -0.106572733159E+04   -0.55945E+02   -0.52209E+02122496   0.167E+02    0.703E+01
DAV:   7    -0.772732547340E+03    0.29299E+03   -0.36458E+02110256   0.182E+02    0.493E+01
DAV:   8    -0.767022729358E+03    0.57098E+01   -0.18244E+02113320   0.166E+02    0.214E+01
DAV:   9    -0.769524259490E+03   -0.25015E+01   -0.46469E+01113808   0.998E+01    0.210E+01
DAV:  10    -0.769815267840E+03   -0.29101E+00   -0.14028E+01116936   0.513E+01    0.149E+01
DAV:  11    -0.770913320997E+03   -0.10981E+01   -0.44800E+00108888   0.271E+01    0.900E+00
DAV:  12    -0.771556631836E+03   -0.64331E+00   -0.24145E+00115672   0.257E+01    0.479E+00
DAV:  13    -0.771747418931E+03   -0.19079E+00   -0.15719E+00117528   0.170E+01    0.264E+00
DAV:  14    -0.771806000078E+03   -0.58581E-01   -0.54490E-01118600   0.683E+00    0.216E+00
DAV:  15    -0.771807549912E+03   -0.15498E-02   -0.92129E-02115840   0.343E+00    0.112E+00
DAV:  16    -0.771807803415E+03   -0.25350E-03   -0.77616E-02118848   0.425E+00    0.535E-01
DAV:  17    -0.771808754049E+03   -0.95063E-03   -0.15718E-02113680   0.181E+00    0.304E-01
DAV:  18    -0.771808286563E+03    0.46749E-03   -0.57839E-03115104   0.911E-01    0.148E-01
DAV:  19    -0.771808038266E+03    0.24830E-03   -0.17187E-03114212   0.563E-01    0.102E-01
DAV:  20    -0.771808069313E+03   -0.31048E-04   -0.37583E-04100608   0.272E-01    0.700E-02
DAV:  21    -0.771808102860E+03   -0.33547E-04   -0.11134E-04 63468   0.208E-01    0.630E-02
DAV:  22    -0.771808132459E+03   -0.29599E-04   -0.31140E-05 47088   0.837E-02    0.651E-02
DAV:  23    -0.771807985976E+03    0.14648E-03   -0.74536E-05 48228   0.165E-01    0.593E-02
DAV:  24    -0.771807865845E+03    0.12013E-03   -0.16558E-04 55392   0.237E-01    0.427E-02
DAV:  25    -0.771807878738E+03   -0.12892E-04   -0.29997E-05 45936   0.896E-02
   1 F= -.77180788E+03 E0= -.77179010E+03  d E =-.355493E-01  mag=     3.0477
```

This is critic2's table, with the atoms in order of atomic number. Volumes are in bohr³, each of 0.14818 Å³. The last column has the valence electrons in each basin, and the columns cp, ncp and mult, which label the sites, aren't used. Nor are Pop and Lap, the sums of the whole density and its Laplacian, which the cusps spoil.

```
* Integrated atomic properties
# Integrable properties 1 to 4
# Id   cp   ncp   Name  Z   mult     Volume            Pop             Lap          electrons
  1    1    1      O    8   --   8.28583231E+01  9.14607973E+00 -8.80272821E-01  7.13925665E+00
  2    2    2      O    8   --   9.30459335E+01  9.04757013E+00 -2.30559384E+00  7.06795099E+00
  3    3    3      O    8   --   8.98989213E+01  9.08567096E+00 -1.07031226E-01  7.07964242E+00
  4    4    4      O    8   --   8.73195516E+01  9.10627484E+00 -2.58709373E-01  7.12190727E+00
  5    5    5      O    8   --   8.94100705E+01  9.15921890E+00 -8.41360788E-01  7.16105326E+00
  6    6    6      O    8   --   9.00644107E+01  9.05890342E+00  2.61168504E+00  7.08121813E+00
  7    7    7      O    8   --   9.28708830E+01  9.06709809E+00  7.47412952E-01  7.06668312E+00
  8    8    8      O    8   --   8.26658095E+01  9.13793325E+00 -3.76447673E-01  7.13998975E+00
  9    9    9      O    8   --   8.29049926E+01  9.14926011E+00 -1.90039993E+00  7.13917718E+00
  10   10   10     O    8   --   9.33305106E+01  9.04357913E+00 -2.49244417E+00  7.06636794E+00
  11   11   11     O    8   --   8.99812744E+01  9.08541882E+00 -4.64340127E-01  7.07985372E+00
  12   12   12     O    8   --   8.90779047E+01  9.16215183E+00 -9.50241806E-01  7.16387340E+00
  13   13   13     O    8   --   8.93862323E+01  9.15820672E+00 -9.64502249E-01  7.16050447E+00
  14   14   14     O    8   --   9.00944130E+01  9.05798017E+00  2.47159218E+00  7.08153704E+00
  15   15   15     O    8   --   9.27803645E+01  9.06932606E+00  6.95372425E-01  7.06683387E+00
  16   16   16     O    8   --   8.24329648E+01  9.14198164E+00 -1.87365554E-01  7.13782087E+00
  17   17   17     Na   11  --   5.02635507E+01  1.02681115E+01  1.48961283E+00  6.15403217E+00
  18   18   18     Na   11  --   5.00894086E+01  1.01036144E+01  4.77167805E-01  6.15370792E+00
  19   19   19     Na   11  --   5.25055770E+01  1.02118339E+01  9.50983472E-01  6.13846439E+00
  20   20   20     Na   11  --   5.24578793E+01  1.01066760E+01  5.08940035E-01  6.13860568E+00
  21   21   21     Na   11  --   5.02441597E+01  1.03262838E+01  1.73231634E+00  6.15405480E+00
  22   22   22     Na   11  --   5.22011916E+01  1.00631236E+01  6.13413518E-01  6.13870714E+00
  23   23   23     Na   11  --   5.00729106E+01  1.01044207E+01  7.88729356E-01  6.15370736E+00
  24   24   24     Na   11  --   5.25271137E+01  1.01954299E+01  9.91391615E-01  6.13843517E+00
  25   25   25     Cu   29  --   6.47602540E+01  2.84106757E+01 -8.68296698E-01  1.77520728E+01
  26   26   26     Cu   29  --   6.72398467E+01  2.75777281E+01  5.77943843E-01  1.78559924E+01
  27   27   27     Cu   29  --   6.78951117E+01  2.73913795E+01 -3.53730140E-02  1.78609040E+01
  28   28   28     Cu   29  --   6.45179212E+01  2.73456108E+01 -7.09283435E-01  1.77502962E+01
  29   29   29     Cu   29  --   6.47502732E+01  2.84502345E+01 -1.20971750E+00  1.77519755E+01
  30   30   30     Cu   29  --   6.80143439E+01  2.73654037E+01 -2.60226323E-01  1.78617856E+01
  31   31   31     Cu   29  --   6.45308409E+01  2.75514694E+01 -1.00418146E+00  1.77502315E+01
  32   32   32     Cu   29  --   6.68452883E+01  2.71957250E+01 -6.91788837E-01  1.78497217E+01
  33   33   33     Ag   47  --   1.15915288E+02  4.53148512E+01  2.35113473E+01  1.87096934E+01
  34   34   34     Ag   47  --   1.15576659E+02  4.50854487E+01 -7.79258316E-01  1.87107926E+01
  35   35   35     Ag   47  --   1.17885319E+02  4.55711206E+01 -6.25809496E-01  1.87277721E+01
  36   36   36     Ag   47  --   1.05072863E+02  4.53144392E+01  1.24076859E+00  1.87566521E+01
  37   37   37     Ag   47  --   1.17144617E+02  4.51068095E+01  1.57681029E+00  1.87050983E+01
  38   38   38     Ag   47  --   1.15677388E+02  5.12313749E+01 -2.18889607E+01  1.87102427E+01
  39   39   39     Ag   47  --   1.15001427E+02  4.50798830E+01  1.03484461E+00  1.87074418E+01
  40   40   40     Ag   47  --   1.18360590E+02  4.54231276E+01  4.11548715E-01  1.87249499E+01
  41   41   41     Au   79  --   1.37319009E+02  7.45269283E+01 -1.42889247E+00  1.90656619E+01
  42   42   42     Au   79  --   1.21570028E+02  7.60530924E+01  1.63554615E+00  1.90948221E+01
  43   43   43     Au   79  --   1.23999696E+02  7.83124658E+01 -8.51227856E+00  1.91294662E+01
  44   44   44     Au   79  --   1.22689468E+02  7.63676268E+01 -8.88672729E+00  1.91243378E+01
  45   45   45     Au   79  --   1.21431454E+02  7.69471442E+01 -1.63831375E+00  1.90896732E+01
  46   46   46     Au   79  --   1.23568940E+02  7.59718249E+01  8.35924333E+00  1.91288977E+01
  47   47   47     Au   79  --   1.23662490E+02  7.61667413E+01 -1.27458144E+00  1.91335281E+01
  48   48   48     Au   79  --   1.22728309E+02  7.45629517E+01  9.11572841E+00  1.91246104E+01
------------------------------------------------------------------------------------------------
  Sum                            4.27464178E+03  1.42538020E+03  6.79278855E-12  6.08000005E+02
```

critic2 took 12.6 s, reading the grids included, with 16 threads (AMD EPYC).

The basins hold 608.000 of the cell's 608 valence electrons, and fill 633.44 of its 633.44 Å³. An atom's charge is the valence count that the calculation gives it, less the electrons N in its basin. Its radius is that of a sphere of the basin's volume.

The moments are sums of VASP's spin density in soft-edged spheres round the atoms, as large as can be without overlapping (radii Cu 0.84 Å). They miss the spin between the spheres, so they can lie below VASP's projected moments.

| Site | Atoms | Fractional position | Valence | N | Charge (e) | Volume (Å³) | Radius (Å) | Moment in a sphere (μB) |
| --- | --- | --- | --- | --- | --- | --- | --- | --- |
| Na1 | 1 | 0.959 0.660 0.307 | 7 | 6.154 | +0.846 | 7.45 | 1.21 | 0.00 |
| Na2 | 1 | 0.305 0.848 0.704 | 7 | 6.154 | +0.846 | 7.42 | 1.21 | 0.00 |
| Na3 | 1 | 0.072 0.383 0.435 | 7 | 6.138 | +0.862 | 7.78 | 1.23 | 0.00 |
| Na4 | 1 | 0.693 0.123 0.575 | 7 | 6.139 | +0.861 | 7.77 | 1.23 | 0.00 |
| Na5 | 1 | 0.459 0.659 0.307 | 7 | 6.154 | +0.846 | 7.45 | 1.21 | 0.00 |
| Na6 | 1 | 0.193 0.123 0.576 | 7 | 6.139 | +0.861 | 7.74 | 1.23 | 0.00 |
| Na7 | 1 | 0.806 0.849 0.704 | 7 | 6.154 | +0.846 | 7.42 | 1.21 | 0.00 |
| Na8 | 1 | 0.572 0.383 0.435 | 7 | 6.138 | +0.862 | 7.78 | 1.23 | 0.00 |
| Cu1 | 1 | 0.324 0.886 0.438 | 19 | 17.752 | +1.248 | 9.60 | 1.32 | 0.00 |
| Cu2 | 1 | 0.059 0.355 0.722 | 19 | 17.856 | +1.144 | 9.96 | 1.33 | +0.62 |
| Cu3 | 1 | 0.706 0.153 0.288 | 19 | 17.861 | +1.139 | 10.06 | 1.34 | +0.61 |
| Cu4 | 1 | 0.941 0.620 0.573 | 19 | 17.750 | +1.250 | 9.56 | 1.32 | 0.00 |
| Cu5 | 1 | 0.824 0.886 0.438 | 19 | 17.752 | +1.248 | 9.59 | 1.32 | 0.00 |
| Cu6 | 1 | 0.206 0.153 0.288 | 19 | 17.862 | +1.138 | 10.08 | 1.34 | +0.61 |
| Cu7 | 1 | 0.441 0.620 0.572 | 19 | 17.750 | +1.250 | 9.56 | 1.32 | 0.00 |
| Cu8 | 1 | 0.558 0.355 0.721 | 19 | 17.850 | +1.150 | 9.91 | 1.33 | +0.59 |
| Ag1 | 1 | 0.320 0.879 0.165 | 19 | 18.710 | +0.290 | 17.18 | 1.60 | 0.00 |
| Ag2 | 1 | 0.941 0.621 0.845 | 19 | 18.711 | +0.289 | 17.13 | 1.60 | 0.00 |
| Ag3 | 1 | 0.075 0.391 0.170 | 19 | 18.728 | +0.272 | 17.47 | 1.61 | 0.00 |
| Ag4 | 1 | 0.067 0.373 0.950 | 19 | 18.757 | +0.243 | 15.57 | 1.55 | 0.00 |
| Ag5 | 1 | 0.192 0.117 0.839 | 19 | 18.705 | +0.295 | 17.36 | 1.61 | 0.00 |
| Ag6 | 1 | 0.823 0.883 0.165 | 19 | 18.710 | +0.290 | 17.14 | 1.60 | 0.00 |
| Ag7 | 1 | 0.443 0.627 0.845 | 19 | 18.707 | +0.293 | 17.04 | 1.60 | 0.00 |
| Ag8 | 1 | 0.576 0.392 0.170 | 19 | 18.725 | +0.275 | 17.54 | 1.61 | 0.00 |
| Au1 | 1 | 0.691 0.115 0.842 | 19 | 19.066 | -0.066 | 20.35 | 1.69 | 0.00 |
| Au2 | 1 | 0.318 0.877 0.949 | 19 | 19.095 | -0.095 | 18.01 | 1.63 | 0.00 |
| Au3 | 1 | 0.698 0.135 0.062 | 19 | 19.130 | -0.130 | 18.37 | 1.64 | 0.00 |
| Au4 | 1 | 0.945 0.629 0.060 | 19 | 19.124 | -0.124 | 18.18 | 1.63 | 0.00 |
| Au5 | 1 | 0.820 0.877 0.949 | 19 | 19.090 | -0.090 | 17.99 | 1.63 | 0.00 |
| Au6 | 1 | 0.198 0.136 0.061 | 19 | 19.129 | -0.129 | 18.31 | 1.64 | 0.00 |
| Au7 | 1 | 0.566 0.373 0.949 | 19 | 19.134 | -0.134 | 18.32 | 1.64 | 0.00 |
| Au8 | 1 | 0.444 0.628 0.060 | 19 | 19.125 | -0.125 | 18.19 | 1.63 | 0.00 |
| O1 | 1 | 0.351 0.942 0.281 | 6 | 7.139 | -1.139 | 12.28 | 1.43 | +0.07 |
| O2 | 1 | 0.673 0.085 0.448 | 6 | 7.068 | -1.068 | 13.79 | 1.49 | 0.00 |
| O3 | 1 | 0.291 0.819 0.584 | 6 | 7.080 | -1.080 | 13.32 | 1.47 | 0.00 |
| O4 | 1 | 0.701 0.142 0.717 | 6 | 7.122 | -1.122 | 12.94 | 1.46 | +0.08 |
| O5 | 1 | 0.062 0.366 0.292 | 6 | 7.161 | -1.161 | 13.25 | 1.47 | +0.08 |
| O6 | 1 | 0.974 0.686 0.427 | 6 | 7.081 | -1.081 | 13.35 | 1.47 | 0.00 |
| O7 | 1 | 0.092 0.421 0.562 | 6 | 7.067 | -1.067 | 13.76 | 1.49 | 0.00 |
| O8 | 1 | 0.913 0.566 0.729 | 6 | 7.140 | -1.140 | 12.25 | 1.43 | +0.07 |
| O9 | 1 | 0.851 0.942 0.281 | 6 | 7.139 | -1.139 | 12.29 | 1.43 | +0.07 |
| O10 | 1 | 0.173 0.085 0.449 | 6 | 7.066 | -1.066 | 13.83 | 1.49 | 0.00 |
| O11 | 1 | 0.790 0.819 0.584 | 6 | 7.080 | -1.080 | 13.33 | 1.47 | 0.00 |
| O12 | 1 | 0.204 0.143 0.715 | 6 | 7.164 | -1.164 | 13.20 | 1.47 | +0.08 |
| O13 | 1 | 0.563 0.366 0.292 | 6 | 7.160 | -1.160 | 13.25 | 1.47 | +0.08 |
| O14 | 1 | 0.474 0.686 0.427 | 6 | 7.082 | -1.082 | 13.35 | 1.47 | 0.00 |
| O15 | 1 | 0.592 0.421 0.562 | 6 | 7.067 | -1.067 | 13.75 | 1.49 | 0.00 |
| O16 | 1 | 0.415 0.566 0.729 | 6 | 7.138 | -1.138 | 12.22 | 1.43 | +0.07 |

For an error bar the charges were found again in r²SCAN+U with lighter settings: 500 eV, a 2×2×1 mesh, a grid of 80×96×270 points and no rVV10.

```
* Integrated atomic properties
# Integrable properties 1 to 4
# Id   cp   ncp   Name  Z   mult     Volume            Pop             Lap          electrons
  1    1    1      O    8   --   8.26706515E+01  9.12108744E+00 -4.95673991E-01  7.12983647E+00
  2    2    2      O    8   --   9.32451253E+01  9.13390177E+00 -4.32406775E+00  7.07478911E+00
  3    3    3      O    8   --   9.00906662E+01  9.04987638E+00  9.68489380E-02  7.08870381E+00
  4    4    4      O    8   --   8.70366272E+01  9.08949809E+00 -8.36499787E-01  7.10985101E+00
  5    5    5      O    8   --   8.90735627E+01  9.28916715E+00 -2.65237959E-01  7.14781144E+00
  6    6    6      O    8   --   9.02086053E+01  9.15417203E+00 -1.99548125E+00  7.08990833E+00
  7    7    7      O    8   --   9.30728562E+01  9.05814418E+00 -2.99483698E-02  7.07305170E+00
  8    8    8      O    8   --   8.24310873E+01  9.13956970E+00 -2.30912597E-01  7.12958187E+00
  9    9    9      O    8   --   8.27074878E+01  9.13154966E+00 -5.15572200E-01  7.12915293E+00
  10   10   10     O    8   --   9.35022828E+01  9.12374466E+00 -3.90668447E+00  7.07268821E+00
  11   11   11     O    8   --   9.01715030E+01  9.05672876E+00  1.31066137E-01  7.08880039E+00
  12   12   12     O    8   --   8.88149205E+01  9.14488976E+00 -4.92293554E-01  7.15254014E+00
  13   13   13     O    8   --   8.91121716E+01  9.27073354E+00 -3.59928016E-01  7.15005846E+00
  14   14   14     O    8   --   9.02492096E+01  9.17768776E+00 -1.86551216E+00  7.09045484E+00
  15   15   15     O    8   --   9.29672856E+01  9.05988642E+00 -5.70620351E-02  7.07299214E+00
  16   16   16     O    8   --   8.22187057E+01  9.17317311E+00  3.67886283E-01  7.12781433E+00
  17   17   17     Na   11  --   5.03490598E+01  1.01051726E+01 -4.37910895E-01  6.15378777E+00
  18   18   18     Na   11  --   5.01565647E+01  1.01320886E+01  3.31799875E-01  6.15318466E+00
  19   19   19     Na   11  --   5.25824294E+01  1.00493369E+01 -7.84236756E-01  6.13815170E+00
  20   20   20     Na   11  --   5.25081690E+01  1.00868039E+01  2.00826243E-01  6.13809230E+00
  21   21   21     Na   11  --   5.03280881E+01  1.00894216E+01 -3.81420424E-01  6.15378803E+00
  22   22   22     Na   11  --   5.22447214E+01  9.98256239E+00 -1.19594426E-01  6.13811084E+00
  23   23   23     Na   11  --   5.01292520E+01  1.00932963E+01  2.01494583E-01  6.15311827E+00
  24   24   24     Na   11  --   5.25996140E+01  1.00464086E+01 -7.39000173E-01  6.13822377E+00
  25   25   25     Cu   29  --   6.49514105E+01  2.91474116E+01  6.75614894E+00  1.77631551E+01
  26   26   26     Cu   29  --   6.71716338E+01  2.77589391E+01  8.38838654E-01  1.78529795E+01
  27   27   27     Cu   29  --   6.78277820E+01  2.67432166E+01  7.08755286E-01  1.78593553E+01
  28   28   28     Cu   29  --   6.47950128E+01  2.63912908E+01  4.44007903E-01  1.77675477E+01
  29   29   29     Cu   29  --   6.49677135E+01  2.93339974E+01  7.07826139E+00  1.77653694E+01
  30   30   30     Cu   29  --   6.79316422E+01  2.67556822E+01  8.10082107E-01  1.78592891E+01
  31   31   31     Cu   29  --   6.46921983E+01  2.63950536E+01  4.91440110E-01  1.77578487E+01
  32   32   32     Cu   29  --   6.67881865E+01  2.69827869E+01 -9.39287615E-02  1.78494815E+01
  33   33   33     Ag   47  --   1.16036146E+02  4.48538975E+01  3.58978491E+00  1.87131936E+01
  34   34   34     Ag   47  --   1.15604027E+02  4.51682900E+01 -2.78588429E+00  1.87105407E+01
  35   35   35     Ag   47  --   1.17816441E+02  4.53046948E+01  6.89701477E-01  1.87204488E+01
  36   36   36     Ag   47  --   1.05071401E+02  4.49652342E+01 -6.69984527E-01  1.87563081E+01
  37   37   37     Ag   47  --   1.17043568E+02  4.49573845E+01 -2.35593702E+00  1.86958955E+01
  38   38   38     Ag   47  --   1.15681001E+02  4.50231654E+01 -3.87278916E+00  1.87097187E+01
  39   39   39     Ag   47  --   1.14981660E+02  4.52813265E+01  9.59541334E-01  1.87064675E+01
  40   40   40     Ag   47  --   1.18505359E+02  4.56450766E+01 -5.37911270E-01  1.87278772E+01
  41   41   41     Au   79  --   1.37226967E+02  7.75038941E+01  3.40010236E+00  1.90629276E+01
  42   42   42     Au   79  --   1.21420575E+02  7.43173207E+01 -7.80703766E-01  1.90886492E+01
  43   43   43     Au   79  --   1.24020136E+02  7.85699704E+01 -2.90334405E+00  1.91355074E+01
  44   44   44     Au   79  --   1.22442786E+02  7.37472189E+01 -1.95550784E+00  1.91161371E+01
  45   45   45     Au   79  --   1.21182742E+02  7.31914641E+01  1.22380213E+00  1.90779663E+01
  46   46   46     Au   79  --   1.23450652E+02  7.74853194E+01  2.58164639E+00  1.91316548E+01
  47   47   47     Au   79  --   1.24097333E+02  7.52688752E+01  7.21402580E-01  1.91614945E+01
  48   48   48     Au   79  --   1.22464757E+02  7.32471108E+01  2.16958988E+00  1.91157014E+01
------------------------------------------------------------------------------------------------
  Sum                            4.27464178E+03  1.41079752E+03  3.86490839E-12  6.08000007E+02
```

critic2 took 10.6 s, reading the grids included, with 16 threads (AMD EPYC).

The error bar is the size of the change in each element's mean. It covers the settings, but neither the functional nor the choice of how to divide space.

| Element | First run (e) | Lighter settings (e) | ± |
| --- | --- | --- | --- |
| Na | +0.854 | +0.854 | 0.000 |
| Cu | +1.196 | +1.191 | 0.005 |
| Ag | +0.281 | +0.282 | 0.002 |
| Au | -0.111 | -0.111 | 0.000 |
| O | -1.110 | -1.108 | 0.002 |

Hirshfeld's rule divides space otherwise. It shares the density at each point among the atoms in proportion to their free, neutral densities, and usually gives smaller charges. Here it was applied to the smooth valence density of the first run.

```
* Integrated atomic properties
# Integrable properties 1 to 4
# Id   cp   ncp   Name  Z   mult     Volume            Pop             Lap          electrons
  1    1    1      O    8   --   5.54899435E+01  8.39682983E+00 -1.66475913E+00  6.40059421E+00
  2    2    2      O    8   --   5.95185941E+01  8.32205374E+00 -1.62869911E+00  6.35491816E+00
  3    3    3      O    8   --   5.81152994E+01  8.35175271E+00 -1.65555387E+00  6.35816325E+00
  4    4    4      O    8   --   5.68206631E+01  8.35571067E+00 -1.70680538E+00  6.38158787E+00
  5    5    5      O    8   --   5.72429830E+01  8.38678829E+00 -1.72717516E+00  6.39927753E+00
  6    6    6      O    8   --   5.81407912E+01  8.32414169E+00 -1.65014106E+00  6.35890184E+00
  7    7    7      O    8   --   5.94838207E+01  8.34193207E+00 -1.63326538E+00  6.35398587E+00
  8    8    8      O    8   --   5.54270567E+01  8.38976331E+00 -1.66238387E+00  6.40235776E+00
  9    9    9      O    8   --   5.55165663E+01  8.40019820E+00 -1.66548218E+00  6.40067437E+00
  10   10   10     O    8   --   5.96304845E+01  8.31842531E+00 -1.62981290E+00  6.35369260E+00
  11   11   11     O    8   --   5.81405020E+01  8.35133282E+00 -1.65653826E+00  6.35819373E+00
  12   12   12     O    8   --   5.72753026E+01  8.39118639E+00 -1.72604748E+00  6.40359683E+00
  13   13   13     O    8   --   5.72294886E+01  8.38591778E+00 -1.72710946E+00  6.39884513E+00
  14   14   14     O    8   --   5.81506646E+01  8.32304560E+00 -1.65069200E+00  6.35902954E+00
  15   15   15     O    8   --   5.94537925E+01  8.34405112E+00 -1.63376173E+00  6.35403268E+00
  16   16   16     O    8   --   5.53498210E+01  8.39411795E+00 -1.65872267E+00  6.40063383E+00
  17   17   17     Na   11  --   8.72382766E+01  1.09704948E+01  1.96943062E+00  6.86122490E+00
  18   18   18     Na   11  --   8.67031666E+01  1.08090934E+01  1.98564190E+00  6.86355685E+00
  19   19   19     Na   11  --   9.06608414E+01  1.08726567E+01  1.95821982E+00  6.80583206E+00
  20   20   20     Na   11  --   9.02977467E+01  1.07675957E+01  1.96183114E+00  6.80610055E+00
  21   21   21     Na   11  --   8.72162448E+01  1.10288233E+01  1.96875773E+00  6.86139050E+00
  22   22   22     Na   11  --   9.01169792E+01  1.07260288E+01  1.96784359E+00  6.80819276E+00
  23   23   23     Na   11  --   8.66880041E+01  1.08100554E+01  1.98505794E+00  6.86367364E+00
  24   24   24     Na   11  --   9.06816244E+01  1.08561287E+01  1.95806389E+00  6.80568045E+00
  25   25   25     Cu   29  --   9.13394625E+01  2.91727178E+01  1.21646104E+00  1.84818816E+01
  26   26   26     Cu   29  --   9.02997279E+01  2.83300857E+01  1.30691819E+00  1.85801032E+01
  27   27   27     Cu   29  --   9.07642265E+01  2.81370742E+01  1.28236771E+00  1.85782927E+01
  28   28   28     Cu   29  --   9.11275667E+01  2.81092786E+01  1.23674863E+00  1.84818159E+01
  29   29   29     Cu   29  --   9.13366993E+01  2.92123426E+01  1.21598006E+00  1.84818471E+01
  30   30   30     Cu   29  --   9.08401305E+01  2.81103965E+01  1.28220739E+00  1.85785324E+01
  31   31   31     Cu   29  --   9.10939348E+01  2.83150990E+01  1.23185416E+00  1.84816177E+01
  32   32   32     Cu   29  --   8.99766892E+01  2.79523730E+01  1.30521644E+00  1.85775122E+01
  33   33   33     Ag   47  --   1.19381214E+02  4.54851267E+01  2.99842150E-01  1.88784412E+01
  34   34   34     Ag   47  --   1.19316051E+02  4.52553288E+01  3.10787095E-01  1.88793261E+01
  35   35   35     Ag   47  --   1.20640852E+02  4.57169863E+01  2.54503169E-01  1.88729242E+01
  36   36   36     Ag   47  --   1.11128925E+02  4.55218202E+01  3.28429319E-01  1.89587217E+01
  37   37   37     Ag   47  --   1.20946865E+02  4.52736718E+01  2.79872271E-01  1.88704288E+01
  38   38   38     Ag   47  --   1.19207230E+02  5.14018080E+01  3.14747607E-01  1.88791753E+01
  39   39   39     Ag   47  --   1.19124662E+02  4.52530286E+01  3.12433913E-01  1.88790504E+01
  40   40   40     Ag   47  --   1.21058652E+02  4.55703186E+01  2.57476234E-01  1.88714129E+01
  41   41   41     Au   79  --   1.29064534E+02  7.43757645E+01 -2.38457726E-01  1.89209365E+01
  42   42   42     Au   79  --   1.19038435E+02  7.59556750E+01 -1.60808671E-01  1.90000352E+01
  43   43   43     Au   79  --   1.20364413E+02  7.81875087E+01 -1.98164916E-01  1.90076343E+01
  44   44   44     Au   79  --   1.19429108E+02  7.62455637E+01 -1.92268932E-01  1.90055395E+01
  45   45   45     Au   79  --   1.19014033E+02  7.68532631E+01 -1.56919792E-01  1.89984483E+01
  46   46   46     Au   79  --   1.20006831E+02  7.58475145E+01 -1.92411768E-01  1.90076956E+01
  47   47   47     Au   79  --   1.20096505E+02  7.60389615E+01 -1.87411492E-01  1.90091812E+01
  48   48   48     Au   79  --   1.19456372E+02  7.44403730E+01 -1.87299083E-01  1.90053137E+01
------------------------------------------------------------------------------------------------
  Sum                            4.27464178E+03  1.42538020E+03  2.56301147E-10  6.08000005E+02
```

critic2 took 51.1 s, reading the grids included, with 16 threads (AMD EPYC).

| Element | Valence | Mean N | Hirshfeld charge (e) | Bader charge (e) |
| --- | --- | --- | --- | --- |
| Na | 7 | 6.834 | +0.166 | +0.854 |
| Cu | 19 | 18.530 | +0.470 | +1.196 |
| Ag | 19 | 18.886 | +0.114 | +0.281 |
| Au | 19 | 18.994 | +0.006 | -0.111 |
| O | 6 | 6.377 | -0.377 | -1.110 |

The nominal charges are oxidation states that were assumed with the composition, and not calculated, so they need not be this structure's. Against them the mean Bader charges are Na +0.85 for +1 (85%), Cu +1.20 for +1 (120%), Ag +0.28 for +1 (28%), Au -0.11 for +1 (the opposite sign) and O -1.11 for -2 (55%).

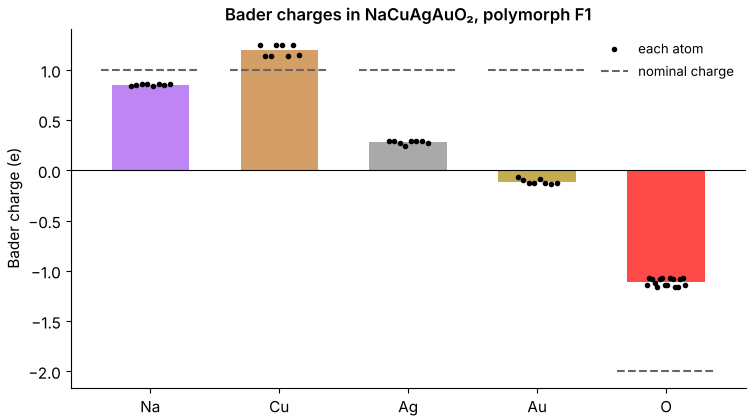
Ordering F1-19 (P1). The Bader charge of each atom (dots) and each element's mean (bars), with the assumed nominal charges (dashed).

Neighbours are pairs with no third atom in the sphere that they span, and within 1.2 times either atom's nearest distance, with each distance scaled by the two covalent radii. A contact with under a fifth of the density of the densest one between the same elements is left out, as is one whose line dips twice. Along each pair's straight line the density of all electrons was interpolated, and its least value found. That lies close to the bond critical point of an unbent bond. It is low where closed shells touch, and higher where electrons are shared. Its place divides the distance into two radii.

| Pair | Distance (Å) | In the cell | Least density (e/Å³) | First radius (Å) | Second radius (Å) |
| --- | --- | --- | --- | --- | --- |
| Cu1–O10 | 1.850 | 1 | 0.828 | 0.91 | 0.94 |
| Cu4–O7 | 1.850 | 1 | 0.828 | 0.91 | 0.94 |
| Cu5–O2 | 1.850 | 1 | 0.828 | 0.91 | 0.94 |
| Cu7–O15 | 1.850 | 1 | 0.828 | 0.91 | 0.94 |
| Cu1–O2 | 1.852 | 1 | 0.824 | 0.91 | 0.94 |
| Cu4–O15 | 1.852 | 1 | 0.824 | 0.91 | 0.94 |
| Cu5–O10 | 1.852 | 1 | 0.824 | 0.91 | 0.94 |
| Cu7–O7 | 1.852 | 1 | 0.824 | 0.91 | 0.94 |
| Cu7–O3 | 1.853 | 1 | 0.819 | 0.91 | 0.95 |
| Cu5–O6 | 1.854 | 1 | 0.817 | 0.91 | 0.95 |
| Cu1–O14 | 1.855 | 1 | 0.816 | 0.91 | 0.95 |
| Cu4–O11 | 1.855 | 1 | 0.816 | 0.91 | 0.95 |
| Cu7–O11 | 1.855 | 1 | 0.815 | 0.91 | 0.95 |
| Cu1–O6 | 1.856 | 1 | 0.813 | 0.91 | 0.95 |
| Cu4–O3 | 1.857 | 1 | 0.813 | 0.91 | 0.95 |
| Cu5–O14 | 1.857 | 1 | 0.813 | 0.91 | 0.95 |
| Cu8–O16 | 1.886 | 1 | 0.737 | 0.92 | 0.96 |
| Cu8–O4 | 1.889 | 1 | 0.731 | 0.93 | 0.96 |
| Cu8–O12 | 1.892 | 1 | 0.729 | 0.93 | 0.96 |
| Cu3–O9 | 1.893 | 1 | 0.724 | 0.93 | 0.97 |
| Cu6–O1 | 1.893 | 1 | 0.723 | 0.93 | 0.97 |
| Cu8–O8 | 1.893 | 1 | 0.725 | 0.93 | 0.97 |
| Cu3–O13 | 1.895 | 1 | 0.722 | 0.93 | 0.97 |
| Cu6–O5 | 1.895 | 1 | 0.722 | 0.93 | 0.97 |
| Cu3–O1 | 1.896 | 1 | 0.719 | 0.93 | 0.97 |
| Cu2–O8 | 1.897 | 1 | 0.715 | 0.93 | 0.97 |
| Cu2–O12 | 1.897 | 1 | 0.718 | 0.93 | 0.97 |
| Cu3–O5 | 1.897 | 1 | 0.718 | 0.93 | 0.97 |
| Cu6–O9 | 1.897 | 1 | 0.716 | 0.93 | 0.97 |
| Cu2–O16 | 1.898 | 1 | 0.714 | 0.93 | 0.97 |
| Cu6–O13 | 1.899 | 1 | 0.715 | 0.93 | 0.97 |
| Cu2–O4 | 1.902 | 1 | 0.707 | 0.93 | 0.97 |
| Ag1–O1 | 2.205 | 1 | 0.480 | 1.15 | 1.06 |
| Ag6–O9 | 2.206 | 1 | 0.478 | 1.15 | 1.06 |
| Ag2–O8 | 2.208 | 1 | 0.477 | 1.15 | 1.06 |
| Ag7–O16 | 2.208 | 1 | 0.476 | 1.15 | 1.06 |
| Ag8–O13 | 2.311 | 1 | 0.384 | 1.20 | 1.11 |
| Ag3–O5 | 2.316 | 1 | 0.380 | 1.20 | 1.11 |
| Ag5–O12 | 2.346 | 1 | 0.357 | 1.22 | 1.13 |
| Au1–O4 | 2.354 | 1 | 0.408 | 1.25 | 1.11 |
| Au2–Au5 | 2.799 | 1 | 0.332 | 1.40 | 1.40 |
| Au3–Au6 | 2.812 | 1 | 0.326 | 1.41 | 1.41 |
| Au4–Au8 | 2.812 | 1 | 0.325 | 1.41 | 1.41 |
| Au3–Au6 | 2.813 | 1 | 0.324 | 1.41 | 1.41 |
| Au4–Au8 | 2.813 | 1 | 0.323 | 1.41 | 1.41 |
| Au2–Au5 | 2.826 | 1 | 0.313 | 1.41 | 1.41 |
| Au1–Au5 | 2.853 | 1 | 0.304 | 1.43 | 1.43 |
| Au1–Au2 | 2.874 | 1 | 0.290 | 1.44 | 1.44 |
| Au1–Au7 | 2.901 | 1 | 0.276 | 1.45 | 1.45 |
| Au6–Au7 | 2.913 | 1 | 0.265 | 1.46 | 1.46 |
| Au3–Au7 | 2.927 | 1 | 0.258 | 1.46 | 1.46 |
| Au7–Au8 | 2.927 | 1 | 0.261 | 1.46 | 1.46 |
| Au4–Au5 | 2.930 | 1 | 0.257 | 1.47 | 1.47 |
| Au2–Au4 | 2.936 | 1 | 0.256 | 1.47 | 1.47 |
| Au4–Au7 | 2.938 | 1 | 0.253 | 1.47 | 1.47 |
| Au6–Au8 | 2.940 | 1 | 0.258 | 1.47 | 1.47 |
| Au2–Au6 | 2.942 | 1 | 0.250 | 1.47 | 1.47 |
| Au2–Au8 | 2.945 | 1 | 0.249 | 1.47 | 1.47 |
| Au5–Au6 | 2.945 | 1 | 0.250 | 1.47 | 1.47 |
| Au5–Au8 | 2.951 | 1 | 0.245 | 1.48 | 1.48 |
| Au3–Au4 | 2.953 | 1 | 0.253 | 1.48 | 1.48 |
| Au3–Au5 | 2.957 | 1 | 0.244 | 1.48 | 1.48 |
| Au2–Au3 | 2.962 | 1 | 0.240 | 1.48 | 1.48 |
| Au2–Au7 | 2.963 | 1 | 0.243 | 1.48 | 1.48 |
| Au5–Au7 | 3.013 | 1 | 0.226 | 1.51 | 1.51 |
| Au4–Au6 | 3.026 | 1 | 0.223 | 1.51 | 1.51 |
| Au3–Au8 | 3.033 | 1 | 0.220 | 1.52 | 1.52 |
| Ag4–Au7 | 2.804 | 1 | 0.279 | 1.35 | 1.46 |
| Ag5–Au1 | 2.810 | 1 | 0.275 | 1.35 | 1.46 |
| Ag5–Au1 | 2.816 | 1 | 0.270 | 1.35 | 1.46 |
| Ag4–Au7 | 2.821 | 1 | 0.268 | 1.35 | 1.47 |
| Ag7–Au2 | 2.827 | 1 | 0.273 | 1.36 | 1.47 |
| Ag1–Au8 | 2.830 | 1 | 0.272 | 1.36 | 1.47 |
| Ag1–Au4 | 2.836 | 1 | 0.269 | 1.36 | 1.47 |
| Ag7–Au5 | 2.837 | 1 | 0.266 | 1.36 | 1.48 |
| Ag2–Au5 | 2.838 | 1 | 0.266 | 1.36 | 1.48 |
| Ag6–Au4 | 2.839 | 1 | 0.265 | 1.36 | 1.48 |
| Ag2–Au2 | 2.846 | 1 | 0.265 | 1.37 | 1.48 |
| Ag6–Au8 | 2.850 | 1 | 0.260 | 1.37 | 1.48 |
| Ag6–Au3 | 2.850 | 1 | 0.258 | 1.37 | 1.48 |
| Ag2–Au7 | 2.853 | 1 | 0.256 | 1.37 | 1.48 |
| Ag6–Au6 | 2.863 | 1 | 0.252 | 1.37 | 1.49 |
| Ag7–Au7 | 2.865 | 1 | 0.253 | 1.38 | 1.49 |
| Ag1–Au3 | 2.868 | 1 | 0.248 | 1.38 | 1.49 |
| Ag1–Au6 | 2.876 | 1 | 0.244 | 1.38 | 1.50 |
| Ag8–Au8 | 2.877 | 1 | 0.249 | 1.38 | 1.50 |
| Ag3–Au8 | 2.886 | 1 | 0.245 | 1.39 | 1.50 |
| Ag3–Au4 | 2.887 | 1 | 0.245 | 1.39 | 1.50 |
| Ag4–Au1 | 2.890 | 1 | 0.240 | 1.39 | 1.50 |
| Ag5–Au2 | 2.890 | 1 | 0.241 | 1.39 | 1.50 |
| Ag8–Au4 | 2.894 | 1 | 0.242 | 1.39 | 1.50 |
| Ag3–Au3 | 2.896 | 1 | 0.237 | 1.39 | 1.51 |
| Ag8–Au3 | 2.900 | 1 | 0.236 | 1.39 | 1.51 |
| Ag3–Au6 | 2.905 | 1 | 0.235 | 1.39 | 1.51 |
| Ag4–Au6 | 2.905 | 1 | 0.229 | 1.39 | 1.51 |
| Ag5–Au5 | 2.908 | 1 | 0.235 | 1.40 | 1.51 |
| Ag8–Au6 | 2.910 | 1 | 0.232 | 1.40 | 1.51 |
| Ag5–Au7 | 2.911 | 1 | 0.231 | 1.40 | 1.51 |
| Ag7–Au1 | 2.918 | 1 | 0.225 | 1.40 | 1.52 |
| Ag4–Au3 | 2.924 | 1 | 0.220 | 1.40 | 1.52 |
| Ag4–Au4 | 2.928 | 1 | 0.219 | 1.41 | 1.52 |
| Ag4–Au8 | 2.929 | 1 | 0.220 | 1.41 | 1.52 |
| Ag4–Au5 | 2.962 | 1 | 0.210 | 1.42 | 1.54 |
| Ag4–Au2 | 3.014 | 1 | 0.197 | 1.45 | 1.57 |
| Ag2–Au1 | 3.025 | 1 | 0.185 | 1.45 | 1.57 |
| Ag1–Ag6 | 2.810 | 1 | 0.232 | 1.41 | 1.41 |
| Ag2–Ag7 | 2.812 | 1 | 0.232 | 1.41 | 1.41 |
| Ag3–Ag8 | 2.812 | 1 | 0.230 | 1.41 | 1.41 |
| Ag2–Ag7 | 2.813 | 1 | 0.229 | 1.41 | 1.41 |
| Ag3–Ag8 | 2.813 | 1 | 0.229 | 1.41 | 1.41 |
| Ag1–Ag6 | 2.815 | 1 | 0.229 | 1.41 | 1.41 |
| Ag2–Ag4 | 2.854 | 1 | 0.218 | 1.43 | 1.43 |
| Ag4–Ag7 | 2.873 | 1 | 0.212 | 1.44 | 1.44 |
| Ag1–Ag3 | 2.917 | 1 | 0.193 | 1.46 | 1.46 |
| Ag4–Ag5 | 2.926 | 1 | 0.192 | 1.46 | 1.46 |
| Ag6–Ag8 | 2.938 | 1 | 0.186 | 1.47 | 1.47 |
| Ag2–Ag5 | 2.967 | 1 | 0.177 | 1.48 | 1.48 |
| Ag3–Ag6 | 3.037 | 1 | 0.154 | 1.52 | 1.52 |
| Ag5–Ag7 | 3.047 | 1 | 0.152 | 1.52 | 1.52 |
| Ag1–Ag8 | 3.066 | 1 | 0.146 | 1.53 | 1.53 |
| Na7–O8 | 2.247 | 1 | 0.176 | 1.01 | 1.24 |
| Na1–O9 | 2.250 | 1 | 0.174 | 1.01 | 1.24 |
| Na2–O16 | 2.251 | 1 | 0.174 | 1.01 | 1.24 |
| Na5–O1 | 2.251 | 1 | 0.174 | 1.01 | 1.24 |
| Na2–O12 | 2.255 | 1 | 0.172 | 1.01 | 1.24 |
| Na7–O4 | 2.255 | 1 | 0.171 | 1.01 | 1.24 |
| Na2–O8 | 2.257 | 1 | 0.171 | 1.02 | 1.24 |
| Na1–O5 | 2.258 | 1 | 0.171 | 1.02 | 1.24 |
| Na5–O13 | 2.258 | 1 | 0.171 | 1.02 | 1.24 |
| Na7–O16 | 2.258 | 1 | 0.171 | 1.02 | 1.24 |
| Na5–O9 | 2.260 | 1 | 0.170 | 1.02 | 1.24 |
| Na1–O1 | 2.262 | 1 | 0.169 | 1.02 | 1.24 |
| Na1–O6 | 2.264 | 1 | 0.176 | 1.02 | 1.25 |
| Na2–O4 | 2.264 | 1 | 0.168 | 1.02 | 1.25 |
| Na5–O14 | 2.264 | 1 | 0.176 | 1.02 | 1.25 |
| Na7–O12 | 2.264 | 1 | 0.168 | 1.02 | 1.25 |
| Na1–O13 | 2.266 | 1 | 0.167 | 1.02 | 1.25 |
| Na5–O5 | 2.266 | 1 | 0.168 | 1.02 | 1.25 |
| Na2–O3 | 2.269 | 1 | 0.173 | 1.02 | 1.25 |
| Na7–O11 | 2.271 | 1 | 0.172 | 1.02 | 1.25 |
| Na8–O2 | 2.277 | 1 | 0.156 | 1.02 | 1.25 |
| Na3–O10 | 2.278 | 1 | 0.155 | 1.03 | 1.25 |
| Na4–O15 | 2.279 | 1 | 0.155 | 1.03 | 1.25 |
| Na6–O7 | 2.281 | 1 | 0.154 | 1.03 | 1.25 |
| Na3–O2 | 2.287 | 1 | 0.152 | 1.03 | 1.26 |
| Na4–O7 | 2.288 | 1 | 0.152 | 1.03 | 1.26 |
| Na8–O10 | 2.288 | 1 | 0.152 | 1.03 | 1.26 |
| Na6–O15 | 2.291 | 1 | 0.151 | 1.03 | 1.26 |
| Na4–O11 | 2.295 | 1 | 0.150 | 1.03 | 1.26 |
| Na8–O14 | 2.296 | 1 | 0.149 | 1.03 | 1.26 |
| Na3–O6 | 2.297 | 1 | 0.149 | 1.03 | 1.26 |
| Na6–O3 | 2.297 | 1 | 0.149 | 1.03 | 1.26 |
| Na4–O3 | 2.306 | 1 | 0.145 | 1.04 | 1.27 |
| Na3–O14 | 2.307 | 1 | 0.145 | 1.04 | 1.27 |
| Na8–O6 | 2.307 | 1 | 0.145 | 1.04 | 1.27 |
| Na6–O11 | 2.308 | 1 | 0.145 | 1.04 | 1.27 |
| Na4–O2 | 2.390 | 1 | 0.129 | 1.08 | 1.31 |
| Na3–O7 | 2.396 | 1 | 0.127 | 1.08 | 1.32 |
| Na8–O15 | 2.396 | 1 | 0.127 | 1.08 | 1.32 |
| Na6–O10 | 2.411 | 1 | 0.122 | 1.08 | 1.33 |
| Na6–O12 | 2.622 | 1 | 0.074 | 1.15 | 1.47 |
| Cu2–Ag5 | 3.003 | 1 | 0.140 | 1.44 | 1.56 |
| Cu8–Ag5 | 3.003 | 1 | 0.140 | 1.44 | 1.56 |
| Na2–Na7 | 2.810 | 1 | 0.042 | 1.41 | 1.41 |
| Na3–Na8 | 2.811 | 1 | 0.036 | 1.41 | 1.41 |
| Na1–Na5 | 2.812 | 1 | 0.042 | 1.41 | 1.41 |
| Na4–Na6 | 2.812 | 1 | 0.036 | 1.41 | 1.41 |
| Na1–Na5 | 2.813 | 1 | 0.042 | 1.41 | 1.41 |
| Na4–Na6 | 2.813 | 1 | 0.036 | 1.41 | 1.41 |
| Na3–Na8 | 2.814 | 1 | 0.036 | 1.41 | 1.41 |
| Na2–Na7 | 2.815 | 1 | 0.043 | 1.41 | 1.41 |

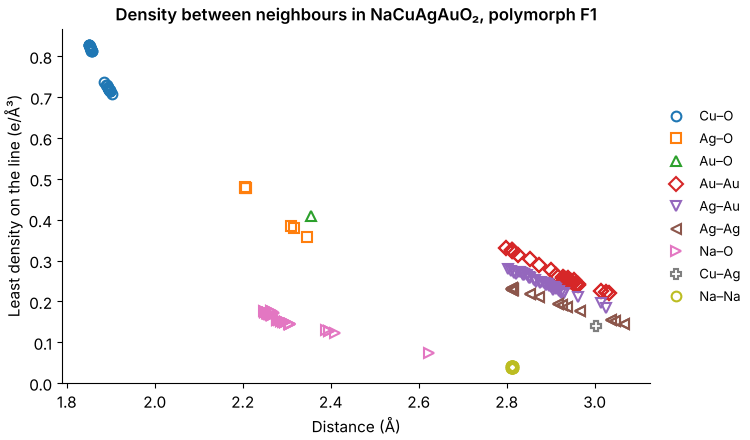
Ordering F1-19 (P1). The least electron density on the straight line between each pair of neighbours, against their distance.

This is the density in e/Å³ along the densest contact of each pair of elements, against the share of the way from the first atom to the second.

| Share | Cu–O, 1.85 Å | Ag–O, 2.20 Å | Au–O, 2.35 Å | Au–Au, 2.80 Å | Ag–Au, 2.80 Å | Ag–Ag, 2.81 Å | Na–O, 2.26 Å | Cu–Ag, 3.00 Å | Na–Na, 2.81 Å |
| --- | --- | --- | --- | --- | --- | --- | --- | --- | --- |
| 0.15 | 37.8 | 23.3 | 39.7 | 21 | 15.6 | 15.4 | 12.1 | 12.3 | 6.47 |
| 0.20 | 20.7 | 14.7 | 15.2 | 8.89 | 7.94 | 7.86 | 5.09 | 3.55 | 2.14 |
| 0.25 | 9.53 | 8.48 | 7.61 | 3.9 | 3.34 | 3.33 | 2.09 | 1.2 | 0.717 |
| 0.30 | 4.28 | 4.25 | 3.74 | 1.77 | 1.43 | 1.43 | 0.873 | 0.505 | 0.258 |
| 0.35 | 2.08 | 2.08 | 1.85 | 0.89 | 0.685 | 0.685 | 0.394 | 0.269 | 0.108 |
| 0.40 | 1.2 | 1.08 | 0.978 | 0.521 | 0.396 | 0.383 | 0.218 | 0.181 | 0.0595 |
| 0.45 | 0.886 | 0.643 | 0.584 | 0.371 | 0.294 | 0.264 | 0.176 | 0.146 | 0.0454 |
| 0.50 | 0.832 | 0.492 | 0.431 | 0.332 | 0.282 | 0.232 | 0.211 | 0.141 | 0.0425 |
| 0.55 | 0.948 | 0.501 | 0.416 | 0.371 | 0.342 | 0.264 | 0.309 | 0.169 | 0.0454 |
| 0.60 | 1.23 | 0.636 | 0.507 | 0.52 | 0.508 | 0.383 | 0.489 | 0.248 | 0.0595 |
| 0.65 | 1.69 | 0.93 | 0.73 | 0.889 | 0.89 | 0.685 | 0.81 | 0.452 | 0.108 |
| 0.70 | 2.41 | 1.47 | 1.17 | 1.77 | 1.78 | 1.43 | 1.38 | 0.99 | 0.258 |
| 0.75 | 3.45 | 2.36 | 1.95 | 3.9 | 3.91 | 3.33 | 2.35 | 2.45 | 0.717 |
| 0.80 | 4.84 | 3.78 | 3.26 | 8.89 | 8.86 | 7.86 | 3.91 | 6.32 | 2.14 |
| 0.85 | 6.63 | 5.7 | 5.17 | 21 | 20.9 | 15.4 | 6.11 | 14 | 6.46 |

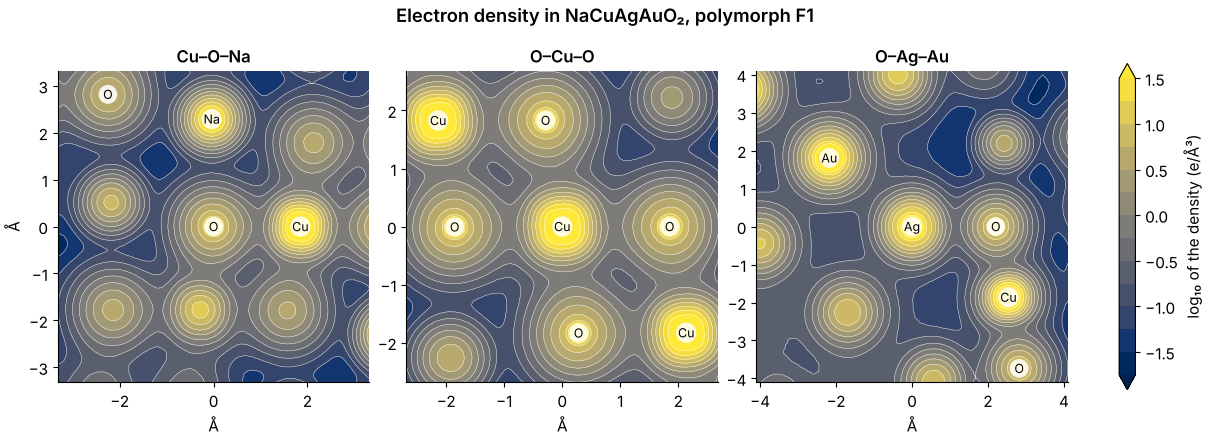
Ordering F1-19 (P1). The density of all electrons in planes through Cu–O–Na, O–Cu–O and O–Ag–Au, with contours a quarter of a decade apart. Atoms within 0.35 Å of a plane are labelled.

The electron localisation function, ELF, is near 1 where electrons pair, 0.5 in a uniform gas, and near 0 between closed shells. It was found from the smooth valence orbitals, as the mean of the two spins', on a grid of 36×40×120 points, so it is only qualitative near a nucleus, and means nothing inside the cores. These are its values along the same lines.

| Share | Cu–O | Ag–O | Au–O | Au–Au | Ag–Au | Ag–Ag | Na–O | Cu–Ag | Na–Na |
| --- | --- | --- | --- | --- | --- | --- | --- | --- | --- |
| 0.25 | 0.45 | 0.62 | 0.61 | 0.54 | 0.54 | 0.54 | 0.31 | 0.25 | 0.33 |
| 0.30 | 0.31 | 0.56 | 0.54 | 0.44 | 0.40 | 0.42 | 0.29 | 0.16 | 0.17 |
| 0.35 | 0.19 | 0.43 | 0.42 | 0.34 | 0.26 | 0.29 | 0.14 | 0.12 | 0.03 |
| 0.40 | 0.12 | 0.27 | 0.28 | 0.27 | 0.18 | 0.20 | 0.04 | 0.11 | 0.01 |
| 0.45 | 0.14 | 0.14 | 0.17 | 0.24 | 0.16 | 0.15 | 0.03 | 0.10 | 0.01 |
| 0.50 | 0.28 | 0.12 | 0.13 | 0.23 | 0.18 | 0.13 | 0.15 | 0.09 | 0.01 |
| 0.55 | 0.53 | 0.23 | 0.20 | 0.24 | 0.24 | 0.15 | 0.50 | 0.10 | 0.01 |
| 0.60 | 0.75 | 0.46 | 0.40 | 0.27 | 0.29 | 0.20 | 0.76 | 0.13 | 0.01 |
| 0.65 | 0.83 | 0.70 | 0.63 | 0.34 | 0.36 | 0.29 | 0.84 | 0.20 | 0.03 |
| 0.70 | 0.82 | 0.82 | 0.78 | 0.44 | 0.46 | 0.42 | 0.88 | 0.34 | 0.17 |
| 0.75 | 0.78 | 0.82 | 0.81 | 0.54 | 0.55 | 0.54 | 0.88 | 0.51 | 0.33 |

| Pair | Mean ELF where the density is least |
| --- | --- |
| Cu–O | 0.22 |
| Ag–O | 0.14 |
| Au–O | 0.16 |
| Au–Au | 0.20 |
| Ag–Au | 0.16 |
| Ag–Ag | 0.12 |
| Na–O | 0.02 |
| Cu–Ag | 0.09 |
| Na–Na | 0.01 |

Its maxima above 0.6 that lie over 0.45 Å from every nucleus mark bonding pairs, lone pairs, or the closed outer shell of an anion or a cation. One this close to a heavy atom can lie inside its core. In a void with almost no density the function is unreliable. Those over 0.5 Å beyond the nearest atom's covalent radius aren't listed. This is the highest beside each site.

| Nearest site | ELF | Fractional position | Distance (Å) | Next nearest | Its distance (Å) |
| --- | --- | --- | --- | --- | --- |
| O11 | 0.88 | 0.806 0.850 0.617 | 0.64 | Na7 | 1.65 |
| O3 | 0.88 | 0.306 0.850 0.617 | 0.64 | Na2 | 1.65 |
| O10 | 0.88 | 0.194 0.150 0.425 | 0.60 | Na3 | 1.94 |
| O15 | 0.88 | 0.583 0.400 0.533 | 0.55 | Na8 | 1.85 |
| O14 | 0.88 | 0.444 0.625 0.450 | 0.58 | Na8 | 2.03 |
| O7 | 0.88 | 0.083 0.400 0.533 | 0.55 | Na3 | 1.85 |
| O2 | 0.88 | 0.694 0.150 0.425 | 0.59 | Na8 | 1.94 |
| O6 | 0.88 | 0.944 0.625 0.450 | 0.57 | Na3 | 2.03 |
| O4 | 0.88 | 0.639 0.050 0.708 | 0.58 | Na2 | 1.78 |
| O1 | 0.88 | 0.306 0.850 0.292 | 0.59 | Na5 | 1.83 |
| O9 | 0.88 | 0.806 0.850 0.292 | 0.59 | Na1 | 1.83 |
| O8 | 0.88 | 0.944 0.650 0.708 | 0.64 | Na7 | 1.79 |
| O16 | 0.88 | 0.472 0.650 0.717 | 0.57 | Na7 | 1.79 |
| O12 | 0.88 | 0.167 0.050 0.700 | 0.62 | Na2 | 1.81 |
| O13 | 0.88 | 0.611 0.450 0.308 | 0.58 | Na1 | 1.86 |
| O5 | 0.88 | 0.111 0.450 0.308 | 0.58 | Na5 | 1.86 |
| Au1 | 0.64 | 0.667 0.100 0.817 | 0.49 | O4 | 1.89 |
| Au6 | 0.63 | 0.111 0.075 0.058 | 0.49 | Au3 | 2.52 |
| Au7 | 0.63 | 0.556 0.375 0.975 | 0.49 | Au6 | 2.55 |
| Au5 | 0.63 | 0.861 0.825 0.950 | 0.49 | Au2 | 2.44 |
| Au4 | 0.63 | 0.028 0.700 0.058 | 0.50 | Ag1 | 2.54 |
| Au3 | 0.63 | 0.611 0.075 0.067 | 0.49 | Ag1 | 2.46 |
| Au2 | 0.63 | 0.306 0.950 0.950 | 0.51 | Au7 | 2.54 |
| Au8 | 0.63 | 0.444 0.625 0.033 | 0.51 | Au7 | 2.58 |
| Ag1 | 0.62 | 0.306 0.850 0.192 | 0.53 | O1 | 1.76 |
| Ag6 | 0.62 | 0.833 0.875 0.192 | 0.51 | O9 | 1.72 |
| Ag5 | 0.62 | 0.250 0.125 0.817 | 0.53 | O12 | 1.94 |
| Ag4 | 0.62 | 0.083 0.300 0.950 | 0.53 | Au5 | 2.54 |
| Ag8 | 0.62 | 0.639 0.425 0.192 | 0.52 | O13 | 1.95 |
| Ag3 | 0.62 | 0.139 0.425 0.192 | 0.53 | O5 | 1.95 |
| Ag7 | 0.62 | 0.500 0.675 0.825 | 0.51 | O16 | 1.92 |
| Ag2 | 0.62 | 0.000 0.625 0.825 | 0.50 | O8 | 1.87 |

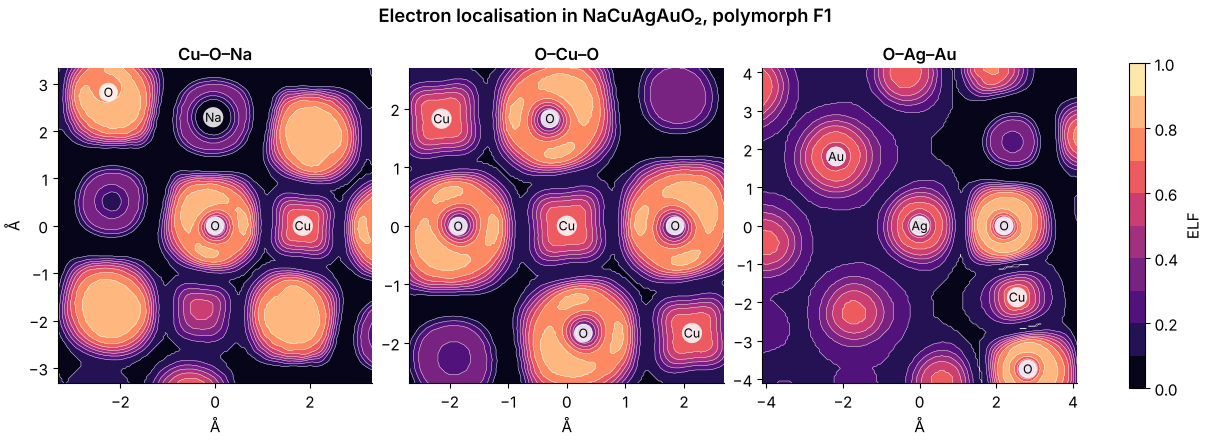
Ordering F1-19 (P1). The electron localisation function of the valence electrons in planes through Cu–O–Na, O–Cu–O and O–Ag–Au. Atoms within 0.35 Å of a plane are labelled, and values inside their cores mean nothing. Any specks or ragged edges where the density is low are numerical noise.

VASP averages an electron's electrostatic energy in the smooth density over a small sphere round each nucleus. Between atoms of one element, a lower energy tends to bind the core electrons more tightly. It isn't a core level, which also feels exchange and correlation, and the true shape of the atom's own shells inside its sphere. So calculated core levels can split by more or less. These are VASP's values in eV, with the atoms in order of atomic number.

```
 average (electrostatic) potential at core
       1-118.2204       2-118.6785       3-118.6733       4-118.3363       5-118.1806
       6-118.6844       7-118.6688       8-118.1834       9-118.2166      10-118.6777
      11-118.6723      12-118.0959      13-118.1865      14-118.6822      15-118.6695
      16-118.2024      17 -46.9322      18 -46.9067      19 -47.4300      20 -47.4331
      21 -46.9297      22 -47.3889      23 -46.9071      24 -47.4328      25 -98.0455
      26 -97.0759      27 -97.1260      28 -98.0347      29 -98.0455      30 -97.1200
      31 -98.0427      32 -97.1252      33 -94.2693      34 -94.2553      35 -94.2890
      36 -94.5987      37 -94.2379      38 -94.2684      39 -94.2584      40 -94.2849
      41 -94.2575      42 -94.6143      43 -94.6069      44 -94.6306      45 -94.6162
      46 -94.6217      47 -94.5782      48 -94.6307
```

| Site | Energy at the core (eV) | Below the element's mean (eV) | Madelung potential of the Bader charges (V) | Of the nominal charges (V) |
| --- | --- | --- | --- | --- |
| Na1 | -46.932 | -0.24 | -10.23 | -46.80 |
| Na2 | -46.907 | -0.26 | -10.75 | -46.45 |
| Na3 | -47.430 | +0.26 | -10.69 | -93.25 |
| Na4 | -47.433 | +0.26 | -10.86 | -93.46 |
| Na5 | -46.930 | -0.24 | -10.23 | -46.72 |
| Na6 | -47.389 | +0.22 | -10.90 | -93.18 |
| Na7 | -46.907 | -0.26 | -10.75 | -46.34 |
| Na8 | -47.433 | +0.26 | -10.69 | -93.26 |
| Cu1 | -98.046 | +0.47 | -16.97 | -101.61 |
| Cu2 | -97.076 | -0.50 | -15.71 | -42.79 |
| Cu3 | -97.126 | -0.45 | -15.22 | -42.54 |
| Cu4 | -98.035 | +0.46 | -17.15 | -101.65 |
| Cu5 | -98.046 | +0.47 | -16.97 | -101.61 |
| Cu6 | -97.120 | -0.46 | -15.19 | -42.53 |
| Cu7 | -98.043 | +0.47 | -17.16 | -101.67 |
| Cu8 | -97.125 | -0.45 | -15.93 | -43.28 |
| Ag1 | -94.269 | -0.04 | -1.24 | +40.98 |
| Ag2 | -94.255 | -0.05 | -1.47 | +41.12 |
| Ag3 | -94.289 | -0.02 | -0.75 | +39.04 |
| Ag4 | -94.599 | +0.29 | +0.06 | +83.59 |
| Ag5 | -94.238 | -0.07 | -1.50 | +38.69 |
| Ag6 | -94.268 | -0.04 | -1.23 | +41.05 |
| Ag7 | -94.258 | -0.05 | -1.51 | +41.12 |
| Ag8 | -94.285 | -0.02 | -0.83 | +38.92 |
| Au1 | -94.257 | -0.31 | +1.15 | +40.18 |
| Au2 | -94.614 | +0.04 | +2.23 | +83.73 |
| Au3 | -94.607 | +0.04 | +2.68 | +83.25 |
| Au4 | -94.631 | +0.06 | +2.74 | +83.80 |
| Au5 | -94.616 | +0.05 | +2.20 | +83.74 |
| Au6 | -94.622 | +0.05 | +2.70 | +83.45 |
| Au7 | -94.578 | +0.01 | +2.75 | +83.51 |
| Au8 | -94.631 | +0.06 | +2.74 | +83.74 |
| O1 | -118.220 | -0.22 | +12.14 | -1.27 |
| O2 | -118.678 | +0.24 | +11.08 | -64.81 |
| O3 | -118.673 | +0.23 | +11.30 | -60.76 |
| O4 | -118.336 | -0.10 | +11.03 | -7.19 |
| O5 | -118.181 | -0.26 | +12.22 | -6.89 |
| O6 | -118.684 | +0.25 | +11.52 | -60.72 |
| O7 | -118.669 | +0.23 | +10.92 | -64.94 |
| O8 | -118.183 | -0.26 | +11.67 | -1.59 |
| O9 | -118.217 | -0.22 | +12.14 | -1.36 |
| O10 | -118.678 | +0.24 | +11.04 | -64.92 |
| O11 | -118.672 | +0.23 | +11.30 | -60.73 |
| O12 | -118.096 | -0.34 | +11.74 | -8.32 |
| O13 | -118.186 | -0.25 | +12.21 | -6.82 |
| O14 | -118.682 | +0.24 | +11.53 | -60.69 |
| O15 | -118.669 | +0.23 | +10.92 | -64.94 |
| O16 | -118.202 | -0.24 | +11.70 | -1.43 |

The Madelung potentials are Ewald sums over point charges at the other nuclei. A higher one binds electrons more tightly, but it leaves out the atom's own charge and the shapes of its neighbours, so it need not follow small shifts. Their energy, E = ½ Σ qV, is -4.57 eV per atom with the Bader charges and 9.66 with the nominal ones.

### Ordering F1-277 (P1)

The cell has 48 atoms, and these vectors in Å, which fix the axes x, y and z and all fractional coordinates: a₁ = (5.6233, 0.0016, 0.0006); a₂ = (-2.7964, 5.9867, -0.0149); a₃ = (-0.0004, -0.1013, 18.7919). The density is that of r²SCAN+rVV10 in VASP at 600 eV, on a 7×6×2 mesh of k-points, and is tabulated on a grid of 96×120×320 points. A Hubbard U − J of 3.7 eV on the d shell of Cu is added, as calculated in VASP for this composition, chosen within the range tried to match HSE06's moment, and the structure is kept as it was relaxed, without a U and with the relaxation's own spins. That relaxation ended with no gap. The spins are parallel, as in the relaxation, which need not be the lowest order.

```
       N       E                     dE             d eps       ncg     rms          rms(c)
DAV:   1     0.231344379854E+05    0.23134E+05   -0.29329E+05 64584   0.377E+03
DAV:   2     0.567368105896E+04   -0.17461E+05   -0.17041E+05 70144   0.168E+03
DAV:   3     0.431819341697E+03   -0.52419E+04   -0.49427E+04 97272   0.106E+03
DAV:   4    -0.775357164086E+03   -0.12072E+04   -0.10979E+04119416   0.663E+02
DAV:   5    -0.100950783950E+04   -0.23415E+03   -0.21522E+03118248   0.368E+02
DAV:   6    -0.106552841238E+04   -0.56021E+02   -0.52283E+02122496   0.167E+02    0.709E+01
DAV:   7    -0.772339650209E+03    0.29319E+03   -0.36257E+02110304   0.184E+02    0.495E+01
DAV:   8    -0.766894477618E+03    0.54452E+01   -0.18653E+02114984   0.168E+02    0.218E+01
DAV:   9    -0.769354304375E+03   -0.24598E+01   -0.46590E+01113952   0.101E+02    0.215E+01
DAV:  10    -0.769634428757E+03   -0.28012E+00   -0.14007E+01116360   0.514E+01    0.157E+01
DAV:  11    -0.770707871925E+03   -0.10734E+01   -0.42343E+00108960   0.265E+01    0.923E+00
DAV:  12    -0.771411873399E+03   -0.70400E+00   -0.23692E+00114416   0.229E+01    0.441E+00
DAV:  13    -0.771593998320E+03   -0.18212E+00   -0.15539E+00116744   0.151E+01    0.259E+00
DAV:  14    -0.771639161453E+03   -0.45163E-01   -0.43235E-01114328   0.726E+00    0.195E+00
DAV:  15    -0.771641784681E+03   -0.26232E-02   -0.10630E-01114440   0.409E+00    0.938E-01
DAV:  16    -0.771643983580E+03   -0.21989E-02   -0.59224E-02118536   0.365E+00    0.435E-01
DAV:  17    -0.771643910216E+03    0.73364E-04   -0.10315E-02115120   0.171E+00    0.233E-01
DAV:  18    -0.771643868310E+03    0.41905E-04   -0.43445E-03116696   0.694E-01    0.134E-01
DAV:  19    -0.771643727394E+03    0.14092E-03   -0.96870E-04104768   0.506E-01    0.803E-02
DAV:  20    -0.771643740776E+03   -0.13382E-04   -0.35174E-04 93984   0.256E-01    0.564E-02
DAV:  21    -0.771643785258E+03   -0.44482E-04   -0.86158E-05 64288   0.141E-01    0.589E-02
DAV:  22    -0.771643763769E+03    0.21489E-04   -0.19575E-05 44904   0.791E-02    0.583E-02
DAV:  23    -0.771643700152E+03    0.63617E-04   -0.15993E-05 42496   0.844E-02    0.527E-02
DAV:  24    -0.771643603743E+03    0.96409E-04   -0.73967E-05 49448   0.164E-01    0.376E-02
DAV:  25    -0.771643574796E+03    0.28946E-04   -0.42586E-05 46320   0.179E-01    0.180E-02
DAV:  26    -0.771643588612E+03   -0.13816E-04   -0.26732E-05 43528   0.889E-02
   1 F= -.77164359E+03 E0= -.77162617E+03  d E =-.348341E-01  mag=     3.0627
```

This is critic2's table, with the atoms in order of atomic number. Volumes are in bohr³, each of 0.14818 Å³. The last column has the valence electrons in each basin, and the columns cp, ncp and mult, which label the sites, aren't used. Nor are Pop and Lap, the sums of the whole density and its Laplacian, which the cusps spoil.

```
* Integrated atomic properties
# Integrable properties 1 to 4
# Id   cp   ncp   Name  Z   mult     Volume            Pop             Lap          electrons
  1    1    1      O    8   --   8.29127871E+01  9.15724889E+00  3.91247391E-01  7.13981278E+00
  2    2    2      O    8   --   9.30856791E+01  9.04875680E+00 -6.75328888E-01  7.06735106E+00
  3    3    3      O    8   --   8.97188658E+01  9.08757839E+00  4.78156147E+00  7.07879709E+00
  4    4    4      O    8   --   8.86859755E+01  9.14832167E+00 -1.27182276E+00  7.16300854E+00
  5    5    5      O    8   --   8.94508179E+01  9.16711278E+00 -2.10618109E+00  7.16196398E+00
  6    6    6      O    8   --   9.00764017E+01  9.05802417E+00  5.48590314E+00  7.08107508E+00
  7    7    7      O    8   --   9.24435277E+01  9.07345944E+00 -1.91919483E+00  7.06708509E+00
  8    8    8      O    8   --   7.96520877E+01  9.07977061E+00  4.66875175E-01  7.09464027E+00
  9    9    9      O    8   --   8.28477187E+01  9.15207406E+00  4.36035196E-01  7.13945813E+00
  10   10   10     O    8   --   9.30963063E+01  9.04863596E+00 -6.45901929E-01  7.06732818E+00
  11   11   11     O    8   --   8.97107596E+01  9.08877983E+00  5.04091888E+00  7.07857952E+00
  12   12   12     O    8   --   8.87730477E+01  9.14257175E+00 -1.11121637E+00  7.16320699E+00
  13   13   13     O    8   --   8.95011924E+01  9.16486061E+00 -2.15731255E+00  7.16220781E+00
  14   14   14     O    8   --   9.00673124E+01  9.05802153E+00  5.41531637E+00  7.08106793E+00
  15   15   15     O    8   --   9.25145283E+01  9.07357315E+00 -1.82298228E+00  7.06702352E+00
  16   16   16     O    8   --   7.97005863E+01  9.07404266E+00  7.40668330E-01  7.09723814E+00
  17   17   17     Na   11  --   5.03424439E+01  1.03348496E+01  1.82581781E+00  6.15404257E+00
  18   18   18     Na   11  --   4.98498268E+01  1.00911174E+01  2.38752804E-01  6.15310191E+00
  19   19   19     Na   11  --   5.24980212E+01  1.02669650E+01  6.64439085E-01  6.13823599E+00
  20   20   20     Na   11  --   5.20485074E+01  1.01755365E+01  7.54358293E-01  6.13878003E+00
  21   21   21     Na   11  --   5.03191858E+01  1.03426222E+01  1.74250170E+00  6.15412607E+00
  22   22   22     Na   11  --   5.20434694E+01  1.01701788E+01  7.57194348E-01  6.13877736E+00
  23   23   23     Na   11  --   4.98295636E+01  1.00904228E+01  1.94710408E-01  6.15314754E+00
  24   24   24     Na   11  --   5.24970221E+01  1.02596438E+01  6.42664051E-01  6.13824947E+00
  25   25   25     Cu   29  --   6.45579704E+01  3.26232388E+01 -4.89668372E+00  1.77503625E+01
  26   26   26     Cu   29  --   6.63322577E+01  2.77764066E+01 -1.94191375E-01  1.78497951E+01
  27   27   27     Cu   29  --   6.76875943E+01  2.78104220E+01 -3.10558239E-01  1.78595908E+01
  28   28   28     Cu   29  --   6.44357716E+01  3.05256509E+01 -3.12022426E+00  1.77520892E+01
  29   29   29     Cu   29  --   6.45843923E+01  3.25519389E+01 -4.83773919E+00  1.77506236E+01
  30   30   30     Cu   29  --   6.76812746E+01  2.78952292E+01 -3.02880754E-01  1.78596865E+01
  31   31   31     Cu   29  --   6.44578023E+01  3.06936125E+01 -3.20398265E+00  1.77521405E+01
  32   32   32     Cu   29  --   6.66165810E+01  2.71738169E+01  1.66063764E-01  1.78540824E+01
  33   33   33     Ag   47  --   1.16603762E+02  4.51003703E+01  1.20030187E+00  1.87146483E+01
  34   34   34     Ag   47  --   1.17284876E+02  4.52265805E+01 -1.28306035E+00  1.87400638E+01
  35   35   35     Ag   47  --   1.19892733E+02  4.59706290E+01 -1.59202824E-01  1.87558147E+01
  36   36   36     Ag   47  --   1.16493895E+02  4.50924805E+01 -1.41127955E+00  1.87137891E+01
  37   37   37     Ag   47  --   1.17488698E+02  4.51032717E+01  1.25080508E+00  1.87381535E+01
  38   38   38     Ag   47  --   1.19426241E+02  4.58766987E+01 -2.06708038E-01  1.87592321E+01
  39   39   39     Ag   47  --   1.05134532E+02  4.51360625E+01  1.98190440E+00  1.87560494E+01
  40   40   40     Ag   47  --   1.06857219E+02  4.77234306E+01  6.42849994E+00  1.88038493E+01
  41   41   41     Au   79  --   1.21270566E+02  8.08400391E+01  1.28713628E+01  1.90875235E+01
  42   42   42     Au   79  --   1.24093273E+02  7.60945524E+01  6.18254660E-01  1.91498487E+01
  43   43   43     Au   79  --   1.31516379E+02  7.63569671E+01 -7.94399367E-02  1.89582980E+01
  44   44   44     Au   79  --   1.23639943E+02  7.50228814E+01 -1.97343511E+00  1.91289121E+01
  45   45   45     Au   79  --   1.25658310E+02  7.47235541E+01 -6.31814061E+00  1.91886134E+01
  46   46   46     Au   79  --   1.20808692E+02  8.41955617E+01 -1.30771604E+01  1.90806412E+01
  47   47   47     Au   79  --   1.24333909E+02  7.69054691E+01 -8.50508124E-01  1.91535620E+01
  48   48   48     Au   79  --   1.31196991E+02  7.61727059E+01 -1.61021069E-01  1.89643246E+01
------------------------------------------------------------------------------------------------
  Sum                            4.26971930E+03  1.44994574E+03  1.25879585E-11  6.07999999E+02
```

critic2 took 11.0 s, reading the grids included, with 16 threads (Intel(R) Xeon(R) Processor).

The basins hold 608.000 of the cell's 608 valence electrons, and fill 632.71 of its 632.71 Å³. An atom's charge is the valence count that the calculation gives it, less the electrons N in its basin. Its radius is that of a sphere of the basin's volume.

The moments are sums of VASP's spin density in soft-edged spheres round the atoms, as large as can be without overlapping (radii Cu 0.84 Å). They miss the spin between the spheres, so they can lie below VASP's projected moments.

| Site | Atoms | Fractional position | Valence | N | Charge (e) | Volume (Å³) | Radius (Å) | Moment in a sphere (μB) |
| --- | --- | --- | --- | --- | --- | --- | --- | --- |
| Na1 | 1 | 0.300 0.342 0.694 | 7 | 6.154 | +0.846 | 7.46 | 1.21 | 0.00 |
| Na2 | 1 | 0.457 0.153 0.296 | 7 | 6.153 | +0.847 | 7.39 | 1.21 | 0.00 |
| Na3 | 1 | 0.688 0.619 0.565 | 7 | 6.138 | +0.862 | 7.78 | 1.23 | 0.00 |
| Na4 | 1 | 0.570 0.881 0.425 | 7 | 6.139 | +0.861 | 7.71 | 1.23 | 0.00 |
| Na5 | 1 | 0.800 0.342 0.694 | 7 | 6.154 | +0.846 | 7.46 | 1.21 | 0.00 |
| Na6 | 1 | 0.070 0.881 0.425 | 7 | 6.139 | +0.861 | 7.71 | 1.23 | 0.00 |
| Na7 | 1 | 0.957 0.154 0.296 | 7 | 6.153 | +0.847 | 7.38 | 1.21 | 0.00 |
| Na8 | 1 | 0.188 0.619 0.565 | 7 | 6.138 | +0.862 | 7.78 | 1.23 | 0.00 |
| Cu1 | 1 | 0.437 0.115 0.562 | 19 | 17.750 | +1.250 | 9.57 | 1.32 | 0.00 |
| Cu2 | 1 | 0.705 0.649 0.281 | 19 | 17.850 | +1.150 | 9.83 | 1.33 | +0.60 |
| Cu3 | 1 | 0.553 0.848 0.712 | 19 | 17.860 | +1.140 | 10.03 | 1.34 | +0.60 |
| Cu4 | 1 | 0.321 0.384 0.428 | 19 | 17.752 | +1.248 | 9.55 | 1.32 | 0.00 |
| Cu5 | 1 | 0.937 0.115 0.562 | 19 | 17.751 | +1.249 | 9.57 | 1.32 | 0.00 |
| Cu6 | 1 | 0.053 0.848 0.712 | 19 | 17.860 | +1.140 | 10.03 | 1.34 | +0.60 |
| Cu7 | 1 | 0.821 0.384 0.428 | 19 | 17.752 | +1.248 | 9.55 | 1.32 | 0.00 |
| Cu8 | 1 | 0.205 0.650 0.280 | 19 | 17.854 | +1.146 | 9.87 | 1.33 | +0.62 |
| Ag1 | 1 | 0.566 0.874 0.161 | 19 | 18.715 | +0.285 | 17.28 | 1.60 | 0.00 |
| Ag2 | 1 | 0.440 0.117 0.836 | 19 | 18.740 | +0.260 | 17.38 | 1.61 | 0.00 |
| Ag3 | 1 | 0.685 0.609 0.831 | 19 | 18.756 | +0.244 | 17.77 | 1.62 | 0.00 |
| Ag4 | 1 | 0.065 0.871 0.161 | 19 | 18.714 | +0.286 | 17.26 | 1.60 | 0.00 |
| Ag5 | 1 | 0.942 0.121 0.836 | 19 | 18.738 | +0.262 | 17.41 | 1.61 | 0.00 |
| Ag6 | 1 | 0.185 0.610 0.831 | 19 | 18.759 | +0.241 | 17.70 | 1.62 | 0.00 |
| Ag7 | 1 | 0.192 0.622 0.051 | 19 | 18.756 | +0.244 | 15.58 | 1.55 | 0.00 |
| Ag8 | 1 | 0.815 0.369 0.941 | 19 | 18.804 | +0.196 | 15.83 | 1.56 | 0.00 |
| Au1 | 1 | 0.437 0.114 0.050 | 19 | 19.087 | -0.087 | 17.97 | 1.62 | 0.00 |
| Au2 | 1 | 0.562 0.862 0.940 | 19 | 19.150 | -0.150 | 18.39 | 1.64 | 0.00 |
| Au3 | 1 | 0.313 0.361 0.155 | 19 | 18.958 | +0.042 | 19.49 | 1.67 | 0.00 |
| Au4 | 1 | 0.693 0.624 0.051 | 19 | 19.129 | -0.129 | 18.32 | 1.64 | 0.00 |
| Au5 | 1 | 0.316 0.371 0.939 | 19 | 19.189 | -0.189 | 18.62 | 1.64 | 0.00 |
| Au6 | 1 | 0.938 0.115 0.050 | 19 | 19.081 | -0.081 | 17.90 | 1.62 | 0.00 |
| Au7 | 1 | 0.061 0.861 0.940 | 19 | 19.154 | -0.154 | 18.42 | 1.64 | 0.00 |
| Au8 | 1 | 0.813 0.361 0.155 | 19 | 18.964 | +0.036 | 19.44 | 1.67 | 0.00 |
| O1 | 1 | 0.408 0.059 0.720 | 6 | 7.140 | -1.140 | 12.29 | 1.43 | +0.07 |
| O2 | 1 | 0.588 0.916 0.552 | 6 | 7.067 | -1.067 | 13.79 | 1.49 | 0.00 |
| O3 | 1 | 0.472 0.185 0.416 | 6 | 7.079 | -1.079 | 13.29 | 1.47 | 0.00 |
| O4 | 1 | 0.561 0.860 0.286 | 6 | 7.163 | -1.163 | 13.14 | 1.46 | +0.08 |
| O5 | 1 | 0.697 0.635 0.707 | 6 | 7.162 | -1.162 | 13.26 | 1.47 | +0.08 |
| O6 | 1 | 0.286 0.315 0.573 | 6 | 7.081 | -1.081 | 13.35 | 1.47 | 0.00 |
| O7 | 1 | 0.670 0.583 0.438 | 6 | 7.067 | -1.067 | 13.70 | 1.48 | 0.00 |
| O8 | 1 | 0.350 0.438 0.271 | 6 | 7.095 | -1.095 | 11.80 | 1.41 | +0.08 |
| O9 | 1 | 0.908 0.058 0.720 | 6 | 7.139 | -1.139 | 12.28 | 1.43 | +0.07 |
| O10 | 1 | 0.088 0.916 0.552 | 6 | 7.067 | -1.067 | 13.80 | 1.49 | 0.00 |
| O11 | 1 | 0.972 0.185 0.416 | 6 | 7.079 | -1.079 | 13.29 | 1.47 | 0.00 |
| O12 | 1 | 0.059 0.860 0.286 | 6 | 7.163 | -1.163 | 13.15 | 1.46 | +0.08 |
| O13 | 1 | 0.198 0.636 0.707 | 6 | 7.162 | -1.162 | 13.26 | 1.47 | +0.08 |
| O14 | 1 | 0.786 0.315 0.573 | 6 | 7.081 | -1.081 | 13.35 | 1.47 | 0.00 |
| O15 | 1 | 0.170 0.583 0.438 | 6 | 7.067 | -1.067 | 13.71 | 1.48 | 0.00 |
| O16 | 1 | 0.849 0.438 0.271 | 6 | 7.097 | -1.097 | 11.81 | 1.41 | +0.08 |

For an error bar the charges were found again in r²SCAN+U with lighter settings: 500 eV, a 2×2×1 mesh, a grid of 80×96×270 points and no rVV10.

```
* Integrated atomic properties
# Integrable properties 1 to 4
# Id   cp   ncp   Name  Z   mult     Volume            Pop             Lap          electrons
  1    1    1      O    8   --   8.27728251E+01  9.11475155E+00 -2.01277757E+00  7.13258624E+00
  2    2    2      O    8   --   9.31450522E+01  9.33206069E+00 -4.71060050E+00  7.06972351E+00
  3    3    3      O    8   --   8.97508732E+01  9.06219329E+00  3.52253974E-01  7.08108961E+00
  4    4    4      O    8   --   8.85199205E+01  9.14886726E+00 -1.39496326E+00  7.15726638E+00
  5    5    5      O    8   --   8.92445918E+01  9.25132743E+00 -1.29049854E+00  7.15312543E+00
  6    6    6      O    8   --   9.01027402E+01  9.12568792E+00 -8.66461329E+00  7.08451440E+00
  7    7    7      O    8   --   9.24929004E+01  9.07250896E+00 -3.49190324E-01  7.06833695E+00
  8    8    8      O    8   --   7.96429437E+01  9.25365630E+00 -1.39433039E+00  7.09362348E+00
  9    9    9      O    8   --   8.27025822E+01  9.10608817E+00 -2.04154858E+00  7.13202731E+00
  10   10   10     O    8   --   9.31534230E+01  9.33401849E+00 -4.62213482E+00  7.06969942E+00
  11   11   11     O    8   --   8.97481874E+01  9.06319278E+00  3.26367477E-01  7.08102278E+00
  12   12   12     O    8   --   8.86125058E+01  9.14290095E+00 -1.42972288E+00  7.15689948E+00
  13   13   13     O    8   --   8.92450005E+01  9.24700798E+00 -1.17754853E+00  7.15106484E+00
  14   14   14     O    8   --   9.00961342E+01  9.12537500E+00 -8.50561765E+00  7.08465511E+00
  15   15   15     O    8   --   9.25754628E+01  9.07245915E+00 -3.36545848E-01  7.06844328E+00
  16   16   16     O    8   --   7.96269010E+01  9.23259892E+00 -8.87345517E-01  7.09315487E+00
  17   17   17     Na   11  --   5.03830258E+01  1.01515718E+01  2.90539790E-01  6.15384643E+00
  18   18   18     Na   11  --   4.99120944E+01  1.01267577E+01  3.82871403E-01  6.15297949E+00
  19   19   19     Na   11  --   5.25763345E+01  1.00365368E+01 -1.11755886E+00  6.13795318E+00
  20   20   20     Na   11  --   5.21236464E+01  1.00068888E+01 -5.01891617E-01  6.13828143E+00
  21   21   21     Na   11  --   5.03828086E+01  1.01489387E+01  3.36190523E-01  6.15388611E+00
  22   22   22     Na   11  --   5.21206675E+01  1.00024871E+01 -5.08838027E-01  6.13827294E+00
  23   23   23     Na   11  --   4.98898338E+01  1.01425588E+01  3.41078671E-01  6.15299898E+00
  24   24   24     Na   11  --   5.25794407E+01  1.00333482E+01 -1.13813995E+00  6.13787764E+00
  25   25   25     Cu   29  --   6.47302381E+01  3.22884668E+01  1.45907503E+01  1.77607676E+01
  26   26   26     Cu   29  --   6.63261991E+01  2.69448791E+01  1.29414770E+00  1.78522306E+01
  27   27   27     Cu   29  --   6.76698422E+01  2.75676362E+01  2.41707377E+00  1.78592860E+01
  28   28   28     Cu   29  --   6.46119485E+01  2.66852762E+01  1.07232772E+00  1.77625797E+01
  29   29   29     Cu   29  --   6.47420553E+01  3.21367957E+01  1.43452866E+01  1.77610352E+01
  30   30   30     Cu   29  --   6.76592196E+01  2.75343369E+01  2.35061784E+00  1.78594313E+01
  31   31   31     Cu   29  --   6.46373355E+01  2.66856949E+01  1.09176677E+00  1.77619662E+01
  32   32   32     Cu   29  --   6.66110775E+01  2.66470150E+01  1.17157002E+00  1.78543184E+01
  33   33   33     Ag   47  --   1.16687668E+02  4.49346129E+01  1.73939539E+00  1.87152886E+01
  34   34   34     Ag   47  --   1.17292092E+02  4.57900729E+01 -5.60555452E+00  1.87407381E+01
  35   35   35     Ag   47  --   1.19945182E+02  4.51032241E+01  6.87644062E-01  1.87545192E+01
  36   36   36     Ag   47  --   1.16613644E+02  4.48992489E+01 -1.91559917E+00  1.87162457E+01
  37   37   37     Ag   47  --   1.17580386E+02  4.49421203E+01  5.33783520E+00  1.87406047E+01
  38   38   38     Ag   47  --   1.19299781E+02  4.50547979E+01 -6.03374550E-01  1.87497374E+01
  39   39   39     Ag   47  --   1.05209235E+02  4.51385514E+01  1.95453428E+00  1.87583789E+01
  40   40   40     Ag   47  --   1.06850439E+02  4.56310872E+01  3.11469736E+00  1.88032399E+01
  41   41   41     Au   79  --   1.21100100E+02  7.83233714E+01 -1.84604631E+00  1.90781043E+01
  42   42   42     Au   79  --   1.23978270E+02  7.95003166E+01 -3.98843060E+00  1.91492533E+01
  43   43   43     Au   79  --   1.31118697E+02  8.02241332E+01 -5.63788961E+00  1.89426454E+01
  44   44   44     Au   79  --   1.24137176E+02  7.52791558E+01 -2.09069100E+00  1.91599108E+01
  45   45   45     Au   79  --   1.25898935E+02  7.28821129E+01 -3.20594805E+00  1.92084621E+01
  46   46   46     Au   79  --   1.20614537E+02  7.76715545E+01  1.85037987E+00  1.90703485E+01
  47   47   47     Au   79  --   1.24231321E+02  7.82428930E+01  4.40289834E+00  1.91527352E+01
  48   48   48     Au   79  --   1.30774025E+02  7.74022734E+01  7.52717296E+00  1.89448431E+01
------------------------------------------------------------------------------------------------
  Sum                            4.26971930E+03  1.43484341E+03 -1.17212906E-11  6.08000000E+02
```

critic2 took 8.8 s, reading the grids included, with 16 threads (AMD EPYC).

The error bar is the size of the change in each element's mean. It covers the settings, but neither the functional nor the choice of how to divide space.

| Element | First run (e) | Lighter settings (e) | ± |
| --- | --- | --- | --- |
| Na | +0.854 | +0.854 | 0.000 |
| Cu | +1.196 | +1.191 | 0.005 |
| Ag | +0.252 | +0.253 | 0.000 |
| Au | -0.089 | -0.088 | 0.001 |
| O | -1.107 | -1.105 | 0.002 |

Hirshfeld's rule divides space otherwise. It shares the density at each point among the atoms in proportion to their free, neutral densities, and usually gives smaller charges. Here it was applied to the smooth valence density of the first run.

```
* Integrated atomic properties
# Integrable properties 1 to 4
# Id   cp   ncp   Name  Z   mult     Volume            Pop             Lap          electrons
  1    1    1      O    8   --   5.55283095E+01  8.40786453E+00 -1.66448658E+00  6.40097627E+00
  2    2    2      O    8   --   5.95528593E+01  8.32315369E+00 -1.61835025E+00  6.35420092E+00
  3    3    3      O    8   --   5.80838839E+01  8.35417324E+00 -1.64343722E+00  6.35785112E+00
  4    4    4      O    8   --   5.71344370E+01  8.37666348E+00 -1.72158578E+00  6.40212565E+00
  5    5    5      O    8   --   5.72891669E+01  8.39406026E+00 -1.72942488E+00  6.39951351E+00
  6    6    6      O    8   --   5.81566159E+01  8.32309034E+00 -1.63851988E+00  6.35856621E+00
  7    7    7      O    8   --   5.93456264E+01  8.34741953E+00 -1.62631869E+00  6.35351929E+00
  8    8    8      O    8   --   5.46210361E+01  8.35514861E+00 -1.64980793E+00  6.37979444E+00
  9    9    9      O    8   --   5.54982905E+01  8.40263888E+00 -1.66375843E+00  6.40059900E+00
  10   10   10     O    8   --   5.95564945E+01  8.32303187E+00 -1.61834391E+00  6.35417741E+00
  11   11   11     O    8   --   5.80861579E+01  8.35547567E+00 -1.64317259E+00  6.35773933E+00
  12   12   12     O    8   --   5.71717630E+01  8.37085522E+00 -1.72188480E+00  6.40224621E+00
  13   13   13     O    8   --   5.73075194E+01  8.39181351E+00 -1.72950451E+00  6.39978201E+00
  14   14   14     O    8   --   5.81537236E+01  8.32308997E+00 -1.63850392E+00  6.35856252E+00
  15   15   15     O    8   --   5.93694067E+01  8.34761321E+00 -1.62595144E+00  6.35353643E+00
  16   16   16     O    8   --   5.46197388E+01  8.34845119E+00 -1.65114773E+00  6.38142886E+00
  17   17   17     Na   11  --   8.72786592E+01  1.10376747E+01  1.97663766E+00  6.86162590E+00
  18   18   18     Na   11  --   8.58213473E+01  1.08001468E+01  2.00893074E+00  6.86584114E+00
  19   19   19     Na   11  --   9.05352534E+01  1.09282435E+01  1.97514786E+00  6.80609847E+00
  20   20   20     Na   11  --   8.95509418E+01  1.08395575E+01  1.98500828E+00  6.80944593E+00
  21   21   21     Na   11  --   8.72809959E+01  1.10457155E+01  1.97548355E+00  6.86199721E+00
  22   22   22     Na   11  --   8.95505144E+01  1.08342531E+01  1.98521147E+00  6.80949707E+00
  23   23   23     Na   11  --   8.58038900E+01  1.07997675E+01  2.00932567E+00  6.86620372E+00
  24   24   24     Na   11  --   9.05359250E+01  1.09209376E+01  1.97522231E+00  6.80612652E+00
  25   25   25     Cu   29  --   9.11921731E+01  3.33871345E+01  1.17414729E+00  1.84821268E+01
  26   26   26     Cu   29  --   8.94627905E+01  2.85333938E+01  1.31557017E+00  1.85779894E+01
  27   27   27     Cu   29  --   9.06391581E+01  2.85574713E+01  1.28148159E+00  1.85783834E+01
  28   28   28     Cu   29  --   9.08568985E+01  3.12894432E+01  1.19946862E+00  1.84837486E+01
  29   29   29     Cu   29  --   9.12007902E+01  3.33156074E+01  1.17440470E+00  1.84821571E+01
  30   30   30     Cu   29  --   9.06316379E+01  2.86421712E+01  1.28036390E+00  1.85783883E+01
  31   31   31     Cu   29  --   9.08669929E+01  3.14573348E+01  1.19639502E+00  1.84837178E+01
  32   32   32     Cu   29  --   8.97124682E+01  2.79276785E+01  1.32802118E+00  1.85796198E+01
  33   33   33     Ag   47  --   1.20567438E+02  4.52603486E+01  2.96948125E-01  1.88736563E+01
  34   34   34     Ag   47  --   1.20006654E+02  4.53706269E+01  2.65490416E-01  1.88832277E+01
  35   35   35     Ag   47  --   1.21767267E+02  4.60907105E+01  2.15155583E-01  1.88757662E+01
  36   36   36     Ag   47  --   1.20528492E+02  4.52532258E+01  2.98340682E-01  1.88736131E+01
  37   37   37     Ag   47  --   1.20192711E+02  4.52477858E+01  2.62856118E-01  1.88817802E+01
  38   38   38     Ag   47  --   1.21343288E+02  4.59951616E+01  2.12198951E-01  1.88775665E+01
  39   39   39     Ag   47  --   1.11233657E+02  4.53448802E+01  3.29372352E-01  1.89594558E+01
  40   40   40     Ag   47  --   1.11875765E+02  4.78891269E+01  2.68174956E-01  1.89653752E+01
  41   41   41     Au   79  --   1.18852721E+02  8.07491584E+01 -1.65807853E-01  1.89990572E+01
  42   42   42     Au   79  --   1.19982172E+02  7.59507111E+01 -2.24282799E-01  1.90096248E+01
  43   43   43     Au   79  --   1.26766425E+02  7.63029365E+01 -8.66017051E-02  1.89087719E+01
  44   44   44     Au   79  --   1.20223560E+02  7.49000844E+01 -1.83642130E-01  1.90094050E+01
  45   45   45     Au   79  --   1.20810504E+02  7.45460413E+01 -2.54700700E-01  1.90158641E+01
  46   46   46     Au   79  --   1.18591359E+02  8.41104360E+01 -1.71766021E-01  1.89978349E+01
  47   47   47     Au   79  --   1.20128123E+02  7.67585701E+01 -2.28056834E-01  1.90103807E+01
  48   48   48     Au   79  --   1.26453696E+02  7.61148608E+01 -9.03006175E-02  1.89110335E+01
------------------------------------------------------------------------------------------------
  Sum                            4.26971930E+03  1.44994574E+03  6.12714893E-10  6.07999999E+02
```

critic2 took 36.0 s, reading the grids included, with 16 threads (Intel(R) Xeon(R) Processor).

| Element | Valence | Mean N | Hirshfeld charge (e) | Bader charge (e) |
| --- | --- | --- | --- | --- |
| Na | 7 | 6.836 | +0.164 | +0.854 |
| Cu | 19 | 18.531 | +0.469 | +1.196 |
| Ag | 19 | 18.899 | +0.101 | +0.252 |
| Au | 19 | 18.983 | +0.017 | -0.089 |
| O | 6 | 6.376 | -0.376 | -1.107 |

The nominal charges are oxidation states that were assumed with the composition, and not calculated, so they need not be this structure's. Against them the mean Bader charges are Na +0.85 for +1 (85%), Cu +1.20 for +1 (120%), Ag +0.25 for +1 (25%), Au -0.09 for +1 (the opposite sign) and O -1.11 for -2 (55%).

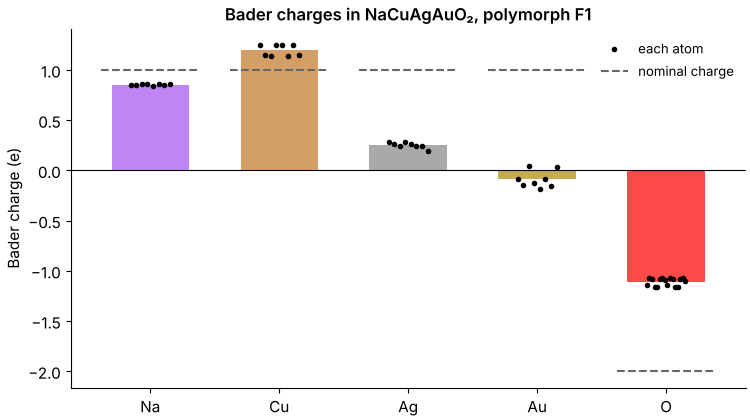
Ordering F1-277 (P1). The Bader charge of each atom (dots) and each element's mean (bars), with the assumed nominal charges (dashed).

Neighbours are pairs with no third atom in the sphere that they span, and within 1.2 times either atom's nearest distance, with each distance scaled by the two covalent radii. A contact with under a fifth of the density of the densest one between the same elements is left out, as is one whose line dips twice. Along each pair's straight line the density of all electrons was interpolated, and its least value found. That lies close to the bond critical point of an unbent bond. It is low where closed shells touch, and higher where electrons are shared. Its place divides the distance into two radii.

| Pair | Distance (Å) | In the cell | Least density (e/Å³) | First radius (Å) | Second radius (Å) |
| --- | --- | --- | --- | --- | --- |
| Cu1–O2 | 1.850 | 1 | 0.827 | 0.91 | 0.94 |
| Cu4–O15 | 1.850 | 1 | 0.827 | 0.91 | 0.94 |
| Cu5–O10 | 1.850 | 1 | 0.827 | 0.91 | 0.94 |
| Cu7–O7 | 1.850 | 1 | 0.828 | 0.91 | 0.94 |
| Cu1–O10 | 1.852 | 1 | 0.824 | 0.91 | 0.94 |
| Cu4–O7 | 1.852 | 1 | 0.824 | 0.91 | 0.94 |
| Cu5–O2 | 1.852 | 1 | 0.824 | 0.91 | 0.94 |
| Cu7–O15 | 1.852 | 1 | 0.824 | 0.91 | 0.94 |
| Cu4–O3 | 1.854 | 1 | 0.818 | 0.91 | 0.95 |
| Cu7–O11 | 1.854 | 1 | 0.819 | 0.91 | 0.95 |
| Cu1–O6 | 1.855 | 1 | 0.816 | 0.91 | 0.95 |
| Cu4–O11 | 1.855 | 1 | 0.815 | 0.91 | 0.95 |
| Cu5–O14 | 1.855 | 1 | 0.816 | 0.91 | 0.95 |
| Cu7–O3 | 1.855 | 1 | 0.815 | 0.91 | 0.95 |
| Cu1–O14 | 1.856 | 1 | 0.813 | 0.91 | 0.95 |
| Cu5–O6 | 1.856 | 1 | 0.813 | 0.91 | 0.95 |
| Cu2–O4 | 1.887 | 1 | 0.737 | 0.92 | 0.96 |
| Cu2–O12 | 1.890 | 1 | 0.731 | 0.93 | 0.96 |
| Cu2–O16 | 1.893 | 1 | 0.722 | 0.93 | 0.97 |
| Cu3–O1 | 1.893 | 1 | 0.723 | 0.93 | 0.97 |
| Cu6–O9 | 1.893 | 1 | 0.724 | 0.93 | 0.97 |
| Cu6–O13 | 1.894 | 1 | 0.723 | 0.93 | 0.97 |
| Cu8–O12 | 1.894 | 1 | 0.724 | 0.93 | 0.97 |
| Cu3–O9 | 1.895 | 1 | 0.720 | 0.93 | 0.97 |
| Cu3–O5 | 1.895 | 1 | 0.722 | 0.93 | 0.97 |
| Cu6–O1 | 1.896 | 1 | 0.718 | 0.93 | 0.97 |
| Cu8–O4 | 1.896 | 1 | 0.720 | 0.93 | 0.97 |
| Cu2–O8 | 1.897 | 1 | 0.716 | 0.93 | 0.97 |
| Cu3–O13 | 1.897 | 1 | 0.719 | 0.93 | 0.97 |
| Cu6–O5 | 1.897 | 1 | 0.718 | 0.93 | 0.97 |
| Cu8–O8 | 1.900 | 1 | 0.709 | 0.93 | 0.97 |
| Cu8–O16 | 1.903 | 1 | 0.704 | 0.93 | 0.97 |
| Au3–O8 | 2.219 | 1 | 0.543 | 1.18 | 1.04 |
| Au8–O16 | 2.219 | 1 | 0.542 | 1.18 | 1.04 |
| Ag5–O9 | 2.211 | 1 | 0.473 | 1.15 | 1.06 |
| Ag2–O1 | 2.212 | 1 | 0.472 | 1.15 | 1.06 |
| Ag3–O5 | 2.326 | 1 | 0.372 | 1.21 | 1.12 |
| Ag6–O13 | 2.329 | 1 | 0.370 | 1.21 | 1.12 |
| Ag1–O4 | 2.349 | 1 | 0.355 | 1.22 | 1.13 |
| Ag4–O12 | 2.350 | 1 | 0.354 | 1.22 | 1.13 |
| Au1–Au6 | 2.807 | 1 | 0.325 | 1.40 | 1.40 |
| Au3–Au8 | 2.810 | 1 | 0.326 | 1.41 | 1.41 |
| Au2–Au7 | 2.812 | 2 | 0.326 | 1.41 | 1.41 |
| Au3–Au8 | 2.813 | 1 | 0.323 | 1.41 | 1.41 |
| Au6–Au8 | 2.815 | 1 | 0.326 | 1.41 | 1.41 |
| Au1–Au6 | 2.816 | 1 | 0.320 | 1.41 | 1.41 |
| Au1–Au3 | 2.820 | 1 | 0.321 | 1.41 | 1.41 |
| Au1–Au8 | 2.833 | 1 | 0.313 | 1.42 | 1.42 |
| Au3–Au6 | 2.834 | 1 | 0.315 | 1.42 | 1.42 |
| Au3–Au4 | 2.884 | 1 | 0.281 | 1.44 | 1.44 |
| Au4–Au8 | 2.886 | 1 | 0.280 | 1.44 | 1.44 |
| Au4–Au7 | 2.902 | 1 | 0.273 | 1.45 | 1.45 |
| Au2–Au4 | 2.903 | 1 | 0.272 | 1.45 | 1.45 |
| Au1–Au2 | 2.920 | 1 | 0.265 | 1.46 | 1.46 |
| Au1–Au7 | 2.921 | 1 | 0.263 | 1.46 | 1.46 |
| Au6–Au7 | 2.921 | 1 | 0.262 | 1.46 | 1.46 |
| Au2–Au6 | 2.924 | 1 | 0.261 | 1.46 | 1.46 |
| Au4–Au6 | 2.941 | 1 | 0.255 | 1.47 | 1.47 |
| Au4–Au5 | 2.941 | 1 | 0.254 | 1.47 | 1.47 |
| Au2–Au5 | 2.942 | 1 | 0.256 | 1.47 | 1.47 |
| Au1–Au5 | 2.950 | 1 | 0.247 | 1.48 | 1.48 |
| Au5–Au6 | 2.952 | 1 | 0.248 | 1.48 | 1.48 |
| Au5–Au7 | 3.050 | 1 | 0.213 | 1.52 | 1.52 |
| Au1–Au4 | 3.053 | 1 | 0.208 | 1.53 | 1.53 |
| Ag7–Au4 | 2.810 | 1 | 0.273 | 1.35 | 1.46 |
| Ag8–Au5 | 2.811 | 1 | 0.276 | 1.35 | 1.46 |
| Ag7–Au4 | 2.813 | 1 | 0.273 | 1.35 | 1.46 |
| Ag8–Au5 | 2.813 | 1 | 0.276 | 1.35 | 1.46 |
| Ag5–Au5 | 2.820 | 1 | 0.279 | 1.35 | 1.47 |
| Ag2–Au5 | 2.832 | 1 | 0.271 | 1.36 | 1.47 |
| Ag2–Au2 | 2.851 | 1 | 0.260 | 1.37 | 1.48 |
| Ag2–Au7 | 2.864 | 1 | 0.252 | 1.37 | 1.49 |
| Ag5–Au7 | 2.869 | 1 | 0.247 | 1.38 | 1.49 |
| Ag3–Au5 | 2.871 | 1 | 0.254 | 1.38 | 1.49 |
| Ag6–Au5 | 2.871 | 1 | 0.254 | 1.38 | 1.49 |
| Ag7–Au8 | 2.875 | 1 | 0.243 | 1.38 | 1.50 |
| Ag5–Au2 | 2.876 | 1 | 0.246 | 1.38 | 1.50 |
| Ag7–Au3 | 2.879 | 1 | 0.241 | 1.38 | 1.50 |
| Ag6–Au7 | 2.893 | 1 | 0.242 | 1.39 | 1.50 |
| Ag4–Au4 | 2.896 | 1 | 0.238 | 1.39 | 1.51 |
| Ag3–Au2 | 2.900 | 1 | 0.237 | 1.39 | 1.51 |
| Ag1–Au1 | 2.901 | 1 | 0.238 | 1.39 | 1.51 |
| Ag6–Au2 | 2.903 | 1 | 0.235 | 1.39 | 1.51 |
| Ag3–Au7 | 2.906 | 1 | 0.236 | 1.39 | 1.51 |
| Ag7–Au7 | 2.907 | 1 | 0.231 | 1.40 | 1.51 |
| Ag1–Au4 | 2.909 | 1 | 0.232 | 1.40 | 1.51 |
| Ag4–Au6 | 2.911 | 1 | 0.230 | 1.40 | 1.51 |
| Ag7–Au2 | 2.912 | 1 | 0.227 | 1.40 | 1.51 |
| Ag1–Au6 | 2.914 | 1 | 0.231 | 1.40 | 1.52 |
| Ag4–Au1 | 2.915 | 1 | 0.231 | 1.40 | 1.52 |
| Ag1–Au8 | 2.917 | 1 | 0.225 | 1.40 | 1.52 |
| Ag8–Au4 | 2.923 | 1 | 0.223 | 1.40 | 1.52 |
| Ag8–Au6 | 2.929 | 1 | 0.220 | 1.41 | 1.52 |
| Ag7–Au5 | 2.930 | 1 | 0.220 | 1.41 | 1.52 |
| Ag4–Au3 | 2.937 | 1 | 0.217 | 1.41 | 1.53 |
| Ag8–Au1 | 2.939 | 1 | 0.215 | 1.41 | 1.53 |
| Ag7–Au1 | 2.945 | 1 | 0.218 | 1.41 | 1.53 |
| Ag8–Au7 | 2.945 | 1 | 0.221 | 1.41 | 1.53 |
| Ag7–Au6 | 3.036 | 1 | 0.187 | 1.46 | 1.58 |
| Ag8–Au2 | 3.038 | 1 | 0.189 | 1.46 | 1.58 |
| Ag4–Au8 | 3.058 | 1 | 0.174 | 1.47 | 1.59 |
| Ag1–Au3 | 3.072 | 1 | 0.170 | 1.47 | 1.60 |
| Ag2–Ag5 | 2.810 | 1 | 0.231 | 1.41 | 1.41 |
| Ag3–Ag6 | 2.810 | 1 | 0.233 | 1.41 | 1.41 |
| Ag1–Ag4 | 2.812 | 2 | 0.229 | 1.41 | 1.41 |
| Ag2–Ag5 | 2.814 | 1 | 0.232 | 1.41 | 1.41 |
| Ag3–Ag6 | 2.814 | 1 | 0.229 | 1.41 | 1.41 |
| Ag5–Ag8 | 2.835 | 1 | 0.231 | 1.42 | 1.42 |
| Ag2–Ag8 | 2.843 | 1 | 0.227 | 1.42 | 1.42 |
| Ag3–Ag8 | 2.890 | 1 | 0.210 | 1.45 | 1.45 |
| Ag6–Ag8 | 2.890 | 1 | 0.210 | 1.45 | 1.45 |
| Ag4–Ag7 | 2.905 | 1 | 0.199 | 1.45 | 1.45 |
| Ag1–Ag7 | 2.909 | 1 | 0.197 | 1.45 | 1.45 |
| Ag7–Ag8 | 2.925 | 1 | 0.188 | 1.46 | 1.46 |
| Ag5–Ag6 | 2.929 | 1 | 0.192 | 1.46 | 1.46 |
| Ag2–Ag3 | 2.949 | 1 | 0.185 | 1.47 | 1.47 |
| Ag2–Ag6 | 3.038 | 1 | 0.153 | 1.52 | 1.52 |
| Ag3–Ag5 | 3.066 | 1 | 0.146 | 1.53 | 1.53 |
| Na2–O4 | 2.253 | 1 | 0.172 | 1.01 | 1.24 |
| Na7–O12 | 2.253 | 1 | 0.173 | 1.01 | 1.24 |
| Na1–O1 | 2.254 | 1 | 0.173 | 1.01 | 1.24 |
| Na5–O9 | 2.255 | 1 | 0.172 | 1.01 | 1.24 |
| Na2–O8 | 2.257 | 1 | 0.172 | 1.02 | 1.24 |
| Na7–O16 | 2.258 | 1 | 0.171 | 1.02 | 1.24 |
| Na5–O5 | 2.259 | 1 | 0.170 | 1.02 | 1.24 |
| Na1–O13 | 2.260 | 1 | 0.170 | 1.02 | 1.24 |
| Na7–O4 | 2.260 | 1 | 0.170 | 1.02 | 1.24 |
| Na2–O12 | 2.261 | 1 | 0.169 | 1.02 | 1.24 |
| Na5–O1 | 2.261 | 1 | 0.170 | 1.02 | 1.24 |
| Na1–O9 | 2.263 | 1 | 0.169 | 1.02 | 1.24 |
| Na2–O16 | 2.265 | 1 | 0.168 | 1.02 | 1.25 |
| Na7–O8 | 2.265 | 1 | 0.168 | 1.02 | 1.25 |
| Na1–O6 | 2.268 | 1 | 0.174 | 1.02 | 1.25 |
| Na1–O5 | 2.268 | 1 | 0.166 | 1.02 | 1.25 |
| Na5–O14 | 2.268 | 1 | 0.174 | 1.02 | 1.25 |
| Na5–O13 | 2.269 | 1 | 0.166 | 1.02 | 1.25 |
| Na2–O3 | 2.270 | 1 | 0.173 | 1.02 | 1.25 |
| Na7–O11 | 2.271 | 1 | 0.173 | 1.02 | 1.25 |
| Na3–O2 | 2.281 | 1 | 0.154 | 1.03 | 1.25 |
| Na8–O10 | 2.281 | 1 | 0.154 | 1.03 | 1.25 |
| Na4–O7 | 2.284 | 1 | 0.153 | 1.03 | 1.26 |
| Na6–O15 | 2.284 | 1 | 0.153 | 1.03 | 1.26 |
| Na3–O10 | 2.291 | 1 | 0.150 | 1.03 | 1.26 |
| Na8–O2 | 2.291 | 1 | 0.150 | 1.03 | 1.26 |
| Na4–O15 | 2.292 | 1 | 0.150 | 1.03 | 1.26 |
| Na6–O7 | 2.292 | 1 | 0.150 | 1.03 | 1.26 |
| Na4–O3 | 2.300 | 1 | 0.147 | 1.03 | 1.26 |
| Na6–O11 | 2.300 | 1 | 0.147 | 1.03 | 1.26 |
| Na3–O14 | 2.301 | 1 | 0.147 | 1.04 | 1.27 |
| Na8–O6 | 2.301 | 1 | 0.147 | 1.04 | 1.27 |
| Na8–O14 | 2.309 | 1 | 0.144 | 1.04 | 1.27 |
| Na3–O6 | 2.310 | 1 | 0.144 | 1.04 | 1.27 |
| Na4–O11 | 2.311 | 1 | 0.144 | 1.04 | 1.27 |
| Na6–O3 | 2.311 | 1 | 0.144 | 1.04 | 1.27 |
| Na4–O2 | 2.399 | 1 | 0.126 | 1.08 | 1.32 |
| Na6–O10 | 2.400 | 1 | 0.126 | 1.08 | 1.32 |
| Na8–O15 | 2.401 | 1 | 0.125 | 1.08 | 1.32 |
| Na3–O7 | 2.402 | 1 | 0.125 | 1.08 | 1.32 |
| Na6–O12 | 2.603 | 1 | 0.077 | 1.15 | 1.46 |
| Na4–O4 | 2.605 | 1 | 0.077 | 1.15 | 1.46 |
| Cu8–Ag4 | 2.963 | 1 | 0.145 | 1.42 | 1.54 |
| Cu2–Ag4 | 2.969 | 1 | 0.144 | 1.43 | 1.54 |
| Cu8–Ag1 | 2.971 | 1 | 0.144 | 1.43 | 1.54 |
| Cu2–Ag1 | 2.976 | 1 | 0.144 | 1.43 | 1.55 |
| Na2–Na7 | 2.810 | 1 | 0.042 | 1.41 | 1.41 |
| Na1–Na5 | 2.811 | 1 | 0.042 | 1.41 | 1.41 |
| Na4–Na6 | 2.811 | 1 | 0.035 | 1.41 | 1.41 |
| Na1–Na5 | 2.812 | 1 | 0.042 | 1.41 | 1.41 |
| Na3–Na8 | 2.812 | 2 | 0.036 | 1.41 | 1.41 |
| Na4–Na6 | 2.812 | 1 | 0.035 | 1.41 | 1.41 |
| Na2–Na7 | 2.813 | 1 | 0.042 | 1.41 | 1.41 |

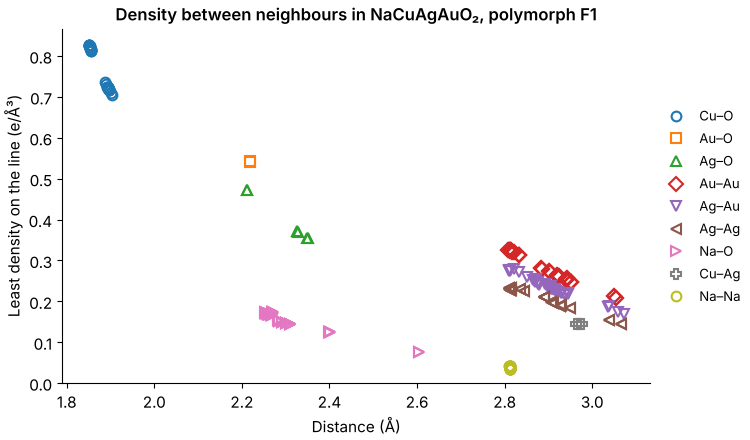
Ordering F1-277 (P1). The least electron density on the straight line between each pair of neighbours, against their distance.

This is the density in e/Å³ along the densest contact of each pair of elements, against the share of the way from the first atom to the second.

| Share | Cu–O, 1.85 Å | Au–O, 2.22 Å | Ag–O, 2.21 Å | Au–Au, 2.81 Å | Ag–Au, 2.82 Å | Ag–Ag, 2.81 Å | Na–O, 2.27 Å | Cu–Ag, 2.96 Å | Na–Na, 2.81 Å |
| --- | --- | --- | --- | --- | --- | --- | --- | --- | --- |
| 0.15 | 37.7 | 51.3 | 23.1 | 20.7 | 15.6 | 15.5 | 12 | 12.9 | 6.49 |
| 0.20 | 20.7 | 18 | 14.7 | 8.75 | 7.84 | 7.89 | 5.06 | 3.79 | 2.15 |
| 0.25 | 9.52 | 9.23 | 8.4 | 3.82 | 3.28 | 3.33 | 2.07 | 1.29 | 0.721 |
| 0.30 | 4.28 | 4.72 | 4.2 | 1.73 | 1.4 | 1.43 | 0.864 | 0.541 | 0.259 |
| 0.35 | 2.08 | 2.41 | 2.05 | 0.87 | 0.674 | 0.684 | 0.39 | 0.284 | 0.108 |
| 0.40 | 1.2 | 1.29 | 1.06 | 0.51 | 0.393 | 0.383 | 0.215 | 0.19 | 0.0591 |
| 0.45 | 0.885 | 0.78 | 0.635 | 0.365 | 0.294 | 0.265 | 0.174 | 0.152 | 0.0448 |
| 0.50 | 0.832 | 0.576 | 0.485 | 0.327 | 0.282 | 0.233 | 0.208 | 0.147 | 0.0418 |
| 0.55 | 0.947 | 0.549 | 0.495 | 0.365 | 0.339 | 0.265 | 0.306 | 0.178 | 0.0448 |
| 0.60 | 1.23 | 0.657 | 0.628 | 0.51 | 0.498 | 0.383 | 0.485 | 0.265 | 0.0591 |
| 0.65 | 1.69 | 0.925 | 0.92 | 0.869 | 0.868 | 0.685 | 0.804 | 0.486 | 0.108 |
| 0.70 | 2.41 | 1.43 | 1.45 | 1.73 | 1.73 | 1.43 | 1.37 | 1.06 | 0.259 |
| 0.75 | 3.45 | 2.29 | 2.35 | 3.82 | 3.81 | 3.33 | 2.33 | 2.61 | 0.721 |
| 0.80 | 4.84 | 3.65 | 3.76 | 8.75 | 8.69 | 7.89 | 3.89 | 6.64 | 2.15 |
| 0.85 | 6.62 | 5.5 | 5.69 | 20.7 | 20.5 | 15.5 | 6.1 | 14.4 | 6.49 |

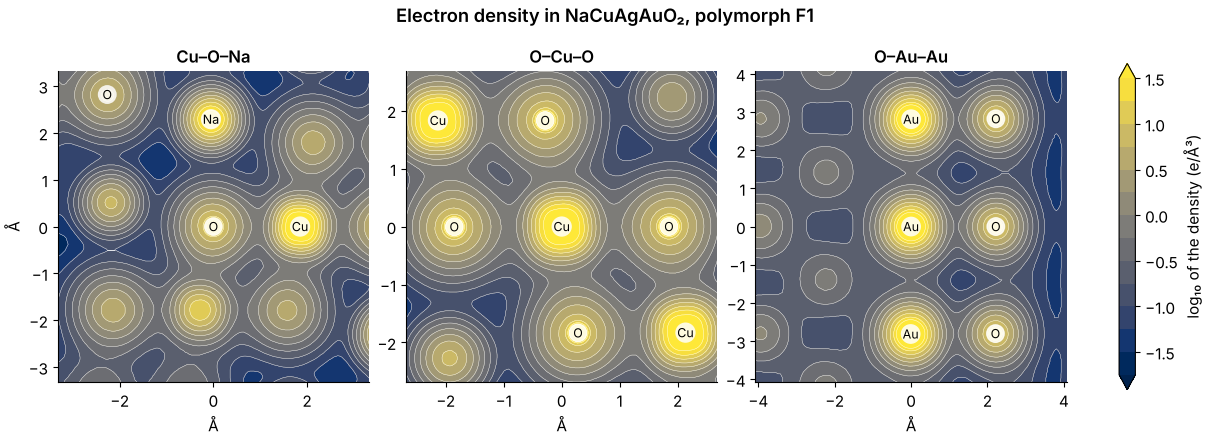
Ordering F1-277 (P1). The density of all electrons in planes through Cu–O–Na, O–Cu–O and O–Au–Au, with contours a quarter of a decade apart. Atoms within 0.35 Å of a plane are labelled.

The electron localisation function, ELF, is near 1 where electrons pair, 0.5 in a uniform gas, and near 0 between closed shells. It was found from the smooth valence orbitals, as the mean of the two spins', on a grid of 36×40×120 points, so it is only qualitative near a nucleus, and means nothing inside the cores. These are its values along the same lines.

| Share | Cu–O | Au–O | Ag–O | Au–Au | Ag–Au | Ag–Ag | Na–O | Cu–Ag | Na–Na |
| --- | --- | --- | --- | --- | --- | --- | --- | --- | --- |
| 0.25 | 0.45 | 0.62 | 0.62 | 0.54 | 0.54 | 0.54 | 0.31 | 0.26 | 0.33 |
| 0.30 | 0.31 | 0.56 | 0.56 | 0.43 | 0.40 | 0.41 | 0.30 | 0.17 | 0.16 |
| 0.35 | 0.19 | 0.45 | 0.43 | 0.33 | 0.26 | 0.28 | 0.14 | 0.13 | 0.03 |
| 0.40 | 0.12 | 0.31 | 0.26 | 0.27 | 0.18 | 0.20 | 0.04 | 0.11 | 0.01 |
| 0.45 | 0.14 | 0.20 | 0.14 | 0.24 | 0.17 | 0.15 | 0.03 | 0.10 | 0.01 |
| 0.50 | 0.29 | 0.15 | 0.11 | 0.23 | 0.20 | 0.14 | 0.15 | 0.09 | 0.01 |
| 0.55 | 0.54 | 0.24 | 0.23 | 0.24 | 0.24 | 0.15 | 0.49 | 0.10 | 0.01 |
| 0.60 | 0.74 | 0.44 | 0.46 | 0.27 | 0.29 | 0.20 | 0.76 | 0.14 | 0.01 |
| 0.65 | 0.82 | 0.67 | 0.70 | 0.33 | 0.35 | 0.28 | 0.84 | 0.21 | 0.03 |
| 0.70 | 0.82 | 0.79 | 0.82 | 0.43 | 0.45 | 0.41 | 0.88 | 0.35 | 0.16 |
| 0.75 | 0.78 | 0.81 | 0.82 | 0.54 | 0.55 | 0.54 | 0.88 | 0.51 | 0.33 |

| Pair | Mean ELF where the density is least |
| --- | --- |
| Cu–O | 0.22 |
| Au–O | 0.19 |
| Ag–O | 0.13 |
| Au–Au | 0.20 |
| Ag–Au | 0.15 |
| Ag–Ag | 0.13 |
| Na–O | 0.03 |
| Cu–Ag | 0.09 |
| Na–Na | 0.01 |

Its maxima above 0.6 that lie over 0.45 Å from every nucleus mark bonding pairs, lone pairs, or the closed outer shell of an anion or a cation. One this close to a heavy atom can lie inside its core. In a void with almost no density the function is unreliable. Those over 0.5 Å beyond the nearest atom's covalent radius aren't listed. This is the highest beside each site.

| Nearest site | ELF | Fractional position | Distance (Å) | Next nearest | Its distance (Å) |
| --- | --- | --- | --- | --- | --- |
| O11 | 0.89 | 0.972 0.175 0.383 | 0.62 | Na7 | 1.65 |
| O3 | 0.89 | 0.472 0.175 0.383 | 0.62 | Na2 | 1.65 |
| O8 | 0.88 | 0.306 0.350 0.283 | 0.58 | Na2 | 1.85 |
| O16 | 0.88 | 0.806 0.350 0.283 | 0.58 | Na7 | 1.84 |
| O15 | 0.88 | 0.194 0.625 0.408 | 0.61 | Cu4 | 2.04 |
| O7 | 0.88 | 0.694 0.625 0.408 | 0.61 | Cu7 | 2.04 |
| O10 | 0.88 | 0.056 0.850 0.575 | 0.59 | Na8 | 1.97 |
| O2 | 0.88 | 0.556 0.850 0.575 | 0.59 | Na3 | 1.97 |
| O6 | 0.88 | 0.306 0.375 0.550 | 0.58 | Na8 | 2.00 |
| O14 | 0.88 | 0.806 0.375 0.550 | 0.58 | Na3 | 2.00 |
| O9 | 0.88 | 0.944 0.150 0.708 | 0.59 | Na5 | 1.79 |
| O1 | 0.88 | 0.444 0.150 0.708 | 0.59 | Na1 | 1.79 |
| O4 | 0.88 | 0.611 0.950 0.300 | 0.60 | Na7 | 1.84 |
| O12 | 0.88 | 0.111 0.950 0.300 | 0.60 | Na2 | 1.84 |
| O13 | 0.88 | 0.167 0.550 0.692 | 0.59 | Na1 | 1.83 |
| O5 | 0.88 | 0.667 0.550 0.692 | 0.59 | Na5 | 1.83 |
| Au8 | 0.64 | 0.750 0.350 0.175 | 0.50 | O16 | 1.89 |
| Au3 | 0.64 | 0.361 0.350 0.175 | 0.49 | O8 | 1.90 |
| Au6 | 0.63 | 0.028 0.175 0.050 | 0.49 | Au1 | 2.50 |
| Au4 | 0.63 | 0.694 0.625 0.025 | 0.49 | Au7 | 2.56 |
| Au1 | 0.63 | 0.528 0.175 0.050 | 0.50 | Au6 | 2.50 |
| Au7 | 0.63 | 0.972 0.800 0.942 | 0.49 | Au2 | 2.51 |
| Au2 | 0.63 | 0.472 0.800 0.942 | 0.50 | Au7 | 2.51 |
| Au5 | 0.63 | 0.306 0.375 0.967 | 0.52 | Ag7 | 2.54 |
| Ag8 | 0.62 | 0.833 0.300 0.942 | 0.51 | Ag5 | 2.51 |
| Ag5 | 0.62 | 0.972 0.075 0.817 | 0.54 | O9 | 1.85 |
| Ag3 | 0.62 | 0.639 0.625 0.808 | 0.52 | O5 | 1.93 |
| Ag4 | 0.62 | 0.028 0.900 0.183 | 0.54 | O12 | 1.97 |
| Ag2 | 0.62 | 0.444 0.125 0.808 | 0.52 | O1 | 1.71 |
| Ag1 | 0.62 | 0.528 0.900 0.183 | 0.53 | O4 | 1.97 |
| Ag6 | 0.62 | 0.250 0.625 0.808 | 0.54 | O13 | 1.93 |
| Ag7 | 0.62 | 0.222 0.625 0.025 | 0.52 | Au2 | 2.48 |

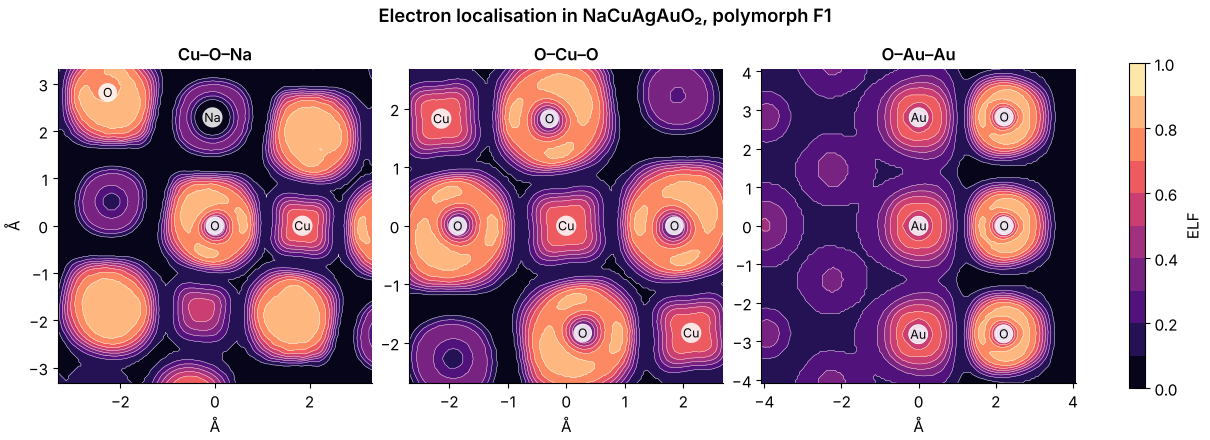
Ordering F1-277 (P1). The electron localisation function of the valence electrons in planes through Cu–O–Na, O–Cu–O and O–Au–Au. Atoms within 0.35 Å of a plane are labelled, and values inside their cores mean nothing. Any specks or ragged edges where the density is low are numerical noise.

VASP averages an electron's electrostatic energy in the smooth density over a small sphere round each nucleus. Between atoms of one element, a lower energy tends to bind the core electrons more tightly. It isn't a core level, which also feels exchange and correlation, and the true shape of the atom's own shells inside its sphere. So calculated core levels can split by more or less. These are VASP's values in eV, with the atoms in order of atomic number.

```
 average (electrostatic) potential at core
       1-118.1714       2-118.6421       3-118.6546       4-118.1558       5-118.1362
       6-118.6477       7-118.6596       8-118.4614       9-118.1811      10-118.6421
      11-118.6549      12-118.1518      13-118.1309      14-118.6471      15-118.6591
      16-118.4400      17 -46.9065      18 -46.9589      19 -47.4023      20 -47.3661
      21 -46.9005      22 -47.3651      23 -46.9540      24 -47.4014      25 -98.0112
      26 -97.1663      27 -97.0834      28 -98.0246      29 -98.0121      30 -97.0850
      31 -98.0250      32 -97.1331      33 -94.2631      34 -94.2494      35 -94.2683
      36 -94.2625      37 -94.2550      38 -94.2725      39 -94.5735      40 -94.6069
      41 -94.6124      42 -94.6171      43 -94.3264      44 -94.5510      45 -94.5895
      46 -94.6156      47 -94.6149      48 -94.3248
```

| Site | Energy at the core (eV) | Below the element's mean (eV) | Madelung potential of the Bader charges (V) | Of the nominal charges (V) |
| --- | --- | --- | --- | --- |
| Na1 | -46.907 | -0.25 | -10.27 | -46.35 |
| Na2 | -46.959 | -0.20 | -11.01 | -45.92 |
| Na3 | -47.402 | +0.25 | -10.86 | -92.98 |
| Na4 | -47.366 | +0.21 | -11.16 | -93.12 |
| Na5 | -46.901 | -0.26 | -10.25 | -46.35 |
| Na6 | -47.365 | +0.21 | -11.16 | -93.11 |
| Na7 | -46.954 | -0.20 | -11.01 | -45.88 |
| Na8 | -47.401 | +0.24 | -10.86 | -92.99 |
| Cu1 | -98.011 | +0.44 | -17.17 | -101.43 |
| Cu2 | -97.166 | -0.40 | -16.11 | -43.91 |
| Cu3 | -97.083 | -0.48 | -15.32 | -42.77 |
| Cu4 | -98.025 | +0.46 | -17.38 | -101.49 |
| Cu5 | -98.012 | +0.44 | -17.17 | -101.43 |
| Cu6 | -97.085 | -0.48 | -15.31 | -42.75 |
| Cu7 | -98.025 | +0.46 | -17.38 | -101.49 |
| Cu8 | -97.133 | -0.43 | -15.94 | -43.52 |
| Ag1 | -94.263 | -0.08 | -1.35 | +38.52 |
| Ag2 | -94.249 | -0.09 | -0.63 | +41.20 |
| Ag3 | -94.268 | -0.08 | -0.23 | +38.95 |
| Ag4 | -94.263 | -0.08 | -1.35 | +38.53 |
| Ag5 | -94.255 | -0.09 | -0.64 | +41.12 |
| Ag6 | -94.272 | -0.07 | -0.15 | +39.11 |
| Ag7 | -94.573 | +0.23 | +0.31 | +83.17 |
| Ag8 | -94.607 | +0.26 | +1.23 | +83.61 |
| Au1 | -94.612 | +0.08 | +2.45 | +83.59 |
| Au2 | -94.617 | +0.09 | +3.42 | +83.23 |
| Au3 | -94.326 | -0.21 | -0.37 | +41.10 |
| Au4 | -94.551 | +0.02 | +2.97 | +83.17 |
| Au5 | -94.590 | +0.06 | +3.99 | +83.38 |
| Au6 | -94.616 | +0.08 | +2.38 | +83.62 |
| Au7 | -94.615 | +0.08 | +3.47 | +83.25 |
| Au8 | -94.325 | -0.21 | -0.27 | +41.26 |
| O1 | -118.171 | -0.27 | +12.08 | -1.32 |
| O2 | -118.642 | +0.20 | +10.87 | -64.68 |
| O3 | -118.655 | +0.21 | +11.02 | -60.57 |
| O4 | -118.156 | -0.28 | +11.59 | -8.66 |
| O5 | -118.136 | -0.30 | +12.15 | -7.25 |
| O6 | -118.648 | +0.21 | +11.34 | -60.54 |
| O7 | -118.660 | +0.22 | +10.68 | -64.71 |
| O8 | -118.461 | +0.02 | +10.61 | -1.26 |
| O9 | -118.181 | -0.26 | +12.08 | -1.25 |
| O10 | -118.642 | +0.20 | +10.87 | -64.68 |
| O11 | -118.655 | +0.22 | +11.02 | -60.56 |
| O12 | -118.152 | -0.29 | +11.59 | -8.69 |
| O13 | -118.131 | -0.31 | +12.16 | -7.24 |
| O14 | -118.647 | +0.21 | +11.35 | -60.54 |
| O15 | -118.659 | +0.22 | +10.68 | -64.70 |
| O16 | -118.440 | 0.00 | +10.63 | -1.10 |

The Madelung potentials are Ewald sums over point charges at the other nuclei. A higher one binds electrons more tightly, but it leaves out the atom's own charge and the shapes of its neighbours, so it need not follow small shifts. Their energy, E = ½ Σ qV, is -4.54 eV per atom with the Bader charges and 9.65 with the nominal ones.

### Means over the orderings

The weights are scaled to add to one: 0.855, 0.135 and 0.010. The spread is the weighted standard deviation.

| Element | Bader charge (e) | Spread between orderings (e) | Volume (Å³) |
| --- | --- | --- | --- |
| Na | +0.854 | 0.000 | 7.60 |
| Cu | +1.193 | 0.001 | 9.79 |
| Ag | +0.281 | 0.003 | 17.29 |
| Au | -0.107 | 0.002 | 18.15 |
| O | -1.111 | 0.001 | 13.12 |

| Pair | Distance (Å) | Least density (e/Å³) | Orderings that have it |
| --- | --- | --- | --- |
| Cu–O | 1.876 | 0.768 | F1-1 (P21/m), F1-19 (P1) and F1-277 (P1) |
| Ag–O | 2.260 | 0.431 | F1-1 (P21/m), F1-19 (P1) and F1-277 (P1) |
| Au–Au | 2.919 | 0.267 | F1-1 (P21/m), F1-19 (P1) and F1-277 (P1) |
| Ag–Au | 2.872 | 0.250 | F1-1 (P21/m), F1-19 (P1) and F1-277 (P1) |
| Ag–Ag | 2.905 | 0.199 | F1-1 (P21/m), F1-19 (P1) and F1-277 (P1) |
| Na–O | 2.319 | 0.150 | F1-1 (P21/m), F1-19 (P1) and F1-277 (P1) |
| Cu–Ag | 2.996 | 0.143 | F1-1 (P21/m), F1-19 (P1) and F1-277 (P1) |
| Na–Na | 2.813 | 0.038 | F1-1 (P21/m), F1-19 (P1) and F1-277 (P1) |
| Au–O | 2.345 | 0.418 | F1-19 (P1) and F1-277 (P1) |

## Elastic constants of NaCuAgAuO2, polymorph F1

The elastic tensor says how hard the crystal is to deform in each way, and so whether it is mechanically stable, how stiff a polycrystal or a film of it would be, and how fast sound travels in it. It is found here by straining the cell a little, relaxing the atoms and reading the stress.

This polymorph has several orderings, and the values are for one of them: F1-1, 24 atoms in P21/m, standing for 85% of the weight at 300 K.

### The set-up

The calculations are in VASP, with the projector augmented-wave method, plane waves up to 600 eV and r²SCAN+rVV10 with a Hubbard U of 3.7 eV on Cu's d shell (fitted to HSE06's moment). The cell has 24 atoms, and its k-mesh is 15×7×3, centred on Γ. Since it is treated as a metal, as this cell has no gap at rest in this functional, the levels are filled by linear tetrahedra, without Blöchl's correction and ignoring SIGMA, and the strains are twice the usual ones. Both lessen the swing of the shear constants with the mesh. There is no spin–orbit coupling. Every distorted cell keeps that mesh and the same Fourier grids, of which the finer is 72×150×480, so that the errors of the grids cancel between cells. VASP calculates one fixed geometry at a time, which is called a point, and a quasi-Newton optimiser outside it moves the atoms between points, with a first guess at the curvatures that it corrects as it goes. The U comes from a separate calculation on this compound, and is held fixed as the cell is strained. No error bar here covers its uncertainty. The spins are in the lowest collinear order that was found for this structure. The cell's moment is 1.57 μB, and the moments within the atoms' spheres are 0.63, -0.04, 0.63, -0.04 μB on Cu.

The U and these settings move the minimum a little, so the cell was relaxed again, from where an earlier relaxation had ended, and then the atoms alone. The points' volumes were 312.44, 312.44, 313.72, 314.19, 314.19, 314.19, 314.19, 314.19, 314.19, 314.19, 314.19, 314.19, 314.19, 314.19, 314.19, 314.19, 314.19, 314.19 and 314.19 Å³. A soft crystal's stress depends strongly on where its atoms sit, so the limit on forces is 3 meV/Å, or 6 after eight points. A relaxation that never meets its limits ends by calculating its best geometry again. VASP's input for the last of these points was:

```
ENCUT = 600
PREC = Normal
LASPH = True
GGA_COMPAT = False
LMAXMIX = 6
LREAL = False
ISIF = 2
ALGO = Normal
EDIFF = 1.2e-06
NELM = 100
NELMIN = 14
NBANDS = 175
ISMEAR = -4
SIGMA = 0.03
NGXF = 72
NGYF = 150
NGZF = 480
NGX = 18
NGY = 40
NGZ = 120
AMIX = 0.2
AMIX_MAG = 0.6
BMIX_MAG = 0.3
AMIN = 0.03
ISPIN = 2
MAGMOM = 0.0 0.0 0.0 0.0 0.0 0.0 0.0 0.0 0.0 0.0 0.0 0.0 0.425 0.0 0.425 0.0 0.0 0.0 0.0 0.0 0.0 0.0 0.0 0.0
LDAU = True
LDAUTYPE = 2
LDAUL = -1 -1 2 -1 -1
LDAUU = 0.0 0.0 3.7 0.0 0.0
LDAUJ = 0 0 0 0 0
METAGGA = R2SCAN
LUSE_VDW = True
IVDW_NL = 2
BPARAM = 11.95
CPARAM = 0.0093
```

The run was last resumed at point 15, which starts the electrons afresh. There they settled in these cycles, whose columns are the step, the energy in eV, its change, the change of the band energy, the number of evaluations, and the residuals of the orbitals and of the density:

```
DAV:   1     0.994107054867E+04    0.99411E+04   -0.16210E+05134115   0.365E+03
DAV:   2     0.193902362174E+04   -0.80020E+04   -0.76081E+04132435   0.160E+03
DAV:   3    -0.103606846932E+03   -0.20426E+04   -0.18890E+04187320   0.906E+02
DAV:   4    -0.479903835334E+03   -0.37630E+03   -0.34719E+03214245   0.467E+02
DAV:   5    -0.533029432515E+03   -0.53126E+02   -0.47483E+02223215   0.162E+02
DAV:   6    -0.541462942216E+03   -0.84335E+01   -0.77876E+01227370   0.644E+01    0.489E+01
DAV:   7    -0.390413852725E+03    0.15105E+03   -0.14411E+02194355   0.134E+02    0.345E+01
DAV:   8    -0.385216314006E+03    0.51975E+01   -0.56639E+01208845   0.124E+02    0.157E+01
DAV:   9    -0.385200095601E+03    0.16218E-01   -0.15881E+01209955   0.827E+01    0.153E+01
DAV:  10    -0.385012092142E+03    0.18800E+00   -0.51182E+00212355   0.407E+01    0.109E+01
DAV:  11    -0.385520005932E+03   -0.50791E+00   -0.19237E+00203505   0.197E+01    0.643E+00
DAV:  12    -0.385832610066E+03   -0.31260E+00   -0.10093E+00219630   0.270E+01    0.299E+00
DAV:  13    -0.385919372116E+03   -0.86762E-01   -0.64067E-01225540   0.148E+01    0.163E+00
DAV:  14    -0.385935553187E+03   -0.16181E-01   -0.12653E-01214410   0.449E+00    0.973E-01
DAV:  15    -0.385939077882E+03   -0.35247E-02   -0.57060E-02222945   0.296E+00    0.444E-01
DAV:  16    -0.385939061111E+03    0.16771E-04   -0.11184E-02214635   0.202E+00    0.224E-01
DAV:  17    -0.385938905689E+03    0.15542E-03   -0.40630E-03224235   0.997E-01    0.112E-01
DAV:  18    -0.385938874676E+03    0.31012E-04   -0.60939E-04227415   0.382E-01    0.757E-02
DAV:  19    -0.385938864556E+03    0.10120E-04   -0.34074E-04216915   0.464E-01    0.518E-02
DAV:  20    -0.385938899122E+03   -0.34566E-04   -0.67356E-05213330   0.152E-01    0.343E-02
DAV:  21    -0.385938917828E+03   -0.18705E-04   -0.31357E-05184650   0.140E-01    0.268E-02
DAV:  22    -0.385938964012E+03   -0.46185E-04   -0.56762E-05196320   0.215E-01    0.177E-02
DAV:  23    -0.385939000344E+03   -0.36332E-04   -0.42780E-05185475   0.145E-01    0.171E-02
DAV:  24    -0.385939012562E+03   -0.12218E-04   -0.29494E-05175935   0.112E-01    0.134E-02
DAV:  25    -0.385939022367E+03   -0.98049E-05   -0.26696E-05179265   0.896E-02    0.994E-03
DAV:  26    -0.385939032390E+03   -0.10023E-04   -0.85172E-05164475   0.146E-01    0.115E-02
DAV:  27    -0.385939031863E+03    0.52735E-06   -0.92288E-06148185   0.279E-02
```

For each point the next listing has VASP's last cycle, its energy in eV and its stress, and then the largest force. The stress is in kbar, in the order xx, yy, zz, xy, yz, zx, and is positive in compression. Below, stresses are multiplied by −0.1, to be in GPa and positive in tension, and are put in the order xx, yy, zz, yz, xz, xy.

```
point 1
DAV:  23    -0.385913451006E+03   -0.69806E-06   -0.73534E-07 77328   0.167E-02
   1 F= -.38591345E+03 E0= -.38591345E+03  d E =0.000000E+00  mag=     1.6274
  in kB     -11.08016   -12.21886     3.46173     0.03674     0.19586    -0.09336
  largest force 137.3 meV/Å
point 2
DAV:  23    -0.385913451001E+03   -0.69685E-06   -0.73534E-07 77328   0.167E-02
   1 F= -.38591345E+03 E0= -.38591345E+03  d E =0.000000E+00  mag=     1.6274
  in kB     -11.08016   -12.21886     3.46174     0.03674     0.19586    -0.09336
  largest force 137.3 meV/Å
point 3
DAV:  19    -0.385938164777E+03   -0.55748E-07   -0.15820E-06 79552   0.194E-02
   1 F= -.38593816E+03 E0= -.38593816E+03  d E =0.000000E+00  mag=     1.5762
  in kB     -10.92531    -8.04411    -9.52782     0.05937     0.08273    -0.00349
  largest force 29.5 meV/Å
point 4
DAV:  12    -0.385938911054E+03    0.11765E-05   -0.17134E-06 76864   0.282E-02
   1 F= -.38593891E+03 E0= -.38593891E+03  d E =0.000000E+00  mag=     1.5789
  in kB      -9.79495   -10.62076   -10.26635    -0.19900    -0.03812    -0.01675
  largest force 11.8 meV/Å
point 5
DAV:   5    -0.385938910112E+03    0.89341E-06   -0.50877E-06 96624   0.298E-02
   1 F= -.38593891E+03 E0= -.38593891E+03  d E =0.000000E+00  mag=     1.5786
  in kB      -9.75069   -10.60460   -10.25926    -0.19681    -0.03250    -0.01415
  largest force 12.0 meV/Å
point 6
DAV:  11    -0.385938823710E+03   -0.58331E-07   -0.82522E-06135560   0.383E-02
   1 F= -.38593882E+03 E0= -.38593882E+03  d E =0.000000E+00  mag=     1.5760
  in kB     -10.07342   -10.99244   -10.62969    -0.11635    -0.05741    -0.08236
  largest force 15.8 meV/Å
point 7
DAV:  32    -0.385938900132E+03   -0.75319E-06   -0.23155E-06 76380   0.304E-02
   1 F= -.38593890E+03 E0= -.38593890E+03  d E =0.000000E+00  mag=     1.5804
  in kB      -9.64609   -10.50077   -10.12712    -0.19875    -0.00723    -0.01363
  largest force 12.1 meV/Å
point 8
DAV:  11    -0.385938796888E+03   -0.41234E-06   -0.53550E-06133995   0.352E-02
   1 F= -.38593880E+03 E0= -.38593880E+03  d E =0.000000E+00  mag=     1.5766
  in kB      -9.96539   -10.96339   -10.52713    -0.12393    -0.04654    -0.10322
  largest force 16.1 meV/Å
point 9
DAV:  11    -0.385939070493E+03    0.62873E-06   -0.27507E-06111000   0.232E-02
   1 F= -.38593907E+03 E0= -.38593907E+03  d E =0.000000E+00  mag=     1.5758
  in kB      -9.95451   -10.94889   -10.45039    -0.12686    -0.06056    -0.04538
  largest force 4.7 meV/Å
point 10
DAV:  14    -0.385939018323E+03   -0.10116E-05   -0.42842E-06119370   0.483E-02
   1 F= -.38593902E+03 E0= -.38593902E+03  d E =0.000000E+00  mag=     1.5698
  in kB      -9.54575   -10.63507    -9.96817    -0.09415    -0.05081     0.04031
  largest force 13.0 meV/Å
point 11
DAV:  14    -0.385939079126E+03    0.19542E-06   -0.52498E-07 71715   0.153E-02
   1 F= -.38593908E+03 E0= -.38593908E+03  d E =0.000000E+00  mag=     1.5702
  in kB      -9.87626   -10.93638   -10.40993    -0.12682    -0.04856     0.03147
  largest force 10.9 meV/Å
point 12
DAV:  14    -0.385939100070E+03   -0.16829E-06   -0.31987E-07 69885   0.146E-02
   1 F= -.38593910E+03 E0= -.38593910E+03  d E =0.000000E+00  mag=     1.5699
  in kB      -9.68707   -10.74959   -10.20316    -0.14838    -0.07348     0.02180
  largest force 11.5 meV/Å
point 13
DAV:  14    -0.385939104843E+03   -0.32353E-06   -0.60437E-07 69840   0.119E-02
   1 F= -.38593910E+03 E0= -.38593910E+03  d E =0.000000E+00  mag=     1.5672
  in kB      -9.86369   -10.97876   -10.34438    -0.13700    -0.02620     0.03992
  largest force 11.4 meV/Å
point 14
DAV:  25    -0.385935261539E+03    0.50341E-06   -0.53267E-06116145   0.312E-02
   1 F= -.38593526E+03 E0= -.38593526E+03  d E =0.000000E+00  mag=     1.5510
  in kB     -11.06904   -12.58056   -10.83667     0.04979     0.68351     0.35202
  largest force 67.2 meV/Å
point 15
DAV:  27    -0.385939031863E+03    0.52735E-06   -0.92288E-06148185   0.279E-02
   1 F= -.38593903E+03 E0= -.38593903E+03  d E =0.000000E+00  mag=     1.5827
  in kB      -9.13368   -10.08489    -9.38055    -0.14765    -0.02654    -0.04134
  largest force 3.5 meV/Å
point 16
DAV:  14    -0.385939035983E+03   -0.85581E-06   -0.34360E-06102255   0.157E-02
   1 F= -.38593904E+03 E0= -.38593904E+03  d E =0.000000E+00  mag=     1.5767
  in kB      -9.82993   -10.77385   -10.31597    -0.12202    -0.09098    -0.08454
  largest force 9.0 meV/Å
point 17
DAV:  14    -0.385939094634E+03   -0.20688E-06   -0.28697E-07 71100   0.114E-02
   1 F= -.38593909E+03 E0= -.38593909E+03  d E =0.000000E+00  mag=     1.5739
  in kB      -9.71142   -10.66301   -10.20023    -0.12809    -0.11303    -0.06900
  largest force 4.5 meV/Å
point 18
DAV:  14    -0.385939095923E+03   -0.12027E-07   -0.94382E-08 70140   0.474E-03
   1 F= -.38593910E+03 E0= -.38593910E+03  d E =0.000000E+00  mag=     1.5736
  in kB      -9.82557   -10.78195   -10.32916    -0.12768    -0.11519    -0.06999
  largest force 4.8 meV/Å
point 19
DAV:  14    -0.385939096135E+03   -0.64101E-08   -0.35550E-08 69060   0.269E-03
   1 F= -.38593910E+03 E0= -.38593910E+03  d E =0.000000E+00  mag=     1.5734
  in kB      -9.83111   -10.78621   -10.33285    -0.12777    -0.11491    -0.07029
  largest force 5.0 meV/Å
```

The last point's cell, and its atoms' positions in Å and forces in eV/Å, follow. The atoms are in the order 8 O, 4 Na, 4 Cu, 4 Ag and 4 Au.

```
  volume of cell :      314.19
      direct lattice vectors                 reciprocal lattice vectors
     2.822835300 -0.003264000  0.000004100     0.354253232 -0.000450765 -0.000061645
     0.007661800  6.022768800 -0.010318400     0.000191984  0.166033630 -0.001585504
     0.003440400  0.176470000 18.480321900     0.000000029  0.000092704  0.054110726

 POSITION                                       TOTAL-FORCE (eV/Angst)
 -----------------------------------------------------------------------------------
      0.71020      1.21360     13.35160        -0.000396     -0.001305      0.002523
      2.12645      5.72596     10.62032        -0.000167     -0.004154      0.002709
      0.70748      0.47002      7.84969         0.000167      0.004154     -0.002709
      2.12374      4.98237      5.11841         0.000396      0.001305     -0.002523
      0.71322      3.79481     13.11633        -0.000651      0.002126      0.003122
      2.12145      2.09427     10.33006        -0.000229      0.004072      0.000613
      0.71249      4.10170      8.13994         0.000229     -0.004072     -0.000613
      2.12072      2.40117      5.35367         0.000651     -0.002126     -0.003122
      0.70704      0.65438      5.58043         0.000946     -0.001554      0.001681
      2.12690      5.54159     12.88958        -0.000946      0.001554     -0.001681
      0.71245      3.89200     10.54748         0.000225     -0.000660      0.000023
      2.12148      2.30398      7.92253        -0.000225      0.000660     -0.000023
      2.12312      2.49465     13.18637        -0.000797      0.000281     -0.004281
      0.70873      0.90168     10.47060         0.000127     -0.001597     -0.003216
      0.71081      3.70132      5.28364         0.000797     -0.000281      0.004281
      2.12521      5.29430      7.99941        -0.000127      0.001597      0.003216
      2.12499      5.31749      2.96326        -0.000552     -0.001914      0.000024
      0.70895      0.87848     15.50675         0.000552      0.001914     -0.000024
      2.12188      2.23512      3.08265        -0.001376      0.001228      0.002690
      0.71205      3.96086     15.38736         0.001376     -0.001228     -0.002690
      0.70734      0.78252      1.02067        -0.000529     -0.000014      0.000426
      2.12659      5.41346     17.44934         0.000529      0.000014     -0.000426
      0.71102      3.73793      1.04131        -0.000225     -0.000069     -0.001987
      2.12291      2.45805     17.42870         0.000225      0.000069      0.001987
 -----------------------------------------------------------------------------------
    total drift:                                0.000000     -0.000000     -0.000000
```

This is the unstrained structure of polymorph F1. Reduced by its symmetry, with the conventional cell in Å and degrees and one atom of each site, it is:

```
P21/m; a 6.023, b 2.823, c 18.481, α 90.0, β 90.4, γ 90.0
Na 2e 0.900 0.750 0.302
Na 2e 0.370 0.750 0.571
Cu 2e 0.606 0.250 0.714
Cu 2e 0.867 0.750 0.567
Ag 2e 0.121 0.250 0.161
Ag 2e 0.633 0.250 0.167
Au 2e 0.872 0.750 0.055
Au 2e 0.381 0.750 0.057
O 2e 0.820 0.750 0.723
O 2e 0.066 0.250 0.575
O 2e 0.391 0.750 0.710
O 2e 0.668 0.250 0.559
Na has 5 or 6 O at 2.25–2.57 Å; Cu has 4 O at 1.85–1.92 Å; Ag has 1 O at 2.18–2.28 Å.
```

Tensors and directions refer to the frame that has x along b and y along a. In it the conventional cell's vectors, in Å, are:

```
a = -0.0077 -6.0228 0.0103
b = 2.8228 -0.0033 0.0000
c = 0.0034 0.1765 18.4803
```

### The strained cells

Hooke's law in Voigt's notation is σ = C ε, where the indices 1 to 6 stand for xx, yy, zz, yz, xz and xy, and a shear is the engineering strain, twice the tensor's entry. The symmetry of this cell leaves 21 independent constants. Each strain gives six stresses, and 6 strains fix them all. Each is taken with both signs, and half the difference of the two stresses is used, which cancels the stress at rest and the term of second order. In each run the first point has the atoms carried along by the strain, and the later ones relax them at a fixed cell. The last geometry is calculated again, from its own orbitals, since the stress settles later than the energy. The forces' change between such repeats is their noise, and can take them a little over the limit.

Strain 1 is ε₄ = 3%.

```
point 1
DAV:  27    -0.385903330295E+03   -0.92837E-06   -0.67088E-06126750   0.253E-02
   1 F= -.38590333E+03 E0= -.38590333E+03  d E =0.000000E+00  mag=     1.5793
  in kB      -8.13316    -8.46050    -7.27841    -0.13249   -11.69766    -0.07710
  largest force 123.3 meV/Å
point 2
DAV:  18    -0.385911909075E+03    0.46789E-06   -0.75586E-06130515   0.239E-02
   1 F= -.38591191E+03 E0= -.38591191E+03  d E =0.000000E+00  mag=     1.5881
  in kB      -8.95537   -10.24408    -8.05282    -0.11510    -8.72561    -0.04550
  largest force 22.2 meV/Å
point 3
DAV:  14    -0.385911833775E+03   -0.53822E-06   -0.35964E-06 95370   0.150E-02
   1 F= -.38591183E+03 E0= -.38591183E+03  d E =0.000000E+00  mag=     1.5847
  in kB      -8.94517   -10.21766    -8.06507    -0.13605    -8.58204    -0.04049
  largest force 9.7 meV/Å
point 4
DAV:  12    -0.385912003686E+03    0.23930E-06   -0.10488E-06 73290   0.203E-02
   1 F= -.38591200E+03 E0= -.38591200E+03  d E =0.000000E+00  mag=     1.5854
  in kB      -9.14931   -10.31024    -8.27010    -0.12316    -8.77133    -0.03564
  largest force 4.8 meV/Å
point 5
DAV:  14    -0.385912031663E+03    0.17630E-07   -0.20671E-07 70665   0.714E-03
   1 F= -.38591203E+03 E0= -.38591203E+03  d E =0.000000E+00  mag=     1.5836
  in kB      -8.87098    -9.98940    -7.98131    -0.11943    -8.91156    -0.04744
  largest force 12.1 meV/Å
point 6
DAV:  14    -0.385912003328E+03   -0.51048E-07   -0.27181E-07 70905   0.730E-03
   1 F= -.38591200E+03 E0= -.38591200E+03  d E =0.000000E+00  mag=     1.5843
  in kB      -8.90899   -10.13819    -7.91837    -0.11616    -8.93515    -0.05021
  largest force 5.9 meV/Å
point 7
DAV:  14    -0.385912025409E+03   -0.15113E-06   -0.17562E-07 70725   0.674E-03
   1 F= -.38591203E+03 E0= -.38591203E+03  d E =0.000000E+00  mag=     1.5843
  in kB      -9.11799   -10.28947    -8.15639    -0.11904    -8.89792    -0.05783
  largest force 7.3 meV/Å
point 8
DAV:  28    -0.385911971183E+03    0.92162E-06   -0.18797E-06 78045   0.258E-02
   1 F= -.38591197E+03 E0= -.38591197E+03  d E =0.000000E+00  mag=     1.5909
  in kB      -8.40524    -9.64433    -7.52831    -0.14371    -8.76272    -0.04070
  largest force 3.7 meV/Å
point 9
DAV:  30    -0.385911963687E+03    0.12949E-06   -0.48967E-07 76468   0.859E-03
   1 F= -.38591196E+03 E0= -.38591196E+03  d E =0.000000E+00  mag=     1.5920
  in kB      -8.85909   -10.13625    -7.96236    -0.15353    -8.83302    -0.04989
  largest force 8.4 meV/Å
point 10
DAV:  14    -0.385911741774E+03   -0.34185E-06   -0.10157E-06 69076   0.188E-02
   1 F= -.38591174E+03 E0= -.38591174E+03  d E =0.000000E+00  mag=     1.5875
  in kB      -8.83343    -9.99538    -7.96758    -0.10512    -8.83551    -0.06381
  largest force 18.4 meV/Å
point 11
DAV:  14    -0.385912037144E+03   -0.97869E-07   -0.22904E-07 65408   0.104E-02
   1 F= -.38591204E+03 E0= -.38591204E+03  d E =0.000000E+00  mag=     1.5862
  in kB      -9.00629   -10.18238    -8.13852    -0.11553    -8.84905    -0.09084
  largest force 4.9 meV/Å
point 12
DAV:  14    -0.385912037166E+03    0.20875E-07   -0.72196E-08 61936   0.441E-03
   1 F= -.38591204E+03 E0= -.38591204E+03  d E =0.000000E+00  mag=     1.5860
  in kB      -8.94303   -10.11666    -8.07650    -0.11499    -8.84920    -0.08817
  largest force 4.1 meV/Å
```

The last point's cell, positions and forces are:

```
  volume of cell :      314.12
      direct lattice vectors                 reciprocal lattice vectors
     2.822835300 -0.003263900 -0.000044900     0.354253232 -0.000449942 -0.000054896
     0.007661800  6.022614000  0.080023100     0.000191982  0.166094785 -0.004076925
     0.003440400  0.453674800 18.482968900     0.000000029 -0.000719118  0.054121513

 POSITION                                       TOTAL-FORCE (eV/Angst)
 -----------------------------------------------------------------------------------
      0.70991      1.40522     13.35219        -0.001632     -0.000326      0.000971
      2.12664      5.87100     10.70001        -0.000412     -0.002594      0.000392
      0.70730      0.60203      7.86293         0.000412      0.002594     -0.000392
      2.12403      5.06781      5.21075         0.001632      0.000326     -0.000971
      0.71291      3.99150     13.19366        -0.001543     -0.000171      0.001876
      2.12163      2.24168     10.35141        -0.000457      0.002325      0.000301
      0.71231      4.23134      8.21154         0.000457     -0.002325     -0.000301
      2.12103      2.48152      5.36928         0.001543      0.000171     -0.001876
      0.70772      0.73418      5.59487        -0.001963      0.001213      0.001854
      2.12621      5.73884     12.96808         0.001963     -0.001213     -0.001854
      0.71264      4.03567     10.61634        -0.000246      0.000160     -0.000818
      2.12130      2.43736      7.94661         0.000246     -0.000160      0.000818
      2.12278      2.69029     13.23256         0.001967     -0.000040      0.001547
      0.70891      1.04842     10.47413         0.000436      0.000933     -0.000060
      0.71116      3.78274      5.33039        -0.001967      0.000040     -0.001547
      2.12503      5.42460      8.08881        -0.000436     -0.000933      0.000060
      2.12523      5.31430      3.04204        -0.001575     -0.000328     -0.003749
      0.70871      1.15873     15.52090         0.001575      0.000328      0.003749
      2.12218      2.23674      3.11285        -0.002241      0.000406     -0.000743
      0.71175      4.23629     15.45009         0.002241     -0.000406      0.000743
      0.70733      0.78871      1.03083        -0.000057     -0.000917     -0.000788
      2.12661      5.68431     17.53211         0.000057      0.000917      0.000788
      0.71108      3.74404      1.09787        -0.000120     -0.000218      0.001120
      2.12286      2.72898     17.46508         0.000120      0.000218     -0.001120
 -----------------------------------------------------------------------------------
    total drift:                                0.000000     -0.000000      0.000000
```

Strain 1 reversed is ε₄ = −3%.

```
point 1
DAV:  45    -0.385905705742E+03   -0.63112E-06   -0.47893E-07 84555   0.948E-03
   1 F= -.38590571E+03 E0= -.38590571E+03  d E =0.000000E+00  mag=     1.5741
  in kB      -9.85340   -12.74384   -10.85323    -0.15135    11.83510    -0.06824
  largest force 122.1 meV/Å
point 2
DAV:  31    -0.385913674535E+03   -0.10543E-05   -0.34272E-06124875   0.110E-02
   1 F= -.38591367E+03 E0= -.38591367E+03  d E =0.000000E+00  mag=     1.5621
  in kB     -13.62385   -15.26538   -15.12972    -0.15319     8.81338    -0.06157
  largest force 41.4 meV/Å
point 3
DAV:  32    -0.385913011311E+03    0.47064E-06   -0.13275E-06 74115   0.271E-02
   1 F= -.38591301E+03 E0= -.38591301E+03  d E =0.000000E+00  mag=     1.5126
  in kB      -9.42610   -10.79787   -10.66980    -0.03733     9.61489    -0.04099
  largest force 21.0 meV/Å
point 4
DAV:  15    -0.385914148970E+03    0.36789E-06   -0.16050E-06 82095   0.160E-02
   1 F= -.38591415E+03 E0= -.38591415E+03  d E =0.000000E+00  mag=     1.5101
  in kB      -9.83828   -11.41138   -11.21081    -0.07946     9.18309    -0.05771
  largest force 20.8 meV/Å
point 5
DAV:  37    -0.385913395939E+03    0.84336E-06   -0.32202E-07 71895   0.721E-03
   1 F= -.38591340E+03 E0= -.38591340E+03  d E =0.000000E+00  mag=     1.5780
  in kB     -11.84822   -13.92153   -13.30055    -0.14137     9.24297    -0.05575
  largest force 10.7 meV/Å
point 6
DAV:  22    -0.385913373569E+03    0.33193E-07   -0.19550E-06 97410   0.101E-02
   1 F= -.38591337E+03 E0= -.38591337E+03  d E =0.000000E+00  mag=     1.5728
  in kB     -11.39364   -13.48036   -12.84501    -0.11614     9.08049    -0.02426
  largest force 17.2 meV/Å
point 7
DAV:  31    -0.385913556518E+03   -0.75214E-06   -0.30128E-06101220   0.113E-02
   1 F= -.38591356E+03 E0= -.38591356E+03  d E =0.000000E+00  mag=     1.5610
  in kB     -11.05070   -12.87267   -12.59635    -0.13739     8.92339    -0.06036
  largest force 11.2 meV/Å
point 8
DAV:  23    -0.385913092230E+03   -0.80019E-06   -0.40779E-06107175   0.229E-02
   1 F= -.38591309E+03 E0= -.38591309E+03  d E =0.000000E+00  mag=     1.5194
  in kB     -10.73770   -12.39828   -12.15305    -0.09332     8.57597    -0.20343
  largest force 26.9 meV/Å
point 9
DAV:  85    -0.385913504147E+03    0.19892E-06   -0.27580E-07 71760   0.816E-03
   1 F= -.38591350E+03 E0= -.38591350E+03  d E =0.000000E+00  mag=     1.5662
  in kB      -7.53557    -9.16154    -8.82693    -0.11996     8.99338    -0.05522
  largest force 8.8 meV/Å
point 10
DAV:  21    -0.385913267838E+03    0.29671E-07   -0.17711E-06 86805   0.236E-02
   1 F= -.38591327E+03 E0= -.38591327E+03  d E =0.000000E+00  mag=     1.5900
  in kB     -15.50220   -17.32269   -16.99246    -0.15268     9.02643    -0.02654
  largest force 20.3 meV/Å
point 11
DAV:  19    -0.385913570167E+03    0.80284E-06   -0.14853E-06 90900   0.100E-02
   1 F= -.38591357E+03 E0= -.38591357E+03  d E =0.000000E+00  mag=     1.5688
  in kB     -11.55058   -13.65605   -12.95267    -0.13959     9.04030    -0.04801
  largest force 6.1 meV/Å
point 12
DAV:  22    -0.385913485523E+03    0.61689E-06   -0.91244E-07 93360   0.951E-03
   1 F= -.38591349E+03 E0= -.38591349E+03  d E =0.000000E+00  mag=     1.5807
  in kB     -13.08363   -15.27086   -14.47289    -0.12872     9.08259    -0.04587
  largest force 9.9 meV/Å
point 13
DAV:  14    -0.385913609989E+03   -0.95605E-06   -0.72781E-07 91710   0.983E-03
   1 F= -.38591361E+03 E0= -.38591361E+03  d E =0.000000E+00  mag=     1.5666
  in kB     -10.35744   -12.22387   -11.71025    -0.13678     9.07257    -0.08020
  largest force 5.1 meV/Å
point 14
DAV:  30    -0.385913501959E+03    0.40424E-06   -0.60212E-07 72840   0.112E-02
   1 F= -.38591350E+03 E0= -.38591350E+03  d E =0.000000E+00  mag=     1.5833
  in kB     -14.37050   -16.69111   -15.82538    -0.13416     9.05171    -0.04065
  largest force 7.2 meV/Å
point 15
DAV:  26    -0.385913506505E+03   -0.20184E-06   -0.22087E-06103185   0.253E-02
   1 F= -.38591351E+03 E0= -.38591351E+03  d E =0.000000E+00  mag=     1.5729
  in kB     -11.41575   -13.28616   -12.66154    -0.16718     9.07482    -0.08513
  largest force 5.0 meV/Å
point 16
DAV:  28    -0.385913575717E+03    0.22342E-06   -0.40241E-06121560   0.129E-02
   1 F= -.38591358E+03 E0= -.38591358E+03  d E =0.000000E+00  mag=     1.5731
  in kB     -12.46117   -14.39069   -13.87452    -0.15669     9.04355    -0.08332
  largest force 5.3 meV/Å
point 17
DAV:  16    -0.385913525468E+03   -0.49560E-06   -0.57347E-07 76065   0.803E-03
   1 F= -.38591353E+03 E0= -.38591353E+03  d E =0.000000E+00  mag=     1.5775
  in kB     -12.67088   -14.83688   -14.06064    -0.14233     9.06968    -0.08445
  largest force 3.7 meV/Å
point 18
DAV:  15    -0.385913513820E+03   -0.45683E-06   -0.23886E-06108870   0.113E-02
   1 F= -.38591351E+03 E0= -.38591351E+03  d E =0.000000E+00  mag=     1.5800
  in kB     -13.51399   -15.74267   -14.92528    -0.14098     9.06163    -0.08449
  largest force 3.9 meV/Å
```

The last point's cell, positions and forces are:

```
  volume of cell :      314.12
      direct lattice vectors                 reciprocal lattice vectors
     2.822835300 -0.003264100  0.000053100     0.354253232 -0.000451791 -0.000068422
     0.007661800  6.022923600 -0.100659900     0.000191987  0.166047208  0.000905204
     0.003440400 -0.100734800 18.477674800     0.000000028  0.000904568  0.054124295

 POSITION                                       TOTAL-FORCE (eV/Angst)
 -----------------------------------------------------------------------------------
      0.70989      1.02171     13.35358        -0.000239     -0.001117     -0.001153
      2.12658      5.57428     10.53719        -0.000151      0.003879     -0.000010
      0.70736      0.34465      7.83988         0.000151     -0.003879      0.000010
      2.12405      4.89722      5.02349         0.000239      0.001117      0.001153
      0.71289      3.59684     13.03978        -0.000311      0.000124     -0.001962
      2.12156      1.94020     10.30422         0.000001     -0.003806      0.000156
      0.71238      3.97872      8.07285        -0.000001      0.003806     -0.000156
      2.12104      2.32208      5.33729         0.000311     -0.000124      0.001962
      0.70708      0.57445      5.57189         0.002292      0.002907     -0.000323
      2.12686      5.34447     12.80517        -0.002292     -0.002907      0.000323
      0.71271      3.73742     10.48472        -0.000579     -0.000982      0.000964
      2.12123      2.18151      7.89235         0.000579      0.000982     -0.000964
      2.12274      2.29763     13.14070         0.000369      0.000826     -0.000865
      0.70885      0.74822     10.46050        -0.000273      0.000751      0.001715
      0.71119      3.62129      5.23637        -0.000369     -0.000826      0.000865
      2.12509      5.17070      7.91656         0.000273     -0.000751     -0.001715
      2.12574      5.31959      2.88389        -0.001157     -0.001210      0.001669
      0.70820      0.59933     15.49318         0.001157      0.001210     -0.001669
      2.12292      2.23234      3.05285        -0.001913     -0.001624      0.001882
      0.71102      3.68659     15.32422         0.001913      0.001624     -0.001882
      0.70773      0.77770      1.01073        -0.000320      0.002173     -0.000416
      2.12620      5.14122     17.36634         0.000320     -0.002173      0.000416
      0.71139      3.73241      0.98617        -0.000380      0.002277     -0.000407
      2.12255      2.18652     17.39090         0.000380     -0.002277      0.000407
 -----------------------------------------------------------------------------------
    total drift:                                0.000000      0.000000      0.000000
```

Strain 2 is ε₅ = 3%.

```
point 1
DAV:  30    -0.385912377618E+03   -0.85852E-06   -0.62819E-06135105   0.171E-02
   1 F= -.38591238E+03 E0= -.38591238E+03  d E =0.000000E+00  mag=     1.5798
  in kB      -8.57230    -8.66713    -7.79653     1.30354    -0.05826    -9.05590
  largest force 81.7 meV/Å
point 2
DAV:  25    -0.385917207837E+03   -0.10064E-05   -0.77077E-06149520   0.222E-02
   1 F= -.38591721E+03 E0= -.38591721E+03  d E =0.000000E+00  mag=     1.5744
  in kB     -10.25925   -10.52820    -9.85342    -0.12655    -0.03682    -7.20653
  largest force 12.2 meV/Å
point 3
DAV:  32    -0.385917189704E+03   -0.11233E-05   -0.37026E-07 71940   0.114E-02
   1 F= -.38591719E+03 E0= -.38591719E+03  d E =0.000000E+00  mag=     1.5798
  in kB      -8.72395    -8.88428    -8.11426    -0.12908    -0.00728    -7.22222
  largest force 11.4 meV/Å
point 4
DAV:  12    -0.385917467569E+03   -0.10142E-05   -0.10639E-06 80685   0.288E-02
   1 F= -.38591747E+03 E0= -.38591747E+03  d E =0.000000E+00  mag=     1.5775
  in kB     -10.27571   -10.62078    -9.74761    -0.21054    -0.02349    -7.31090
  largest force 8.6 meV/Å
point 5
DAV:  10    -0.385917529998E+03   -0.10272E-05   -0.10543E-05169275   0.329E-02
   1 F= -.38591753E+03 E0= -.38591753E+03  d E =0.000000E+00  mag=     1.5749
  in kB     -10.14115   -10.52207    -9.64933    -0.20132     0.01349    -7.32202
  largest force 5.0 meV/Å
point 6
DAV:  14    -0.385917424616E+03   -0.41912E-06   -0.84584E-07 71100   0.200E-02
   1 F= -.38591742E+03 E0= -.38591742E+03  d E =0.000000E+00  mag=     1.5722
  in kB      -9.99502   -10.40041    -9.56311    -0.19027    -0.01107    -7.35557
  largest force 12.4 meV/Å
point 7
DAV:  14    -0.385917532932E+03   -0.39661E-07   -0.24780E-07 70665   0.857E-03
   1 F= -.38591753E+03 E0= -.38591753E+03  d E =0.000000E+00  mag=     1.5705
  in kB     -10.03980   -10.45189    -9.61582    -0.17915    -0.03504    -7.35145
  largest force 9.3 meV/Å
point 8
DAV:  14    -0.385917513717E+03   -0.49067E-06   -0.48729E-07 70260   0.112E-02
   1 F= -.38591751E+03 E0= -.38591751E+03  d E =0.000000E+00  mag=     1.5677
  in kB     -10.14415   -10.56902    -9.71978    -0.15743    -0.06784    -7.29831
  largest force 12.4 meV/Å
point 9
DAV:  14    -0.385917492400E+03   -0.58542E-07   -0.57043E-07 70740   0.943E-03
   1 F= -.38591749E+03 E0= -.38591749E+03  d E =0.000000E+00  mag=     1.5647
  in kB     -10.11021   -10.54483    -9.68271    -0.15950    -0.10242    -7.23064
  largest force 14.9 meV/Å
point 10
DAV:  14    -0.385917365935E+03   -0.10629E-06   -0.67427E-07 70740   0.107E-02
   1 F= -.38591737E+03 E0= -.38591737E+03  d E =0.000000E+00  mag=     1.5634
  in kB     -10.21401   -10.65836    -9.72931    -0.20602    -0.11919    -7.12138
  largest force 8.5 meV/Å
point 11
DAV:  14    -0.385917498110E+03    0.59182E-06   -0.70816E-07 69780   0.158E-02
   1 F= -.38591750E+03 E0= -.38591750E+03  d E =0.000000E+00  mag=     1.5644
  in kB     -10.17544   -10.59495    -9.68397    -0.19736    -0.09792    -7.18694
  largest force 13.6 meV/Å
point 12
DAV:  34    -0.385917511140E+03   -0.87842E-06   -0.69750E-06114645   0.312E-02
   1 F= -.38591751E+03 E0= -.38591751E+03  d E =0.000000E+00  mag=     1.5749
  in kB     -10.13631   -10.46924    -9.52488    -0.20726     0.02292    -7.32650
  largest force 10.7 meV/Å
point 13
DAV:  14    -0.385917522720E+03   -0.79024E-07   -0.25328E-07 71100   0.851E-03
   1 F= -.38591752E+03 E0= -.38591752E+03  d E =0.000000E+00  mag=     1.5750
  in kB     -10.14300   -10.46090    -9.63025    -0.19254    -0.04185    -7.30191
  largest force 6.2 meV/Å
point 14
DAV:  14    -0.385917501451E+03   -0.34008E-07   -0.30998E-07 70905   0.879E-03
   1 F= -.38591750E+03 E0= -.38591750E+03  d E =0.000000E+00  mag=     1.5743
  in kB     -10.10031   -10.42999    -9.62792    -0.17647    -0.04980    -7.30368
  largest force 8.0 meV/Å
point 15
DAV:  14    -0.385917538059E+03   -0.29531E-06   -0.75699E-07 71445   0.147E-02
   1 F= -.38591754E+03 E0= -.38591754E+03  d E =0.000000E+00  mag=     1.5722
  in kB     -10.07089   -10.44705    -9.62046    -0.18611    -0.04025    -7.34914
  largest force 6.5 meV/Å
point 16
DAV:  14    -0.385917462438E+03   -0.23437E-06   -0.48757E-07 73335   0.103E-02
   1 F= -.38591746E+03 E0= -.38591746E+03  d E =0.000000E+00  mag=     1.5708
  in kB     -10.16227   -10.67952    -9.67033    -0.21283    -0.02837    -7.39333
  largest force 7.9 meV/Å
point 17
DAV:  14    -0.385917546860E+03   -0.68452E-07   -0.26594E-07 70995   0.858E-03
   1 F= -.38591755E+03 E0= -.38591755E+03  d E =0.000000E+00  mag=     1.5695
  in kB     -10.10245   -10.56876    -9.63777    -0.19407    -0.02563    -7.33920
  largest force 7.7 meV/Å
point 18
DAV:  14    -0.385917503359E+03   -0.27165E-06   -0.84837E-07 76905   0.111E-02
   1 F= -.38591750E+03 E0= -.38591750E+03  d E =0.000000E+00  mag=     1.5680
  in kB      -9.88338   -10.37025    -9.35116    -0.20989    -0.05192    -7.26012
  largest force 10.1 meV/Å
point 19
DAV:  14    -0.385917401026E+03   -0.11591E-07   -0.42389E-07 70215   0.100E-02
   1 F= -.38591740E+03 E0= -.38591740E+03  d E =0.000000E+00  mag=     1.5667
  in kB     -10.11074   -10.59639    -9.62192    -0.22396    -0.00639    -7.13112
  largest force 7.6 meV/Å
point 20
DAV:  14    -0.385917504228E+03   -0.51696E-07   -0.45364E-07 69855   0.930E-03
   1 F= -.38591750E+03 E0= -.38591750E+03  d E =0.000000E+00  mag=     1.5665
  in kB     -10.07123   -10.52058    -9.58836    -0.21207    -0.02488    -7.19558
  largest force 15.4 meV/Å
point 21
DAV:  14    -0.385917529536E+03   -0.70686E-07   -0.29613E-07 71070   0.909E-03
   1 F= -.38591753E+03 E0= -.38591753E+03  d E =0.000000E+00  mag=     1.5677
  in kB     -10.32251   -10.63404    -9.88371    -0.19072    -0.05402    -7.30363
  largest force 7.0 meV/Å
point 22
DAV:  37    -0.385917519737E+03   -0.10620E-05   -0.58945E-07 83025   0.219E-02
   1 F= -.38591752E+03 E0= -.38591752E+03  d E =0.000000E+00  mag=     1.5759
  in kB     -10.21601   -10.52111    -9.69553    -0.20229    -0.03578    -7.30151
  largest force 6.1 meV/Å
point 23
DAV:  14    -0.385917522726E+03   -0.51761E-07   -0.16877E-07 71730   0.520E-03
   1 F= -.38591752E+03 E0= -.38591752E+03  d E =0.000000E+00  mag=     1.5749
  in kB     -10.19865   -10.51561    -9.69287    -0.19374    -0.03973    -7.30224
  largest force 6.5 meV/Å
```

The last point's cell, positions and forces are:

```
  volume of cell :      314.12
      direct lattice vectors                 reciprocal lattice vectors
     2.822835400 -0.003264000  0.042346600     0.354333877 -0.000450764 -0.005376653
     0.007507000  6.022768800 -0.010203500     0.000215815  0.166033630 -0.001588741
     0.280645200  0.176470000 18.480373500    -0.000811814  0.000092704  0.054122904

 POSITION                                       TOTAL-FORCE (eV/Angst)
 -----------------------------------------------------------------------------------
      0.90519      1.21225     13.36392        -0.000112      0.000312      0.001487
      2.27454      5.72433     10.65076        -0.000205     -0.003159      0.000854
      0.83645      0.47164      7.86176         0.000205      0.003159     -0.000854
      2.20580      4.98372      5.14860         0.000112     -0.000312     -0.001487
      0.91205      3.79412     13.12646        -0.000018     -0.001194      0.000633
      2.27533      2.09284     10.36040        -0.000219      0.003128      0.000547
      0.83566      4.10313      8.15212         0.000219     -0.003128     -0.000547
      2.19894      2.40186      5.38606         0.000018      0.001194     -0.000633
      0.78382      0.65492      5.59427         0.001598      0.000154      0.000828
      2.32717      5.54106     12.91825        -0.001598     -0.000154     -0.000828
      0.86675      3.88932     10.55973        -0.000776     -0.000198     -0.000618
      2.24424      2.30666      7.95279         0.000776      0.000198      0.000618
      2.32142      2.49348     13.21808        -0.001786     -0.000478     -0.003095
      0.86028      0.90011     10.47867        -0.000113      0.000013      0.000069
      0.78957      3.70249      5.29444         0.001786      0.000478      0.003095
      2.25071      5.29587      8.03385         0.000113     -0.000013     -0.000069
      2.11469      5.31732      2.99493         0.000082     -0.005469      0.001225
      0.99630      0.87865     15.51758        -0.000082      0.005469     -0.001225
      2.14190      2.23323      3.11597        -0.000059      0.005188     -0.001283
      0.96909      3.96274     15.39655         0.000059     -0.005188      0.001283
      0.71776      0.78244      1.03195         0.000283     -0.000110     -0.006524
      2.39323      5.41354     17.48057        -0.000283      0.000110      0.006524
      0.71572      3.73740      1.05282         0.000229      0.000454     -0.003295
      2.39527      2.45857     17.45970        -0.000229     -0.000454      0.003295
 -----------------------------------------------------------------------------------
    total drift:                                0.000000     -0.000000     -0.000000
```

Strain 2 reversed is ε₅ = −3%.

```
point 1
DAV:  27    -0.385913251158E+03    0.25587E-06   -0.96781E-06153360   0.268E-02
   1 F= -.38591325E+03 E0= -.38591325E+03  d E =0.000000E+00  mag=     1.5821
  in kB      -9.15880    -9.30426    -8.32377    -1.34127    -0.05481     8.90355
  largest force 79.2 meV/Å
point 2
DAV:  45    -0.385917694449E+03    0.32711E-06   -0.68769E-07 71100   0.162E-02
   1 F= -.38591769E+03 E0= -.38591769E+03  d E =0.000000E+00  mag=     1.5749
  in kB     -10.17832   -10.37741    -9.76724    -0.00852    -0.04522     7.09377
  largest force 31.6 meV/Å
point 3
DAV:  29    -0.385906184817E+03    0.31661E-06   -0.18539E-06 86910   0.145E-02
   1 F= -.38590618E+03 E0= -.38590618E+03  d E =0.000000E+00  mag=     1.5699
  in kB     -11.48949   -11.25066   -10.42144     1.05277     0.03079     4.70566
  largest force 108.9 meV/Å
point 4
DAV:  15    -0.385917514186E+03   -0.14105E-06   -0.75566E-06152790   0.215E-02
   1 F= -.38591751E+03 E0= -.38591751E+03  d E =0.000000E+00  mag=     1.5685
  in kB     -10.34761   -10.57709    -9.72446     0.17019    -0.02808     6.60367
  largest force 32.5 meV/Å
point 5
DAV:  14    -0.385917742342E+03    0.32043E-06   -0.60128E-06131760   0.269E-02
   1 F= -.38591774E+03 E0= -.38591774E+03  d E =0.000000E+00  mag=     1.5679
  in kB     -10.13037   -10.38535    -9.66967     0.07824    -0.03417     6.98233
  largest force 14.8 meV/Å
point 6
DAV:  14    -0.385917917556E+03    0.42455E-07   -0.18443E-07 71100   0.797E-03
   1 F= -.38591792E+03 E0= -.38591792E+03  d E =0.000000E+00  mag=     1.5677
  in kB     -10.14645   -10.43399    -9.52085     0.16747    -0.04118     7.00873
  largest force 7.2 meV/Å
point 7
DAV:  24    -0.385917755223E+03   -0.26896E-06   -0.90187E-06149745   0.205E-02
   1 F= -.38591776E+03 E0= -.38591776E+03  d E =0.000000E+00  mag=     1.5911
  in kB     -10.11654   -10.24172    -9.02372     0.20846    -0.00548     7.01119
  largest force 9.6 meV/Å
point 8
DAV:  19    -0.385917920984E+03   -0.51831E-06   -0.28795E-06 92865   0.159E-02
   1 F= -.38591792E+03 E0= -.38591792E+03  d E =0.000000E+00  mag=     1.5796
  in kB     -10.26048   -10.37960    -9.62550     0.07207    -0.01062     7.00930
  largest force 16.9 meV/Å
point 9
DAV:  14    -0.385917960497E+03   -0.30537E-07   -0.29679E-07 71055   0.821E-03
   1 F= -.38591796E+03 E0= -.38591796E+03  d E =0.000000E+00  mag=     1.5780
  in kB     -10.22662   -10.40806    -9.66518     0.05990    -0.01042     7.04380
  largest force 6.7 meV/Å
point 10
DAV:  14    -0.385917970626E+03    0.30197E-06   -0.47476E-07 71100   0.168E-02
   1 F= -.38591797E+03 E0= -.38591797E+03  d E =0.000000E+00  mag=     1.5748
  in kB     -10.03557   -10.28962    -9.41851     0.07345    -0.04721     7.10512
  largest force 8.2 meV/Å
point 11
DAV:  15    -0.385917260176E+03   -0.35502E-06   -0.16863E-06 85110   0.135E-02
   1 F= -.38591726E+03 E0= -.38591726E+03  d E =0.000000E+00  mag=     1.5649
  in kB      -9.94085   -10.40432    -9.06846     0.05337    -0.20055     7.35551
  largest force 17.6 meV/Å
point 12
DAV:  36    -0.385917946156E+03   -0.83515E-06   -0.98062E-07 76305   0.116E-02
   1 F= -.38591795E+03 E0= -.38591795E+03  d E =0.000000E+00  mag=     1.5808
  in kB     -10.70370   -10.88338   -10.10262     0.06118    -0.01416     7.04496
  largest force 6.7 meV/Å
point 13
DAV:  14    -0.385917871472E+03    0.71741E-08   -0.49376E-07 71235   0.108E-02
   1 F= -.38591787E+03 E0= -.38591787E+03  d E =0.000000E+00  mag=     1.5777
  in kB     -10.18986   -10.38778    -9.63085     0.08919    -0.03863     7.03318
  largest force 18.7 meV/Å
point 14
DAV:  14    -0.385917971762E+03   -0.39717E-06   -0.31829E-07 73500   0.119E-02
   1 F= -.38591797E+03 E0= -.38591797E+03  d E =0.000000E+00  mag=     1.5760
  in kB     -10.25700   -10.49994    -9.75348     0.08030    -0.02743     7.01108
  largest force 3.8 meV/Å
point 15
DAV:  40    -0.385917965865E+03    0.79103E-06   -0.87730E-07 74475   0.260E-02
   1 F= -.38591797E+03 E0= -.38591797E+03  d E =0.000000E+00  mag=     1.5774
  in kB     -11.05883   -11.33894   -10.58290     0.08368    -0.03864     7.01165
  largest force 2.7 meV/Å
point 16
DAV:  14    -0.385917972338E+03   -0.62428E-08   -0.49754E-07 84255   0.639E-03
   1 F= -.38591797E+03 E0= -.38591797E+03  d E =0.000000E+00  mag=     1.5757
  in kB     -10.33801   -10.58199    -9.83344     0.08071    -0.02890     7.01309
  largest force 3.5 meV/Å
point 17
DAV:  14    -0.385917972857E+03   -0.16922E-06   -0.64443E-08 70110   0.342E-03
   1 F= -.38591797E+03 E0= -.38591797E+03  d E =0.000000E+00  mag=     1.5755
  in kB     -10.38722   -10.63187    -9.89159     0.08032    -0.03067     7.01305
  largest force 5.2 meV/Å
```

The last point's cell, positions and forces are:

```
  volume of cell :      314.12
      direct lattice vectors                 reciprocal lattice vectors
     2.822835200 -0.003264000 -0.042338400     0.354332037 -0.000450766  0.005253335
     0.007816600  6.022768800 -0.010433300     0.000168240  0.166033630 -0.001582980
    -0.273764400  0.176470000 18.480270300     0.000811872  0.000092704  0.054122904

 POSITION                                       TOTAL-FORCE (eV/Angst)
 -----------------------------------------------------------------------------------
      0.49124      1.21076     13.34208        -0.001079      0.000701      0.002801
      1.97485      5.72418     10.58763        -0.000349     -0.002976      0.002025
      0.58204      0.47180      7.83987         0.000349      0.002976     -0.002025
      2.06565      4.98521      5.08541         0.001079     -0.000701     -0.002801
      0.49082      3.79241     13.10437        -0.000837     -0.000438      0.003528
      1.96428      2.09247     10.29591        -0.000451      0.002929      0.000696
      0.59261      4.10351      8.13158         0.000451     -0.002929     -0.000696
      2.06607      2.40356      5.32313         0.000837      0.000438     -0.003528
      0.65818      0.65626      5.57195         0.000571      0.001257      0.001299
      1.89870      5.53971     12.85555        -0.000571     -0.001257     -0.001299
      0.55460      3.88900     10.53868         0.000514     -0.000021     -0.001203
      2.00228      2.30698      7.88882        -0.000514      0.000021      0.001203
      1.90127      2.49178     13.15367        -0.001061      0.001037      0.003332
      0.55374      0.89983     10.45731        -0.000201     -0.000219      0.000443
      0.65561      3.70419      5.27383         0.001061     -0.001037     -0.003332
      2.00315      5.29614      7.97019         0.000201      0.000219     -0.000443
      2.13904      5.31626      2.93083        -0.000598      0.002559      0.000476
      0.41784      0.87972     15.49667         0.000598     -0.002559     -0.000476
      2.10989      2.23586      3.05250        -0.001081     -0.002673     -0.004391
      0.44699      3.96011     15.37500         0.001081      0.002673      0.004391
      0.70012      0.78269      1.01046         0.000211     -0.001136      0.001813
      1.85677      5.41329     17.41704        -0.000211      0.001136     -0.001813
      0.70879      3.73760      1.03064        -0.000183      0.000521     -0.000677
      1.84810      2.45837     17.39686         0.000183     -0.000521      0.000677
 -----------------------------------------------------------------------------------
    total drift:                                0.000000      0.000000     -0.000000
```

Strain 3 is ε₆ = 3%.

```
point 1
DAV:  58    -0.385864456186E+03    0.21224E-07   -0.16204E-06105255   0.868E-03
   1 F= -.38586446E+03 E0= -.38586446E+03  d E =0.000000E+00  mag=     1.5974
  in kB      -7.30564    -8.80976    -9.67933   -25.47467    -0.16626     1.36373
  largest force 324.4 meV/Å
point 2
DAV:  20    -0.385886395893E+03   -0.66184E-06   -0.21251E-06110145   0.126E-02
   1 F= -.38588640E+03 E0= -.38588640E+03  d E =0.000000E+00  mag=     1.5707
  in kB      -8.60355    -8.37076    -9.65965   -18.14175     0.01676    -0.11524
  largest force 19.0 meV/Å
point 3
DAV:  58    -0.385886280485E+03   -0.87523E-06   -0.39626E-06121110   0.129E-02
   1 F= -.38588628E+03 E0= -.38588628E+03  d E =0.000000E+00  mag=     1.5846
  in kB      -7.24159    -6.98272    -8.31532   -18.13452     0.02933    -0.11636
  largest force 18.9 meV/Å
point 4
DAV:  27    -0.385886280729E+03    0.29697E-06   -0.96429E-07 73110   0.107E-02
   1 F= -.38588628E+03 E0= -.38588628E+03  d E =0.000000E+00  mag=     1.5879
  in kB      -3.89632    -4.01867    -4.60888   -17.99914     0.14998    -0.19273
  largest force 7.3 meV/Å
point 5
DAV:  18    -0.385886195535E+03    0.54327E-06   -0.54773E-06125055   0.258E-02
   1 F= -.38588620E+03 E0= -.38588620E+03  d E =0.000000E+00  mag=     1.5901
  in kB      -8.97493    -9.27097    -9.79821   -17.99292     0.09147    -0.14232
  largest force 12.2 meV/Å
point 6
DAV:  18    -0.385886465047E+03   -0.10992E-05   -0.32115E-07 71655   0.783E-03
   1 F= -.38588647E+03 E0= -.38588647E+03  d E =0.000000E+00  mag=     1.5677
  in kB      -8.26106    -8.14472    -9.09300   -17.92068     0.08980    -0.14548
  largest force 5.4 meV/Å
point 7
DAV:  18    -0.385886868756E+03   -0.10421E-05   -0.11094E-05136590   0.749E-02
   1 F= -.38588687E+03 E0= -.38588687E+03  d E =0.000000E+00  mag=     1.5356
  in kB      -8.32959    -8.03579    -9.43932   -17.84044    -0.00386    -0.09009
  largest force 17.1 meV/Å
point 8
DAV:  14    -0.385886949610E+03    0.22352E-07   -0.25838E-07 70770   0.835E-03
   1 F= -.38588695E+03 E0= -.38588695E+03  d E =0.000000E+00  mag=     1.5332
  in kB      -8.42922    -8.18503    -9.61300   -17.86928     0.00282    -0.15298
  largest force 13.0 meV/Å
point 9
DAV:  14    -0.385887014505E+03   -0.47003E-06   -0.13359E-06 76515   0.153E-02
   1 F= -.38588701E+03 E0= -.38588701E+03  d E =0.000000E+00  mag=     1.5237
  in kB      -8.51567    -8.37274    -9.40955   -17.88913    -0.09214    -0.23639
  largest force 9.0 meV/Å
point 10
DAV:  14    -0.385886459397E+03   -0.48024E-06   -0.37193E-06108975   0.204E-02
   1 F= -.38588646E+03 E0= -.38588646E+03  d E =0.000000E+00  mag=     1.5115
  in kB      -8.70407    -8.69055    -8.88133   -17.89067    -0.28492    -0.35241
  largest force 19.4 meV/Å
point 11
DAV:  14    -0.385886978318E+03    0.94849E-07   -0.55261E-07 71265   0.162E-02
   1 F= -.38588698E+03 E0= -.38588698E+03  d E =0.000000E+00  mag=     1.5224
  in kB      -8.55892    -8.46816    -9.25619   -17.86035    -0.11752    -0.27384
  largest force 15.0 meV/Å
point 12
DAV:  14    -0.385886907380E+03   -0.12457E-06   -0.33771E-07 71100   0.960E-03
   1 F= -.38588691E+03 E0= -.38588691E+03  d E =0.000000E+00  mag=     1.5229
  in kB      -8.69319    -8.70657    -9.05835   -17.82150     0.00944    -0.21534
  largest force 23.8 meV/Å
point 13
DAV:  14    -0.385887056658E+03   -0.47018E-06   -0.26313E-07 71100   0.934E-03
   1 F= -.38588706E+03 E0= -.38588706E+03  d E =0.000000E+00  mag=     1.5221
  in kB      -8.51218    -8.42271    -9.30334   -17.86971    -0.06688    -0.21739
  largest force 6.4 meV/Å
point 14
DAV:  35    -0.385886173373E+03    0.74463E-06   -0.18130E-06106560   0.995E-03
   1 F= -.38588617E+03 E0= -.38588617E+03  d E =0.000000E+00  mag=     1.5829
  in kB      -9.07128    -9.19599    -9.60834   -18.02143    -0.02229    -0.21036
  largest force 19.9 meV/Å
point 15
DAV:  14    -0.385886332954E+03   -0.93499E-06   -0.73050E-06135345   0.149E-02
   1 F= -.38588633E+03 E0= -.38588633E+03  d E =0.000000E+00  mag=     1.5800
  in kB      -9.04554    -9.05143    -9.88961   -17.98462    -0.01417    -0.18112
  largest force 21.2 meV/Å
point 16
DAV:  15    -0.385885105923E+03    0.75901E-06   -0.28090E-06 99105   0.171E-02
   1 F= -.38588511E+03 E0= -.38588511E+03  d E =0.000000E+00  mag=     1.5726
  in kB      -8.41564    -7.63793    -9.44087   -17.71617     0.04083    -0.29059
  largest force 42.2 meV/Å
point 17
DAV:  16    -0.385886800293E+03   -0.10326E-05   -0.36310E-06117390   0.419E-02
   1 F= -.38588680E+03 E0= -.38588680E+03  d E =0.000000E+00  mag=     1.5394
  in kB      -8.52149    -8.17188    -9.54279   -17.82829    -0.03228    -0.23287
  largest force 15.7 meV/Å
point 18
DAV:  14    -0.385886853617E+03   -0.26631E-06   -0.80910E-07 71925   0.170E-02
   1 F= -.38588685E+03 E0= -.38588685E+03  d E =0.000000E+00  mag=     1.5306
  in kB      -8.59807    -8.39868    -9.59562   -17.84627    -0.01785    -0.36411
  largest force 7.4 meV/Å
point 19
DAV:  14    -0.385886755711E+03   -0.57560E-07   -0.72608E-07 71100   0.139E-02
   1 F= -.38588676E+03 E0= -.38588676E+03  d E =0.000000E+00  mag=     1.5223
  in kB      -8.55896    -8.49901    -9.21954   -17.85740     0.03527    -0.45581
  largest force 6.7 meV/Å
point 20
DAV:  14    -0.385886840630E+03    0.51950E-08   -0.43449E-07 70695   0.949E-03
   1 F= -.38588684E+03 E0= -.38588684E+03  d E =0.000000E+00  mag=     1.5259
  in kB      -8.49332    -8.35281    -9.26766   -17.84746     0.01407    -0.40903
  largest force 12.6 meV/Å
point 21
DAV:  14    -0.385886845012E+03   -0.70657E-07   -0.40637E-07 74580   0.106E-02
   1 F= -.38588685E+03 E0= -.38588685E+03  d E =0.000000E+00  mag=     1.5187
  in kB      -8.56959    -8.52545    -9.03342   -17.86468     0.01058    -0.36024
  largest force 10.1 meV/Å
point 22
DAV:  14    -0.385886855036E+03   -0.84474E-08   -0.43288E-07 73830   0.107E-02
   1 F= -.38588686E+03 E0= -.38588686E+03  d E =0.000000E+00  mag=     1.5300
  in kB      -8.44220    -8.25184    -9.43209   -17.84491    -0.01926    -0.36365
  largest force 10.6 meV/Å
point 23
DAV:  14    -0.385886854801E+03   -0.48443E-07   -0.76858E-08 67635   0.382E-03
   1 F= -.38588685E+03 E0= -.38588685E+03  d E =0.000000E+00  mag=     1.5301
  in kB      -8.49132    -8.30043    -9.48622   -17.84521    -0.02257    -0.36225
  largest force 8.9 meV/Å
```

The last point's cell, positions and forces are:

```
  volume of cell :      314.12
      direct lattice vectors                 reciprocal lattice vectors
     2.822786300  0.039078500  0.000004100     0.354339725 -0.005765859 -0.000061644
     0.098003300  6.022883700 -0.010318400    -0.002299036  0.166068117 -0.001585503
     0.006087400  0.176521600 18.480321900    -0.000001362  0.000092725  0.054110726

 POSITION                                       TOTAL-FORCE (eV/Angst)
 -----------------------------------------------------------------------------------
      0.74224      1.22326     13.35287        -0.001082      0.000173      0.005557
      2.23552      5.75597     10.61914         0.000122     -0.007929      0.003804
      0.69135      0.48252      7.85087        -0.000122      0.007929     -0.003804
      2.18463      5.01523      5.11714         0.001082     -0.000173     -0.005557
      0.74903      3.80235     13.11401        -0.001329     -0.002017      0.004790
      2.12744      2.12218     10.32601         0.000011      0.006789      0.001830
      0.79943      4.11631      8.14400        -0.000011     -0.006789     -0.001830
      2.17785      2.43614      5.35600         0.001329      0.002017     -0.004790
      0.72089      0.66644      5.58439        -0.000568     -0.003469      0.002213
      2.20598      5.57205     12.88562         0.000568      0.003469     -0.002213
      0.76589      3.89714     10.55108         0.000523      0.000619     -0.005623
      2.16099      2.34134      7.91893        -0.000523     -0.000619      0.005623
      2.15690      2.52431     13.18664        -0.000242     -0.001963     -0.001041
      0.72090      0.90934     10.46711        -0.001298      0.001098     -0.000688
      0.76997      3.71418      5.28337         0.000242      0.001963      0.001041
      2.20598      5.32914      8.00290         0.001298     -0.001098      0.000688
      2.21045      5.35288      2.96265        -0.007502     -0.002824      0.003887
      0.71643      0.88560     15.50736         0.007502      0.002824     -0.003887
      2.17575      2.26944      3.08426        -0.008722     -0.001191      0.000442
      0.75113      3.96904     15.38575         0.008722      0.001191     -0.000442
      0.71863      0.79502      1.01952         0.000363      0.000510     -0.001250
      2.20825      5.44347     17.45048        -0.000363     -0.000510      0.001250
      0.77531      3.74890      1.04308         0.000709      0.000687     -0.000887
      2.15157      2.48959     17.42693        -0.000709     -0.000687      0.000887
 -----------------------------------------------------------------------------------
    total drift:                                0.000000     -0.000000      0.000000
```

Strain 3 reversed is ε₆ = −3%.

```
point 1
DAV:  37    -0.385864963910E+03    0.82263E-06   -0.26081E-06 99240   0.935E-03
   1 F= -.38586496E+03 E0= -.38586496E+03  d E =0.000000E+00  mag=     1.5902
  in kB      -7.22455    -8.55161    -9.53892    25.36443    -0.19816    -1.51346
  largest force 327.0 meV/Å
point 2
DAV:  30    -0.385887030058E+03    0.62540E-06   -0.55651E-07 76080   0.754E-03
   1 F= -.38588703E+03 E0= -.38588703E+03  d E =0.000000E+00  mag=     1.5912
  in kB      -9.04697    -9.06029   -10.15001    18.06786     0.00755     0.03528
  largest force 19.0 meV/Å
point 3
DAV:  35    -0.385886816041E+03    0.94777E-06   -0.92318E-07 78135   0.802E-03
   1 F= -.38588682E+03 E0= -.38588682E+03  d E =0.000000E+00  mag=     1.5884
  in kB      -8.73102    -8.42744    -9.40596    17.62668     0.12800     0.20650
  largest force 23.9 meV/Å
point 4
DAV:  24    -0.385886995732E+03   -0.53988E-07   -0.20415E-06 81645   0.438E-02
   1 F= -.38588700E+03 E0= -.38588700E+03  d E =0.000000E+00  mag=     1.5915
  in kB      -7.50959    -7.37506    -8.49050    18.08113    -0.00201     0.02591
  largest force 17.8 meV/Å
point 5
DAV:  58    -0.385886940176E+03   -0.78500E-07   -0.96414E-06147855   0.158E-02
   1 F= -.38588694E+03 E0= -.38588694E+03  d E =0.000000E+00  mag=     1.6037
  in kB      -7.56127    -7.81109    -8.59866    17.96302     0.07025     0.09487
  largest force 5.9 meV/Å
point 6
DAV:  14    -0.385887136378E+03   -0.10620E-05   -0.10001E-05136515   0.368E-02
   1 F= -.38588714E+03 E0= -.38588714E+03  d E =0.000000E+00  mag=     1.5828
  in kB      -8.52770    -8.54727    -9.30028    17.79444     0.07115     0.10740
  largest force 19.6 meV/Å
point 7
DAV:  20    -0.385887299918E+03    0.10450E-05   -0.45473E-07 70785   0.107E-02
   1 F= -.38588730E+03 E0= -.38588730E+03  d E =0.000000E+00  mag=     1.5619
  in kB      -9.06233    -8.81602    -9.83848    17.62531     0.11872     0.15987
  largest force 35.8 meV/Å
point 8
DAV:  14    -0.385887504264E+03   -0.44413E-06   -0.14814E-06 87465   0.129E-02
   1 F= -.38588750E+03 E0= -.38588750E+03  d E =0.000000E+00  mag=     1.5391
  in kB      -8.36495    -7.96488    -9.35741    17.80025     0.05996     0.04170
  largest force 16.8 meV/Å
point 9
DAV:  14    -0.385887785921E+03   -0.41979E-06   -0.72264E-07 73365   0.160E-02
   1 F= -.38588779E+03 E0= -.38588779E+03  d E =0.000000E+00  mag=     1.5288
  in kB      -8.48326    -8.31767    -9.50381    17.77712     0.07747     0.07072
  largest force 9.0 meV/Å
point 10
DAV:  14    -0.385887763951E+03   -0.95242E-07   -0.87531E-07 80835   0.136E-02
   1 F= -.38588776E+03 E0= -.38588776E+03  d E =0.000000E+00  mag=     1.5197
  in kB      -8.44373    -8.43322    -9.20354    17.77116     0.18910     0.08692
  largest force 7.7 meV/Å
point 11
DAV:  14    -0.385887688272E+03   -0.41473E-07   -0.29397E-07 71010   0.860E-03
   1 F= -.38588769E+03 E0= -.38588769E+03  d E =0.000000E+00  mag=     1.5191
  in kB      -8.65822    -8.65165    -9.30269    17.76429     0.25350     0.08916
  largest force 6.1 meV/Å
point 12
DAV:  14    -0.385887745740E+03    0.37486E-07   -0.31207E-07 69315   0.103E-02
   1 F= -.38588775E+03 E0= -.38588775E+03  d E =0.000000E+00  mag=     1.5223
  in kB      -8.63456    -8.55935    -9.33870    17.76160     0.21888     0.07518
  largest force 18.6 meV/Å
point 13
DAV:  14    -0.385887710809E+03    0.74942E-08   -0.37095E-07 71100   0.104E-02
   1 F= -.38588771E+03 E0= -.38588771E+03  d E =0.000000E+00  mag=     1.5281
  in kB      -8.67542    -8.46517    -9.35558    17.75257     0.13118     0.04157
  largest force 15.3 meV/Å
point 14
DAV:  14    -0.385887817155E+03    0.32807E-07   -0.25116E-07 71100   0.820E-03
   1 F= -.38588782E+03 E0= -.38588782E+03  d E =0.000000E+00  mag=     1.5228
  in kB      -8.52085    -8.41911    -9.26647    17.76849     0.14566     0.05988
  largest force 11.2 meV/Å
point 15
DAV:  14    -0.385887847692E+03    0.23712E-07   -0.17854E-07 70905   0.689E-03
   1 F= -.38588785E+03 E0= -.38588785E+03  d E =0.000000E+00  mag=     1.5230
  in kB      -8.49400    -8.41353    -9.30968    17.77655     0.04664     0.05581
  largest force 5.4 meV/Å
point 16
DAV:  14    -0.385887847842E+03    0.16145E-07   -0.57246E-08 66165   0.341E-03
   1 F= -.38588785E+03 E0= -.38588785E+03  d E =0.000000E+00  mag=     1.5231
  in kB      -8.54862    -8.46723    -9.36742    17.77697     0.04696     0.05600
  largest force 6.2 meV/Å
```

The last point's cell, positions and forces are:

```
  volume of cell :      314.12
      direct lattice vectors                 reciprocal lattice vectors
     2.822884300 -0.045606500  0.000004100     0.354326189  0.004864126 -0.000061646
    -0.082679700  6.022653900 -0.010318400     0.002683091  0.166073876 -0.001585504
     0.000793400  0.176418400 18.480321900     0.000001419  0.000092725  0.054110726

 POSITION                                       TOTAL-FORCE (eV/Angst)
 -----------------------------------------------------------------------------------
      0.67635      1.20360     13.35198        -0.000263      0.000059      0.001465
      2.01690      5.69206     10.61914        -0.000087     -0.001901      0.000990
      0.72410      0.46140      7.85087         0.000087      0.001901     -0.000990
      2.06465      4.94987      5.11803         0.000263     -0.000059     -0.001465
      0.67581      3.78262     13.11626        -0.000266     -0.000879      0.002759
      2.11517      2.05945     10.32781         0.000896      0.001909      0.000454
      0.62583      4.09401      8.14220        -0.000896     -0.001909     -0.000454
      2.06519      2.37085      5.35375         0.000266      0.000879     -0.002759
      0.69526      0.64357      5.58486        -0.000858      0.000266     -0.000054
      2.04574      5.50990     12.88515         0.000858     -0.000266      0.000054
      0.65858      3.87694     10.54786        -0.000107     -0.000071     -0.000756
      2.08241      2.27652      7.92215         0.000107      0.000071      0.000756
      2.08768      2.46235     13.18648        -0.003809     -0.000666     -0.002657
      0.69616      0.88849     10.46809        -0.000361      0.000554     -0.001568
      0.65332      3.69112      5.28352         0.003809      0.000666      0.002657
      2.04484      5.26498      8.00192         0.000361     -0.000554      0.001568
      2.04780      5.28216      2.96288         0.000719      0.003345      0.001651
      0.69320      0.87131     15.50712        -0.000719     -0.003345     -0.001651
      2.07892      2.20064      3.08257        -0.002356     -0.001393      0.005602
      0.66207      3.95282     15.38744         0.002356      0.001393     -0.005602
      0.69934      0.77068      1.02009        -0.000384      0.001398     -0.001725
      2.04166      5.38279     17.44992         0.000384     -0.001398      0.001725
      0.64994      3.72557      1.04200        -0.000435      0.002569      0.001789
      2.09106      2.42789     17.42801         0.000435     -0.002569     -0.001789
 -----------------------------------------------------------------------------------
    total drift:                                0.000000     -0.000000      0.000000
```

Strain 4 is ε₁ = 2%.

```
point 1
DAV:  37    -0.385826303045E+03    0.72026E-06   -0.31189E-06107955   0.137E-02
   1 F= -.38582630E+03 E0= -.38582630E+03  d E =0.000000E+00  mag=     1.5705
  in kB     -63.86787   -29.71124   -24.53962    -0.05896     0.54473    -0.06790
  largest force 165.8 meV/Å
point 2
DAV:  35    -0.385836040706E+03    0.10429E-06   -0.11281E-06 95250   0.101E-02
   1 F= -.38583604E+03 E0= -.38583604E+03  d E =0.000000E+00  mag=     1.5495
  in kB     -59.92734   -23.54162   -21.43366    -0.04739     0.25698    -0.03325
  largest force 17.0 meV/Å
point 3
DAV:  14    -0.385836199118E+03   -0.23377E-06   -0.25998E-06 94140   0.135E-02
   1 F= -.38583620E+03 E0= -.38583620E+03  d E =0.000000E+00  mag=     1.5456
  in kB     -58.65235   -22.34032   -19.93154    -0.03407     0.37309    -0.03277
  largest force 6.9 meV/Å
point 4
DAV:  10    -0.385836287742E+03   -0.11702E-05   -0.40479E-06106875   0.350E-02
   1 F= -.38583629E+03 E0= -.38583629E+03  d E =0.000000E+00  mag=     1.5407
  in kB     -59.22913   -22.91592   -20.58136    -0.03005     0.31577    -0.03810
  largest force 3.2 meV/Å
point 5
DAV:  23    -0.385836514205E+03    0.52284E-06   -0.44003E-06120150   0.217E-02
   1 F= -.38583651E+03 E0= -.38583651E+03  d E =0.000000E+00  mag=     1.5136
  in kB     -59.07901   -22.82066   -20.47670     0.01305     0.24569    -0.04373
  largest force 9.1 meV/Å
point 6
DAV:  14    -0.385833601921E+03   -0.57696E-06   -0.31664E-06107310   0.309E-02
   1 F= -.38583360E+03 E0= -.38583360E+03  d E =0.000000E+00  mag=     1.4524
  in kB     -58.96494   -23.98697   -20.51587     0.02149    -0.15451    -0.13173
  largest force 61.1 meV/Å
point 7
DAV:  64    -0.385836313498E+03    0.29955E-07   -0.45315E-06129045   0.131E-02
   1 F= -.38583631E+03 E0= -.38583631E+03  d E =0.000000E+00  mag=     1.5352
  in kB     -60.42493   -24.14859   -21.79287    -0.02322     0.26219    -0.04324
  largest force 3.9 meV/Å
point 8
DAV:  22    -0.385836526379E+03   -0.78784E-06   -0.87320E-07 84225   0.187E-02
   1 F= -.38583653E+03 E0= -.38583653E+03  d E =0.000000E+00  mag=     1.5159
  in kB     -58.80147   -22.53821   -20.05674     0.02351     0.30177    -0.03789
  largest force 11.2 meV/Å
point 9
DAV:  14    -0.385836570617E+03   -0.46592E-06   -0.51207E-07 71280   0.113E-02
   1 F= -.38583657E+03 E0= -.38583657E+03  d E =0.000000E+00  mag=     1.5106
  in kB     -58.68420   -22.57586   -19.76356     0.01899     0.34322    -0.02815
  largest force 15.7 meV/Å
point 10
DAV:  14    -0.385836604776E+03    0.20140E-07   -0.30459E-07 70500   0.779E-03
   1 F= -.38583660E+03 E0= -.38583660E+03  d E =0.000000E+00  mag=     1.5091
  in kB     -58.71152   -22.54175   -19.85761     0.00992     0.30063    -0.03560
  largest force 6.3 meV/Å
point 11
DAV:  14    -0.385836620536E+03    0.58208E-10   -0.24157E-07 70710   0.765E-03
   1 F= -.38583662E+03 E0= -.38583662E+03  d E =0.000000E+00  mag=     1.5092
  in kB     -58.88237   -22.77890   -20.13498     0.01897     0.24927    -0.03940
  largest force 5.3 meV/Å
point 12
DAV:  14    -0.385836620231E+03   -0.66626E-07   -0.73506E-08 66090   0.288E-03
   1 F= -.38583662E+03 E0= -.38583662E+03  d E =0.000000E+00  mag=     1.5092
  in kB     -58.89482   -22.79120   -20.13941     0.01858     0.25140    -0.03698
  largest force 4.3 meV/Å
```

The last point's cell, positions and forces are:

```
  volume of cell :      320.48
      direct lattice vectors                 reciprocal lattice vectors
     2.879292000 -0.003264000  0.000004100     0.347307091 -0.000450763 -0.000061645
     0.007815000  6.022768800 -0.010318400     0.000188220  0.166033630 -0.001585504
     0.003509200  0.176470000 18.480321900     0.000000028  0.000092704  0.054110726

 POSITION                                       TOTAL-FORCE (eV/Angst)
 -----------------------------------------------------------------------------------
      0.72972      1.22570     13.38319        -0.000889      0.000210      0.001447
      2.17156      5.73126     10.62657        -0.000432     -0.002747      0.002340
      0.71905      0.46472      7.84344         0.000432      0.002747     -0.002340
      2.16089      4.97028      5.08681         0.000889     -0.000210     -0.001447
      0.73274      3.79480     13.15170        -0.000835     -0.001549      0.002890
      2.16640      2.08644     10.33903        -0.000079      0.002359      0.002220
      0.72422      4.10953      8.13098         0.000079     -0.002359     -0.002220
      2.15788      2.40118      5.31831         0.000835      0.001549     -0.002890
      0.71549      0.64709      5.56223        -0.000886     -0.001144      0.002079
      2.17513      5.54889     12.90778         0.000886      0.001144     -0.002079
      0.73000      3.89024     10.55009         0.001574      0.000389     -0.001880
      2.16061      2.30573      7.91991        -0.001574     -0.000389      0.001880
      2.17091      2.50054     13.21715         0.000202     -0.001411      0.004047
      0.72551      0.89989     10.47479         0.000331     -0.000718     -0.001594
      0.71971      3.69543      5.25285        -0.000202      0.001411     -0.004047
      2.16511      5.29608      7.99522        -0.000331      0.000718      0.001594
      2.16566      5.31365      2.93422         0.000187     -0.001093     -0.001969
      0.72496      0.88232     15.53579        -0.000187      0.001093      0.001969
      2.16117      2.23415      3.05402        -0.000278     -0.001846     -0.001706
      0.72945      3.96182     15.41599         0.000278      0.001846      0.001706
      0.72038      0.78126      1.00922        -0.000629      0.000004      0.000368
      2.17024      5.41471     17.46079         0.000629     -0.000004     -0.000368
      0.72431      3.73646      1.02924        -0.000287      0.000755     -0.000841
      2.16631      2.45951     17.44077         0.000287     -0.000755      0.000841
 -----------------------------------------------------------------------------------
    total drift:                                0.000000     -0.000000     -0.000000
```

Strain 4 reversed is ε₁ = −2%.

```
point 1
DAV:  27    -0.385820125890E+03    0.29264E-07   -0.46261E-06128880   0.157E-02
   1 F= -.38582013E+03 E0= -.38582013E+03  d E =0.000000E+00  mag=     1.5568
  in kB      54.18876    11.64834     5.51779    -0.09052    -0.95342    -0.07765
  largest force 218.9 meV/Å
point 2
DAV:  13    -0.385831801631E+03    0.10144E-05   -0.73116E-06155565   0.375E-02
   1 F= -.38583180E+03 E0= -.38583180E+03  d E =0.000000E+00  mag=     1.5615
  in kB      48.11008     4.14558     1.69110    -0.08586    -0.47539    -0.06467
  largest force 21.0 meV/Å
point 3
DAV:  11    -0.385832043564E+03   -0.84675E-06   -0.14092E-06 80700   0.157E-02
   1 F= -.38583204E+03 E0= -.38583204E+03  d E =0.000000E+00  mag=     1.5578
  in kB      48.18643     4.08027     1.62185    -0.08899    -0.42275    -0.04987
  largest force 8.6 meV/Å
point 4
DAV:  10    -0.385832118584E+03    0.59852E-07   -0.42785E-06124470   0.201E-02
   1 F= -.38583212E+03 E0= -.38583212E+03  d E =0.000000E+00  mag=     1.5568
  in kB      48.05206     3.99293     1.34123    -0.08278    -0.43922    -0.05864
  largest force 5.6 meV/Å
point 5
DAV:  14    -0.385832110301E+03   -0.94260E-07   -0.45250E-07 71100   0.142E-02
   1 F= -.38583211E+03 E0= -.38583211E+03  d E =0.000000E+00  mag=     1.5548
  in kB      47.80600     3.81545     0.86722    -0.05401    -0.48668    -0.00088
  largest force 22.2 meV/Å
point 6
DAV:  14    -0.385832166068E+03   -0.23854E-06   -0.26848E-07 71100   0.994E-03
   1 F= -.38583217E+03 E0= -.38583217E+03  d E =0.000000E+00  mag=     1.5563
  in kB      47.94792     3.92296     1.19975    -0.07453    -0.52148     0.03963
  largest force 7.3 meV/Å
point 7
DAV:  14    -0.385831977892E+03   -0.21715E-06   -0.77567E-07 71820   0.130E-02
   1 F= -.38583198E+03 E0= -.38583198E+03  d E =0.000000E+00  mag=     1.5588
  in kB      47.85769     3.94244     1.56995    -0.09425    -0.50175     0.20324
  largest force 12.1 meV/Å
point 8
DAV:  14    -0.385832164428E+03   -0.86598E-07   -0.69801E-07 71100   0.131E-02
   1 F= -.38583216E+03 E0= -.38583216E+03  d E =0.000000E+00  mag=     1.5561
  in kB      47.87934     3.86624     1.22140    -0.08963    -0.47390     0.10361
  largest force 15.2 meV/Å
point 9
DAV:  14    -0.385832121730E+03   -0.40542E-06   -0.25266E-07 71100   0.871E-03
   1 F= -.38583212E+03 E0= -.38583212E+03  d E =0.000000E+00  mag=     1.5565
  in kB      48.17342     4.16341     1.71653    -0.09037    -0.46497     0.04433
  largest force 15.0 meV/Å
point 10
DAV:  14    -0.385832216316E+03    0.25148E-06   -0.62080E-07 71100   0.138E-02
   1 F= -.38583222E+03 E0= -.38583222E+03  d E =0.000000E+00  mag=     1.5566
  in kB      48.01613     4.02493     1.36949    -0.07703    -0.51049     0.02936
  largest force 14.0 meV/Å
point 11
DAV:  14    -0.385832203243E+03   -0.24998E-06   -0.28206E-07 68505   0.801E-03
   1 F= -.38583220E+03 E0= -.38583220E+03  d E =0.000000E+00  mag=     1.5574
  in kB      47.81588     3.83341     1.31158    -0.08288    -0.47242     0.01989
  largest force 9.5 meV/Å
point 12
DAV:  35    -0.385832166273E+03   -0.11483E-05   -0.16863E-06 85740   0.222E-02
   1 F= -.38583217E+03 E0= -.38583217E+03  d E =0.000000E+00  mag=     1.5563
  in kB      47.54497     3.53144     0.77196    -0.07531    -0.51666     0.04087
  largest force 5.3 meV/Å
point 13
DAV:  14    -0.385832201329E+03   -0.10418E-06   -0.24197E-07 71100   0.946E-03
   1 F= -.38583220E+03 E0= -.38583220E+03  d E =0.000000E+00  mag=     1.5567
  in kB      47.91171     3.92249     1.31469    -0.07290    -0.50077     0.02401
  largest force 6.3 meV/Å
point 14
DAV:  14    -0.385832175409E+03   -0.17785E-06   -0.23079E-07 70980   0.794E-03
   1 F= -.38583218E+03 E0= -.38583218E+03  d E =0.000000E+00  mag=     1.5568
  in kB      48.02574     4.06433     1.48005    -0.08861    -0.43820    -0.01494
  largest force 6.6 meV/Å
point 15
DAV:  14    -0.385832209980E+03    0.11881E-06   -0.23390E-07 70755   0.834E-03
   1 F= -.38583221E+03 E0= -.38583221E+03  d E =0.000000E+00  mag=     1.5562
  in kB      47.95375     4.00193     1.28225    -0.08088    -0.46219     0.00562
  largest force 5.8 meV/Å
point 16
DAV:  14    -0.385832209835E+03    0.15782E-07   -0.66221E-08 68895   0.334E-03
   1 F= -.38583221E+03 E0= -.38583221E+03  d E =0.000000E+00  mag=     1.5561
  in kB      47.88973     3.93466     1.22037    -0.08093    -0.46360     0.00571
  largest force 5.0 meV/Å
```

The last point's cell, positions and forces are:

```
  volume of cell :      307.91
      direct lattice vectors                 reciprocal lattice vectors
     2.766378600 -0.003264000  0.000004100     0.361482889 -0.000450767 -0.000061646
     0.007508600  6.022768800 -0.010318400     0.000195902  0.166033630 -0.001585504
     0.003371600  0.176470000 18.480321900     0.000000029  0.000092704  0.054110726

 POSITION                                       TOTAL-FORCE (eV/Angst)
 -----------------------------------------------------------------------------------
      0.70553      1.20231     13.32331         0.000330      0.000429      0.001845
      2.08614      5.71620     10.61500         0.000268      0.000357     -0.000478
      0.69112      0.47978      7.85501        -0.000268     -0.000357      0.000478
      2.07173      4.99367      5.14670        -0.000330     -0.000429     -0.001845
      0.70852      3.79470     13.08281         0.000315      0.000932      0.001161
      2.08143      2.10189     10.32228         0.000164      0.000383      0.000018
      0.69583      4.09408      8.14772        -0.000164     -0.000383     -0.000018
      2.06873      2.40128      5.38720        -0.000315     -0.000932     -0.001161
      0.68247      0.66064      5.59856        -0.001533      0.000633      0.000131
      2.09479      5.53533     12.87145         0.001533     -0.000633     -0.000131
      0.70072      3.89094     10.54448         0.000278      0.001023     -0.000522
      2.07654      2.30504      7.92552        -0.000278     -0.001023      0.000522
      2.09031      2.48886     13.15458        -0.001125      0.001301      0.004686
      0.69694      0.90095     10.46520        -0.000316      0.000323     -0.000804
      0.68695      3.70712      5.31542         0.001125     -0.001301     -0.004686
      2.08032      5.29502      8.00481         0.000316     -0.000323      0.000804
      2.07991      5.32100      2.98913        -0.000028     -0.002061     -0.000377
      0.69734      0.87498     15.48088         0.000028      0.002061      0.000377
      2.07271      2.23453      3.10972         0.001100      0.002060     -0.000518
      0.70454      3.96145     15.36029        -0.001100     -0.002060      0.000518
      0.69080      0.78381      1.03002         0.000532      0.000814      0.001245
      2.08646      5.41216     17.43998        -0.000532     -0.000814     -0.001245
      0.69485      3.73765      1.05423         0.000545      0.000842      0.003629
      2.08241      2.45833     17.41578        -0.000545     -0.000842     -0.003629
 -----------------------------------------------------------------------------------
    total drift:                                0.000000      0.000000      0.000000
```

Strain 5 is ε₂ = 2%.

```
point 1
DAV:  37    -0.385845989286E+03   -0.29604E-06   -0.33187E-06114480   0.139E-02
   1 F= -.38584599E+03 E0= -.38584599E+03  d E =0.000000E+00  mag=     1.6613
  in kB     -28.82314   -51.85218   -24.34796    -0.14358     1.36479    -0.06211
  largest force 332.8 meV/Å
point 2
DAV:  16    -0.385869596982E+03    0.92154E-06   -0.72311E-07 71100   0.148E-02
   1 F= -.38586960E+03 E0= -.38586960E+03  d E =0.000000E+00  mag=     1.6290
  in kB     -21.90028   -39.11743   -21.11653    -0.09615     0.43366    -0.04189
  largest force 39.4 meV/Å
point 3
DAV:  12    -0.385870038095E+03   -0.13293E-06   -0.95944E-07 71295   0.192E-02
   1 F= -.38587004E+03 E0= -.38587004E+03  d E =0.000000E+00  mag=     1.6372
  in kB     -21.69579   -39.37177   -20.38344    -0.08582     0.67537    -0.04509
  largest force 8.4 meV/Å
point 4
DAV:  11    -0.385870079842E+03    0.23083E-06   -0.19504E-06 80025   0.163E-02
   1 F= -.38587008E+03 E0= -.38587008E+03  d E =0.000000E+00  mag=     1.6355
  in kB     -21.97154   -39.79059   -20.87562    -0.09117     0.65128    -0.03412
  largest force 10.8 meV/Å
point 5
DAV:  14    -0.385870086233E+03    0.13689E-06   -0.27872E-07 70920   0.866E-03
   1 F= -.38587009E+03 E0= -.38587009E+03  d E =0.000000E+00  mag=     1.6352
  in kB     -21.94691   -39.80423   -20.84736    -0.09444     0.63045    -0.04079
  largest force 9.3 meV/Å
point 6
DAV:  30    -0.385870652733E+03    0.31214E-07   -0.22592E-06 93030   0.195E-02
   1 F= -.38587065E+03 E0= -.38587065E+03  d E =0.000000E+00  mag=     1.5914
  in kB     -21.69937   -39.41045   -20.57765    -0.10169     0.66397    -0.04175
  largest force 18.2 meV/Å
point 7
DAV:  14    -0.385870864172E+03   -0.20802E-07   -0.11009E-06 76365   0.151E-02
   1 F= -.38587086E+03 E0= -.38587086E+03  d E =0.000000E+00  mag=     1.5807
  in kB     -21.76852   -39.71234   -20.54767    -0.11071     0.61368    -0.04454
  largest force 7.0 meV/Å
point 8
DAV:  14    -0.385870849111E+03    0.27911E-07   -0.81497E-07 74040   0.178E-02
   1 F= -.38587085E+03 E0= -.38587085E+03  d E =0.000000E+00  mag=     1.5757
  in kB     -21.86723   -39.93093   -20.54854    -0.11035     0.45971    -0.05992
  largest force 12.3 meV/Å
point 9
DAV:  16    -0.385870761071E+03   -0.13853E-06   -0.18758E-06 88965   0.113E-02
   1 F= -.38587076E+03 E0= -.38587076E+03  d E =0.000000E+00  mag=     1.5752
  in kB     -22.22370   -40.37923   -20.74858    -0.11155     0.35653    -0.06304
  largest force 19.1 meV/Å
point 10
DAV:  14    -0.385870866768E+03   -0.43770E-06   -0.45711E-07 71100   0.106E-02
   1 F= -.38587087E+03 E0= -.38587087E+03  d E =0.000000E+00  mag=     1.5792
  in kB     -21.89477   -39.91308   -20.51060    -0.10942     0.51286    -0.05037
  largest force 10.4 meV/Å
point 11
DAV:  14    -0.385870854603E+03    0.73909E-07   -0.31178E-07 71100   0.834E-03
   1 F= -.38587085E+03 E0= -.38587085E+03  d E =0.000000E+00  mag=     1.5778
  in kB     -21.84558   -39.84503   -20.64043    -0.10353     0.54223    -0.03987
  largest force 6.2 meV/Å
point 12
DAV:  14    -0.385870894066E+03   -0.30204E-06   -0.26677E-07 71100   0.928E-03
   1 F= -.38587089E+03 E0= -.38587089E+03  d E =0.000000E+00  mag=     1.5756
  in kB     -21.87852   -39.92721   -20.71878    -0.10872     0.55862    -0.06696
  largest force 7.4 meV/Å
point 13
DAV:  14    -0.385870887043E+03   -0.23878E-06   -0.39460E-07 70545   0.977E-03
   1 F= -.38587089E+03 E0= -.38587089E+03  d E =0.000000E+00  mag=     1.5772
  in kB     -21.76857   -39.82688   -20.41840    -0.10259     0.57066    -0.06737
  largest force 14.9 meV/Å
point 14
DAV:  14    -0.385870907224E+03    0.72636E-07   -0.80062E-07 69660   0.130E-02
   1 F= -.38587091E+03 E0= -.38587091E+03  d E =0.000000E+00  mag=     1.5761
  in kB     -21.93105   -39.98867   -20.69374    -0.10663     0.55335    -0.02941
  largest force 20.1 meV/Å
point 15
DAV:  28    -0.385869978875E+03   -0.65778E-06   -0.63365E-06136065   0.207E-02
   1 F= -.38586998E+03 E0= -.38586998E+03  d E =0.000000E+00  mag=     1.6322
  in kB     -22.27253   -40.31520   -20.85634    -0.10037     0.57746    -0.04249
  largest force 11.8 meV/Å
point 16
DAV:  14    -0.385869963619E+03    0.27045E-07   -0.33835E-07 71100   0.110E-02
   1 F= -.38586996E+03 E0= -.38586996E+03  d E =0.000000E+00  mag=     1.6347
  in kB     -21.90488   -39.70674   -20.62123    -0.09253     0.64886    -0.03649
  largest force 11.4 meV/Å
point 17
DAV:  14    -0.385870043596E+03   -0.21435E-07   -0.42844E-07 71100   0.974E-03
   1 F= -.38587004E+03 E0= -.38587004E+03  d E =0.000000E+00  mag=     1.6348
  in kB     -21.96881   -39.64593   -20.79387    -0.08350     0.72519     0.02392
  largest force 8.1 meV/Å
point 18
DAV:  14    -0.385869947620E+03    0.46144E-07   -0.31182E-07 70935   0.842E-03
   1 F= -.38586995E+03 E0= -.38586995E+03  d E =0.000000E+00  mag=     1.6334
  in kB     -21.95983   -39.64267   -20.84508    -0.09920     0.88737     0.03211
  largest force 5.1 meV/Å
point 19
DAV:  14    -0.385870054526E+03   -0.86657E-08   -0.22807E-07 70350   0.689E-03
   1 F= -.38587005E+03 E0= -.38587005E+03  d E =0.000000E+00  mag=     1.6333
  in kB     -21.96024   -39.69230   -20.74702    -0.09285     0.78787     0.00912
  largest force 14.0 meV/Å
point 20
DAV:  14    -0.385870036382E+03   -0.73895E-07   -0.42692E-07 71100   0.110E-02
   1 F= -.38587004E+03 E0= -.38587004E+03  d E =0.000000E+00  mag=     1.6321
  in kB     -22.12413   -39.97002   -20.90074    -0.10940     0.71766    -0.08888
  largest force 11.4 meV/Å
point 21
DAV:  14    -0.385870043618E+03   -0.24866E-06   -0.54862E-07 71130   0.107E-02
   1 F= -.38587004E+03 E0= -.38587004E+03  d E =0.000000E+00  mag=     1.6342
  in kB     -21.95345   -39.62923   -20.77463    -0.08455     0.71662     0.02293
  largest force 8.3 meV/Å
point 22
DAV:  28    -0.385870570535E+03   -0.32901E-06   -0.23133E-06102420   0.524E-02
   1 F= -.38587057E+03 E0= -.38587057E+03  d E =0.000000E+00  mag=     1.5960
  in kB     -21.77035   -39.48895   -20.73033    -0.09680     0.70862     0.02364
  largest force 13.8 meV/Å
point 23
DAV:  14    -0.385870573608E+03   -0.20512E-06   -0.50669E-08 71100   0.520E-03
   1 F= -.38587057E+03 E0= -.38587057E+03  d E =0.000000E+00  mag=     1.5956
  in kB     -21.99897   -39.71018   -20.94758    -0.09986     0.70632     0.02351
  largest force 14.6 meV/Å
point 24
DAV:  14    -0.385870573456E+03   -0.84350E-07   -0.25846E-08 70920   0.233E-03
   1 F= -.38587057E+03 E0= -.38587057E+03  d E =0.000000E+00  mag=     1.5955
  in kB     -21.94993   -39.66197   -20.89444    -0.10008     0.70721     0.02337
  largest force 14.8 meV/Å
```

The last point's cell, positions and forces are:

```
  volume of cell :      320.48
      direct lattice vectors                 reciprocal lattice vectors
     2.822835300 -0.003329300  0.000004100     0.354253232 -0.000441926 -0.000061645
     0.007661800  6.143224200 -0.010318400     0.000191986  0.162778068 -0.001585504
     0.003440400  0.179999400 18.480321900     0.000000029  0.000090886  0.054110726

 POSITION                                       TOTAL-FORCE (eV/Angst)
 -----------------------------------------------------------------------------------
      0.70936      1.25680     13.39093         0.000937      0.005601      0.012297
      2.12556      5.85708     10.64319         0.000548     -0.009280      0.006572
      0.70838      0.46281      7.82682        -0.000548      0.009280     -0.006572
      2.12458      5.06309      5.07908        -0.000937     -0.005601     -0.012297
      0.71238      3.86110     13.13907         0.001095     -0.006817      0.013091
      2.12058      2.11261     10.31713         0.000576      0.009899      0.007137
      0.71336      4.20728      8.15288        -0.000576     -0.009899     -0.007137
      2.12156      2.45879      5.33094        -0.001095      0.006817     -0.013091
      0.70731      0.65958      5.54716         0.001251      0.005730      0.009985
      2.12662      5.66032     12.92285        -0.001251     -0.005730     -0.009985
      0.71129      3.95955     10.56612         0.002873      0.001336     -0.005885
      2.12265      2.36034      7.90389        -0.002873     -0.001336      0.005885
      2.12228      2.54796     13.22409         0.000995      0.002086     -0.009679
      0.70786      0.91569     10.47609         0.000674     -0.001044     -0.008766
      0.71165      3.77194      5.24592        -0.000995     -0.002086      0.009679
      2.12608      5.40420      7.99392        -0.000674      0.001044      0.008766
      2.12172      5.43224      2.92395         0.001657      0.000683      0.005298
      0.71222      0.88765     15.54605        -0.001657     -0.000683     -0.005298
      2.11703      2.26338      3.05993         0.003152      0.000382      0.005135
      0.71690      4.05652     15.41008        -0.003152     -0.000382     -0.005135
      0.70567      0.80704      0.99899         0.000340      0.000613     -0.001594
      2.12827      5.51285     17.47102        -0.000340     -0.000613      0.001594
      0.70945      3.79842      1.04072         0.000678      0.001071     -0.002163
      2.12449      2.52148     17.42929        -0.000678     -0.001071      0.002163
 -----------------------------------------------------------------------------------
    total drift:                                0.000000     -0.000000     -0.000000
```

Strain 5 reversed is ε₂ = −2%.

```
point 1
DAV:  25    -0.385856113152E+03   -0.35275E-06   -0.53120E-06123015   0.504E-02
   1 F= -.38585611E+03 E0= -.38585611E+03  d E =0.000000E+00  mag=     1.5425
  in kB      12.64378    36.65875     6.02050    -0.15674    -1.67710    -0.08028
  largest force 359.6 meV/Å
point 2
DAV:  14    -0.385879832579E+03    0.35106E-07   -0.14104E-06 80715   0.161E-02
   1 F= -.38587983E+03 E0= -.38587983E+03  d E =0.000000E+00  mag=     1.5658
  in kB       5.49370    24.80143     2.29529    -0.20517    -0.39771    -0.07235
  largest force 29.2 meV/Å
point 3
DAV:  12    -0.385880380771E+03    0.62895E-06   -0.12160E-06 72060   0.218E-02
   1 F= -.38588038E+03 E0= -.38588038E+03  d E =0.000000E+00  mag=     1.5628
  in kB       5.37005    24.91180     2.42832    -0.15074    -0.54873    -0.03992
  largest force 14.0 meV/Å
point 4
DAV:  11    -0.385879669875E+03    0.82224E-06   -0.68436E-06142020   0.296E-02
   1 F= -.38587967E+03 E0= -.38587967E+03  d E =0.000000E+00  mag=     1.5597
  in kB       4.76640    24.46261     1.88069    -0.26519    -0.64524    -0.10714
  largest force 26.3 meV/Å
point 5
DAV:  14    -0.385880586068E+03    0.83121E-07   -0.48920E-07 71100   0.124E-02
   1 F= -.38588059E+03 E0= -.38588059E+03  d E =0.000000E+00  mag=     1.5618
  in kB       5.11748    24.60693     2.09388    -0.19721    -0.57772    -0.05081
  largest force 6.9 meV/Å
point 6
DAV:  14    -0.385880236782E+03   -0.68947E-07   -0.62325E-07 71100   0.131E-02
   1 F= -.38588024E+03 E0= -.38588024E+03  d E =0.000000E+00  mag=     1.5615
  in kB       5.16936    24.72081     1.98551    -0.25618    -0.61800     0.11591
  largest force 16.1 meV/Å
point 7
DAV:  14    -0.385880569634E+03   -0.60259E-07   -0.40170E-07 71040   0.108E-02
   1 F= -.38588057E+03 E0= -.38588057E+03  d E =0.000000E+00  mag=     1.5620
  in kB       5.21256    24.71729     2.13021    -0.21216    -0.58009     0.01834
  largest force 14.2 meV/Å
point 8
DAV:  14    -0.385880524396E+03   -0.10674E-07   -0.40992E-07 70770   0.801E-03
   1 F= -.38588052E+03 E0= -.38588052E+03  d E =0.000000E+00  mag=     1.5622
  in kB       5.25908    24.80793     2.06633    -0.21636    -0.57862    -0.04049
  largest force 12.5 meV/Å
point 9
DAV:  28    -0.385880583788E+03   -0.83671E-06   -0.67542E-07 75855   0.149E-02
   1 F= -.38588058E+03 E0= -.38588058E+03  d E =0.000000E+00  mag=     1.5626
  in kB       5.38575    24.85698     2.35415    -0.19688    -0.56963    -0.04701
  largest force 5.1 meV/Å
point 10
DAV:  14    -0.385880578456E+03    0.10382E-06   -0.34485E-07 71100   0.932E-03
   1 F= -.38588058E+03 E0= -.38588058E+03  d E =0.000000E+00  mag=     1.5624
  in kB       5.18200    24.69229     2.04655    -0.19857    -0.58165    -0.05302
  largest force 8.8 meV/Å
point 11
DAV:  14    -0.385880577170E+03    0.22686E-07   -0.28604E-07 71100   0.689E-03
   1 F= -.38588058E+03 E0= -.38588058E+03  d E =0.000000E+00  mag=     1.5624
  in kB       5.13957    24.63694     2.01400    -0.18287    -0.56757    -0.04602
  largest force 6.0 meV/Å
point 12
DAV:  14    -0.385880533660E+03   -0.10816E-06   -0.28078E-07 70950   0.872E-03
   1 F= -.38588053E+03 E0= -.38588053E+03  d E =0.000000E+00  mag=     1.5621
  in kB       5.14015    24.60494     2.05843    -0.21205    -0.64070     0.02985
  largest force 5.7 meV/Å
point 13
DAV:  14    -0.385880418521E+03   -0.53260E-07   -0.56652E-07 71070   0.919E-03
   1 F= -.38588042E+03 E0= -.38588042E+03  d E =0.000000E+00  mag=     1.5621
  in kB       5.32516    24.81882     2.23057    -0.18812    -0.72705     0.09615
  largest force 7.3 meV/Å
point 14
DAV:  14    -0.385880532959E+03   -0.42019E-07   -0.24570E-07 70920   0.838E-03
   1 F= -.38588053E+03 E0= -.38588053E+03  d E =0.000000E+00  mag=     1.5620
  in kB       5.07095    24.60064     1.95468    -0.20177    -0.66499     0.08624
  largest force 10.6 meV/Å
point 15
DAV:  14    -0.385880539067E+03    0.12384E-07   -0.40847E-07 70710   0.957E-03
   1 F= -.38588054E+03 E0= -.38588054E+03  d E =0.000000E+00  mag=     1.5621
  in kB       4.97419    24.54420     1.81990    -0.18914    -0.62223     0.04559
  largest force 9.4 meV/Å
point 16
DAV:  14    -0.385880547703E+03   -0.23691E-07   -0.25821E-07 70800   0.789E-03
   1 F= -.38588055E+03 E0= -.38588055E+03  d E =0.000000E+00  mag=     1.5622
  in kB       5.05428    24.59839     1.89440    -0.18354    -0.52573    -0.07516
  largest force 6.7 meV/Å
point 17
DAV:  14    -0.385880469443E+03    0.41968E-07   -0.40540E-07 71100   0.121E-02
   1 F= -.38588047E+03 E0= -.38588047E+03  d E =0.000000E+00  mag=     1.5625
  in kB       5.14416    24.61180     2.04873    -0.18381    -0.50218    -0.24068
  largest force 9.6 meV/Å
point 18
DAV:  28    -0.385880583798E+03   -0.84693E-06   -0.67543E-07 75855   0.149E-02
   1 F= -.38588058E+03 E0= -.38588058E+03  d E =0.000000E+00  mag=     1.5626
  in kB       5.38573    24.85696     2.35412    -0.19687    -0.56963    -0.04701
  largest force 5.1 meV/Å
point 19
DAV:  14    -0.385880578444E+03    0.11800E-06   -0.34473E-07 71100   0.934E-03
   1 F= -.38588058E+03 E0= -.38588058E+03  d E =0.000000E+00  mag=     1.5624
  in kB       5.18015    24.69044     2.04469    -0.19857    -0.58165    -0.05300
  largest force 8.8 meV/Å
point 20
DAV:  14    -0.385880576993E+03    0.15156E-07   -0.28496E-07 71100   0.689E-03
   1 F= -.38588058E+03 E0= -.38588058E+03  d E =0.000000E+00  mag=     1.5624
  in kB       5.15702    24.65500     2.03365    -0.18306    -0.56806    -0.04569
  largest force 5.2 meV/Å
point 21
DAV:  14    -0.385880585005E+03   -0.60156E-06   -0.35234E-07 71070   0.996E-03
   1 F= -.38588059E+03 E0= -.38588059E+03  d E =0.000000E+00  mag=     1.5621
  in kB       5.14545    24.63440     2.12953    -0.19662    -0.57897    -0.04535
  largest force 10.5 meV/Å
point 22
DAV:  14    -0.385880585280E+03   -0.14524E-06   -0.67578E-08 69495   0.498E-03
   1 F= -.38588059E+03 E0= -.38588059E+03  d E =0.000000E+00  mag=     1.5618
  in kB       5.22412    24.71273     2.20345    -0.19781    -0.57656    -0.04723
  largest force 5.0 meV/Å
```

The last point's cell, positions and forces are:

```
  volume of cell :      307.91
      direct lattice vectors                 reciprocal lattice vectors
     2.822835300 -0.003198700  0.000004100     0.354253232 -0.000459964 -0.000061645
     0.007661800  5.902313400 -0.010318400     0.000191983  0.169422073 -0.001585504
     0.003440400  0.172940600 18.480321900     0.000000029  0.000094596  0.054110726

 POSITION                                       TOTAL-FORCE (eV/Angst)
 -----------------------------------------------------------------------------------
      0.70971      1.16947     13.32005        -0.000399     -0.001577     -0.003554
      2.12671      5.59115     10.60199        -0.000070     -0.001013      0.000854
      0.70723      0.48090      7.86802         0.000070      0.001013     -0.000854
      2.12422      4.90259      5.14996         0.000399      0.001577      0.003554
      0.71275      3.72449     13.09218        -0.000403      0.001393      0.000345
      2.12166      2.06616     10.33256        -0.000083     -0.000089     -0.000901
      0.71227      4.00589      8.13745         0.000083      0.000089      0.000901
      2.12119      2.34757      5.37783         0.000403     -0.001393     -0.000345
      0.70726      0.65056      5.60771         0.001088     -0.001560     -0.003214
      2.12668      5.42149     12.86230        -0.001088      0.001560      0.003214
      0.71292      3.81148     10.54367        -0.001899      0.002624      0.000824
      2.12101      2.26058      7.92634         0.001899     -0.002624     -0.000824
      2.12252      2.43881     13.15671         0.002625     -0.000548     -0.001259
      0.70897      0.88076     10.46167        -0.000180      0.004306      0.002461
      0.71141      3.63325      5.31330        -0.002625      0.000548      0.001259
      2.12497      5.19129      8.00834         0.000180     -0.004306     -0.002461
      2.12379      5.20498      2.99495         0.000017     -0.001503     -0.003122
      0.71015      0.86708     15.47505        -0.000017      0.001503      0.003122
      2.11994      2.20039      3.10612        -0.000128      0.000667      0.000399
      0.71400      3.87166     15.36388         0.000128     -0.000667     -0.000399
      0.70668      0.76145      1.03788        -0.000234     -0.000777     -0.000050
      2.12725      5.31060     17.43213         0.000234      0.000777      0.000050
      0.71051      3.67120      1.04545        -0.000455      0.001227     -0.001668
      2.12343      2.40085     17.42456         0.000455     -0.001227      0.001668
 -----------------------------------------------------------------------------------
    total drift:                                0.000000      0.000000      0.000000
```

Strain 6 is ε₃ = 2%.

```
point 1
DAV:  28    -0.385875011925E+03   -0.53034E-06   -0.27851E-06116280   0.112E-02
   1 F= -.38587501E+03 E0= -.38587501E+03  d E =0.000000E+00  mag=     1.5469
  in kB     -23.63249   -25.14545   -37.62173    -0.13204     1.06725    -0.05601
  largest force 197.4 meV/Å
point 2
DAV:  28    -0.385901378104E+03    0.19261E-06   -0.32544E-06130110   0.103E-02
   1 F= -.38590138E+03 E0= -.38590138E+03  d E =0.000000E+00  mag=     1.5271
  in kB     -20.65694   -22.36641   -24.84836    -0.08349     1.13160    -0.06514
  largest force 34.5 meV/Å
point 3
DAV:  32    -0.385902786403E+03   -0.42139E-06   -0.36739E-06113565   0.273E-02
   1 F= -.38590279E+03 E0= -.38590279E+03  d E =0.000000E+00  mag=     1.4680
  in kB     -16.75443   -18.04151   -21.36319    -0.04029     1.07162    -0.01079
  largest force 20.4 meV/Å
point 4
DAV:  11    -0.385903028192E+03    0.10534E-05   -0.19977E-06 80250   0.259E-02
   1 F= -.38590303E+03 E0= -.38590303E+03  d E =0.000000E+00  mag=     1.4479
  in kB     -18.51274   -20.10095   -22.94893    -0.04220     1.02743    -0.04207
  largest force 23.2 meV/Å
point 5
DAV:  14    -0.385903285767E+03   -0.10894E-06   -0.34349E-07 70920   0.108E-02
   1 F= -.38590329E+03 E0= -.38590329E+03  d E =0.000000E+00  mag=     1.4520
  in kB     -18.93475   -20.56166   -23.28768    -0.04419     1.10062    -0.03411
  largest force 8.9 meV/Å
point 6
DAV:  14    -0.385903180547E+03    0.90855E-07   -0.30358E-07 71070   0.787E-03
   1 F= -.38590318E+03 E0= -.38590318E+03  d E =0.000000E+00  mag=     1.4560
  in kB     -18.87692   -20.55966   -22.92516    -0.04498     1.11077    -0.05313
  largest force 8.8 meV/Å
point 7
DAV:  38    -0.385903286872E+03   -0.10461E-05   -0.45228E-07 77940   0.287E-02
   1 F= -.38590329E+03 E0= -.38590329E+03  d E =0.000000E+00  mag=     1.4519
  in kB     -18.83040   -20.50976   -23.19363    -0.04652     1.09401    -0.03347
  largest force 7.3 meV/Å
point 8
DAV:  14    -0.385903324316E+03    0.10832E-06   -0.24442E-07 71100   0.729E-03
   1 F= -.38590332E+03 E0= -.38590332E+03  d E =0.000000E+00  mag=     1.4501
  in kB     -18.96330   -20.59676   -23.18434    -0.04404     1.06726    -0.03726
  largest force 3.7 meV/Å
point 9
DAV:  14    -0.385903319056E+03    0.46093E-07   -0.19216E-07 70935   0.672E-03
   1 F= -.38590332E+03 E0= -.38590332E+03  d E =0.000000E+00  mag=     1.4506
  in kB     -18.98378   -20.64975   -23.08474    -0.04534     1.07334    -0.04165
  largest force 3.8 meV/Å
point 10
DAV:  14    -0.385903315570E+03    0.55421E-07   -0.28162E-07 69585   0.751E-03
   1 F= -.38590332E+03 E0= -.38590332E+03  d E =0.000000E+00  mag=     1.4512
  in kB     -18.89216   -20.53533   -23.06464    -0.04339     1.09650    -0.04082
  largest force 5.5 meV/Å
point 11
DAV:  51    -0.385902916778E+03    0.95697E-06   -0.16857E-06108810   0.953E-03
   1 F= -.38590292E+03 E0= -.38590292E+03  d E =0.000000E+00  mag=     1.4732
  in kB     -25.18008   -27.68746   -29.82731    -0.07947     1.05610    -0.03954
  largest force 12.9 meV/Å
point 12
DAV:  14    -0.385903194388E+03   -0.20291E-06   -0.12981E-06 88245   0.122E-02
   1 F= -.38590319E+03 E0= -.38590319E+03  d E =0.000000E+00  mag=     1.4591
  in kB     -19.04437   -20.63813   -23.57005    -0.03677     1.06287    -0.02943
  largest force 10.4 meV/Å
point 13
DAV:  14    -0.385903275873E+03    0.16269E-07   -0.26647E-07 70800   0.812E-03
   1 F= -.38590328E+03 E0= -.38590328E+03  d E =0.000000E+00  mag=     1.4547
  in kB     -19.04607   -20.66563   -23.46991    -0.04007     1.05288    -0.05235
  largest force 6.5 meV/Å
point 14
DAV:  14    -0.385903176703E+03   -0.69864E-07   -0.88302E-07 78060   0.141E-02
   1 F= -.38590318E+03 E0= -.38590318E+03  d E =0.000000E+00  mag=     1.4404
  in kB     -18.80998   -20.50659   -22.86397    -0.05093     1.00034     0.04888
  largest force 11.6 meV/Å
point 15
DAV:  14    -0.385903332372E+03   -0.10207E-06   -0.51811E-07 75615   0.115E-02
   1 F= -.38590333E+03 E0= -.38590333E+03  d E =0.000000E+00  mag=     1.4510
  in kB     -19.08184   -20.72138   -23.36758    -0.04569     1.02681    -0.00163
  largest force 7.6 meV/Å
point 16
DAV:  39    -0.385903284671E+03    0.51376E-06   -0.96161E-07 84675   0.376E-02
   1 F= -.38590328E+03 E0= -.38590328E+03  d E =0.000000E+00  mag=     1.4527
  in kB     -19.24764   -20.90177   -23.69078    -0.04833     1.04026    -0.05216
  largest force 8.4 meV/Å
point 17
DAV:  14    -0.385903285656E+03   -0.26458E-06   -0.29307E-07 71100   0.908E-03
   1 F= -.38590329E+03 E0= -.38590329E+03  d E =0.000000E+00  mag=     1.4492
  in kB     -18.80528   -20.43990   -23.00630    -0.04581     1.05773    -0.00080
  largest force 8.9 meV/Å
point 18
DAV:  39    -0.385903284659E+03    0.51137E-06   -0.96847E-07 84960   0.378E-02
   1 F= -.38590328E+03 E0= -.38590328E+03  d E =0.000000E+00  mag=     1.4527
  in kB     -19.24768   -20.90181   -23.69081    -0.04833     1.04026    -0.05217
  largest force 8.4 meV/Å
point 19
DAV:  14    -0.385903286086E+03   -0.28100E-06   -0.29420E-07 71100   0.893E-03
   1 F= -.38590329E+03 E0= -.38590329E+03  d E =0.000000E+00  mag=     1.4492
  in kB     -18.80475   -20.43919   -23.00730    -0.04630     1.05790    -0.00065
  largest force 8.8 meV/Å
point 20
DAV:  14    -0.385903274986E+03   -0.58564E-07   -0.31636E-07 70950   0.901E-03
   1 F= -.38590327E+03 E0= -.38590327E+03  d E =0.000000E+00  mag=     1.4450
  in kB     -18.75782   -20.40733   -22.79986    -0.05084     1.10431    -0.01251
  largest force 6.9 meV/Å
point 21
DAV:  14    -0.385903280404E+03    0.53253E-07   -0.31734E-07 70410   0.995E-03
   1 F= -.38590328E+03 E0= -.38590328E+03  d E =0.000000E+00  mag=     1.4491
  in kB     -19.02195   -20.64071   -23.21932    -0.04709     1.17013    -0.00875
  largest force 10.5 meV/Å
point 22
DAV:  14    -0.385903258758E+03    0.26506E-07   -0.41908E-07 70965   0.951E-03
   1 F= -.38590326E+03 E0= -.38590326E+03  d E =0.000000E+00  mag=     1.4526
  in kB     -19.05440   -20.68212   -23.31250    -0.04319     1.20634    -0.01026
  largest force 7.7 meV/Å
point 23
DAV:  14    -0.385903275023E+03   -0.12820E-06   -0.37880E-07 71640   0.100E-02
   1 F= -.38590328E+03 E0= -.38590328E+03  d E =0.000000E+00  mag=     1.4450
  in kB     -18.77159   -20.42167   -22.81555    -0.05073     1.10597    -0.01289
  largest force 7.5 meV/Å
point 24
DAV:  14    -0.385903275208E+03    0.44529E-08   -0.46337E-08 67515   0.387E-03
   1 F= -.38590328E+03 E0= -.38590328E+03  d E =0.000000E+00  mag=     1.4450
  in kB     -18.85463   -20.50416   -22.90363    -0.05087     1.09957    -0.01334
  largest force 8.6 meV/Å
```

The last point's cell, positions and forces are:

```
  volume of cell :      320.48
      direct lattice vectors                 reciprocal lattice vectors
     2.822835300 -0.003264000  0.000004200     0.354253232 -0.000450765 -0.000060437
     0.007661800  6.022768800 -0.010524800     0.000191984  0.166033630 -0.001554415
     0.003440400  0.176470000 18.849928300     0.000000028  0.000092704  0.053049732

 POSITION                                       TOTAL-FORCE (eV/Angst)
 -----------------------------------------------------------------------------------
      0.70863      1.22320     13.68793         0.000654     -0.003815     -0.002693
      2.12574      5.72574     10.87849         0.000616      0.005014     -0.003917
      0.70820      0.47024      7.96092        -0.000616     -0.005014      0.003917
      2.12531      4.97277      5.15148        -0.000654      0.003815      0.002693
      0.71166      3.80131     13.46071         0.000909      0.004345     -0.003527
      2.12079      2.08805     10.51293         0.000152     -0.005059     -0.002610
      0.71315      4.10792      8.32648        -0.000152      0.005059      0.002610
      2.12228      2.39466      5.37870        -0.000909     -0.004345      0.003527
      0.70836      0.64437      5.67674        -0.001292      0.000728     -0.001080
      2.12558      5.55160     13.16267         0.001292     -0.000728      0.001080
      0.71182      3.89063     10.74132         0.000505     -0.000664      0.002134
      2.12212      2.30534      8.09808        -0.000505      0.000664     -0.002134
      2.12156      2.50454     13.52936         0.001815     -0.000665      0.001726
      0.70803      0.89847     10.69178         0.000523      0.001278      0.003099
      0.71237      3.69144      5.31005        -0.001815      0.000665     -0.001726
      2.12591      5.29751      8.14762        -0.000523     -0.001278     -0.003099
      2.12279      5.31137      2.98948         0.001186     -0.005186      0.002635
      0.71114      0.88461     15.84992        -0.001186      0.005186     -0.002635
      2.11924      2.22334      3.10206         0.001376      0.005940      0.006087
      0.71469      3.97263     15.73735        -0.001376     -0.005940     -0.006087
      0.70642      0.77557      1.03085         0.000007      0.002734     -0.004613
      2.12752      5.42040     17.80856        -0.000007     -0.002734      0.004613
      0.71013      3.73548      1.04853         0.000078      0.003452     -0.001154
      2.12381      2.46050     17.79088        -0.000078     -0.003452      0.001154
 -----------------------------------------------------------------------------------
    total drift:                                0.000000      0.000000     -0.000000
```

Strain 6 reversed is ε₃ = −2%.

```
point 1
DAV:  38    -0.385884370124E+03   -0.36490E-06   -0.17676E-06 85260   0.474E-02
   1 F= -.38588437E+03 E0= -.38588437E+03  d E =0.000000E+00  mag=     1.5614
  in kB       5.95599     5.33117    23.32710    -0.11230    -1.48672    -0.09132
  largest force 252.5 meV/Å
point 2
DAV:  13    -0.385910978524E+03    0.80743E-06   -0.90145E-06150375   0.379E-02
   1 F= -.38591098E+03 E0= -.38591098E+03  d E =0.000000E+00  mag=     1.5495
  in kB       3.06552     1.72975     9.62733    -0.09098    -1.34834    -0.05247
  largest force 24.6 meV/Å
point 3
DAV:  10    -0.385911164776E+03   -0.15483E-06   -0.76274E-06147645   0.378E-02
   1 F= -.38591116E+03 E0= -.38591116E+03  d E =0.000000E+00  mag=     1.5626
  in kB       2.89202     1.60719     9.56328    -0.10194    -1.25377    -0.06731
  largest force 10.4 meV/Å
point 4
DAV:  14    -0.385911156616E+03   -0.42847E-06   -0.63157E-06133965   0.442E-02
   1 F= -.38591116E+03 E0= -.38591116E+03  d E =0.000000E+00  mag=     1.5732
  in kB       2.95566     1.61684     9.57242    -0.09343    -1.20814    -0.08399
  largest force 7.9 meV/Å
point 5
DAV:  32    -0.385911134620E+03   -0.99027E-06   -0.12116E-06 82050   0.193E-02
   1 F= -.38591113E+03 E0= -.38591113E+03  d E =0.000000E+00  mag=     1.5848
  in kB       3.25483     1.62728     9.79503    -0.08194    -1.17572    -0.07768
  largest force 8.2 meV/Å
point 6
DAV:  14    -0.385911124952E+03    0.15330E-07   -0.44264E-07 71085   0.105E-02
   1 F= -.38591112E+03 E0= -.38591112E+03  d E =0.000000E+00  mag=     1.5842
  in kB       2.91412     1.42962     9.34614    -0.11303    -1.20118    -0.06957
  largest force 12.6 meV/Å
point 7
DAV:  14    -0.385911052762E+03   -0.16444E-08   -0.36093E-07 71130   0.923E-03
   1 F= -.38591105E+03 E0= -.38591105E+03  d E =0.000000E+00  mag=     1.5849
  in kB       2.86669     1.43832     9.23080    -0.12351    -1.22121     0.08363
  largest force 8.3 meV/Å
point 8
DAV:  14    -0.385911139304E+03   -0.90309E-07   -0.26598E-07 70965   0.815E-03
   1 F= -.38591114E+03 E0= -.38591114E+03  d E =0.000000E+00  mag=     1.5849
  in kB       2.91959     1.41962     9.38738    -0.13166    -1.19849    -0.01032
  largest force 15.6 meV/Å
point 9
DAV:  14    -0.385911187517E+03   -0.25000E-07   -0.22284E-07 70515   0.805E-03
   1 F= -.38591119E+03 E0= -.38591119E+03  d E =0.000000E+00  mag=     1.5847
  in kB       2.94760     1.42327     9.42662    -0.12540    -1.18857    -0.03399
  largest force 8.3 meV/Å
point 10
DAV:  14    -0.385911196635E+03   -0.12667E-07   -0.23644E-07 69795   0.684E-03
   1 F= -.38591120E+03 E0= -.38591120E+03  d E =0.000000E+00  mag=     1.5840
  in kB       3.04556     1.54307     9.45885    -0.10735    -1.18589    -0.09672
  largest force 4.0 meV/Å
point 11
DAV:  14    -0.385911197272E+03   -0.46966E-07   -0.37326E-08 67710   0.268E-03
   1 F= -.38591120E+03 E0= -.38591120E+03  d E =0.000000E+00  mag=     1.5839
  in kB       2.92141     1.42441     9.33181    -0.10819    -1.18593    -0.09686
  largest force 3.3 meV/Å
point 12
DAV:  14    -0.385911197360E+03    0.31796E-08   -0.20328E-08 67020   0.196E-03
   1 F= -.38591120E+03 E0= -.38591120E+03  d E =0.000000E+00  mag=     1.5838
  in kB       2.95576     1.46106     9.36868    -0.10831    -1.18576    -0.09686
  largest force 3.0 meV/Å
```

The last point's cell, positions and forces are:

```
  volume of cell :      307.91
      direct lattice vectors                 reciprocal lattice vectors
     2.822835300 -0.003264000  0.000004000     0.354253232 -0.000450765 -0.000062903
     0.007661800  6.022768800 -0.010112000     0.000191984  0.166033630 -0.001617861
     0.003440400  0.176470000 18.110715500     0.000000029  0.000092704  0.055215027

 POSITION                                       TOTAL-FORCE (eV/Angst)
 -----------------------------------------------------------------------------------
      0.71006      1.19906     13.02470         0.000089     -0.000226      0.000327
      2.12691      5.71863     10.38009        -0.000538     -0.000316      0.000022
      0.70703      0.47734      7.72052         0.000538      0.000316     -0.000022
      2.12388      4.99692      5.07591        -0.000089      0.000226     -0.000327
      0.71311      3.78426     12.80730        -0.000054      0.000303      0.000427
      2.12193      2.09644     10.15453        -0.000537      0.000029     -0.000161
      0.71201      4.09953      7.94608         0.000537     -0.000029      0.000161
      2.12083      2.41172      5.29331         0.000054     -0.000303     -0.000427
      0.70725      0.67085      5.47080        -0.000421     -0.000161      0.000395
      2.12668      5.52512     12.62980         0.000421      0.000161     -0.000395
      0.71280      3.89141     10.33645        -0.000169     -0.000102     -0.000036
      2.12114      2.30457      7.76416         0.000169      0.000102      0.000036
      2.12303      2.48051     12.86064        -0.001356      0.000348     -0.001467
      0.70923      0.89862     10.26254        -0.001538      0.000705      0.000791
      0.71090      3.71547      5.23997         0.001356     -0.000348      0.001467
      2.12471      5.29736      7.83807         0.001538     -0.000705     -0.000791
      2.12548      5.31816      2.92817        -0.002553      0.001274      0.001029
      0.70845      0.87781     15.17244         0.002553     -0.001274     -0.001029
      2.12028      2.24110      3.04400        -0.000256     -0.000124     -0.000731
      0.71366      3.95488     15.05661         0.000256      0.000124      0.000731
      0.70672      0.78468      1.00611         0.001257     -0.000159     -0.000708
      2.12722      5.41129     17.09450        -0.001257      0.000159      0.000708
      0.71056      3.73887      1.02908         0.000868      0.000028     -0.000254
      2.12338      2.45710     17.07153        -0.000868     -0.000028      0.000254
 -----------------------------------------------------------------------------------
    total drift:                                0.000000      0.000000      0.000000
```

### From the stresses to their changes

With a finite basis, VASP's normal stresses carry an offset, which its energies don't, and which falls as one over the volume. It can be read from any strain that changes the volume, provided that both its cells settled and stayed in the same state. Between the two signs, Simpson's rule gives the work per volume as (σ₊ + 4σ₀ + σ₋)·ε/3, and the excess of that over the rise in energy per volume, divided by the change in relative volume, is the offset.

| strain | work (MPa) | rise in energy (MPa) | change in relative volume | offset (GPa) |
| --- | --- | --- | --- | --- |
| 4 | 33.55 | -2.25 | 0.040 | 0.895 |
| 5 | 38.73 | 5.11 | 0.040 | 0.841 |
| 6 | 36.58 | 4.04 | 0.040 | 0.813 |

Their median, 0.841 GPa, times the unstrained volume over the cell's own, is taken off every normal stress from here on. The values span 0.082 GPa. That leaves the unstrained cell with a stress of 0.143 0.238 0.193 0.011 0.007 0.013 GPa.

Strain 1. Less the offset, the relaxed stress is 0.054 0.171 -0.033 0.885 0.009 0.011 GPa, and the opposite strain's 0.511 0.733 0.652 -0.906 0.008 0.014. Half their difference is -0.229 -0.281 -0.342 0.896 0.000 -0.001 GPa. From the first points, with the atoms clamped, it is -0.086 -0.214 -0.179 1.177 0.000 -0.001 GPa. The atoms relaxed away from where the strain put them. Taking half the difference between the two signs, the root mean square and the largest shift of each element are, in mÅ: O 16.2 and 20.7; Na 8.8 and 11.7; Cu 9.2 and 9.7; Ag 45.7 and 47.1; Au 9.9 and 10.0.

Strain 2. Less the offset, the relaxed stress is 0.179 0.211 0.128 0.004 0.730 0.019 GPa, and the opposite strain's 0.198 0.222 0.148 0.003 -0.701 -0.008. Half their difference is -0.009 -0.006 -0.010 0.000 0.716 0.014 GPa. From the first points, with the atoms clamped, it is -0.029 -0.032 -0.026 0.000 0.898 -0.132 GPa. The atoms relaxed away from where the strain put them. Taking half the difference between the two signs, the root mean square and the largest shift of each element are, in mÅ: O 9.1 and 13.9; Na 14.9 and 20.9; Cu 9.1 and 12.3; Ag 45.4 and 56.6; Au 9.7 and 12.2.

Strain 3. Less the offset, the relaxed stress is 0.008 -0.011 0.108 0.002 0.036 1.785 GPa, and the opposite strain's 0.014 0.006 0.096 -0.005 -0.006 -1.778. Half their difference is -0.003 -0.008 0.006 0.003 0.021 1.781 GPa. From the first points, with the atoms clamped, it is 0.004 0.013 0.007 -0.002 -0.144 2.542 GPa. The atoms relaxed away from where the strain put them. Taking half the difference between the two signs, the root mean square and the largest shift of each element are, in mÅ: O 21.3 and 25.3; Na 4.2 and 5.0; Cu 2.3 and 2.9; Ag 11.0 and 15.1; Au 5.1 and 6.7.

Strain 4. Less the offset, the relaxed stress is 5.065 1.455 1.190 -0.025 0.004 -0.002 GPa, and the opposite strain's -5.647 -1.251 -0.980 0.046 -0.001 0.008. Half their difference is 5.356 1.353 1.085 -0.036 0.002 -0.005 GPa. From the first points, with the atoms clamped, it is 5.920 2.085 1.520 -0.075 0.000 -0.002 GPa. The atoms relaxed away from where the strain put them. Taking half the difference between the two signs, the root mean square and the largest shift of each element are, in mÅ: O 24.7 and 34.5; Na 14.0 and 19.5; Cu 22.8 and 31.9; Ag 27.8 and 27.9; Au 11.6 and 12.5.

Strain 5. Less the offset, the relaxed stress is 1.371 3.142 1.265 -0.071 -0.002 0.010 GPa, and the opposite strain's -1.380 -3.329 -1.078 0.058 0.005 0.020. Half their difference is 1.376 3.236 1.172 -0.064 -0.004 -0.005 GPa. From the first points, with the atoms clamped, it is 2.090 4.442 1.535 -0.152 -0.001 -0.001 GPa. The atoms relaxed away from where the strain put them. Taking half the difference between the two signs, the root mean square and the largest shift of each element are, in mÅ: O 29.2 and 40.4; Na 23.8 and 31.5; Cu 24.6 and 34.0; Ag 31.8 and 36.3; Au 16.7 and 20.7.

Strain 6. Less the offset, the relaxed stress is 1.061 1.226 1.466 -0.110 0.001 0.005 GPa, and the opposite strain's -1.153 -1.004 -1.795 0.119 0.010 0.011. Half their difference is 1.107 1.115 1.630 -0.114 -0.004 -0.003 GPa. From the first points, with the atoms clamped, it is 1.496 1.541 3.064 -0.128 -0.002 0.001 GPa. The atoms relaxed away from where the strain put them. Taking half the difference between the two signs, the root mean square and the largest shift of each element are, in mÅ: O 51.6 and 65.7; Na 12.7 and 15.8; Cu 50.8 and 71.7; Ag 31.4 and 33.8; Au 10.3 and 11.2.

### Checks

The energies give a second estimate of each strain's stiffness, ε·Cε/|ε|², which owes nothing to the stresses. It can be much noisier, since the number of plane waves changes in steps with the cell, and so is only a check against gross errors. The sag is the work done on a cell, by the trapezoid rule, less its rise in energy, as a mean over the two signs. It is near zero if the response is linear, and large if the atoms or electrons fell into another state.

| strain | stiffness from the stresses (GPa) | from the energies (GPa) | mean sag (meV/atom) | largest shift of an atom (mÅ) | largest stress that the fit misses (GPa) |
| --- | --- | --- | --- | --- | --- |
| 1 | 29.9 | 29.8 | 0.001 | 47.7 | 0.057 |
| 2 | 23.9 | 24.2 | -0.012 | 58.5 | 0.004 |
| 3 | 59.4 | 58.6 | 0.027 | 26.0 | 0.004 |
| 4 | 267.8 | 266.9 | 0.015 | 35.8 | 0.081 |
| 5 | 161.8 | 161.9 | -0.003 | 43.7 | 0.085 |
| 6 | 81.5 | 81.2 | 0.005 | 82.3 | 0.079 |

To test the strain's size, strain 3 was repeated at half of it.

For ε₆ = 1.5%, the points were:

```
point 1
DAV:  28    -0.385920309017E+03   -0.54014E-06   -0.60109E-06124950   0.230E-02
   1 F= -.38592031E+03 E0= -.38592031E+03  d E =0.000000E+00  mag=     1.5780
  in kB      -8.95837   -10.03158    -9.91061   -12.63618    -0.09594     0.64526
  largest force 161.1 meV/Å
point 2
DAV:  10    -0.385925720518E+03   -0.69099E-06   -0.24955E-06 89100   0.267E-02
   1 F= -.38592572E+03 E0= -.38592572E+03  d E =0.000000E+00  mag=     1.5786
  in kB      -9.55994   -10.28924   -10.23774    -9.09973    -0.02185    -0.09509
  largest force 8.6 meV/Å
point 3
DAV:  11    -0.385925447132E+03   -0.41826E-06   -0.45475E-06121590   0.299E-02
   1 F= -.38592545E+03 E0= -.38592545E+03  d E =0.000000E+00  mag=     1.5773
  in kB      -9.58301   -10.38756   -10.22594    -8.92206    -0.02032    -0.07321
  largest force 10.3 meV/Å
point 4
DAV:  11    -0.385925748117E+03    0.13901E-06   -0.73754E-07 74025   0.151E-02
   1 F= -.38592575E+03 E0= -.38592575E+03  d E =0.000000E+00  mag=     1.5768
  in kB      -9.52770   -10.31637   -10.18486    -9.03347    -0.01968    -0.09855
  largest force 8.0 meV/Å
point 5
DAV:  33    -0.385925745178E+03   -0.35852E-06   -0.30606E-06102420   0.104E-02
   1 F= -.38592575E+03 E0= -.38592575E+03  d E =0.000000E+00  mag=     1.5778
  in kB      -9.51840   -10.30900   -10.17160    -9.02523    -0.01761    -0.10218
  largest force 3.1 meV/Å
point 6
DAV:  14    -0.385925746869E+03   -0.83033E-07   -0.14383E-07 71100   0.652E-03
   1 F= -.38592575E+03 E0= -.38592575E+03  d E =0.000000E+00  mag=     1.5768
  in kB      -9.44270   -10.23052   -10.09197    -9.00473    -0.00194    -0.11317
  largest force 3.3 meV/Å
point 7
DAV:  14    -0.385924225271E+03   -0.58960E-06   -0.29636E-06 97425   0.171E-02
   1 F= -.38592423E+03 E0= -.38592423E+03  d E =0.000000E+00  mag=     1.5739
  in kB      -9.26714    -9.94135    -9.84614    -8.69379     0.23048    -0.30599
  largest force 13.5 meV/Å
point 8
DAV:  16    -0.385925674956E+03   -0.15510E-06   -0.23773E-06107505   0.130E-02
   1 F= -.38592567E+03 E0= -.38592567E+03  d E =0.000000E+00  mag=     1.5749
  in kB      -9.43805   -10.19676   -10.08404    -8.96081     0.04383    -0.14032
  largest force 4.4 meV/Å
point 9
DAV:  14    -0.385925717915E+03   -0.98022E-07   -0.17424E-07 70755   0.605E-03
   1 F= -.38592572E+03 E0= -.38592572E+03  d E =0.000000E+00  mag=     1.5749
  in kB      -9.44030   -10.21741   -10.06572    -8.98241     0.02472    -0.13427
  largest force 10.6 meV/Å
point 10
DAV:  14    -0.385925291873E+03   -0.22562E-06   -0.12023E-06 75810   0.122E-02
   1 F= -.38592529E+03 E0= -.38592529E+03  d E =0.000000E+00  mag=     1.5762
  in kB      -9.37215   -10.14757    -9.86586    -9.09337    -0.07046    -0.08309
  largest force 9.5 meV/Å
point 11
DAV:  14    -0.385925740611E+03    0.11473E-06   -0.47613E-07 71430   0.917E-03
   1 F= -.38592574E+03 E0= -.38592574E+03  d E =0.000000E+00  mag=     1.5757
  in kB      -9.38571   -10.16403    -9.98552    -9.01995    -0.01054    -0.11728
  largest force 14.6 meV/Å
point 12
DAV:  14    -0.385925743908E+03   -0.22148E-07   -0.13313E-07 70125   0.589E-03
   1 F= -.38592574E+03 E0= -.38592574E+03  d E =0.000000E+00  mag=     1.5753
  in kB      -9.42564   -10.20072   -10.03654    -9.00112     0.00652    -0.12253
  largest force 3.0 meV/Å
point 13
DAV:  33    -0.385925740093E+03   -0.67949E-06   -0.36029E-06105765   0.112E-02
   1 F= -.38592574E+03 E0= -.38592574E+03  d E =0.000000E+00  mag=     1.5775
  in kB      -9.49239   -10.26864   -10.10639    -8.99364     0.00589    -0.12260
  largest force 1.9 meV/Å
point 14
DAV:  14    -0.385925741712E+03    0.17324E-07   -0.74290E-08 71100   0.328E-03
   1 F= -.38592574E+03 E0= -.38592574E+03  d E =0.000000E+00  mag=     1.5769
  in kB      -9.38030   -10.15838    -9.98856    -8.99863     0.00737    -0.12277
  largest force 2.9 meV/Å
point 15
DAV:  14    -0.385925742352E+03   -0.82218E-08   -0.34527E-08 70665   0.376E-03
   1 F= -.38592574E+03 E0= -.38592574E+03  d E =0.000000E+00  mag=     1.5765
  in kB      -9.43663   -10.21438   -10.04787    -8.99983     0.00673    -0.12274
  largest force 2.2 meV/Å
```

For ε₆ = −1.5%, the points were:

```
point 1
DAV:  28    -0.385920544114E+03    0.31250E-06   -0.48641E-06116565   0.261E-02
   1 F= -.38592054E+03 E0= -.38592054E+03  d E =0.000000E+00  mag=     1.5778
  in kB      -8.88852    -9.97460    -9.81450    12.55811    -0.10375    -0.79041
  largest force 163.6 meV/Å
point 2
DAV:  12    -0.385926133371E+03   -0.51808E-06   -0.35078E-06113520   0.229E-02
   1 F= -.38592613E+03 E0= -.38592613E+03  d E =0.000000E+00  mag=     1.5781
  in kB      -9.43381   -10.16438   -10.07559     8.96864    -0.02592    -0.00705
  largest force 10.5 meV/Å
point 3
DAV:  11    -0.385926010194E+03   -0.93301E-06   -0.81066E-06136935   0.220E-02
   1 F= -.38592601E+03 E0= -.38592601E+03  d E =0.000000E+00  mag=     1.5773
  in kB      -9.54205   -10.29054   -10.11781     8.70399     0.06676     0.15186
  largest force 26.6 meV/Å
point 4
DAV:  11    -0.385926147089E+03   -0.48827E-06   -0.20054E-06 90690   0.266E-02
   1 F= -.38592615E+03 E0= -.38592615E+03  d E =0.000000E+00  mag=     1.5767
  in kB      -9.64785   -10.41789   -10.25181     8.81295     0.02461     0.03380
  largest force 18.1 meV/Å
point 5
DAV:  14    -0.385926044380E+03   -0.19223E-07   -0.13424E-07 70455   0.574E-03
   1 F= -.38592604E+03 E0= -.38592604E+03  d E =0.000000E+00  mag=     1.5752
  in kB      -9.54455   -10.36716   -10.08671     8.56047     0.07182     0.11670
  largest force 19.5 meV/Å
point 6
DAV:  14    -0.385926099491E+03   -0.78362E-08   -0.26697E-07 71010   0.838E-03
   1 F= -.38592610E+03 E0= -.38592610E+03  d E =0.000000E+00  mag=     1.5749
  in kB      -9.45134   -10.23711   -10.04129     8.72728     0.01337     0.11420
  largest force 11.8 meV/Å
point 7
DAV:  14    -0.385926122692E+03   -0.12367E-06   -0.16719E-07 71040   0.718E-03
   1 F= -.38592612E+03 E0= -.38592612E+03  d E =0.000000E+00  mag=     1.5742
  in kB      -9.54591   -10.33244   -10.13611     8.73882     0.04411     0.10950
  largest force 7.3 meV/Å
point 8
DAV:  14    -0.385926149876E+03   -0.66291E-07   -0.24773E-07 69165   0.777E-03
   1 F= -.38592615E+03 E0= -.38592615E+03  d E =0.000000E+00  mag=     1.5739
  in kB      -9.50929   -10.27917   -10.09774     8.81239    -0.02884     0.07709
  largest force 6.4 meV/Å
point 9
DAV:  30    -0.385926138246E+03   -0.71810E-06   -0.96525E-07 74355   0.183E-02
   1 F= -.38592614E+03 E0= -.38592614E+03  d E =0.000000E+00  mag=     1.5787
  in kB      -9.06554    -9.85078    -9.62185     8.79304    -0.01930     0.07623
  largest force 4.6 meV/Å
point 10
DAV:  14    -0.385926120788E+03   -0.14577E-06   -0.56710E-07 73470   0.100E-02
   1 F= -.38592612E+03 E0= -.38592612E+03  d E =0.000000E+00  mag=     1.5775
  in kB      -9.34177   -10.11005    -9.93824     8.85591    -0.00861     0.04229
  largest force 6.3 meV/Å
point 11
DAV:  14    -0.385925895045E+03   -0.46195E-07   -0.24120E-06 83730   0.150E-02
   1 F= -.38592590E+03 E0= -.38592590E+03  d E =0.000000E+00  mag=     1.5771
  in kB      -9.31744   -10.05965    -9.97783     8.94622     0.06654    -0.11965
  largest force 12.2 meV/Å
point 12
DAV:  14    -0.385926140151E+03    0.49695E-07   -0.11204E-06 73440   0.142E-02
   1 F= -.38592614E+03 E0= -.38592614E+03  d E =0.000000E+00  mag=     1.5765
  in kB      -9.32412   -10.08720    -9.94609     8.87074     0.03876    -0.00886
  largest force 20.6 meV/Å
point 13
DAV:  14    -0.385926044547E+03    0.77715E-07   -0.55431E-07 71010   0.130E-02
   1 F= -.38592604E+03 E0= -.38592604E+03  d E =0.000000E+00  mag=     1.5746
  in kB      -9.49055   -10.24205   -10.11859     8.81932     0.03543     0.06603
  largest force 22.5 meV/Å
point 14
DAV:  14    -0.385926153768E+03   -0.12742E-06   -0.41269E-07 71010   0.113E-02
   1 F= -.38592615E+03 E0= -.38592615E+03  d E =0.000000E+00  mag=     1.5756
  in kB      -9.46619   -10.23235   -10.04983     8.85638    -0.00141     0.04364
  largest force 12.6 meV/Å
point 15
DAV:  30    -0.385926138246E+03   -0.71574E-06   -0.96525E-07 74355   0.183E-02
   1 F= -.38592614E+03 E0= -.38592614E+03  d E =0.000000E+00  mag=     1.5787
  in kB      -9.06555    -9.85079    -9.62185     8.79304    -0.01930     0.07624
  largest force 4.6 meV/Å
point 16
DAV:  14    -0.385926120786E+03   -0.15494E-06   -0.56701E-07 73470   0.100E-02
   1 F= -.38592612E+03 E0= -.38592612E+03  d E =0.000000E+00  mag=     1.5775
  in kB      -9.34177   -10.11005    -9.93823     8.85591    -0.00861     0.04230
  largest force 6.3 meV/Å
point 17
DAV:  14    -0.385925894243E+03   -0.46028E-07   -0.23805E-06 84045   0.150E-02
   1 F= -.38592589E+03 E0= -.38592589E+03  d E =0.000000E+00  mag=     1.5771
  in kB      -9.31878   -10.06113    -9.97921     8.94645     0.06655    -0.11979
  largest force 12.1 meV/Å
point 18
DAV:  14    -0.385926140027E+03    0.47527E-07   -0.12358E-06 74040   0.143E-02
   1 F= -.38592614E+03 E0= -.38592614E+03  d E =0.000000E+00  mag=     1.5766
  in kB      -9.31880   -10.08190    -9.94048     8.87079     0.03877    -0.00882
  largest force 21.2 meV/Å
point 19
DAV:  14    -0.385926037378E+03    0.12646E-06   -0.57397E-07 71010   0.128E-02
   1 F= -.38592604E+03 E0= -.38592604E+03  d E =0.000000E+00  mag=     1.5746
  in kB      -9.48007   -10.23065   -10.10571     8.81872     0.03867     0.06547
  largest force 22.6 meV/Å
point 20
DAV:  14    -0.385926153535E+03   -0.18523E-06   -0.58408E-07 71010   0.126E-02
   1 F= -.38592615E+03 E0= -.38592615E+03  d E =0.000000E+00  mag=     1.5756
  in kB      -9.37764   -10.14301    -9.95495     8.85550    -0.00057     0.04802
  largest force 17.0 meV/Å
point 21
DAV:  14    -0.385926148560E+03    0.39290E-08   -0.32835E-07 70335   0.985E-03
   1 F= -.38592615E+03 E0= -.38592615E+03  d E =0.000000E+00  mag=     1.5749
  in kB      -9.55988   -10.33201   -10.15388     8.81245    -0.02645     0.07637
  largest force 6.0 meV/Å
point 22
DAV:  14    -0.385926148860E+03    0.36309E-06   -0.47913E-08 67140   0.488E-03
   1 F= -.38592615E+03 E0= -.38592615E+03  d E =0.000000E+00  mag=     1.5746
  in kB      -9.36999   -10.13989    -9.95424     8.81239    -0.02799     0.07719
  largest force 4.6 meV/Å
point 23
DAV:  30    -0.385926138264E+03   -0.73226E-06   -0.96927E-07 74355   0.184E-02
   1 F= -.38592614E+03 E0= -.38592614E+03  d E =0.000000E+00  mag=     1.5787
  in kB      -9.06528    -9.85058    -9.62160     8.79309    -0.01931     0.07622
  largest force 4.6 meV/Å
point 24
DAV:  14    -0.385926144814E+03    0.61154E-07   -0.16350E-07 72465   0.622E-03
   1 F= -.38592614E+03 E0= -.38592614E+03  d E =0.000000E+00  mag=     1.5772
  in kB      -8.94315    -9.71160    -9.48813     8.81142    -0.02204     0.07638
  largest force 5.2 meV/Å
point 25
DAV:  14    -0.385926146696E+03   -0.11847E-06   -0.24789E-07 70875   0.946E-03
   1 F= -.38592615E+03 E0= -.38592615E+03  d E =0.000000E+00  mag=     1.5759
  in kB      -9.43195   -10.20636   -10.01934     8.81157    -0.02679     0.07659
  largest force 4.0 meV/Å
point 26
DAV:  30    -0.385926138252E+03   -0.72611E-06   -0.96915E-07 74355   0.184E-02
   1 F= -.38592614E+03 E0= -.38592614E+03  d E =0.000000E+00  mag=     1.5787
  in kB      -9.06524    -9.85054    -9.62155     8.79308    -0.01931     0.07623
  largest force 4.6 meV/Å
point 27
DAV:  14    -0.385926144533E+03    0.10937E-06   -0.18167E-07 72210   0.629E-03
   1 F= -.38592614E+03 E0= -.38592614E+03  d E =0.000000E+00  mag=     1.5772
  in kB      -8.78932    -9.55674    -9.32477     8.81132    -0.02088     0.07625
  largest force 5.2 meV/Å
point 28
DAV:  14    -0.385926146664E+03   -0.72519E-07   -0.21145E-07 71070   0.775E-03
   1 F= -.38592615E+03 E0= -.38592615E+03  d E =0.000000E+00  mag=     1.5759
  in kB      -9.43959   -10.21408   -10.02604     8.81165    -0.02654     0.07654
  largest force 4.0 meV/Å
point 29
DAV:  14    -0.385926147855E+03    0.88512E-07   -0.65157E-08 69855   0.372E-03
   1 F= -.38592615E+03 E0= -.38592615E+03  d E =0.000000E+00  mag=     1.5756
  in kB      -9.49927   -10.27299   -10.09157     8.81229    -0.02717     0.07666
  largest force 4.3 meV/Å
```

Less the offset, the relaxed stress is 0.103 0.181 0.164 -0.001 0.012 0.900 GPa, and the opposite strain's 0.109 0.187 0.169 0.003 -0.008 -0.881. Half their difference is -0.003 -0.003 -0.002 -0.002 0.010 0.891 GPa. Doubled, that is -0.006 -0.006 -0.004 -0.003 0.020 1.781 GPa, against the whole strain's -0.003 -0.008 0.006 0.003 0.021 1.781. The difference has a part of 0.0037 GPa that is common to the three normal stresses, and at most 0.0069 GPa besides. The first is read as noise in the pressure, which any strain would have, and over a normal strain of 2% it is 0.19 GPa in a constant. The second holds noise as well as any curvature, and over the whole strain's smallest component, 3%, it is 0.23 GPa.

### The tensor

A least-squares fit of a tensor with the crystal's symmetry to all these stresses has 15 to spare. It leaves at most 4.27 GPa unexplained in a constant, and a standard deviation of 2.09 GPa. With the atoms relaxed it is, in GPa:

```
   267.8     68.2     54.8     -5.8     -0.2     -0.1
    68.2    161.8     57.2     -7.5     -0.2     -0.3
    54.8     57.2     81.5     -9.7     -0.3      0.1
    -5.8     -7.5     -9.7     29.9      0.0      0.0
    -0.2     -0.2     -0.3      0.0     23.9      0.6
    -0.1     -0.3      0.1      0.0      0.6     59.4
```

With the atoms clamped it is:

```
   296.0    104.4     75.4     -3.1     -0.7      0.1
   104.4    222.1     76.9     -7.3     -0.7      0.3
    75.4     76.9    153.2     -6.1     -0.6      0.2
    -3.1     -7.3     -6.1     39.2      0.0      0.0
    -0.7     -0.7     -0.6      0.0     29.9     -4.6
     0.1      0.3      0.2      0.0     -4.6     84.7
```

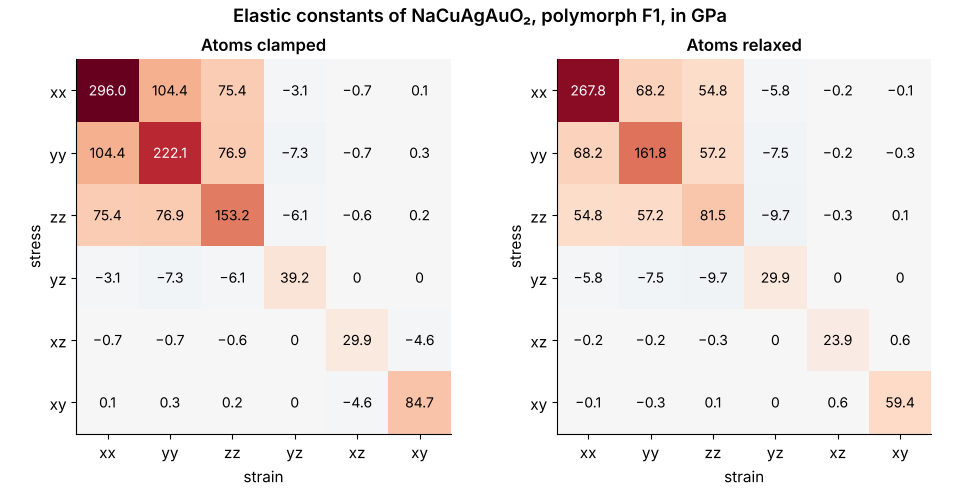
The elastic constants of polymorph F1 in GPa, with the atoms carried along by the strain (left) and after they relax (right). The atoms' own relaxation lowers the six diagonal constants by 10 to 47%.

The error bar of a constant is taken as the root of the summed squares of the fit's scatter and the change with the size of the strain, which is √(2.09² + 0.23²) = 2.10 GPa. A constant with an index of 1, 2 or 3 also has the noise in the pressure, which makes √(2.10² + 0.19²) = 2.11 GPa. It covers those alone, as far as the runs here test them. It leaves out the k-mesh, which wasn't tested, the cutoff, the Fourier grids, the limit on forces, the stress left in the unstrained cell, the functional's error and the effect of temperature.

A crystal is mechanically stable if every strain costs energy, which needs all six eigenvalues to be positive in Kelvin's form, where each shear's row and column is multiplied by √2. They are 45.7, 47.7, 62.3, 118.8, 137.6 and 325.3 GPa. It is mechanically stable, since the tensor's least eigenvalue is 45.7 GPa, for a strain in the proportions ε₁ = −0.11, ε₂ = −0.37, ε₃ = 1, ε₄ = 0.89, ε₅ = 0.2. This tests uniform strains only. The atoms relax within each strained cell's own size and symmetry, so an unstable vibration need not show.

In 4 of the 15 cells the relaxation stopped above the limit on forces, at up to 15 meV/Å.

In the cell with ε₄ = −3% the pressure had not settled, since over its last four points, at one geometry, it fell by 0.23 GPa and was still falling. So the fitted C₁₄, C₂₄ and C₃₄ are off by about twice their error bar. The shear stress σ₄ under each normal strain of 2% doesn't depend on that cell, and gives them as −0.036/0.02 = −1.8, −0.064/0.02 = −3.2 and −0.114/0.02 = −5.7 GPa. With those the crystal is still stable, its bulk modulus is 85.6 GPa, and its least Young's modulus is 54.9 GPa.

### A polycrystal's moduli

The compliance is the tensor's inverse. In 1/TPa it is:

```
    4.47    -1.10    -2.25    -0.13     0.00     0.01
   -1.10     8.49    -5.19     0.23    -0.01     0.04
   -2.25    -5.19    17.90     4.05     0.16    -0.06
   -0.13     0.23     4.05    34.84     0.04    -0.03
    0.00    -0.01     0.16     0.04    41.92    -0.41
    0.01     0.04    -0.06    -0.03    -0.41    16.85
```

Voigt's bound gives every grain the same strain. With A = C₁₁ + C₂₂ + C₃₃ = 511.1, B = C₁₂ + C₁₃ + C₂₃ = 180.2 and D = C₄₄ + C₅₅ + C₆₆ = 113.1 GPa, the bulk modulus is (A + 2B)/9 = 96.8 GPa and the shear modulus (A − B + 3D)/15 = 44.7 GPa. Reuss's bound gives every grain the same stress. The same sums of the compliance are A′ = 30.86, B′ = -8.54 and D′ = 93.62 per TPa, so the bulk modulus is 1/(A′ + 2B′) = 72.5 GPa and the shear modulus 15/(4A′ − 4B′ + 3D′) = 34.2 GPa.

Hill's means of the two bounds are K = 84.7 GPa and G = 39.4 GPa. Young's modulus is then 9KG/(3K + G) = 102.4 GPa, and Poisson's ratio (3K − 2G)/(6K + 2G) = 0.298. The universal index of anisotropy comes from the ratios of the bounds, as 5 × 44.677/34.212 + 96.831/72.537 − 6 = 1.86, where an isotropic solid has 0.

Pugh's ratio K/G is 2.15. The larger it is, the more easily the crystal shears for its resistance to compression.

### How it depends on direction

Written with four indices, C_ijkl is the entry of Voigt's matrix, and S_ijkl is that of the compliance above, halved for each of its two pairs of indices that is a shear. Along a unit vector n, Young's modulus is 1/(S_ijkl n_i n_j n_k n_l), and the linear compressibility, by which a pressure shortens that direction, is S_ijkk n_i n_j. The shear modulus and Poisson's ratio also depend on a second direction at right angles, so the table has their ranges. The squares of the three sound speeds are the eigenvalues of C_ijkl n_j n_l over the density. The directions are those of the conventional cell.

| direction | Young's modulus (GPa) | linear compressibility (1/TPa) | shear modulus (GPa) | Poisson's ratio | sound speeds (km/s) |
| --- | --- | --- | --- | --- | --- |
| [1 0 0] | 117.8 | 2.20 | 28.7 to 59.4 | 0.13 to 0.61 | 1.81, 2.58, 4.26 |
| [0 1 0] | 223.6 | 1.12 | 23.8 to 59.4 | 0.24 to 0.50 | 1.63, 2.58, 5.47 |
| [0 0 1] | 55.6 | 10.50 | 23.9 to 28.8 | 0.13 to 0.29 | 1.63, 1.78, 3.04 |
| [1 1 0] | 125.2 | 2.01 | 27.7 to 63.0 | 0.17 to 0.58 | 1.78, 2.71, 4.42 |
| [1 −1 0] | 124.4 | 2.00 | 27.7 to 63.3 | 0.17 to 0.58 | 1.78, 2.72, 4.41 |
| [1 0 1] | 67.8 | 8.51 | 25.1 to 25.6 | 0.14 to 0.28 | 1.68, 1.73, 3.40 |
| [1 0 −1] | 52.7 | 10.88 | 25.5 to 31.4 | 0.11 to 0.31 | 1.76, 1.87, 2.95 |
| [0 1 1] | 55.4 | 10.31 | 24.6 to 29.4 | 0.14 to 0.29 | 1.72, 1.82, 3.06 |
| [0 1 −1] | 55.7 | 10.26 | 24.4 to 29.4 | 0.14 to 0.29 | 1.71, 1.82, 3.07 |
| [1 1 1] | 67.1 | 8.38 | 25.5 to 26.4 | 0.16 to 0.27 | 1.70, 1.82, 3.41 |
| [1 1 −1] | 53.0 | 10.66 | 26.1 to 31.7 | 0.12 to 0.31 | 1.82, 1.89, 2.98 |
| [1 −1 1] | 67.4 | 8.34 | 25.2 to 26.5 | 0.16 to 0.27 | 1.70, 1.82, 3.41 |
| [1 −1 −1] | 52.8 | 10.70 | 26.2 to 31.7 | 0.12 to 0.31 | 1.83, 1.89, 2.98 |

Over all directions, given as Cartesian unit vectors, Young's modulus runs from 52.5 GPa along (0.05, 0.26, 0.96) to 223.6 GPa along (1.00, 0.00, 0.00), and the linear compressibility runs from 1.12 per TPa along (1.00, 0.03, -0.02) to 10.95 per TPa along (0.01, 0.23, 0.97). The shear modulus runs from 23.8 to 66.1 GPa, and Poisson's ratio from 0.11 to 0.67.

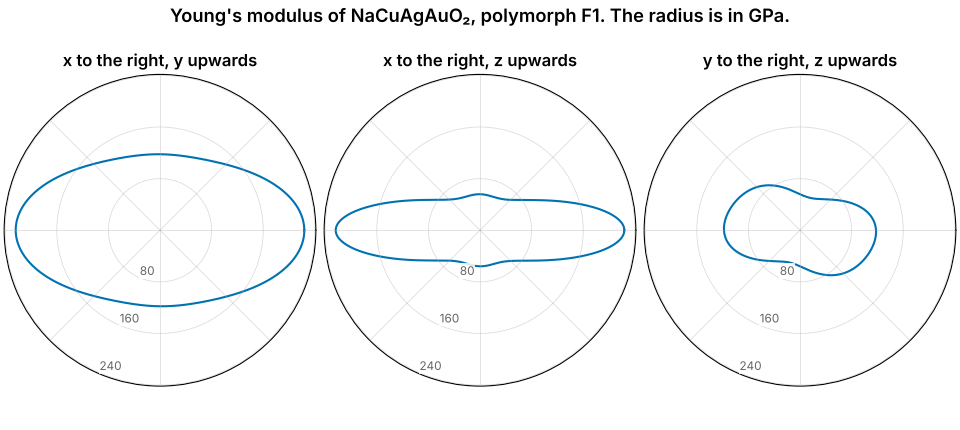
Young's modulus of polymorph F1 along each direction in the three Cartesian planes. An isotropic solid would give three equal circles. Over all directions, in these planes or not, it runs from 52.5 to 223.6 GPa.

### Sound and the Debye temperature

With the standard atomic masses, the cell's 1693.47 u in 314.19 Å³ make a density ρ of 8.950 g/cm³. In a polycrystal the longitudinal speed is √((K + 4G/3)/ρ) = 3.916 km/s and the transverse √(G/ρ) = 2.099 km/s. With these as v_l and v_t, Debye's mean speed is v = [(2/v_t³ + 1/v_l³)/3]^(−1/3) = 2.344 km/s. Averaging the single crystal's own 1/v³ over directions gives 2.234 km/s instead. With 24 atoms in the cell, Debye's wave number is k_D = (6π² N/V)^(1/3) = 1.6538 per Å, and the Debye temperature is ħ k_D v/k_B = 296 K. It governs the lattice's heat capacity at low temperatures, and ignores the optical branches.

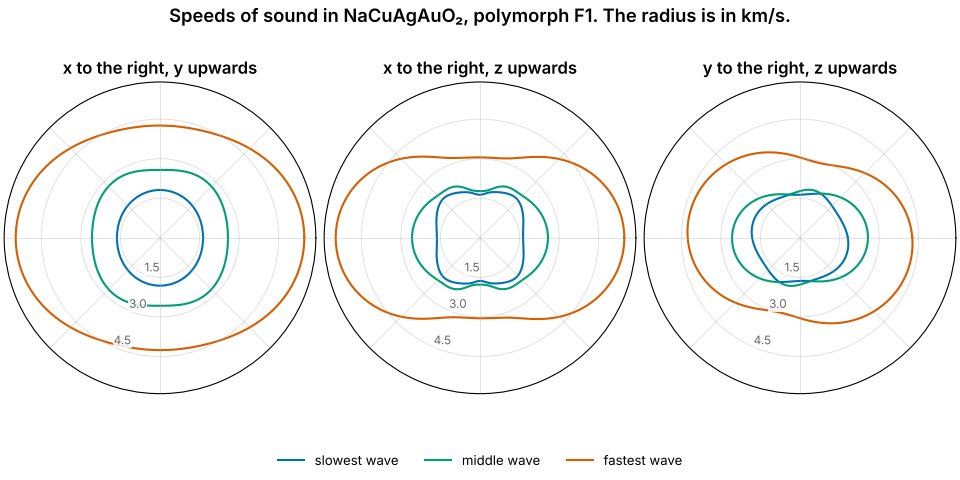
The phase speeds of the three sound waves of polymorph F1 along each direction in the three Cartesian planes. In these planes the slowest falls to 1.63 km/s, and the fastest reaches 5.47 km/s.

For error bars, the working above was repeated on 1,000 tensors. In each, every independent constant was shifted by a Gaussian draw with a standard deviation of 2.10 GPa. The noise in the pressure, 0.19 GPa, was drawn once for all the constants whose indices are both at most 3, and separately for each that has one such index. Half the range that holds the middle 68% of the results gives K = 84.7 ± 1.2 GPa, G = 39.4 ± 1.0 GPa, a Young's modulus of 102.4 ± 2.3 GPa, a Poisson's ratio of 0.298 ± 0.005, a longitudinal speed of 3.92 ± 0.03 km/s, a transverse speed of 2.10 ± 0.03 km/s and a Debye temperature of 296 ± 4 K. These leave out the uncertainty of Hill's mean itself, which the bounds put within ±12.1 GPa for K and ±5.2 GPa for G.

### Films

A film that is held to a substrate has an equal strain e in its plane and no stress on its faces. Its energy per volume is M e², where M is the plane's biaxial modulus, and its strain along the normal is proportional to e. The tensor gives these for the low-index planes:

| plane | biaxial modulus (GPa) | normal strain over e | energy at a misfit of 2% (meV/atom) |
| --- | --- | --- | --- |
| (1 0 0) | 179.0 | -0.76 | 5.9 |
| (0 1 0) | 150.6 | -0.46 | 4.9 |
| (0 0 1) | 206.1 | -1.37 | 6.7 |
| (1 1 0) | 146.8 | -0.55 | 4.8 |
| (1 0 1) | 173.5 | -0.80 | 5.7 |
| (1 0 −1) | 190.6 | -0.78 | 6.2 |
| (1 −1 0) | 146.8 | -0.55 | 4.8 |
| (0 1 1) | 148.5 | -0.51 | 4.9 |
| (0 1 −1) | 148.0 | -0.51 | 4.8 |
| (1 1 1) | 142.3 | -0.60 | 4.7 |
| (1 1 −1) | 149.2 | -0.56 | 4.9 |
| (1 −1 1) | 141.9 | -0.60 | 4.6 |
| (1 −1 −1) | 149.6 | -0.55 | 4.9 |

### How far to trust it

These are the constants of a perfect crystal at 0 K without vibrations. Warming usually softens a crystal, and pores soften a polycrystal much more. No error bar here covers the functional's own error.

Further known sources of error: an incomplete relaxation.

## Vibrations at the zone centre, in DFT: polymorph F1 of NaCuAgAuO2

Polymorph F1 of NaCuAgAuO2 has several orderings, and each that is calculated stands for those nearest to it. At 300 K, ordering F1-1 (P2_1/m) stands for 85% and ordering F1-19 (P1) stands for 13% of the polymorph. Orderings that stand for the other 1% weren't taken further.

### Ordering F1-1 (P2_1/m)

#### The relaxed cell

A calculation with spin can converge on a state that isn't the lowest. With a U, here 6.06 eV on Cu, several fillings of a partly filled shell can each be self-consistent too. So a single point in r²SCAN+rVV10+U came before the relaxation, on a coarse k-mesh and with scf.lower_state_search set to standard. At that setting our DFT code can try other magnetic orders of the same cell and keep a lower one. It doesn't always try any, and no setting proves that a state is the lowest.

That run ended at an energy of -120062.1249 eV, with a net moment of 1.90 μB in its cell. The magnetic atoms kept the relative signs that they started with. The relaxed cell has a net moment of 1.96 μB, with parallel moments on 2 Cu. The table has each atom that was given a starting moment or ended either run with at least 0.3 μB. These moments needn't add up to the cell's.

| Atom | Start (μB) | After the single point (μB) | Relaxed (μB) |
|---|---:|---:|---:|
| Cu1 | 0.62 | 0.63 | 0.65 |
| Cu2 | 0.34 | 0.29 | 0.27 |
| Cu3 | 0.62 | 0.63 | 0.65 |
| Cu4 | 0.34 | 0.29 | 0.27 |

Frequencies are curvatures of the energy at its minimum, and a low one moves a lot with a small error in the structure. So the cell and the atoms were relaxed again with the settings that give the forces: r²SCAN+rVV10 with a Hubbard U of 6.06 eV on Cu in our DFT code, with projector-augmented waves up to 500 eV and a mesh of 12×6×2 k-points through Γ. All the runs here are without spin–orbit coupling. Our DFT code's steps follow, between which the energy can also shift slightly as the basis follows the cell. The aim was forces under 0.004 eV/Å and stresses under 0.01 GPa.

| Step | Energy above the lowest (meV/atom) | Largest force component (eV/Å) | Pressure (GPa) |
| --- | --- | --- | --- |
| 1 | 1.209 | 0.1003 | -0.638 |
| 2 | 0.386 | 0.0309 | -0.322 |
| 3 | 0.103 | 0.0604 | 0.051 |
| 4 | 0.027 | 0.0126 | -0.010 |
| 5 | 0.003 | 0.0108 | 0.001 |
| 6 | 0.000 | 0.0024 | 0.007 |
| 7 | 0.000 | 0.0004 | 0.000 |

The volume went from 13.280 to 13.134 Å³ per atom. The total energy at rest is -5002.5917 eV per atom, which compares only with runs of the same build and settings and the same U. The space group is P2_1/m and the point group 2/m. The primitive cell that it returned, averaged over that symmetry, has these vectors, as rows in Å. They fix the Cartesian axes x, y and z of every tensor below:

```
  0.0000   -2.8395    0.0000
 -6.0385    0.0000   -0.0100
  0.1392    0.0000  -18.3837
```

The conventional cell, to whose axes a, b and c the modes' labels refer, is:

```
 6.0385   0.0000   0.0100
 0.0000   2.8395   0.0000
-0.1392   0.0000  18.3837
```

| Atom | Fractional coordinates in the primitive cell | Moment (μB) |
| --- | --- | --- |
| O1 | 0.75000 0.67678 0.27521 | 0.10 |
| O2 | 0.25000 0.43133 0.42518 | -0.07 |
| O3 | 0.75000 0.56867 0.57482 | -0.07 |
| O4 | 0.25000 0.32322 0.72479 | 0.10 |
| O5 | 0.75000 0.11110 0.28788 | 0.11 |
| O6 | 0.25000 0.83427 0.43905 | -0.09 |
| O7 | 0.75000 0.16573 0.56095 | -0.09 |
| O8 | 0.25000 0.88890 0.71212 | 0.11 |
| Na1 | 0.75000 0.60018 0.69719 | 0.00 |
| Na2 | 0.25000 0.39982 0.30281 | 0.00 |
| Na3 | 0.75000 0.13000 0.42988 | 0.00 |
| Na4 | 0.25000 0.87000 0.57012 | 0.00 |
| Cu1 | 0.25000 0.89206 0.28624 | 0.65 |
| Cu2 | 0.75000 0.63281 0.43319 | 0.27 |
| Cu3 | 0.75000 0.10794 0.71376 | 0.65 |
| Cu4 | 0.25000 0.36719 0.56681 | 0.27 |
| Ag1 | 0.25000 0.38041 0.84031 | 0.00 |
| Ag2 | 0.75000 0.61959 0.15969 | 0.00 |
| Ag3 | 0.25000 0.86627 0.83302 | 0.00 |
| Ag4 | 0.75000 0.13373 0.16698 | 0.00 |
| Au1 | 0.75000 0.62995 0.94576 | 0.00 |
| Au2 | 0.25000 0.37005 0.05424 | 0.00 |
| Au3 | 0.75000 0.11796 0.94332 | 0.00 |
| Au4 | 0.25000 0.88204 0.05668 | 0.00 |

The spins are collinear and parallel, with 2.0 μB in the cell: parallel moments on 2 Cu; started from the lowest order of the magnetic calculations.

The U is the same as in the magnetic calculations, where it is calculated by linear response. A U belongs to its program's projectors, so this one is our DFT code's alone.

On the 12×6×2 k-mesh, r²SCAN+rVV10+U gives this structure no gap. The levels are filled as a metal's, with a Gaussian smearing of 0.05 eV, and the frequencies can depend on both that width and the mesh. The response to an electric field wasn't calculated, as that is done here only for gaps above 0.3 eV.

#### Displaced cells and force constants

Each atom that symmetry doesn't relate to an earlier one was moved by 0.015 Å, in as many directions as its site's symmetry needs, and in both senses unless symmetry turns one into the other. That takes 48 cells, where there would be 144 without symmetry. Our DFT code returned these energies in eV (at zero smearing) and forces along x, y and z in eV/Å, with the shifts in Å:

```
at rest; energy -120062.200598
O1 -0.00020 0.00000 -0.00004
O2 -0.00017 0.00000 -0.00007
O3 0.00017 0.00000 0.00007
O4 0.00020 0.00000 0.00004
O5 -0.00004 0.00000 0.00004
O6 0.00009 0.00000 -0.00008
O7 -0.00009 0.00000 0.00008
O8 0.00004 0.00000 -0.00004
Na1 0.00020 0.00000 -0.00016
Na2 -0.00020 0.00000 0.00016
Na3 0.00012 0.00000 -0.00019
Na4 -0.00012 0.00000 0.00019
Cu1 0.00043 0.00000 -0.00001
Cu2 -0.00003 0.00000 -0.00007
Cu3 -0.00043 0.00000 0.00001
Cu4 0.00003 0.00000 0.00007
Ag1 -0.00012 0.00000 0.00005
Ag2 0.00012 0.00000 -0.00005
Ag3 0.00004 0.00000 0.00003
Ag4 -0.00004 0.00000 -0.00003
Au1 -0.00004 0.00000 0.00009
Au2 0.00004 0.00000 -0.00009
Au3 -0.00008 0.00000 -0.00006
Au4 0.00008 0.00000 0.00006

O1 moved by -0.01357 -0.00638 -0.00002; energy -120062.198978
O1 0.18239 0.06573 0.00725
O2 0.00597 -0.00037 0.00919
O3 0.00061 -0.00002 0.00017
O4 0.00100 0.00000 0.00071
O5 -0.02522 0.00710 -0.00895
O6 -0.00564 -0.00058 0.00036
O7 -0.00067 0.00000 0.00002
O8 -0.00048 0.00000 0.00002
Na1 0.00027 0.00000 -0.00015
Na2 -0.03057 -0.01211 0.00555
Na3 0.00101 -0.00004 -0.00385
Na4 -0.00014 0.00000 0.00064
Cu1 -0.12454 -0.05927 -0.01330
Cu2 -0.00244 -0.00007 -0.00682
Cu3 -0.00075 0.00000 0.00034
Cu4 0.00011 0.00000 -0.00014
Ag1 0.00000 0.00001 -0.00020
Ag2 0.00374 0.00063 0.00442
Ag3 0.00005 0.00001 0.00015
Ag4 -0.00320 -0.00009 0.00718
Au1 0.00032 0.00004 0.00247
Au2 -0.00104 -0.00056 -0.00524
Au3 -0.00049 -0.00006 0.00082
Au4 -0.00033 -0.00034 -0.00065

O1 moved by 0.01357 0.00638 0.00002; energy -120062.199373
O1 -0.17949 -0.06060 -0.00570
O2 -0.00574 0.00037 -0.00892
O3 -0.00023 0.00003 -0.00003
O4 -0.00045 0.00000 -0.00045
O5 0.02664 -0.00700 0.00817
O6 0.00522 0.00057 -0.00015
O7 0.00044 0.00001 0.00014
O8 0.00044 0.00000 0.00000
Na1 0.00014 0.00000 -0.00020
Na2 0.03214 0.01366 -0.00626
Na3 -0.00080 0.00004 0.00303
Na4 -0.00012 0.00000 -0.00024
Cu1 0.11878 0.05262 0.01186
Cu2 0.00244 0.00008 0.00635
Cu3 -0.00016 0.00000 -0.00029
Cu4 -0.00004 0.00000 0.00029
Ag1 -0.00024 -0.00001 0.00023
Ag2 -0.00350 -0.00078 -0.00403
Ag3 0.00003 -0.00001 -0.00016
Ag4 0.00287 0.00011 -0.00607
Au1 -0.00038 -0.00004 -0.00210
Au2 0.00113 0.00055 0.00481
Au3 0.00031 0.00006 -0.00088
Au4 0.00052 0.00035 0.00058

O1 moved by 0.00011 0.00000 -0.01500; energy -120062.199583
O1 0.00364 0.00000 0.11306
O2 -0.00263 0.00000 -0.00768
O3 -0.00010 0.00000 -0.00045
O4 0.00100 0.00000 0.00044
O5 0.00437 0.00000 0.01435
O6 0.00481 0.00000 -0.00784
O7 0.00052 0.00000 0.00013
O8 -0.00037 0.00000 -0.00071
Na1 0.00031 0.00000 0.00024
Na2 0.00641 0.00000 -0.00577
Na3 0.00055 0.00000 -0.00101
Na4 0.00004 0.00000 0.00035
Cu1 -0.00018 0.00000 -0.02826
Cu2 -0.00101 0.00000 0.00978
Cu3 -0.00092 0.00000 0.00074
Cu4 -0.00025 0.00000 0.00016
Ag1 0.00020 0.00000 0.00021
Ag2 -0.01710 0.00000 -0.08393
Ag3 -0.00035 0.00000 0.00046
Ag4 -0.00066 0.00000 0.00085
Au1 0.00057 0.00000 0.00273
Au2 0.00059 0.00000 -0.00399
Au3 -0.00067 0.00000 -0.00002
Au4 0.00119 0.00000 -0.00383

O1 moved by -0.00011 0.00000 0.01500; energy -120062.199861
O1 -0.00725 0.00000 -0.12177
O2 0.00241 0.00000 0.00754
O3 0.00047 0.00000 0.00060
O4 -0.00024 0.00000 0.00011
O5 -0.00371 0.00000 -0.01452
O6 -0.00470 0.00000 0.00760
O7 -0.00074 0.00000 0.00004
O8 0.00013 0.00000 0.00092
Na1 0.00011 0.00000 -0.00062
Na2 -0.00679 0.00000 0.00628
Na3 -0.00029 0.00000 0.00053
Na4 -0.00029 0.00000 0.00003
Cu1 0.00196 0.00000 0.02798
Cu2 0.00089 0.00000 -0.00980
Cu3 -0.00001 0.00000 -0.00072
Cu4 0.00032 0.00000 -0.00003
Ag1 -0.00046 0.00000 -0.00031
Ag2 0.01881 0.00000 0.09202
Ag3 0.00044 0.00000 -0.00066
Ag4 0.00061 0.00000 -0.00036
Au1 -0.00068 0.00000 -0.00246
Au2 -0.00051 0.00000 0.00382
Au3 0.00055 0.00000 -0.00017
Au4 -0.00105 0.00000 0.00396

O2 moved by -0.01357 -0.00638 -0.00002; energy -120062.198914
O1 0.00574 -0.00037 -0.00252
O2 0.21959 0.08400 0.02385
O3 -0.01280 -0.00145 0.00295
O4 0.00061 -0.00003 -0.00021
O5 -0.01214 -0.00051 -0.01567
O6 0.00385 0.00251 -0.00297
O7 0.01209 -0.00101 0.01565
O8 -0.00072 -0.00001 -0.00107
Na1 0.00004 0.00000 0.00113
Na2 -0.00356 0.00046 0.00981
Na3 -0.01890 -0.00827 -0.00123
Na4 0.00071 -0.00010 -0.00648
Cu1 0.00395 -0.00004 0.00626
Cu2 -0.19562 -0.07504 -0.01710
Cu3 -0.00022 0.00000 0.00005
Cu4 -0.00241 -0.00011 -0.01422
Ag1 -0.00011 0.00000 0.00016
Ag2 0.00010 0.00000 -0.00020
Ag3 0.00005 0.00000 0.00026
Ag4 -0.00018 -0.00002 0.00181
Au1 -0.00001 0.00000 0.00012
Au2 -0.00001 -0.00001 -0.00033
Au3 -0.00012 0.00000 0.00002
Au4 0.00008 0.00000 -0.00006

O2 moved by 0.01357 0.00638 0.00002; energy -120062.198847
O1 -0.00604 0.00037 0.00198
O2 -0.21233 -0.07784 -0.02200
O3 0.01271 0.00144 -0.00241
O4 -0.00023 0.00002 0.00030
O5 0.01196 0.00051 0.01537
O6 -0.00258 -0.00318 0.00292
O7 -0.01186 0.00102 -0.01537
O8 0.00081 0.00001 0.00098
Na1 0.00035 0.00000 -0.00144
Na2 0.00318 -0.00049 -0.00938
Na3 0.02118 0.00943 0.00064
Na4 -0.00104 0.00010 0.00660
Cu1 -0.00310 0.00003 -0.00608
Cu2 0.18474 0.06841 0.01526
Cu3 -0.00064 0.00000 -0.00002
Cu4 0.00268 0.00015 0.01413
Ag1 -0.00012 0.00000 -0.00005
Ag2 0.00017 0.00000 0.00025
Ag3 0.00003 0.00000 -0.00019
Ag4 0.00007 0.00002 -0.00171
Au1 -0.00007 0.00000 0.00008
Au2 0.00009 0.00001 0.00011
Au3 -0.00005 0.00000 -0.00014
Au4 0.00009 0.00000 0.00017

O2 moved by 0.00011 0.00000 -0.01500; energy -120062.200021
O1 0.00967 0.00000 -0.00752
O2 0.02246 0.00000 0.08231
O3 0.00329 0.00000 -0.01134
O4 0.00031 0.00000 -0.00049
O5 -0.00952 0.00000 -0.00460
O6 -0.00279 0.00000 0.01977
O7 -0.00154 0.00000 -0.00603
O8 0.00019 0.00000 0.00036
Na1 0.00049 0.00000 -0.00035
Na2 -0.00161 0.00000 -0.03138
Na3 0.00325 0.00000 -0.00228
Na4 0.00059 0.00000 -0.00022
Cu1 -0.00084 0.00000 -0.00004
Cu2 -0.02131 0.00000 -0.04625
Cu3 -0.00071 0.00000 -0.00016
Cu4 -0.00208 0.00000 0.00669
Ag1 -0.00010 0.00000 0.00019
Ag2 0.00028 0.00000 0.00098
Ag3 0.00003 0.00000 0.00004
Ag4 -0.00008 0.00000 0.00040
Au1 -0.00001 0.00000 0.00016
Au2 0.00004 0.00000 -0.00012
Au3 -0.00011 0.00000 -0.00003
Au4 0.00011 0.00000 -0.00005

O2 moved by -0.00011 0.00000 0.01500; energy -120062.199919
O1 -0.01030 0.00000 0.00750
O2 -0.02425 0.00000 -0.08576
O3 -0.00288 0.00000 0.01114
O4 0.00009 0.00000 0.00056
O5 0.00961 0.00000 0.00470
O6 0.00251 0.00000 -0.01978
O7 0.00128 0.00000 0.00604
O8 -0.00011 0.00000 -0.00044
Na1 -0.00009 0.00000 0.00003
Na2 0.00146 0.00000 0.03481
Na3 -0.00308 0.00000 0.00193
Na4 -0.00081 0.00000 0.00068
Cu1 0.00176 0.00000 -0.00008
Cu2 0.02303 0.00000 0.04659
Cu3 -0.00016 0.00000 0.00019
Cu4 0.00210 0.00000 -0.00664
Ag1 -0.00013 0.00000 -0.00008
Ag2 -0.00004 0.00000 -0.00104
Ag3 0.00005 0.00000 0.00003
Ag4 -0.00001 0.00000 -0.00040
Au1 -0.00008 0.00000 0.00003
Au2 0.00005 0.00000 -0.00007
Au3 -0.00006 0.00000 -0.00009
Au4 0.00006 0.00000 0.00017

O5 moved by -0.01357 -0.00638 -0.00002; energy -120062.199336
O1 -0.02687 0.00700 0.00291
O2 -0.01193 -0.00051 -0.00860
O3 -0.00058 -0.00001 0.00021
O4 -0.00021 0.00000 -0.00014
O5 0.18494 0.05875 0.02022
O6 0.00576 -0.00049 0.00092
O7 0.00065 0.00000 0.00012
O8 0.00017 0.00000 0.00012
Na1 0.00015 0.00000 -0.00018
Na2 -0.03083 -0.01298 -0.00233
Na3 -0.00307 -0.00045 0.00638
Na4 -0.00019 0.00000 -0.00039
Cu1 -0.11841 -0.05063 -0.00388
Cu2 0.00287 0.00008 0.00246
Cu3 -0.00022 0.00000 -0.00021
Cu4 0.00005 0.00000 0.00011
Ag1 0.00004 -0.00001 -0.00001
Ag2 -0.00260 -0.00002 -0.00589
Ag3 -0.00011 0.00000 -0.00027
Ag4 0.00196 -0.00007 -0.01307
Au1 -0.00050 -0.00006 -0.00151
Au2 -0.00019 -0.00033 0.00404
Au3 0.00030 0.00004 -0.00114
Au4 -0.00117 -0.00032 0.00013

O5 moved by 0.01357 0.00638 0.00002; energy -120062.198946
O1 0.02501 -0.00710 -0.00404
O2 0.01215 0.00051 0.00888
O3 0.00095 0.00001 -0.00006
O4 0.00071 0.00000 0.00035
O5 -0.18832 -0.06365 -0.02013
O6 -0.00615 0.00049 -0.00075
O7 -0.00087 0.00000 0.00005
O8 -0.00018 0.00000 -0.00013
Na1 0.00025 0.00000 -0.00016
Na2 0.02814 0.01147 0.00198
Na3 0.00328 0.00046 -0.00722
Na4 -0.00006 0.00000 0.00079
Cu1 0.12634 0.05711 0.00400
Cu2 -0.00289 -0.00008 -0.00290
Cu3 -0.00067 0.00000 0.00025
Cu4 0.00002 0.00000 0.00002
Ag1 -0.00026 0.00001 0.00005
Ag2 0.00309 0.00001 0.00685
Ag3 0.00019 0.00000 0.00028
Ag4 -0.00223 0.00012 0.01356
Au1 0.00044 0.00006 0.00187
Au2 0.00023 0.00034 -0.00448
Au3 -0.00049 -0.00004 0.00113
Au4 0.00135 0.00031 -0.00020

O5 moved by 0.00011 0.00000 -0.01500; energy -120062.199827
O1 -0.00960 0.00000 0.01412
O2 -0.01730 0.00000 -0.00475
O3 -0.00097 0.00000 0.00047
O4 0.00029 0.00000 -0.00067
O5 0.02132 0.00000 0.08802
O6 0.01656 0.00000 -0.00471
O7 0.00099 0.00000 -0.00027
O8 0.00011 0.00000 -0.00104
Na1 0.00024 0.00000 0.00031
Na2 -0.00021 0.00000 -0.00525
Na3 0.00055 0.00000 0.00653
Na4 -0.00023 0.00000 -0.00008
Cu1 -0.01785 0.00000 -0.03168
Cu2 -0.00081 0.00000 -0.00217
Cu3 -0.00061 0.00000 0.00061
Cu4 0.00028 0.00000 -0.00049
Ag1 -0.00031 0.00000 0.00071
Ag2 0.00098 0.00000 0.00024
Ag3 0.00031 0.00000 0.00083
Ag4 0.00702 0.00000 -0.05688
Au1 0.00021 0.00000 0.00097
Au2 -0.00124 0.00000 -0.00324
Au3 -0.00030 0.00000 0.00088
Au4 0.00061 0.00000 -0.00248

O5 moved by -0.00011 0.00000 0.01500; energy -120062.200020
O1 0.00895 0.00000 -0.01454
O2 0.01676 0.00000 0.00467
O3 0.00128 0.00000 -0.00031
O4 0.00027 0.00000 0.00095
O5 -0.01984 0.00000 -0.09292
O6 -0.01612 0.00000 0.00459
O7 -0.00114 0.00000 0.00041
O8 -0.00019 0.00000 0.00111
Na1 0.00016 0.00000 -0.00066
Na2 -0.00006 0.00000 0.00576
Na3 -0.00028 0.00000 -0.00751
Na4 -0.00003 0.00000 0.00044
Cu1 0.01772 0.00000 0.03118
Cu2 0.00070 0.00000 0.00199
Cu3 -0.00027 0.00000 -0.00060
Cu4 -0.00020 0.00000 0.00060
Ag1 0.00009 0.00000 -0.00073
Ag2 -0.00071 0.00000 -0.00015
Ag3 -0.00024 0.00000 -0.00092
Ag4 -0.00759 0.00000 0.06268
Au1 -0.00032 0.00000 -0.00075
Au2 0.00135 0.00000 0.00306
Au3 0.00015 0.00000 -0.00095
Au4 -0.00045 0.00000 0.00260

O6 moved by -0.01357 -0.00638 -0.00002; energy -120062.198793
O1 -0.00565 -0.00057 0.00395
O2 0.00251 0.00318 -0.00236
O3 0.01191 -0.00101 -0.00096
O4 -0.00036 0.00000 0.00061
O5 0.00587 -0.00049 0.01467
O6 0.21953 0.08081 0.01265
O7 -0.02041 -0.00095 -0.01253
O8 0.00081 0.00000 0.00092
Na1 0.00021 0.00000 -0.00152
Na2 0.00154 -0.00013 -0.00827
Na3 -0.02566 -0.01085 0.00292
Na4 -0.00297 -0.00031 0.00941
Cu1 -0.00239 -0.00021 -0.01191
Cu2 -0.18728 -0.06954 -0.01313
Cu3 -0.00050 0.00000 -0.00024
Cu4 0.00287 0.00015 0.00741
Ag1 -0.00013 0.00000 -0.00010
Ag2 0.00003 -0.00003 0.00001
Ag3 0.00005 0.00000 -0.00019
Ag4 0.00002 -0.00003 -0.00162
Au1 -0.00007 0.00000 0.00004
Au2 0.00007 0.00000 0.00023
Au3 -0.00004 0.00000 -0.00015
Au4 0.00005 0.00000 0.00015

O6 moved by 0.01357 0.00638 0.00002; energy -120062.198851
O1 0.00528 0.00058 -0.00455
O2 -0.00392 -0.00252 0.00235
O3 -0.01210 0.00102 0.00144
O4 0.00075 0.00000 -0.00053
O5 -0.00604 0.00049 -0.01499
O6 -0.22713 -0.08691 -0.01414
O7 0.02067 0.00094 0.01297
O8 -0.00071 0.00000 -0.00102
Na1 0.00018 0.00000 0.00120
Na2 -0.00189 0.00013 0.00892
Na3 0.02375 0.00955 -0.00315
Na4 0.00265 0.00033 -0.00931
Cu1 0.00320 0.00019 0.01213
Cu2 0.19834 0.07624 0.01402
Cu3 -0.00036 0.00000 0.00027
Cu4 -0.00269 -0.00011 -0.00756
Ag1 -0.00010 0.00000 0.00022
Ag2 0.00024 0.00004 0.00005
Ag3 0.00003 0.00000 0.00026
Ag4 -0.00013 0.00003 0.00173
Au1 -0.00001 0.00000 0.00016
Au2 0.00000 0.00000 -0.00045
Au3 -0.00012 0.00000 0.00004
Au4 0.00012 0.00000 -0.00004

O6 moved by 0.00011 0.00000 -0.01500; energy -120062.200296
O1 0.00009 0.00000 -0.00765
O2 -0.00321 0.00000 0.01973
O3 0.01727 0.00000 -0.00589
O4 0.00018 0.00000 0.00004
O5 0.00091 0.00000 -0.00463
O6 0.01353 0.00000 0.05045
O7 -0.01400 0.00000 -0.00208
O8 0.00003 0.00000 -0.00045
Na1 0.00004 0.00000 -0.00037
Na2 0.00087 0.00000 0.00026
Na3 0.00336 0.00000 -0.00245
Na4 0.00050 0.00000 -0.00933
Cu1 -0.00123 0.00000 0.00968
Cu2 -0.01594 0.00000 -0.04723
Cu3 -0.00024 0.00000 -0.00027
Cu4 -0.00221 0.00000 -0.00121
Ag1 -0.00010 0.00000 0.00012
Ag2 0.00025 0.00000 0.00086
Ag3 0.00002 0.00000 0.00019
Ag4 -0.00015 0.00000 0.00037
Au1 -0.00001 0.00000 0.00018
Au2 0.00003 0.00000 -0.00036
Au3 -0.00012 0.00000 -0.00003
Au4 0.00013 0.00000 0.00008

O6 moved by -0.00011 0.00000 0.01500; energy -120062.200162
O1 -0.00063 0.00000 0.00784
O2 0.00345 0.00000 -0.01981
O3 -0.01683 0.00000 0.00590
O4 0.00029 0.00000 -0.00004
O5 -0.00083 0.00000 0.00490
O6 -0.01218 0.00000 -0.04824
O7 0.01382 0.00000 0.00199
O8 -0.00003 0.00000 0.00025
Na1 0.00036 0.00000 0.00014
Na2 -0.00131 0.00000 -0.00014
Na3 -0.00302 0.00000 0.00186
Na4 -0.00085 0.00000 0.00830
Cu1 0.00218 0.00000 -0.00997
Cu2 0.01401 0.00000 0.04647
Cu3 -0.00062 0.00000 0.00039
Cu4 0.00225 0.00000 0.00150
Ag1 -0.00013 0.00000 -0.00001
Ag2 -0.00002 0.00000 -0.00094
Ag3 0.00006 0.00000 -0.00012
Ag4 0.00007 0.00000 -0.00039
Au1 -0.00008 0.00000 0.00000
Au2 0.00006 0.00000 0.00018
Au3 -0.00004 0.00000 -0.00010
Au4 0.00003 0.00000 0.00004

Na1 moved by -0.01357 -0.00638 -0.00002; energy -120062.199867
O1 -0.00014 0.00000 0.00005
O2 -0.00033 0.00000 0.00019
O3 -0.00320 0.00047 -0.00150
O4 -0.03010 -0.01210 0.00542
O5 -0.00008 0.00000 0.00008
O6 0.00010 0.00000 -0.00023
O7 0.00162 -0.00013 0.00106
O8 -0.03057 -0.01301 -0.00053
Na1 0.09681 0.02579 -0.00240
Na2 -0.00020 0.00000 0.00016
Na3 0.00004 0.00000 -0.00027
Na4 -0.00261 -0.00057 0.00695
Cu1 0.00041 0.00000 0.00003
Cu2 0.00011 0.00000 -0.00023
Cu3 -0.02761 0.00159 0.00040
Cu4 -0.00160 -0.00078 -0.00892
Ag1 -0.00075 -0.00059 0.00714
Ag2 0.00019 0.00000 -0.00012
Ag3 -0.00184 -0.00061 -0.00731
Ag4 -0.00012 0.00000 -0.00008
Au1 -0.00004 -0.00002 0.00012
Au2 0.00005 0.00000 0.00014
Au3 -0.00017 -0.00003 -0.00009
Au4 0.00003 0.00000 -0.00007

Na1 moved by 0.01357 0.00638 0.00002; energy -120062.199854
O1 -0.00027 0.00000 -0.00014
O2 -0.00002 0.00000 -0.00033
O3 0.00350 -0.00048 0.00142
O4 0.03261 0.01367 -0.00605
O5 0.00001 0.00000 0.00000
O6 0.00008 0.00000 0.00006
O7 -0.00178 0.00013 -0.00094
O8 0.02840 0.01144 0.00008
Na1 -0.09628 -0.02580 0.00356
Na2 -0.00020 0.00000 0.00016
Na3 0.00020 0.00000 -0.00012
Na4 0.00239 0.00055 -0.00649
Cu1 0.00045 0.00000 -0.00005
Cu2 -0.00018 0.00000 0.00009
Cu3 0.02681 -0.00159 -0.00054
Cu4 0.00161 0.00082 0.00913
Ag1 0.00050 0.00062 -0.00708
Ag2 0.00004 0.00000 0.00002
Ag3 0.00193 0.00058 0.00727
Ag4 0.00004 0.00000 0.00002
Au1 -0.00004 0.00002 0.00008
Au2 0.00004 0.00000 -0.00033
Au3 0.00001 0.00003 -0.00003
Au4 0.00014 0.00000 0.00019

Na1 moved by 0.00011 0.00000 -0.01500; energy -120062.200061
O1 -0.00018 0.00000 0.00039
O2 0.00125 0.00000 -0.00024
O3 0.01099 0.00000 -0.03134
O4 0.00705 0.00000 -0.00585
O5 -0.00004 0.00000 0.00053
O6 -0.00142 0.00000 -0.00033
O7 -0.00959 0.00000 0.00016
O8 -0.00206 0.00000 -0.00548
Na1 -0.00426 0.00000 0.07331
Na2 -0.00020 0.00000 -0.00013
Na3 0.00014 0.00000 0.00046
Na4 0.00605 0.00000 -0.00776
Cu1 0.00043 0.00000 -0.00027
Cu2 -0.00006 0.00000 0.00021
Cu3 0.00047 0.00000 0.00161
Cu4 -0.00800 0.00000 -0.01087
Ag1 0.00361 0.00000 -0.00738
Ag2 0.00010 0.00000 -0.00029
Ag3 -0.00426 0.00000 -0.00564
Ag4 -0.00003 0.00000 -0.00030
Au1 0.00001 0.00000 0.00076
Au2 -0.00006 0.00000 -0.00057
Au3 -0.00015 0.00000 -0.00064
Au4 0.00019 0.00000 -0.00033

Na1 moved by -0.00011 0.00000 0.01500; energy -120062.200007
O1 -0.00024 0.00000 -0.00047
O2 -0.00158 0.00000 0.00012
O3 -0.01036 0.00000 0.03468
O4 -0.00649 0.00000 0.00620
O5 -0.00002 0.00000 -0.00044
O6 0.00157 0.00000 0.00021
O7 0.00944 0.00000 -0.00008
O8 0.00216 0.00000 0.00557
Na1 0.00417 0.00000 -0.07725
Na2 -0.00020 0.00000 0.00044
Na3 0.00011 0.00000 -0.00085
Na4 -0.00641 0.00000 0.00829
Cu1 0.00043 0.00000 0.00024
Cu2 0.00000 0.00000 -0.00039
Cu3 -0.00136 0.00000 -0.00153
Cu4 0.00818 0.00000 0.01131
Ag1 -0.00373 0.00000 0.00723
Ag2 0.00013 0.00000 0.00019
Ag3 0.00423 0.00000 0.00551
Ag4 -0.00005 0.00000 0.00024
Au1 -0.00010 0.00000 -0.00055
Au2 0.00014 0.00000 0.00037
Au3 -0.00002 0.00000 0.00051
Au4 -0.00003 0.00000 0.00044

Na3 moved by -0.01357 -0.00638 -0.00002; energy -120062.199984
O1 0.00071 -0.00004 0.00032
O2 -0.02117 -0.00944 0.00269
O3 0.00101 -0.00010 0.00073
O4 0.00019 0.00000 0.00019
O5 -0.00320 -0.00045 0.00040
O6 -0.02358 -0.00955 0.00253
O7 -0.00286 -0.00031 0.00071
O8 -0.00002 0.00000 -0.00013
Na1 0.00012 0.00000 -0.00015
Na2 -0.00268 -0.00057 0.00581
Na3 0.08127 0.01994 -0.00530
Na4 -0.00142 -0.00035 0.00443
Cu1 -0.00039 -0.00041 -0.00545
Cu2 -0.02613 0.00187 0.00058
Cu3 -0.00035 0.00000 -0.00012
Cu4 -0.00136 -0.00055 -0.00713
Ag1 -0.00012 0.00000 0.00002
Ag2 0.00010 0.00000 -0.00008
Ag3 0.00004 0.00000 0.00003
Ag4 -0.00011 -0.00002 -0.00012
Au1 -0.00004 0.00000 0.00008
Au2 0.00004 0.00000 -0.00001
Au3 -0.00008 0.00000 -0.00008
Au4 0.00007 0.00000 0.00005

Na3 moved by 0.01357 0.00638 0.00002; energy -120062.199982
O1 -0.00109 0.00005 -0.00045
O2 0.01891 0.00826 -0.00274
O3 -0.00071 0.00010 -0.00055
O4 0.00021 0.00000 -0.00011
O5 0.00312 0.00045 -0.00032
O6 0.02581 0.01086 -0.00287
O7 0.00272 0.00032 -0.00045
O8 0.00010 0.00000 0.00005
Na1 0.00028 0.00000 -0.00017
Na2 0.00231 0.00055 -0.00541
Na3 -0.08122 -0.02006 0.00495
Na4 0.00116 0.00036 -0.00410
Cu1 0.00121 0.00043 0.00549
Cu2 0.02610 -0.00188 -0.00076
Cu3 -0.00051 0.00000 0.00015
Cu4 0.00148 0.00053 0.00717
Ag1 -0.00011 0.00000 0.00008
Ag2 0.00013 0.00000 -0.00002
Ag3 0.00004 0.00000 0.00003
Ag4 0.00002 0.00002 0.00006
Au1 -0.00005 0.00000 0.00010
Au2 0.00005 0.00000 -0.00017
Au3 -0.00008 0.00000 -0.00005
Au4 0.00009 0.00000 0.00008

Na3 moved by 0.00011 0.00000 -0.01500; energy -120062.200275
O1 -0.00406 0.00000 -0.00088
O2 -0.00097 0.00000 -0.00221
O3 -0.00709 0.00000 -0.00044
O4 0.00069 0.00000 0.00019
O5 0.00751 0.00000 0.00734
O6 0.00357 0.00000 -0.00216
O7 0.01025 0.00000 -0.00944
O8 -0.00061 0.00000 -0.00032
Na1 0.00011 0.00000 0.00050
Na2 0.00719 0.00000 -0.00782
Na3 -0.00618 0.00000 0.03745
Na4 0.00465 0.00000 -0.00656
Cu1 -0.00708 0.00000 -0.00642
Cu2 -0.00025 0.00000 -0.00028
Cu3 -0.00033 0.00000 -0.00014
Cu4 -0.00757 0.00000 -0.00838
Ag1 -0.00009 0.00000 -0.00006
Ag2 0.00026 0.00000 0.00078
Ag3 0.00000 0.00000 -0.00003
Ag4 -0.00003 0.00000 -0.00134
Au1 -0.00005 0.00000 0.00017
Au2 0.00005 0.00000 0.00004
Au3 -0.00009 0.00000 -0.00016
Au4 0.00011 0.00000 0.00016

Na3 moved by -0.00011 0.00000 0.01500; energy -120062.200365
O1 0.00359 0.00000 0.00073
O2 0.00075 0.00000 0.00207
O3 0.00737 0.00000 0.00058
O4 -0.00029 0.00000 -0.00013
O5 -0.00757 0.00000 -0.00680
O6 -0.00354 0.00000 0.00213
O7 -0.01050 0.00000 0.00806
O8 0.00069 0.00000 0.00022
Na1 0.00028 0.00000 -0.00080
Na2 -0.00773 0.00000 0.00822
Na3 0.00662 0.00000 -0.03683
Na4 -0.00482 0.00000 0.00684
Cu1 0.00811 0.00000 0.00651
Cu2 0.00018 0.00000 0.00011
Cu3 -0.00054 0.00000 0.00020
Cu4 0.00755 0.00000 0.00833
Ag1 -0.00014 0.00000 0.00017
Ag2 -0.00002 0.00000 -0.00083
Ag3 0.00008 0.00000 0.00010
Ag4 -0.00006 0.00000 0.00135
Au1 -0.00004 0.00000 0.00002
Au2 0.00004 0.00000 -0.00023
Au3 -0.00007 0.00000 0.00004
Au4 0.00006 0.00000 -0.00004

Cu1 moved by -0.01357 -0.00638 -0.00002; energy -120062.198358
O1 -0.11849 -0.05268 -0.00134
O2 0.00346 -0.00004 -0.00114
O3 0.00039 0.00000 -0.00018
O4 -0.00009 0.00000 -0.00037
O5 -0.12591 -0.05703 -0.01721
O6 -0.00280 -0.00021 -0.00162
O7 -0.00017 0.00000 0.00026
O8 0.00026 0.00000 -0.00019
Na1 0.00018 0.00000 -0.00016
Na2 -0.02739 0.00159 0.00071
Na3 -0.00067 -0.00043 -0.00717
Na4 -0.00004 0.00000 0.00029
Cu1 0.28019 0.11076 0.01791
Cu2 -0.00155 -0.00027 0.00702
Cu3 -0.00033 0.00000 -0.00007
Cu4 -0.00012 0.00000 0.00018
Ag1 -0.00034 0.00000 0.00031
Ag2 -0.00389 -0.00042 -0.01824
Ag3 0.00028 0.00000 0.00024
Ag4 -0.00277 -0.00122 0.02081
Au1 -0.00012 0.00000 -0.00068
Au2 -0.00026 -0.00001 -0.00009
Au3 0.00002 0.00000 0.00037
Au4 0.00016 -0.00003 0.00035

Cu1 moved by 0.01357 0.00638 0.00002; energy -120062.198332
O1 0.12484 0.05920 0.00257
O2 -0.00360 0.00003 0.00117
O3 -0.00003 0.00001 0.00032
O4 0.00051 0.00000 0.00046
O5 0.11880 0.05070 0.01693
O6 0.00281 0.00020 0.00148
O7 -0.00003 0.00001 -0.00009
O8 -0.00020 0.00000 0.00011
Na1 0.00022 0.00000 -0.00016
Na2 0.02703 -0.00159 -0.00054
Na3 0.00094 0.00041 0.00661
Na4 -0.00020 0.00000 0.00010
Cu1 -0.27913 -0.11086 -0.01948
Cu2 0.00145 0.00028 -0.00727
Cu3 -0.00054 0.00000 0.00010
Cu4 0.00019 0.00000 -0.00004
Ag1 0.00011 0.00000 -0.00020
Ag2 0.00419 0.00043 0.01849
Ag3 -0.00020 0.00000 -0.00019
Ag4 0.00264 0.00114 -0.02040
Au1 0.00003 0.00000 0.00090
Au2 0.00034 0.00001 -0.00014
Au3 -0.00019 0.00000 -0.00048
Au4 0.00002 0.00003 -0.00026

Cu1 moved by 0.00011 0.00000 -0.01500; energy -120062.199965
O1 -0.01311 0.00000 -0.02825
O2 0.00661 0.00000 -0.00003
O3 0.00019 0.00000 -0.00011
O4 0.00055 0.00000 0.00077
O5 -0.00309 0.00000 -0.03110
O6 -0.01325 0.00000 0.00974
O7 -0.00035 0.00000 -0.00027
O8 -0.00023 0.00000 0.00057
Na1 0.00024 0.00000 -0.00042
Na2 0.00056 0.00000 0.00178
Na3 -0.00596 0.00000 -0.00666
Na4 -0.00028 0.00000 0.00001
Cu1 0.01857 0.00000 0.08260
Cu2 0.00806 0.00000 -0.00357
Cu3 -0.00052 0.00000 -0.00025
Cu4 0.00009 0.00000 0.00097
Ag1 -0.00016 0.00000 -0.00036
Ag2 -0.00598 0.00000 -0.01059
Ag3 0.00012 0.00000 -0.00047
Ag4 0.00784 0.00000 -0.01173
Au1 0.00000 0.00000 -0.00010
Au2 0.00012 0.00000 -0.00077
Au3 -0.00006 0.00000 -0.00027
Au4 0.00004 0.00000 -0.00149

Cu1 moved by -0.00011 0.00000 0.01500; energy -120062.199997
O1 0.01255 0.00000 0.02815
O2 -0.00696 0.00000 -0.00019
O3 0.00012 0.00000 0.00024
O4 -0.00015 0.00000 -0.00070
O5 0.00343 0.00000 0.03152
O6 0.01330 0.00000 -0.00973
O7 0.00020 0.00000 0.00040
O8 0.00030 0.00000 -0.00064
Na1 0.00015 0.00000 0.00009
Na2 -0.00094 0.00000 -0.00135
Na3 0.00609 0.00000 0.00624
Na4 0.00002 0.00000 0.00036
Cu1 -0.01773 0.00000 -0.08288
Cu2 -0.00797 0.00000 0.00347
Cu3 -0.00033 0.00000 0.00027
Cu4 -0.00002 0.00000 -0.00081
Ag1 -0.00007 0.00000 0.00046
Ag2 0.00625 0.00000 0.01028
Ag3 -0.00004 0.00000 0.00051
Ag4 -0.00810 0.00000 0.01163
Au1 -0.00010 0.00000 0.00024
Au2 -0.00002 0.00000 0.00065
Au3 -0.00009 0.00000 0.00012
Au4 0.00011 0.00000 0.00167

Cu2 moved by -0.01357 -0.00638 -0.00002; energy -120062.197312
O1 -0.00274 -0.00007 -0.00077
O2 -0.18507 -0.06786 -0.02085
O3 -0.00218 -0.00014 -0.00197
O4 0.00027 0.00000 -0.00020
O5 0.00293 0.00008 -0.00052
O6 -0.19801 -0.07684 -0.01581
O7 0.00252 0.00013 -0.00199
O8 0.00007 0.00000 0.00020
Na1 0.00035 -0.00001 -0.00021
Na2 -0.00183 -0.00078 -0.00730
Na3 -0.02601 0.00188 -0.00055
Na4 -0.00152 -0.00055 -0.00658
Cu1 -0.00105 -0.00028 0.00713
Cu2 0.41599 0.14495 0.03797
Cu3 -0.00059 0.00000 0.00005
Cu4 -0.00314 -0.00049 0.01124
Ag1 -0.00010 0.00000 0.00011
Ag2 0.00013 -0.00002 0.00012
Ag3 0.00003 0.00000 0.00001
Ag4 -0.00007 0.00001 0.00001
Au1 -0.00005 0.00000 0.00012
Au2 0.00005 0.00000 -0.00021
Au3 -0.00008 0.00000 -0.00004
Au4 0.00009 0.00000 0.00006

Cu2 moved by 0.01357 0.00638 0.00002; energy -120062.197314
O1 0.00216 0.00008 0.00095
O2 0.19518 0.07564 0.02235
O3 0.00296 0.00013 0.00183
O4 0.00012 0.00000 0.00031
O5 -0.00283 -0.00008 0.00081
O6 0.18750 0.06898 0.01438
O7 -0.00307 -0.00013 0.00200
O8 0.00003 0.00000 -0.00024
Na1 0.00005 0.00000 -0.00016
Na2 0.00138 0.00082 0.00739
Na3 0.02621 -0.00187 0.00023
Na4 0.00133 0.00053 0.00714
Cu1 0.00195 0.00027 -0.00734
Cu2 -0.41580 -0.14491 -0.03845
Cu3 -0.00028 0.00000 -0.00005
Cu4 0.00313 0.00052 -0.01093
Ag1 -0.00013 0.00000 -0.00001
Ag2 0.00009 0.00002 -0.00025
Ag3 0.00005 0.00000 0.00004
Ag4 -0.00001 -0.00001 -0.00008
Au1 -0.00004 0.00000 0.00006
Au2 0.00004 0.00000 0.00003
Au3 -0.00008 0.00000 -0.00008
Au4 0.00007 0.00000 0.00006

Cu2 moved by 0.00011 0.00000 -0.01500; energy -120062.199726
O1 -0.00750 0.00000 0.00966
O2 -0.01642 0.00000 -0.04659
O3 -0.01551 0.00000 0.00654
O4 -0.00004 0.00000 0.00012
O5 0.00298 0.00000 -0.00190
O6 -0.01309 0.00000 -0.04662
O7 0.00812 0.00000 -0.00132
O8 0.00009 0.00000 -0.00060
Na1 0.00002 0.00000 0.00014
Na2 -0.01004 0.00000 -0.01097
Na3 0.00108 0.00000 -0.00040
Na4 -0.00808 0.00000 -0.00815
Cu1 0.00827 0.00000 -0.00361
Cu2 0.03838 0.00000 0.11049
Cu3 -0.00031 0.00000 0.00093
Cu4 0.01243 0.00000 -0.00656
Ag1 -0.00013 0.00000 -0.00002
Ag2 -0.00026 0.00000 -0.00207
Ag3 0.00005 0.00000 0.00005
Ag4 0.00003 0.00000 0.00082
Au1 -0.00007 0.00000 -0.00005
Au2 0.00003 0.00000 -0.00005
Au3 -0.00005 0.00000 -0.00005
Au4 0.00002 0.00000 0.00022

Cu2 moved by -0.00011 0.00000 0.01500; energy -120062.199818
O1 0.00708 0.00000 -0.00982
O2 0.01592 0.00000 0.04614
O3 0.01579 0.00000 -0.00659
O4 0.00044 0.00000 -0.00007
O5 -0.00292 0.00000 0.00220
O6 0.01351 0.00000 0.04703
O7 -0.00837 0.00000 0.00124
O8 -0.00001 0.00000 0.00049
Na1 0.00038 0.00000 -0.00045
Na2 0.00985 0.00000 0.01124
Na3 -0.00084 0.00000 -0.00003
Na4 0.00767 0.00000 0.00857
Cu1 -0.00756 0.00000 0.00343
Cu2 -0.03865 0.00000 -0.11058
Cu3 -0.00056 0.00000 -0.00086
Cu4 -0.01214 0.00000 0.00681
Ag1 -0.00010 0.00000 0.00013
Ag2 0.00050 0.00000 0.00205
Ag3 0.00003 0.00000 0.00002
Ag4 -0.00011 0.00000 -0.00088
Au1 -0.00002 0.00000 0.00024
Au2 0.00006 0.00000 -0.00013
Au3 -0.00011 0.00000 -0.00008
Au4 0.00015 0.00000 -0.00010

Ag1 moved by -0.01357 -0.00638 -0.00002; energy -120062.200222
O1 -0.00009 0.00001 0.00025
O2 -0.00017 0.00000 -0.00005
O3 0.00013 0.00000 0.00021
O4 0.00372 0.00064 -0.01651
O5 0.00012 -0.00001 -0.00014
O6 0.00007 0.00000 -0.00007
O7 -0.00019 -0.00003 0.00020
O8 -0.00285 -0.00002 0.00075
Na1 -0.00040 -0.00062 0.00316
Na2 -0.00012 0.00000 0.00015
Na3 0.00012 0.00000 -0.00017
Na4 -0.00014 0.00000 0.00033
Cu1 0.00021 0.00000 -0.00005
Cu2 -0.00002 0.00000 -0.00008
Cu3 -0.00454 -0.00041 -0.00555
Cu4 0.00005 -0.00002 -0.00029
Ag1 0.05031 0.00758 0.01874
Ag2 -0.00015 -0.00003 0.00001
Ag3 -0.02198 0.00088 0.00167
Ag4 -0.00008 -0.00002 -0.00013
Au1 -0.01287 -0.00428 -0.02171
Au2 0.00133 -0.00001 -0.00017
Au3 -0.01244 -0.00402 0.02017
Au4 -0.00001 0.00034 -0.00072

Ag1 moved by 0.01357 0.00638 0.00002; energy -120062.200249
O1 -0.00033 -0.00001 -0.00035
O2 -0.00018 0.00000 -0.00008
O3 0.00021 0.00000 -0.00008
O4 -0.00360 -0.00077 0.01614
O5 -0.00018 0.00001 0.00022
O6 0.00011 0.00000 -0.00010
O7 0.00002 0.00004 -0.00004
O8 0.00288 0.00001 -0.00074
Na1 0.00084 0.00059 -0.00344
Na2 -0.00028 0.00000 0.00017
Na3 0.00013 0.00000 -0.00022
Na4 -0.00011 0.00000 0.00007
Cu1 0.00066 0.00000 0.00003
Cu2 -0.00005 0.00000 -0.00005
Cu3 0.00358 0.00044 0.00561
Cu4 0.00001 0.00002 0.00041
Ag1 -0.04948 -0.00750 -0.01647
Ag2 0.00039 0.00003 -0.00010
Ag3 0.02146 -0.00083 -0.00155
Ag4 0.00000 0.00002 0.00008
Au1 0.01231 0.00387 0.02091
Au2 -0.00127 0.00001 0.00000
Au3 0.01268 0.00442 -0.02122
Au4 0.00019 -0.00034 0.00077

Ag1 moved by 0.00011 0.00000 -0.01500; energy -120062.199246
O1 -0.00048 0.00000 0.00016
O2 -0.00007 0.00000 0.00006
O3 -0.00020 0.00000 0.00099
O4 0.00600 0.00000 -0.08354
O5 -0.00003 0.00000 0.00071
O6 -0.00007 0.00000 -0.00003
O7 0.00001 0.00000 0.00091
O8 -0.00736 0.00000 0.00023
Na1 0.00796 0.00000 -0.00729
Na2 -0.00027 0.00000 -0.00007
Na3 0.00009 0.00000 -0.00031
Na4 -0.00015 0.00000 0.00107
Cu1 0.00071 0.00000 -0.00042
Cu2 0.00003 0.00000 -0.00014
Cu3 -0.02044 0.00000 -0.01031
Cu4 0.00024 0.00000 -0.00191
Ag1 0.01794 0.00000 0.15972
Ag2 0.00019 0.00000 -0.00056
Ag3 -0.00052 0.00000 0.00318
Ag4 -0.00015 0.00000 -0.00066
Au1 -0.03100 0.00000 -0.03157
Au2 -0.00026 0.00000 -0.00570
Au3 0.02735 0.00000 -0.02478
Au4 0.00048 0.00000 0.00024

Ag1 moved by -0.00011 0.00000 0.01500; energy -120062.199520
O1 -0.00001 0.00000 -0.00034
O2 -0.00031 0.00000 -0.00020
O3 0.00030 0.00000 -0.00104
O4 -0.00354 0.00000 0.09207
O5 0.00005 0.00000 -0.00073
O6 0.00028 0.00000 -0.00015
O7 0.00006 0.00000 -0.00089
O8 0.00668 0.00000 -0.00003
Na1 -0.00779 0.00000 0.00727
Na2 -0.00012 0.00000 0.00042
Na3 0.00016 0.00000 -0.00008
Na4 -0.00008 0.00000 -0.00052
Cu1 0.00015 0.00000 0.00040
Cu2 -0.00010 0.00000 0.00001
Cu3 0.02003 0.00000 0.01077
Cu4 -0.00018 0.00000 0.00220
Ag1 -0.01965 0.00000 -0.16607
Ag2 0.00007 0.00000 0.00051
Ag3 0.00071 0.00000 -0.00362
Ag4 0.00005 0.00000 0.00070
Au1 0.02940 0.00000 0.03045
Au2 0.00038 0.00000 0.00540
Au3 -0.02618 0.00000 0.02364
Au4 -0.00035 0.00000 -0.00015

Ag3 moved by -0.01357 -0.00638 -0.00002; energy -120062.200306
O1 -0.00020 0.00001 -0.00041
O2 -0.00016 0.00000 -0.00007
O3 0.00006 -0.00002 0.00003
O4 -0.00281 -0.00010 -0.00051
O5 -0.00018 0.00000 0.00028
O6 0.00010 0.00000 -0.00010
O7 -0.00003 -0.00002 -0.00002
O8 0.00212 -0.00006 0.00628
Na1 -0.00171 -0.00058 -0.00399
Na2 -0.00028 0.00000 0.00017
Na3 0.00013 0.00000 -0.00023
Na4 -0.00019 -0.00002 0.00020
Cu1 0.00067 0.00000 0.00006
Cu2 -0.00005 0.00000 -0.00005
Cu3 -0.00306 -0.00122 0.00726
Cu4 0.00000 0.00001 0.00014
Ag1 -0.02153 0.00083 -0.00071
Ag2 0.00007 -0.00002 -0.00013
Ag3 0.04092 0.00648 -0.00761
Ag4 -0.00012 0.00000 0.00004
Au1 -0.00701 -0.00258 0.01328
Au2 0.00001 0.00033 0.00061
Au3 -0.00760 -0.00302 -0.01482
Au4 0.00085 -0.00002 0.00030

Ag3 moved by 0.01357 0.00638 0.00002; energy -120062.200290
O1 -0.00023 -0.00001 0.00030
O2 -0.00018 0.00000 -0.00006
O3 0.00030 0.00002 0.00010
O4 0.00324 0.00010 0.00068
O5 0.00012 0.00000 -0.00022
O6 0.00008 0.00000 -0.00007
O7 -0.00016 0.00003 0.00018
O8 -0.00202 0.00013 -0.00677
Na1 0.00207 0.00060 0.00374
Na2 -0.00011 0.00000 0.00016
Na3 0.00012 0.00000 -0.00016
Na4 -0.00006 0.00002 0.00018
Cu1 0.00020 0.00000 -0.00009
Cu2 -0.00002 0.00000 -0.00008
Cu3 0.00230 0.00114 -0.00709
Cu4 0.00006 -0.00001 0.00001
Ag1 0.02190 -0.00088 0.00072
Ag2 0.00015 0.00002 0.00005
Ag3 -0.04156 -0.00644 0.00926
Ag4 0.00004 0.00000 -0.00008
Au1 0.00720 0.00285 -0.01376
Au2 0.00007 -0.00033 -0.00086
Au3 0.00716 0.00275 0.01402
Au4 -0.00068 0.00002 -0.00017

Ag3 moved by 0.00011 0.00000 -0.01500; energy -120062.199500
O1 -0.00008 0.00000 0.00044
O2 0.00006 0.00000 -0.00007
O3 0.00200 0.00000 0.00041
O4 0.00795 0.00000 0.00098
O5 -0.00029 0.00000 0.00084
O6 -0.00014 0.00000 0.00006
O7 -0.00182 0.00000 0.00039
O8 -0.01512 0.00000 -0.05687
Na1 -0.00770 0.00000 -0.00566
Na2 -0.00025 0.00000 -0.00009
Na3 0.00012 0.00000 -0.00026
Na4 -0.00022 0.00000 -0.00106
Cu1 0.00067 0.00000 -0.00049
Cu2 -0.00005 0.00000 -0.00005
Cu3 0.02202 0.00000 -0.01132
Cu4 0.00008 0.00000 0.00097
Ag1 0.00176 0.00000 0.00324
Ag2 -0.00001 0.00000 -0.00067
Ag3 -0.00944 0.00000 0.12344
Ag4 0.00004 0.00000 -0.00080
Au1 0.02390 0.00000 -0.02556
Au2 -0.00035 0.00000 -0.00053
Au3 -0.02343 0.00000 -0.02317
Au4 0.00029 0.00000 -0.00418

Ag3 moved by -0.00011 0.00000 0.01500; energy -120062.199814
O1 -0.00044 0.00000 -0.00067
O2 -0.00044 0.00000 -0.00008
O3 -0.00190 0.00000 -0.00044
O4 -0.00677 0.00000 -0.00035
O5 0.00033 0.00000 -0.00089
O6 0.00036 0.00000 -0.00024
O7 0.00188 0.00000 -0.00036
O8 0.01416 0.00000 0.06303
Na1 0.00837 0.00000 0.00555
Na2 -0.00014 0.00000 0.00045
Na3 0.00012 0.00000 -0.00013
Na4 -0.00002 0.00000 0.00164
Cu1 0.00020 0.00000 0.00049
Cu2 -0.00002 0.00000 -0.00008
Cu3 -0.02361 0.00000 0.01183
Cu4 -0.00002 0.00000 -0.00072
Ag1 -0.00215 0.00000 -0.00360
Ag2 0.00023 0.00000 0.00068
Ag3 0.01032 0.00000 -0.12802
Ag4 -0.00010 0.00000 0.00087
Au1 -0.02276 0.00000 0.02452
Au2 0.00045 0.00000 0.00031
Au3 0.02209 0.00000 0.02197
Au4 -0.00014 0.00000 0.00422

Au1 moved by -0.01357 -0.00638 -0.00002; energy -120062.200010
O1 0.00013 0.00004 0.00051
O2 -0.00014 0.00000 -0.00004
O3 0.00012 0.00000 0.00006
O4 -0.00089 -0.00054 0.00053
O5 -0.00049 -0.00006 0.00026
O6 0.00006 0.00000 -0.00005
O7 -0.00006 0.00000 0.00007
O8 -0.00017 -0.00034 -0.00121
Na1 0.00020 -0.00002 -0.00012
Na2 -0.00019 0.00000 0.00008
Na3 0.00013 0.00000 -0.00020
Na4 -0.00013 0.00000 0.00020
Cu1 0.00035 0.00000 0.00004
Cu2 -0.00004 0.00000 -0.00009
Cu3 -0.00073 -0.00001 0.00007
Cu4 0.00004 0.00000 0.00005
Ag1 -0.01248 -0.00386 -0.02688
Ag2 0.00142 -0.00001 -0.00031
Ag3 -0.00719 -0.00285 0.02143
Ag4 -0.00007 0.00033 -0.00037
Au1 0.07873 0.01478 0.00775
Au2 -0.01048 -0.00284 0.02071
Au3 -0.03805 -0.00091 -0.00013
Au4 -0.01006 -0.00369 -0.02235

Au1 moved by 0.01357 0.00638 0.00002; energy -120062.200026
O1 -0.00058 -0.00004 -0.00063
O2 -0.00020 0.00000 -0.00010
O3 0.00023 0.00001 0.00007
O4 0.00130 0.00056 -0.00043
O5 0.00045 0.00006 -0.00022
O6 0.00012 0.00000 -0.00012
O7 -0.00013 0.00001 0.00009
O8 0.00023 0.00032 0.00114
Na1 0.00020 0.00001 -0.00022
Na2 -0.00020 0.00000 0.00026
Na3 0.00012 0.00000 -0.00019
Na4 -0.00012 0.00000 0.00019
Cu1 0.00051 0.00000 -0.00005
Cu2 -0.00003 0.00000 -0.00004
Cu3 -0.00013 0.00001 -0.00005
Cu4 0.00003 0.00000 0.00008
Ag1 0.01268 0.00428 0.02806
Ag2 -0.00118 0.00001 0.00026
Ag3 0.00704 0.00258 -0.02061
Ag4 -0.00001 -0.00033 0.00035
Au1 -0.07829 -0.01500 -0.00770
Au2 0.01095 0.00323 -0.02180
Au3 0.03711 0.00095 0.00006
Au4 0.00991 0.00334 0.02158

Au1 moved by 0.00011 0.00000 -0.01500; energy -120062.199832
O1 0.00227 0.00000 0.00251
O2 -0.00015 0.00000 -0.00001
O3 -0.00006 0.00000 0.00004
O4 -0.00529 0.00000 -0.00385
O5 -0.00186 0.00000 0.00085
O6 0.00003 0.00000 0.00001
O7 0.00028 0.00000 -0.00018
O8 0.00469 0.00000 -0.00306
Na1 0.00021 0.00000 0.00048
Na2 0.00006 0.00000 -0.00029
Na3 0.00011 0.00000 -0.00012
Na4 -0.00003 0.00000 0.00032
Cu1 -0.00043 0.00000 -0.00016
Cu2 0.00000 0.00000 -0.00021
Cu3 -0.00039 0.00000 -0.00072
Cu4 -0.00010 0.00000 0.00010
Ag1 -0.02275 0.00000 -0.03030
Ag2 0.00001 0.00000 -0.00553
Ag3 0.01449 0.00000 -0.02453
Ag4 0.00078 0.00000 -0.00037
Au1 0.00745 0.00000 0.10356
Au2 0.02431 0.00000 -0.02334
Au3 0.00091 0.00000 0.01020
Au4 -0.02452 0.00000 -0.02542

Au1 moved by -0.00011 0.00000 0.01500; energy -120062.199820
O1 -0.00277 0.00000 -0.00271
O2 -0.00019 0.00000 -0.00013
O3 0.00041 0.00000 0.00009
O4 0.00580 0.00000 0.00406
O5 0.00187 0.00000 -0.00083
O6 0.00015 0.00000 -0.00018
O7 -0.00047 0.00000 0.00035
O8 -0.00475 0.00000 0.00314
Na1 0.00017 0.00000 -0.00084
Na2 -0.00046 0.00000 0.00064
Na3 0.00014 0.00000 -0.00027
Na4 -0.00021 0.00000 0.00006
Cu1 0.00131 0.00000 0.00019
Cu2 -0.00007 0.00000 0.00008
Cu3 -0.00044 0.00000 0.00071
Cu4 0.00017 0.00000 0.00003
Ag1 0.02405 0.00000 0.03162
Ag2 0.00020 0.00000 0.00557
Ag3 -0.01561 0.00000 0.02568
Ag4 -0.00084 0.00000 0.00046
Au1 -0.00797 0.00000 -0.10360
Au2 -0.02291 0.00000 0.02204
Au3 -0.00096 0.00000 -0.01038
Au4 0.02337 0.00000 0.02421

Au3 moved by -0.01357 -0.00638 -0.00002; energy -120062.200034
O1 -0.00063 -0.00006 -0.00062
O2 -0.00021 0.00000 -0.00009
O3 0.00017 0.00000 0.00009
O4 -0.00023 -0.00036 0.00105
O5 0.00038 0.00004 -0.00018
O6 0.00013 0.00000 -0.00012
O7 -0.00012 0.00000 0.00013
O8 -0.00122 -0.00031 0.00042
Na1 0.00011 -0.00003 -0.00022
Na2 -0.00025 0.00000 0.00027
Na3 0.00012 0.00000 -0.00020
Na4 -0.00014 0.00000 0.00022
Cu1 0.00054 0.00000 0.00001
Cu2 -0.00004 0.00000 -0.00004
Cu3 -0.00036 -0.00003 -0.00003
Cu4 0.00005 0.00000 0.00001
Ag1 -0.01291 -0.00443 0.02467
Ag2 0.00002 0.00034 0.00034
Ag3 -0.00719 -0.00273 -0.02026
Ag4 0.00072 -0.00002 0.00020
Au1 -0.03724 -0.00095 0.00063
Au2 -0.01009 -0.00371 -0.02232
Au3 0.07716 0.01582 -0.00633
Au4 -0.00877 -0.00356 0.02237

Au3 moved by 0.01357 0.00638 0.00002; energy -120062.200011
O1 0.00017 0.00006 0.00049
O2 -0.00014 0.00000 -0.00004
O3 0.00018 0.00000 0.00004
O4 0.00063 0.00034 -0.00097
O5 -0.00041 -0.00004 0.00022
O6 0.00005 0.00000 -0.00005
O7 -0.00006 0.00001 0.00004
O8 0.00130 0.00032 -0.00051
Na1 0.00029 0.00003 -0.00010
Na2 -0.00014 0.00000 0.00007
Na3 0.00013 0.00000 -0.00019
Na4 -0.00011 0.00000 0.00017
Cu1 0.00033 0.00000 -0.00002
Cu2 -0.00003 0.00000 -0.00009
Cu3 -0.00050 0.00003 0.00004
Cu4 0.00002 0.00000 0.00012
Ag1 0.01222 0.00401 -0.02351
Ag2 0.00022 -0.00034 -0.00042
Ag3 0.00755 0.00303 0.02111
Ag4 -0.00081 0.00002 -0.00019
Au1 0.03792 0.00091 -0.00052
Au2 0.00988 0.00332 0.02125
Au3 -0.07783 -0.01562 0.00614
Au4 0.00915 0.00392 -0.02311

Au3 moved by 0.00011 0.00000 -0.01500; energy -120062.199842
O1 0.00070 0.00000 0.00002
O2 -0.00009 0.00000 -0.00004
O3 0.00005 0.00000 -0.00004
O4 -0.00041 0.00000 -0.00378
O5 -0.00123 0.00000 0.00087
O6 -0.00001 0.00000 -0.00005
O7 0.00001 0.00000 0.00011
O8 0.00018 0.00000 -0.00249
Na1 0.00017 0.00000 -0.00075
Na2 -0.00033 0.00000 -0.00020
Na3 0.00011 0.00000 -0.00029
Na4 -0.00014 0.00000 0.00029
Cu1 0.00088 0.00000 -0.00018
Cu2 -0.00001 0.00000 -0.00005
Cu3 -0.00009 0.00000 -0.00158
Cu4 0.00004 0.00000 0.00023
Ag1 0.02220 0.00000 -0.02374
Ag2 -0.00070 0.00000 0.00018
Ag3 -0.01521 0.00000 -0.02203
Ag4 0.00021 0.00000 -0.00415
Au1 0.00011 0.00000 0.01039
Au2 -0.02476 0.00000 -0.02559
Au3 -0.00768 0.00000 0.10134
Au4 0.02601 0.00000 -0.02846

Au3 moved by -0.00011 0.00000 0.01500; energy -120062.199839
O1 -0.00120 0.00000 -0.00017
O2 -0.00026 0.00000 -0.00010
O3 0.00030 0.00000 0.00018
O4 0.00094 0.00000 0.00405
O5 0.00129 0.00000 -0.00094
O6 0.00020 0.00000 -0.00012
O7 -0.00020 0.00000 0.00006
O8 -0.00023 0.00000 0.00259
Na1 0.00023 0.00000 0.00040
Na2 -0.00004 0.00000 0.00056
Na3 0.00014 0.00000 -0.00009
Na4 -0.00011 0.00000 0.00009
Cu1 -0.00005 0.00000 0.00020
Cu2 -0.00007 0.00000 -0.00008
Cu3 -0.00077 0.00000 0.00158
Cu4 0.00004 0.00000 -0.00010
Ag1 -0.02382 0.00000 0.02472
Ag2 0.00095 0.00000 -0.00019
Ag3 0.01646 0.00000 0.02300
Ag4 -0.00031 0.00000 0.00425
Au1 -0.00028 0.00000 -0.01018
Au2 0.02355 0.00000 0.02405
Au3 0.00774 0.00000 -0.10084
Au4 -0.02450 0.00000 0.02707
```

The force constants are Φ(iα, jβ) = −ΔF(jβ)/Δu(iα), with the forces at rest taken off. In the first cell the force on O1 changes by -0.19322 eV/Å along its shift, so its spring that way is 0.19322/0.015 = 12.881 eV/Å² from this one sense. The two senses are averaged, and symmetry supplies the other atoms.

An exact Φ is symmetric, and each row sums to zero over the atoms, since moving the whole crystal costs nothing. The raw one is asymmetric by 0.00033 eV/Å² in root mean square and 0.004 at most, and its sums miss zero by up to 0.0011. Both faults were taken out. That repair, weighted by the masses and applied to a mode's eigenvector, measures the mode's noise, which is taken as no less than the root-mean-square asymmetry divided by the mode's mean mass, weighted by the squared displacements. For the lowest mode its size is 9.03e-05 eV/Å²/amu, which is worth 521.47 × √9.03e-05 = 5.0 cm⁻¹. A mode whose frequency is under its own noise can't be told from zero.

Each site's own block of Φ gives the springs that hold it when all other atoms stand still, and the frequencies at which it would rattle alone:

| Site | Atoms | Principal springs (eV/Å²) | Lone frequencies (cm⁻¹) |
| --- | --- | --- | --- |
| O1 | 2 | 7.79 9.90 13.37 | 364 410 477 |
| O2 | 2 | 5.35 12.68 16.17 | 301 464 524 |
| O5 | 2 | 5.77 9.59 14.02 | 313 404 488 |
| O6 | 2 | 3.22 13.14 16.52 | 234 473 530 |
| Na1 | 2 | 4.04 4.99 7.14 | 219 243 291 |
| Na3 | 2 | 2.43 3.13 6.03 | 170 193 267 |
| Cu1 | 2 | 5.40 17.36 20.72 | 152 273 298 |
| Cu2 | 2 | 7.06 22.70 30.97 | 174 312 364 |
| Ag1 | 2 | 1.18 3.45 11.09 | 55 93 167 |
| Ag3 | 2 | 1.01 2.96 8.45 | 51 86 146 |
| Au1 | 2 | 2.33 5.55 7.14 | 57 88 99 |
| Au3 | 2 | 2.46 5.53 6.92 | 58 87 98 |

#### The modes

Dividing Φ by the square roots of the two masses gives the dynamical matrix, whose eigenvalues are the squared frequencies. Three are the crystal's rigid translations, which leaves 69 optical modes. The matrix was first split by the point group's representations, so that each mode has a label however close two frequencies lie. By symmetry the optical modes are 24Ag + 12Bg, allowed in Raman spectra alone; 11Au + 22Bu, allowed in infrared spectra alone.

For the highest mode the eigenvalue is 1.4720 eV/Å²/amu, and 521.47 × √1.4720 = 632.7 cm⁻¹. The number of atoms that take part is the inverse of the sum of the squares of their shares of the kinetic energy.

| Mode | cm⁻¹ | THz | Symmetry | Allowed in | Atoms taking part | Kinetic energy and motion |
| --- | --- | --- | --- | --- | --- | --- |
| 1 | 27.2 | 0.82 | Au | infrared | 13.9 | Cu 38%, Au 20%, O 19% |
| 2 | 29.9 | 0.90 | Bu | infrared | 13.9 | Cu 39%, O 20%, Au 20% |
| 3 | 35.0 | 1.05 | Bg | Raman | 9.8 | Ag 52%, Au 22% |
| 4 | 40.4 | 1.21 | Ag | Raman | 10.6 | Ag 53%, Au 24% |
| 5 | 46.1 | 1.38 | Ag | Raman | 7.7 | Au 68%, Ag 23% |
| 6 | 46.4 | 1.39 | Bg | Raman | 5.1 | Ag 76% |
| 7 | 48.0 | 1.44 | Au | infrared | 4.2 | Ag 90% |
| 8 | 48.7 | 1.46 | Bu | infrared | 8.5 | Au 62%, Ag 21% |
| 9 | 53.8 | 1.61 | Bu | infrared | 10.0 | Cu 39%, Au 27%, O 16% |
| 10 | 55.0 | 1.65 | Bg | Raman | 9.1 | Ag 36%, Cu 33%, O 16% |
| 11 | 58.4 | 1.75 | Ag | Raman | 11.9 | Cu 38%, O 19%, Ag 16% |
| 12 | 59.0 | 1.77 | Bg | Raman | 4.1 | Au 99% |
| 13 | 59.5 | 1.78 | Au | infrared | 4.1 | Au 99% |
| 14 | 64.1 | 1.92 | Au | infrared | 13.0 | Cu 43%, O 20% |
| 15 | 66.6 | 2.00 | Ag | Raman | 10.7 | Ag 42%, Cu 25%, Au 20% |
| 16 | 67.6 | 2.03 | Au | infrared | 8.6 | Ag 61%, Au 23% |
| 17 | 72.6 | 2.18 | Bu | infrared | 16.9 | Cu 28%, Ag 27%, Au 21% |
| 18 | 77.7 | 2.33 | Bu | infrared | 13.5 | Ag 41%, Cu 24% |
| 19 | 78.6 | 2.36 | Bg | Raman | 6.9 | Au 66%, Ag 34% |
| 20 | 83.6 | 2.51 | Bu | infrared | 8.6 | Ag 57%, Au 36% |
| 21 | 85.0 | 2.55 | Bg | Raman | 6.5 | Cu 57%, O 26%, Na 17% |
| 22 | 85.2 | 2.56 | Ag | Raman | 7.7 | Ag 50%, Au 43% |
| 23 | 88.2 | 2.64 | Ag | Raman | 10.6 | Au 34%, Ag 27%, Cu 23% |
| 24 | 89.9 | 2.69 | Ag | Raman | 11.3 | Cu 36%, Au 24%, Ag 16% |
| 25 | 107.0 | 3.21 | Bu | infrared | 8.9 | Cu 36%, Au 33%, Ag 22% |
| 26 | 110.2 | 3.30 | Ag | Raman | 8.1 | Cu 55%, O 24% |
| 27 | 120.3 | 3.61 | Ag | Raman | 9.2 | Ag 43%, Au 32%, Cu 19% |
| 28 | 121.0 | 3.63 | Bu | infrared | 5.8 | Ag 70%, Au 25% |
| 29 | 124.1 | 3.72 | Ag | Raman | 10.8 | Au 53%, Ag 20% |
| 30 | 137.2 | 4.11 | Bu | infrared | 8.5 | Au 62%, Ag 26% |
| 31 | 137.3 | 4.11 | Ag | Raman | 10.9 | Au 53%, Ag 23% |
| 32 | 149.9 | 4.49 | Ag | Raman | 14.7 | Na 28%, O 24%, Au 23% |
| 33 | 155.9 | 4.67 | Bu | infrared | 5.2 | Na 66%, Cu 16% |
| 34 | 167.1 | 5.01 | Bu | infrared | 7.8 | Cu 44%, Ag 42% |
| 35 | 168.3 | 5.04 | Ag | Raman | 7.1 | Cu 46%, Ag 37% |
| 36 | 178.6 | 5.35 | Bu | infrared | 8.4 | Na 44%, O 44% |
| 37 | 198.9 | 5.96 | Ag | Raman | 4.9 | Na 64%, O 32% |
| 38 | 202.5 | 6.07 | Au | infrared | 2.9 | Na 81%, Cu 17% |
| 39 | 203.1 | 6.09 | Bg | Raman | 2.9 | Na 82%, Cu 16% |
| 40 | 225.3 | 6.76 | Au | infrared | 3.0 | Na 79%, Cu 20% |
| 41 | 225.3 | 6.76 | Bg | Raman | 3.0 | Na 79%, Cu 20% |
| 42 | 252.5 | 7.57 | Bu | infrared | 6.7 | O 49%, Na 30%, Cu 19% |
| 43 | 255.2 | 7.65 | Ag | Raman | 6.5 | Na 53%, O 26%, Cu 18% |
| 44 | 292.7 | 8.78 | Bu | infrared | 4.5 | Na 73% |
| 45 | 293.9 | 8.81 | Ag | Raman | 3.6 | Na 82% |
| 46 | 307.0 | 9.20 | Bu | infrared | 5.4 | Na 57%, O 27% |
| 47 | 308.7 | 9.25 | Ag | Raman | 4.9 | Na 64%, O 20%, Cu 15% |
| 48 | 314.8 | 9.44 | Bu | infrared | 8.3 | O 63%, Na 23% |
| 49 | 323.4 | 9.69 | Ag | Raman | 5.4 | O 69%, Na 15% |
| 50 | 333.0 | 9.98 | Bu | infrared | 7.1 | O 63%, Na 28% |
| 51 | 367.2 | 11.01 | Ag | Raman | 5.8 | O 80% |
| 52 | 383.0 | 11.48 | Au | infrared | 4.0 | O 100%; stretches Cu–O |
| 53 | 383.0 | 11.48 | Bg | Raman | 4.0 | O 100%; stretches Cu–O |
| 54 | 390.0 | 11.69 | Bu | infrared | 3.2 | O 90% |
| 55 | 400.2 | 12.00 | Ag | Raman | 4.8 | O 89% |
| 56 | 459.5 | 13.78 | Au | infrared | 4.0 | O 100%; stretches Cu–O |
| 57 | 460.6 | 13.81 | Bg | Raman | 4.0 | O 100%; stretches Cu–O |
| 58 | 480.6 | 14.41 | Bu | infrared | 7.5 | O 99%; stretches Cu–O |
| 59 | 502.7 | 15.07 | Au | infrared | 6.1 | O 72%, Cu 25%; stretches Cu–O |
| 60 | 502.7 | 15.07 | Bg | Raman | 6.1 | O 72%, Cu 25%; stretches Cu–O |
| 61 | 509.2 | 15.27 | Ag | Raman | 4.5 | O 98%; stretches Cu–O |
| 62 | 518.5 | 15.54 | Bu | infrared | 4.1 | O 77%, Cu 21%; stretches Cu–O |
| 63 | 520.8 | 15.61 | Ag | Raman | 6.0 | O 75%, Cu 23%; stretches Cu–O |
| 64 | 539.4 | 16.17 | Bu | infrared | 5.1 | O 95%; stretches Cu–O |
| 65 | 558.5 | 16.74 | Au | infrared | 6.0 | O 71%, Cu 28%; stretches Cu–O |
| 66 | 565.9 | 16.97 | Bg | Raman | 6.0 | O 72%, Cu 27%; stretches Cu–O |
| 67 | 570.6 | 17.11 | Ag | Raman | 5.4 | O 99%; stretches Cu–O |
| 68 | 626.5 | 18.78 | Bu | infrared | 6.0 | O 70%, Cu 30%; stretches Cu–O |
| 69 | 632.7 | 18.97 | Ag | Raman | 5.7 | O 71%, Cu 29%; stretches Cu–O |

The eigenvectors of the lowest and highest modes follow, weighted by mass and of unit length, with one partner of any degenerate set:

| Atom | 27 cm⁻¹ (Au) | 30 cm⁻¹ (Bu) | 35 cm⁻¹ (Bg) | 626 cm⁻¹ (Bu) | 633 cm⁻¹ (Ag) |
| --- | --- | --- | --- | --- | --- |
| O1 | 0.000 0.109 0.000 | -0.113 0.000 0.024 | 0.000 0.126 0.000 | 0.017 0.000 0.000 | -0.007 0.000 -0.002 |
| O2 | 0.000 0.191 0.000 | -0.190 0.000 0.022 | 0.000 0.034 0.000 | 0.430 0.000 0.064 | -0.358 0.000 -0.052 |
| O3 | 0.000 0.191 0.000 | -0.190 0.000 0.022 | 0.000 -0.034 0.000 | 0.430 0.000 0.064 | 0.358 0.000 0.052 |
| O4 | 0.000 0.109 0.000 | -0.113 0.000 0.024 | 0.000 -0.126 0.000 | 0.017 0.000 0.000 | 0.007 0.000 0.002 |
| O5 | 0.000 0.108 0.000 | -0.110 0.000 -0.021 | 0.000 0.125 0.000 | -0.039 0.000 -0.009 | 0.022 0.000 -0.003 |
| O6 | 0.000 0.189 0.000 | -0.190 0.000 0.032 | 0.000 0.036 0.000 | 0.394 0.000 0.039 | -0.472 0.000 -0.036 |
| O7 | 0.000 0.189 0.000 | -0.190 0.000 0.032 | 0.000 -0.036 0.000 | 0.394 0.000 0.039 | 0.472 0.000 0.036 |
| O8 | 0.000 0.108 0.000 | -0.110 0.000 -0.021 | 0.000 -0.125 0.000 | -0.039 0.000 -0.009 | -0.022 0.000 0.003 |
| Na1 | 0.000 0.127 0.000 | -0.134 0.000 0.020 | 0.000 -0.150 0.000 | 0.001 0.000 0.002 | 0.002 0.000 -0.002 |
| Na2 | 0.000 0.127 0.000 | -0.134 0.000 0.020 | 0.000 0.150 0.000 | 0.001 0.000 0.002 | -0.002 0.000 0.002 |
| Na3 | 0.000 0.224 0.000 | -0.226 0.000 0.023 | 0.000 0.046 0.000 | -0.043 0.000 0.007 | 0.041 0.000 0.006 |
| Na4 | 0.000 0.224 0.000 | -0.226 0.000 0.023 | 0.000 -0.046 0.000 | -0.043 0.000 0.007 | -0.041 0.000 -0.006 |
| Cu1 | 0.000 0.216 0.000 | -0.218 0.000 -0.022 | 0.000 0.253 0.000 | 0.007 0.000 -0.005 | -0.003 0.000 0.007 |
| Cu2 | 0.000 0.380 0.000 | -0.381 0.000 0.061 | 0.000 0.071 0.000 | -0.384 0.000 -0.050 | 0.376 0.000 0.034 |
| Cu3 | 0.000 0.216 0.000 | -0.218 0.000 -0.022 | 0.000 -0.253 0.000 | 0.007 0.000 -0.005 | 0.003 0.000 -0.007 |
| Cu4 | 0.000 0.380 0.000 | -0.381 0.000 0.061 | 0.000 -0.071 0.000 | -0.384 0.000 -0.050 | -0.376 0.000 -0.034 |
| Ag1 | 0.000 -0.211 0.000 | 0.140 0.000 -0.010 | 0.000 -0.277 0.000 | 0.000 0.000 0.000 | 0.000 0.000 0.000 |
| Ag2 | 0.000 -0.211 0.000 | 0.140 0.000 -0.010 | 0.000 0.277 0.000 | 0.000 0.000 0.000 | 0.000 0.000 0.000 |
| Ag3 | 0.000 -0.029 0.000 | 0.120 0.000 -0.010 | 0.000 -0.429 0.000 | 0.000 0.000 0.002 | 0.000 0.000 0.000 |
| Ag4 | 0.000 -0.029 0.000 | 0.120 0.000 -0.010 | 0.000 0.429 0.000 | 0.000 0.000 0.002 | 0.000 0.000 0.000 |
| Au1 | 0.000 -0.225 0.000 | 0.221 0.000 -0.020 | 0.000 -0.254 0.000 | 0.000 0.000 0.000 | 0.000 0.000 0.000 |
| Au2 | 0.000 -0.225 0.000 | 0.221 0.000 -0.020 | 0.000 0.254 0.000 | 0.000 0.000 0.000 | 0.000 0.000 0.000 |
| Au3 | 0.000 -0.226 0.000 | 0.221 0.000 -0.018 | 0.000 -0.218 0.000 | 0.000 0.000 0.000 | 0.000 0.000 0.000 |
| Au4 | 0.000 -0.226 0.000 | 0.221 0.000 -0.018 | 0.000 0.218 0.000 | 0.000 0.000 0.000 | 0.000 0.000 0.000 |

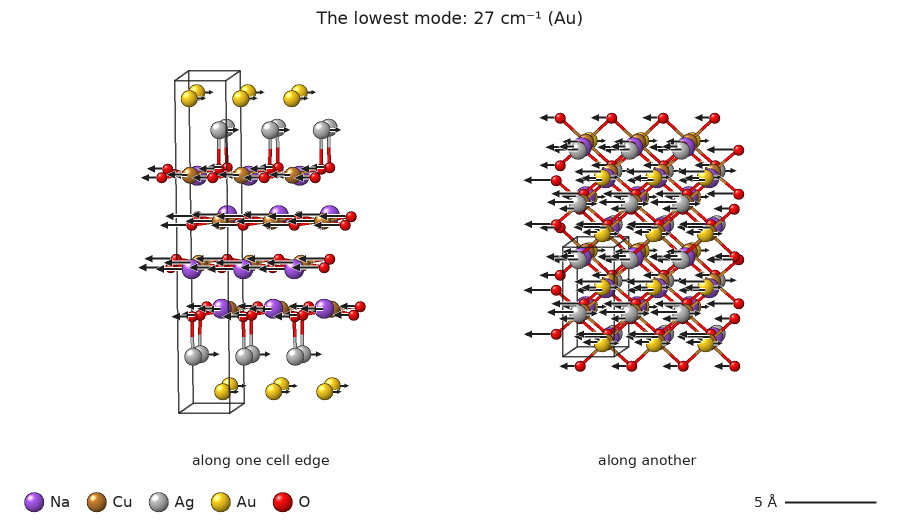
The lowest mode of ordering F1-1 (P2_1/m), at 27 cm⁻¹ (Au). Its kinetic energy and motion: Cu 38%, Au 20%, O 19%. The arrows give the atoms' displacements, much enlarged and seen along two edges of the cell. Those under 15% of the largest are left out.

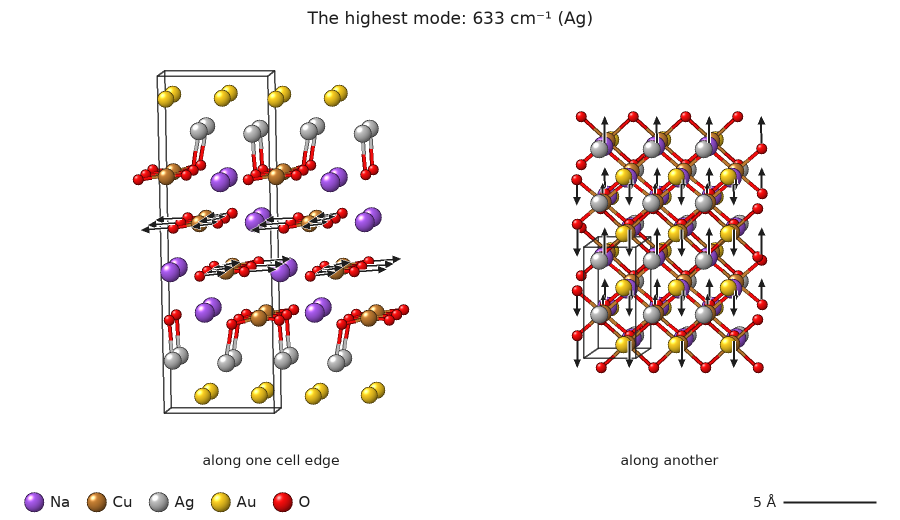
The highest mode of ordering F1-1 (P2_1/m), at 633 cm⁻¹ (Ag). Its kinetic energy and motion: O 71%, Cu 29%; stretches Cu–O. The arrows give the atoms' displacements, much enlarged and seen along two edges of the cell. Those under 15% of the largest are left out.

#### Convergence and error bars

To test the settings, a mode was frozen in, by 0.03 Å for the atom that moves most, in both senses. The table has its normal coordinate Q in Å √amu, and the returned forces projected on it, in eV/(Å √amu). The frequency is 521.47 times the root of (F₋ − F₊)/2Q.

| Mode | k-mesh | Cutoff (eV) | Q | F₊ | F₋ | cm⁻¹ |
| --- | --- | --- | --- | --- | --- | --- |
| 27 cm⁻¹ (Au) | 12×6×2 | 500 | 0.62908 | -0.001713 | 0.001713 | 27.21 |
| 27 cm⁻¹ (Au) | 18×9×3 | 500 | 0.62908 | -0.001702 | 0.001702 | 27.12 |
| 27 cm⁻¹ (Au) | 12×6×2 | 650 | 0.62908 | -0.001715 | 0.001715 | 27.23 |
| 633 cm⁻¹ (Ag) | 12×6×2 | 500 | 0.25371 | -0.378472 | 0.368173 | 632.56 |
| 633 cm⁻¹ (Ag) | 18×9×3 | 500 | 0.25371 | -0.380178 | 0.366466 | 632.56 |
| 633 cm⁻¹ (Ag) | 12×6×2 | 650 | 0.25371 | -0.378059 | 0.367930 | 632.28 |

So the mode at 27 cm⁻¹ (Au) moves by 0.09 for the finer mesh, 0.02 for the higher cutoff, 0.01 for freezing the mode in place of single atoms and 0.45 for the noise in the force constants, which add in quadrature to ±0.5 cm⁻¹.

So the mode at 633 cm⁻¹ (Ag) moves by 0.00 for the finer mesh, 0.28 for the higher cutoff, 0.12 for freezing the mode in place of single atoms and 0.02 for the noise in the force constants, which add in quadrature to ±0.4 cm⁻¹.

The error bars are numerical, and rounded up. They leave out the functional's own error, which is usually the larger, and all effects of temperature.

#### Against the learned potential

The search for structures calculated the same modes in its learned interatomic potential, which is neither PET-MAD nor PET-OMat, and returned the frequencies in the last column.

| Place | DFT (cm⁻¹) | Potential (cm⁻¹) |
| --- | --- | --- |
| 1 | 27 | 28 |
| 2 | 30 | 30 |
| 3 | 35 | 38 |
| 4 | 40 | 44 |
| 5 | 46 | 46 |
| 6 | 46 | 53 |
| 7 | 48 | 55 |
| 8 | 49 | 55 |
| 9 | 54 | 56 |
| 10 | 55 | 59 |
| 11 | 58 | 62 |
| 12 | 59 | 63 |
| 13 | 60 | 65 |
| 14 | 64 | 65 |
| 15 | 67 | 66 |
| 16 | 68 | 71 |
| 17 | 73 | 77 |
| 18 | 78 | 80 |
| 19 | 79 | 85 |
| 20 | 84 | 85 |
| 21 | 85 | 88 |
| 22 | 85 | 88 |
| 23 | 88 | 88 |
| 24 | 90 | 98 |
| 25 | 107 | 108 |
| 26 | 110 | 109 |
| 27 | 120 | 124 |
| 28 | 121 | 126 |
| 29 | 124 | 133 |
| 30 | 137 | 140 |
| 31 | 137 | 142 |
| 32 | 150 | 154 |
| 33 | 156 | 157 |
| 34 | 167 | 167 |
| 35 | 168 | 169 |
| 36 | 179 | 185 |
| 37 | 199 | 187 |
| 38 | 202 | 191 |
| 39 | 203 | 192 |
| 40 | 225 | 221 |
| 41 | 225 | 221 |
| 42 | 253 | 245 |
| 43 | 255 | 254 |
| 44 | 293 | 271 |
| 45 | 294 | 275 |
| 46 | 307 | 287 |
| 47 | 309 | 289 |
| 48 | 315 | 308 |
| 49 | 323 | 310 |
| 50 | 333 | 336 |
| 51 | 367 | 374 |
| 52 | 383 | 381 |
| 53 | 383 | 388 |
| 54 | 390 | 427 |
| 55 | 400 | 427 |
| 56 | 460 | 501 |
| 57 | 461 | 501 |
| 58 | 481 | 539 |
| 59 | 503 | 539 |
| 60 | 503 | 554 |
| 61 | 509 | 554 |
| 62 | 519 | 561 |
| 63 | 521 | 561 |
| 64 | 539 | 576 |
| 65 | 559 | 583 |
| 66 | 566 | 605 |
| 67 | 571 | 612 |
| 68 | 626 | 663 |
| 69 | 633 | 669 |

Paired in order of frequency, the learned potential's 69 optical modes differ from DFT's by 21 cm⁻¹ in root mean square, and by 58 at most. Above 100 cm⁻¹ the potential is 2.3% higher at the median. Its lowest is 28 cm⁻¹ and its highest 669. Each method is on its own relaxed cell.

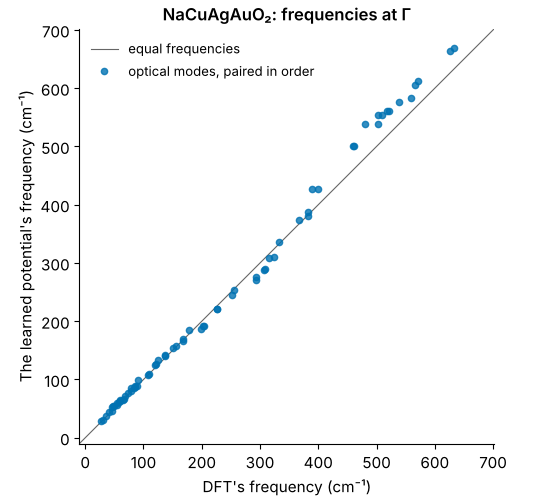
The optical frequencies at Γ of ordering F1-1 (P2_1/m), in the learned potential against DFT, paired in order of frequency and not by symmetry. An imaginary frequency is drawn as negative.

### Ordering F1-19 (P1)

#### The relaxed cell

A calculation with spin can converge on a state that isn't the lowest. With a U, here 6.06 eV on Cu, several fillings of a partly filled shell can each be self-consistent too. So a single point in r²SCAN+rVV10+U came before the relaxation, on a coarse k-mesh and with scf.lower_state_search set to standard. At that setting our DFT code can try other magnetic orders of the same cell and keep a lower one. It doesn't always try any, and no setting proves that a state is the lowest.

That run ended at an energy of -240124.0127 eV, with a net moment of 3.66 μB in its cell. The magnetic atoms kept the relative signs that they started with. The relaxed cell has a net moment of 3.83 μB, with parallel moments on 6 Cu. The sizes of its atoms' moments differ from the single point's by up to 0.24 μB. The table has each atom that was given a starting moment or ended either run with at least 0.3 μB. These moments needn't add up to the cell's.

| Atom | Start (μB) | After the single point (μB) | Relaxed (μB) |
|---|---:|---:|---:|
| Cu1 | 0.21 | 0.26 | 0.47 |
| Cu2 | 0.21 | 0.63 | 0.65 |
| Cu3 | 0.21 | 0.62 | 0.64 |
| Cu4 | 0.21 | 0.24 | 0.48 |
| Cu5 | 0.21 | 0.12 | 0.06 |
| Cu6 | 0.21 | 0.62 | 0.63 |
| Cu7 | 0.21 | 0.11 | 0.06 |
| Cu8 | 0.21 | 0.61 | 0.64 |

Frequencies are curvatures of the energy at its minimum, and a low one moves a lot with a small error in the structure. So the cell and the atoms were relaxed again with the settings that give the forces: r²SCAN+rVV10 with a Hubbard U of 6.06 eV on Cu in our DFT code, with projector-augmented waves up to 500 eV and a mesh of 7×6×2 k-points through Γ. All the runs here are without spin–orbit coupling. Our DFT code's steps follow, between which the energy can also shift slightly as the basis follows the cell. The aim was forces under 0.004 eV/Å and stresses under 0.01 GPa.

| Step | Energy above the lowest (meV/atom) | Largest force component (eV/Å) | Pressure (GPa) |
| --- | --- | --- | --- |
| 1 | 6.464 | 0.6173 | 1.012 |
| 2 | 2.405 | 0.2229 | 0.601 |
| 3 | 0.609 | 0.1552 | 0.198 |
| 4 | 0.426 | 0.1878 | 0.032 |
| 5 | 0.030 | 0.0411 | -0.057 |
| 6 | 0.005 | 0.0070 | -0.022 |
| 7 | 0.001 | 0.0067 | 0.004 |
| 8 | 0.000 | 0.0012 | 0.003 |

The volume went from 13.197 to 13.124 Å³ per atom. The total energy at rest is -5002.5898 eV per atom, which compares only with runs of the same build and settings and the same U. The space group is P1 and the point group 1. The primitive cell that it returned, averaged over that symmetry, has these vectors, as rows in Å. They fix the Cartesian axes x, y and z of every tensor below:

```
 5.6797   0.0152  -0.0002
 2.8368   6.0432  -0.0281
 0.0005   0.1791  18.3755
```

| Atom | Fractional coordinates in the primitive cell | Moment (μB) |
| --- | --- | --- |
| O1 | 0.65546 0.92816 0.71933 | 0.07 |
| O2 | 0.31795 0.09035 0.56018 | -0.05 |
| O3 | 0.69886 0.82700 0.42113 | -0.05 |
| O4 | 0.29580 0.14764 0.27844 | 0.08 |
| O5 | 0.93829 0.36099 0.70741 | 0.07 |
| O6 | 0.03438 0.68224 0.56847 | -0.04 |
| O7 | 0.90428 0.41985 0.43095 | -0.05 |
| O8 | 0.07836 0.58145 0.27133 | 0.08 |
| O9 | 0.15486 0.92835 0.71953 | 0.07 |
| O10 | 0.83017 0.08895 0.55849 | -0.05 |
| O11 | 0.21226 0.82634 0.41984 | -0.04 |
| O12 | 0.79500 0.14877 0.28409 | 0.09 |
| O13 | 0.43874 0.36035 0.70777 | 0.07 |
| O14 | 0.52200 0.68304 0.56991 | -0.04 |
| O15 | 0.41549 0.41865 0.43008 | -0.05 |
| O16 | 0.57821 0.58208 0.27103 | 0.08 |
| Na1 | 0.04487 0.64982 0.69065 | 0.00 |
| Na2 | 0.68945 0.85937 0.29889 | 0.00 |
| Na3 | 0.92370 0.38831 0.56272 | 0.00 |
| Na4 | 0.30445 0.12740 0.42980 | 0.00 |
| Na5 | 0.54352 0.64990 0.69159 | 0.00 |
| Na6 | 0.80967 0.12111 0.42625 | 0.00 |
| Na7 | 0.18968 0.85960 0.29803 | 0.00 |
| Na8 | 0.42987 0.38122 0.56241 | 0.00 |
| Cu1 | 0.67607 0.88587 0.56209 | 0.47 |
| Cu2 | 0.93483 0.36737 0.28226 | 0.65 |
| Cu3 | 0.29773 0.14247 0.70731 | 0.64 |
| Cu4 | 0.05770 0.62354 0.42759 | 0.48 |
| Cu5 | 0.17624 0.88615 0.56286 | 0.06 |
| Cu6 | 0.79783 0.14268 0.70776 | 0.63 |
| Cu7 | 0.55771 0.62260 0.42679 | 0.06 |
| Cu8 | 0.43636 0.36758 0.28276 | 0.64 |
| Ag1 | 0.68503 0.86959 0.83507 | 0.00 |
| Ag2 | 0.05378 0.63005 0.15508 | 0.00 |
| Ag3 | 0.92703 0.38484 0.82834 | 0.00 |
| Ag4 | 0.93467 0.37006 0.05144 | 0.00 |
| Ag5 | 0.81073 0.11896 0.16255 | 0.00 |
| Ag6 | 0.18342 0.87305 0.83532 | 0.00 |
| Ag7 | 0.55353 0.62970 0.15487 | 0.00 |
| Ag8 | 0.42577 0.38580 0.82852 | 0.00 |
| Au1 | 0.31423 0.11314 0.16013 | 0.00 |
| Au2 | 0.67945 0.88067 0.04932 | 0.00 |
| Au3 | 0.30220 0.13456 0.93809 | 0.00 |
| Au4 | 0.05735 0.62314 0.94131 | 0.00 |
| Au5 | 0.17888 0.88032 0.04939 | 0.00 |
| Au6 | 0.80321 0.13397 0.93860 | 0.00 |
| Au7 | 0.43506 0.37029 0.05135 | 0.00 |
| Au8 | 0.55935 0.62049 0.94089 | 0.00 |

The spins are collinear and parallel, with 3.8 μB in the cell: parallel moments on 6 Cu; the magnetic calculations found this polymorph's lowest order in another arrangement of its atoms, so it isn't used here.

The U is the same as in the magnetic calculations, where it is calculated by linear response. A U belongs to its program's projectors, so this one is our DFT code's alone.

On the 7×6×2 k-mesh, r²SCAN+rVV10+U gives this structure no gap. The levels are filled as a metal's, with a Gaussian smearing of 0.05 eV, and the frequencies can depend on both that width and the mesh. The response to an electric field wasn't calculated, as that is done here only for gaps above 0.3 eV.

#### Displaced cells and force constants

Each atom that symmetry doesn't relate to an earlier one was moved by 0.015 Å, in as many directions as its site's symmetry needs, and in both senses unless symmetry turns one into the other. That takes 288 cells, where there would be 288 without symmetry. Our DFT code returned these energies in eV (at zero smearing) and forces along x, y and z in eV/Å, with the shifts in Å:

```
at rest; energy -240124.309435
O1 -0.00007 -0.00022 -0.00025
O2 0.00094 0.00040 -0.00006
O3 -0.00007 -0.00022 0.00029
O4 0.00007 -0.00025 0.00028
O5 0.00010 0.00000 -0.00012
O6 -0.00052 -0.00025 -0.00044
O7 0.00009 -0.00003 0.00009
O8 0.00008 0.00030 0.00027
O9 0.00001 -0.00013 -0.00038
O10 -0.00119 0.00063 -0.00019
O11 0.00012 -0.00027 0.00025
O12 -0.00006 -0.00011 0.00016
O13 -0.00009 -0.00002 -0.00027
O14 0.00055 -0.00029 -0.00021
O15 -0.00012 -0.00003 -0.00010
O16 0.00004 0.00032 0.00028
Na1 -0.00006 0.00004 0.00013
Na2 0.00002 0.00000 -0.00037
Na3 0.00005 -0.00030 0.00014
Na4 -0.00011 0.00020 0.00013
Na5 0.00003 0.00009 0.00013
Na6 -0.00001 0.00019 0.00009
Na7 -0.00005 0.00005 -0.00043
Na8 -0.00005 0.00005 0.00019
Cu1 0.00003 0.00025 0.00022
Cu2 -0.00026 0.00004 -0.00003
Cu3 0.00003 0.00001 -0.00013
Cu4 0.00006 -0.00005 0.00009
Cu5 0.00018 -0.00026 -0.00011
Cu6 0.00004 -0.00009 -0.00003
Cu7 -0.00008 0.00012 0.00009
Cu8 0.00027 -0.00007 0.00004
Ag1 -0.00004 0.00007 0.00000
Ag2 -0.00001 0.00003 -0.00001
Ag3 -0.00001 0.00005 0.00003
Ag4 0.00003 -0.00017 0.00000
Ag5 0.00002 -0.00027 -0.00020
Ag6 0.00006 0.00001 0.00002
Ag7 -0.00003 0.00011 -0.00012
Ag8 0.00002 0.00001 -0.00003
Au1 0.00006 0.00008 -0.00004
Au2 -0.00004 0.00019 -0.00005
Au3 0.00000 0.00000 0.00020
Au4 0.00004 -0.00012 0.00001
Au5 0.00002 0.00023 -0.00005
Au6 0.00002 0.00000 0.00022
Au7 -0.00010 -0.00019 -0.00002
Au8 -0.00004 -0.00013 0.00028

O1 moved by 0.01500 0.00004 0.00000; energy -240124.308137
O1 -0.17714 -0.00254 0.00063
O2 0.00178 0.00079 0.00285
O3 -0.00017 -0.00020 0.00030
O4 0.00014 -0.00031 0.00011
O5 -0.01975 -0.00022 -0.00005
O6 0.00010 -0.00020 -0.00228
O7 0.00009 -0.00004 0.00012
O8 0.00011 0.00005 0.00059
O9 0.02695 0.00074 -0.00089
O10 -0.00023 0.00042 -0.00275
O11 0.00028 -0.00025 0.00027
O12 -0.00009 0.00009 0.00048
O13 0.00239 -0.00110 -0.00052
O14 0.00107 -0.00052 0.00193
O15 -0.00010 -0.00005 -0.00008
O16 -0.00001 0.00031 0.00024
Na1 0.01464 -0.01407 -0.00474
Na2 0.00008 0.00000 -0.00038
Na3 0.00011 -0.00029 0.00004
Na4 -0.00010 0.00021 0.00009
Na5 0.01378 0.01296 0.00434
Na6 -0.00001 0.00019 0.00012
Na7 -0.00011 0.00005 -0.00045
Na8 0.00001 0.00006 0.00010
Cu1 0.00199 0.00024 0.00008
Cu2 -0.00028 0.00005 -0.00008
Cu3 0.06546 -0.04341 0.00020
Cu4 0.00006 -0.00001 0.00021
Cu5 -0.00202 -0.00028 -0.00018
Cu6 0.06947 0.04714 -0.00121
Cu7 -0.00008 0.00008 -0.00005
Cu8 0.00031 -0.00005 0.00000
Ag1 -0.00268 0.00005 0.00000
Ag2 -0.00005 0.00020 -0.00007
Ag3 0.00031 0.00018 0.00033
Ag4 0.00007 -0.00018 0.00008
Ag5 0.00007 -0.00057 -0.00025
Ag6 0.00172 0.00000 0.00042
Ag7 -0.00002 0.00003 -0.00021
Ag8 -0.00008 0.00011 0.00035
Au1 -0.00003 0.00048 -0.00019
Au2 0.00034 0.00020 0.00003
Au3 0.00043 -0.00063 -0.00047
Au4 0.00061 -0.00127 0.00094
Au5 -0.00040 0.00026 0.00011
Au6 0.00043 0.00060 0.00090
Au7 0.00000 -0.00028 -0.00005
Au8 0.00050 0.00096 -0.00095

O1 moved by -0.01500 -0.00004 0.00000; energy -240124.308089
O1 0.17696 -0.00301 0.00113
O2 -0.00002 0.00018 -0.00280
O3 0.00002 -0.00022 0.00030
O4 0.00003 -0.00017 0.00048
O5 0.01999 0.00015 -0.00041
O6 -0.00103 -0.00047 0.00159
O7 0.00008 -0.00003 0.00009
O8 0.00005 0.00056 -0.00007
O9 -0.02689 0.00002 -0.00035
O10 -0.00202 0.00102 0.00253
O11 -0.00003 -0.00027 0.00025
O12 -0.00004 -0.00030 -0.00013
O13 -0.00261 -0.00049 -0.00016
O14 -0.00009 -0.00023 -0.00217
O15 -0.00012 -0.00003 -0.00009
O16 0.00008 0.00034 0.00032
Na1 -0.01414 0.01315 0.00457
Na2 -0.00003 0.00000 -0.00036
Na3 -0.00001 -0.00030 0.00009
Na4 -0.00011 0.00018 0.00016
Na5 -0.01436 -0.01377 -0.00450
Na6 -0.00001 0.00020 0.00004
Na7 0.00000 0.00006 -0.00041
Na8 -0.00011 0.00006 0.00012
Cu1 -0.00193 0.00023 0.00014
Cu2 -0.00024 0.00002 0.00001
Cu3 -0.06959 0.04717 -0.00115
Cu4 0.00006 -0.00009 -0.00006
Cu5 0.00238 -0.00025 -0.00016
Cu6 -0.06521 -0.04358 0.00047
Cu7 -0.00008 0.00016 0.00021
Cu8 0.00022 -0.00010 0.00006
Ag1 0.00260 0.00023 -0.00031
Ag2 0.00004 -0.00014 0.00005
Ag3 -0.00033 0.00003 0.00008
Ag4 -0.00001 -0.00018 -0.00005
Ag5 -0.00003 0.00001 -0.00018
Ag6 -0.00160 -0.00008 0.00006
Ag7 -0.00005 0.00021 -0.00003
Ag8 0.00013 -0.00001 0.00007
Au1 0.00015 -0.00033 0.00007
Au2 -0.00042 0.00020 -0.00007
Au3 -0.00044 0.00064 0.00080
Au4 -0.00052 0.00102 -0.00101
Au5 0.00043 0.00023 -0.00015
Au6 -0.00038 -0.00058 -0.00051
Au7 -0.00021 -0.00014 0.00004
Au8 -0.00058 -0.00125 0.00141

O1 moved by 0.00637 0.01358 -0.00006; energy -240124.308120
O1 -0.07668 -0.17713 0.01074
O2 -0.00071 0.00169 0.00095
O3 -0.00023 -0.00009 0.00067
O4 0.00028 -0.00043 0.00009
O5 -0.00884 -0.00350 -0.00532
O6 -0.00031 -0.00166 0.00277
O7 -0.00002 0.00001 0.00044
O8 0.00004 0.00055 0.00015
O9 0.01073 -0.00686 -0.00092
O10 0.00119 0.00165 -0.00151
O11 0.00032 -0.00022 0.00063
O12 -0.00018 -0.00025 0.00031
O13 0.00149 0.03100 -0.00473
O14 0.00091 -0.00186 0.00475
O15 0.00000 -0.00008 0.00017
O16 0.00001 0.00061 0.00000
Na1 -0.00557 0.00935 0.00152
Na2 0.00005 0.00005 -0.00043
Na3 0.00008 -0.00088 -0.00161
Na4 -0.00013 0.00023 0.00000
Na5 0.01661 0.01965 0.00491
Na6 0.00001 0.00022 -0.00002
Na7 -0.00008 0.00008 -0.00053
Na8 -0.00002 -0.00033 -0.00080
Cu1 0.00084 0.00159 -0.00423
Cu2 -0.00032 -0.00007 -0.00016
Cu3 -0.00923 0.04120 -0.00520
Cu4 0.00006 -0.00010 -0.00034
Cu5 -0.00075 0.00102 -0.00174
Cu6 0.06951 0.08324 -0.00587
Cu7 -0.00009 0.00001 -0.00040
Cu8 0.00036 -0.00018 -0.00013
Ag1 -0.00105 -0.00191 -0.00236
Ag2 0.00026 -0.00011 0.00006
Ag3 0.00004 0.00124 0.00359
Ag4 -0.00002 -0.00034 0.00077
Ag5 0.00007 -0.00034 -0.00028
Ag6 0.00078 -0.00085 0.00411
Ag7 -0.00022 0.00008 -0.00009
Ag8 0.00011 0.00186 0.00251
Au1 -0.00010 0.00033 -0.00020
Au2 0.00015 0.00035 0.00076
Au3 -0.00037 0.00036 -0.00009
Au4 -0.00022 -0.00047 -0.00149
Au5 -0.00018 0.00040 0.00059
Au6 0.00075 0.00089 0.00059
Au7 -0.00008 -0.00023 -0.00041
Au8 0.00070 0.00024 -0.00219

O1 moved by -0.00637 -0.01358 0.00006; energy -240124.307919
O1 0.07254 0.17108 -0.00830
O2 0.00267 -0.00099 -0.00114
O3 0.00011 -0.00036 -0.00010
O4 -0.00013 -0.00006 0.00050
O5 0.00846 0.00367 0.00518
O6 -0.00080 0.00124 -0.00373
O7 0.00022 -0.00007 -0.00028
O8 0.00012 0.00005 0.00039
O9 -0.01169 0.00633 0.00033
O10 -0.00362 -0.00047 0.00104
O11 -0.00010 -0.00034 -0.00015
O12 0.00006 0.00004 0.00003
O13 -0.00096 -0.03006 0.00418
O14 0.00023 0.00138 -0.00530
O15 -0.00024 0.00002 -0.00038
O16 0.00006 0.00003 0.00057
Na1 0.00574 -0.00938 -0.00125
Na2 0.00000 -0.00005 -0.00031
Na3 0.00002 0.00029 0.00201
Na4 -0.00008 0.00017 0.00028
Na5 -0.01831 -0.02143 -0.00524
Na6 -0.00003 0.00017 0.00021
Na7 -0.00003 0.00002 -0.00033
Na8 -0.00007 0.00044 0.00128
Cu1 -0.00079 -0.00110 0.00472
Cu2 -0.00020 0.00014 0.00011
Cu3 0.00887 -0.04103 0.00472
Cu4 0.00007 0.00001 0.00054
Cu5 0.00111 -0.00153 0.00159
Cu6 -0.06286 -0.07699 0.00500
Cu7 -0.00007 0.00024 0.00059
Cu8 0.00018 0.00004 0.00021
Ag1 0.00107 0.00234 0.00154
Ag2 -0.00027 0.00017 -0.00008
Ag3 -0.00005 -0.00111 -0.00384
Ag4 0.00008 0.00000 -0.00081
Ag5 -0.00003 -0.00020 -0.00012
Ag6 -0.00060 0.00088 -0.00431
Ag7 0.00016 0.00013 -0.00015
Ag8 -0.00010 -0.00185 -0.00276
Au1 0.00022 -0.00017 0.00011
Au2 -0.00023 0.00002 -0.00089
Au3 0.00038 -0.00037 0.00048
Au4 0.00032 0.00022 0.00157
Au5 0.00022 0.00006 -0.00072
Au6 -0.00074 -0.00091 -0.00016
Au7 -0.00013 -0.00017 0.00038
Au8 -0.00079 -0.00051 0.00279

O1 moved by 0.00000 0.00015 0.01500; energy -240124.308495
O1 -0.00037 0.00893 -0.11675
O2 0.00176 0.00102 0.00446
O3 -0.00028 0.00027 0.00115
O4 -0.00033 0.00022 0.00104
O5 -0.00007 0.00733 -0.00965
O6 -0.00100 -0.00007 0.00302
O7 -0.00011 -0.00024 0.00048
O8 0.00024 -0.00010 0.00072
O9 -0.00002 -0.00054 -0.00524
O10 -0.00183 0.00130 0.00399
O11 0.00037 0.00004 0.00069
O12 0.00008 0.00023 0.00060
O13 -0.00010 -0.00247 -0.00581
O14 0.00114 -0.00010 0.00329
O15 0.00010 -0.00024 0.00024
O16 -0.00004 -0.00004 0.00079
Na1 -0.00274 0.00350 0.00349
Na2 0.00001 0.00002 -0.00048
Na3 0.00005 -0.00051 0.00049
Na4 -0.00011 0.00030 -0.00027
Na5 0.00242 0.00326 0.00340
Na6 -0.00002 0.00029 -0.00032
Na7 -0.00004 0.00007 -0.00047
Na8 -0.00004 0.00062 0.00036
Cu1 -0.00002 -0.00054 -0.00913
Cu2 -0.00017 -0.00002 0.00005
Cu3 0.00067 -0.00224 0.01382
Cu4 0.00013 -0.00021 -0.00035
Cu5 0.00022 -0.00049 0.00003
Cu6 -0.00023 -0.00191 0.01419
Cu7 -0.00019 -0.00007 -0.00026
Cu8 0.00016 -0.00010 0.00003
Ag1 -0.00004 -0.01786 0.08852
Ag2 -0.00024 0.00024 -0.00024
Ag3 0.00003 -0.00170 -0.00070
Ag4 0.00001 -0.00004 0.00011
Ag5 -0.00024 -0.00034 -0.00028
Ag6 0.00018 -0.00036 0.00109
Ag7 0.00013 0.00001 -0.00038
Ag8 -0.00003 0.00092 -0.00001
Au1 0.00081 -0.00018 -0.00031
Au2 -0.00014 0.00028 -0.00148
Au3 -0.00045 0.00025 0.00203
Au4 -0.00095 0.00060 0.00153
Au5 0.00004 0.00020 -0.00082
Au6 0.00051 0.00019 0.00194
Au7 -0.00015 -0.00055 -0.00042
Au8 0.00083 0.00083 0.00185

O1 moved by 0.00000 -0.00015 -0.01500; energy -240124.308681
O1 0.00019 -0.00753 0.10914
O2 0.00008 -0.00023 -0.00476
O3 0.00018 -0.00075 -0.00061
O4 0.00047 -0.00069 -0.00041
O5 0.00028 -0.00677 0.00972
O6 -0.00003 -0.00044 -0.00404
O7 0.00033 0.00021 -0.00033
O8 -0.00008 0.00069 -0.00017
O9 0.00005 0.00001 0.00448
O10 -0.00050 -0.00005 -0.00454
O11 -0.00017 -0.00062 -0.00023
O12 -0.00020 -0.00044 -0.00026
O13 -0.00010 0.00244 0.00542
O14 -0.00006 -0.00048 -0.00386
O15 -0.00037 0.00021 -0.00046
O16 0.00012 0.00066 -0.00020
Na1 0.00265 -0.00346 -0.00309
Na2 0.00004 -0.00003 -0.00026
Na3 0.00005 -0.00010 -0.00012
Na4 -0.00011 0.00009 0.00057
Na5 -0.00240 -0.00311 -0.00301
Na6 -0.00001 0.00010 0.00052
Na7 -0.00007 0.00003 -0.00039
Na8 -0.00005 -0.00053 0.00012
Cu1 0.00008 0.00108 0.00983
Cu2 -0.00034 0.00009 -0.00010
Cu3 -0.00028 0.00195 -0.01419
Cu4 0.00000 0.00012 0.00057
Cu5 0.00014 0.00000 -0.00018
Cu6 -0.00003 0.00141 -0.01435
Cu7 0.00003 0.00032 0.00047
Cu8 0.00036 -0.00004 0.00005
Ag1 -0.00003 0.01660 -0.08146
Ag2 0.00023 -0.00017 0.00021
Ag3 -0.00005 0.00180 0.00056
Ag4 0.00005 -0.00030 -0.00012
Ag5 0.00027 -0.00020 -0.00012
Ag6 -0.00006 0.00041 -0.00119
Ag7 -0.00020 0.00020 0.00013
Ag8 0.00007 -0.00095 -0.00023
Au1 -0.00068 0.00033 0.00021
Au2 0.00005 0.00009 0.00133
Au3 0.00043 -0.00024 -0.00161
Au4 0.00101 -0.00084 -0.00142
Au5 0.00000 0.00026 0.00068
Au6 -0.00046 -0.00018 -0.00146
Au7 -0.00006 0.00014 0.00038
Au8 -0.00089 -0.00109 -0.00121

O2 moved by 0.01500 0.00004 0.00000; energy -240124.307795
O1 0.00083 -0.00252 0.00063
O2 -0.21567 -0.01446 0.00122
O3 -0.00100 -0.00040 -0.00054
O4 -0.00002 -0.00034 0.00034
O5 0.00074 0.00136 -0.00595
O6 -0.00977 0.00832 -0.00053
O7 -0.00109 -0.00504 0.00481
O8 0.00008 0.00044 0.00047
O9 0.00079 -0.00134 -0.00583
O10 0.02337 -0.00528 -0.00052
O11 0.00273 0.00483 0.00578
O12 0.00006 -0.00026 0.00035
O13 0.00068 0.00272 -0.00016
O14 0.00084 0.00101 0.00021
O15 0.00307 0.00010 0.00059
O16 0.00004 0.00047 0.00054
Na1 0.00013 -0.00009 0.00355
Na2 0.00000 0.00005 -0.00041
Na3 0.01295 -0.01538 -0.00029
Na4 0.00347 0.00036 -0.00200
Na5 0.00014 0.00006 0.00332
Na6 -0.00258 0.00029 -0.00240
Na7 -0.00003 0.00009 -0.00052
Na8 0.01239 0.01249 -0.00004
Cu1 0.07551 -0.05231 0.00380
Cu2 -0.00026 0.00000 -0.00045
Cu3 0.00294 0.00007 0.00193
Cu4 -0.00001 -0.00050 -0.00314
Cu5 0.09139 0.06565 -0.00597
Cu6 -0.00213 0.00005 0.00266
Cu7 -0.00007 -0.00021 -0.00299
Cu8 0.00028 -0.00012 -0.00001
Ag1 0.00002 0.00004 -0.00017
Ag2 -0.00001 0.00004 -0.00003
Ag3 0.00002 0.00014 0.00094
Ag4 0.00003 -0.00015 0.00007
Ag5 0.00000 -0.00029 -0.00023
Ag6 0.00008 -0.00011 0.00086
Ag7 -0.00003 0.00013 -0.00014
Ag8 0.00007 0.00006 -0.00007
Au1 0.00010 0.00003 -0.00004
Au2 -0.00003 0.00021 0.00002
Au3 0.00001 0.00001 0.00014
Au4 0.00003 -0.00013 -0.00010
Au5 0.00000 0.00022 0.00003
Au6 0.00003 0.00000 0.00015
Au7 -0.00011 -0.00022 -0.00001
Au8 -0.00002 -0.00015 0.00016

O2 moved by -0.01500 -0.00004 0.00000; energy -240124.307809
O1 -0.00099 0.00207 -0.00109
O2 0.21894 0.02378 -0.00198
O3 0.00084 0.00000 0.00109
O4 0.00016 -0.00015 0.00024
O5 -0.00051 -0.00137 0.00572
O6 0.00827 -0.00957 -0.00035
O7 0.00132 0.00492 -0.00465
O8 0.00007 0.00016 0.00007
O9 -0.00075 0.00109 0.00507
O10 -0.02624 0.00632 0.00016
O11 -0.00248 -0.00534 -0.00530
O12 -0.00017 0.00004 -0.00003
O13 -0.00088 -0.00277 -0.00035
O14 0.00084 -0.00108 -0.00066
O15 -0.00334 -0.00020 -0.00081
O16 0.00004 0.00018 0.00003
Na1 -0.00026 0.00018 -0.00332
Na2 0.00005 -0.00005 -0.00033
Na3 -0.01343 0.01583 0.00061
Na4 -0.00367 0.00001 0.00228
Na5 -0.00008 0.00010 -0.00311
Na6 0.00256 0.00010 0.00261
Na7 -0.00008 0.00002 -0.00034
Na8 -0.01182 -0.01131 0.00047
Cu1 -0.07037 0.04820 -0.00317
Cu2 -0.00026 0.00008 0.00039
Cu3 -0.00288 -0.00005 -0.00203
Cu4 0.00014 0.00043 0.00339
Cu5 -0.09725 -0.07175 0.00600
Cu6 0.00220 -0.00024 -0.00274
Cu7 -0.00008 0.00045 0.00324
Cu8 0.00026 -0.00001 0.00009
Ag1 -0.00010 0.00011 0.00015
Ag2 0.00000 0.00002 0.00001
Ag3 -0.00003 -0.00004 -0.00089
Ag4 0.00003 -0.00019 -0.00007
Ag5 0.00004 -0.00026 -0.00016
Ag6 0.00003 0.00015 -0.00084
Ag7 -0.00003 0.00008 -0.00010
Ag8 -0.00002 -0.00005 -0.00001
Au1 0.00003 0.00012 -0.00004
Au2 -0.00005 0.00016 -0.00012
Au3 -0.00001 -0.00002 0.00025
Au4 0.00004 -0.00011 0.00013
Au5 0.00004 0.00024 -0.00013
Au6 0.00001 -0.00001 0.00028
Au7 -0.00010 -0.00018 -0.00002
Au8 -0.00005 -0.00011 0.00040

O2 moved by 0.00637 0.01358 -0.00006; energy -240124.307615
O1 0.00056 0.00003 0.00065
O2 -0.10415 -0.22128 0.01014
O3 0.00203 -0.00186 0.00090
O4 0.00003 -0.00025 -0.00001
O5 -0.00133 -0.00043 0.00342
O6 0.00370 -0.00679 0.00015
O7 -0.00069 0.00358 -0.00237
O8 0.00008 0.00032 0.00016
O9 0.00011 0.00065 -0.00214
O10 0.01459 -0.02064 0.00034
O11 -0.00130 0.00042 0.00348
O12 -0.00001 -0.00010 -0.00001
O13 0.00190 -0.00006 0.00563
O14 -0.00037 0.02446 -0.00147
O15 0.00139 0.00538 -0.00433
O16 0.00005 0.00034 0.00004
Na1 0.00019 -0.00133 -0.00055
Na2 0.00000 0.00001 -0.00029
Na3 -0.00513 0.00704 0.00009
Na4 0.00141 0.00313 0.00359
Na5 -0.00007 -0.00067 -0.00088
Na6 -0.00106 0.00085 0.00106
Na7 -0.00003 0.00006 -0.00037
Na8 0.01494 0.01788 0.00024
Cu1 -0.01727 0.05785 -0.00245
Cu2 -0.00026 0.00006 0.00026
Cu3 0.00120 0.00189 -0.00795
Cu4 0.00012 -0.00226 0.00085
Cu5 0.08998 0.13215 -0.00738
Cu6 -0.00086 0.00133 -0.00038
Cu7 -0.00012 -0.00162 -0.00016
Cu8 0.00026 -0.00005 0.00051
Ag1 -0.00001 0.00015 -0.00014
Ag2 0.00000 0.00002 0.00000
Ag3 -0.00004 0.00003 -0.00050
Ag4 0.00002 -0.00016 -0.00005
Ag5 0.00001 -0.00024 -0.00016
Ag6 0.00008 0.00000 0.00029
Ag7 -0.00003 0.00007 -0.00009
Ag8 0.00008 -0.00004 -0.00094
Au1 0.00009 0.00011 0.00004
Au2 -0.00004 0.00020 -0.00011
Au3 0.00001 0.00002 0.00018
Au4 0.00004 -0.00013 0.00014
Au5 0.00002 0.00021 -0.00009
Au6 0.00001 -0.00002 0.00026
Au7 -0.00010 -0.00021 -0.00006
Au8 -0.00004 -0.00011 0.00044

O2 moved by -0.00637 -0.01358 0.00006; energy -240124.307496
O1 -0.00074 -0.00046 -0.00115
O2 0.11415 0.23021 -0.01101
O3 -0.00218 0.00144 -0.00031
O4 0.00012 -0.00024 0.00058
O5 0.00153 0.00040 -0.00360
O6 -0.00518 0.00621 -0.00102
O7 0.00090 -0.00364 0.00248
O8 0.00007 0.00029 0.00036
O9 -0.00006 -0.00089 0.00140
O10 -0.01721 0.02261 -0.00074
O11 0.00153 -0.00098 -0.00304
O12 -0.00010 -0.00013 0.00032
O13 -0.00206 0.00001 -0.00605
O14 0.00155 -0.02590 0.00111
O15 -0.00164 -0.00538 0.00404
O16 0.00003 0.00031 0.00052
Na1 -0.00032 0.00139 0.00073
Na2 0.00005 -0.00002 -0.00045
Na3 0.00483 -0.00737 0.00021
Na4 -0.00162 -0.00272 -0.00326
Na5 0.00013 0.00083 0.00112
Na6 0.00103 -0.00045 -0.00081
Na7 -0.00008 0.00004 -0.00049
Na8 -0.01336 -0.01596 0.00019
Cu1 0.01767 -0.05784 0.00292
Cu2 -0.00026 0.00002 -0.00031
Cu3 -0.00111 -0.00181 0.00773
Cu4 0.00001 0.00216 -0.00055
Cu5 -0.09877 -0.14228 0.00771
Cu6 0.00093 -0.00151 0.00024
Cu7 -0.00005 0.00183 0.00034
Cu8 0.00027 -0.00008 -0.00042
Ag1 -0.00007 -0.00001 0.00013
Ag2 -0.00001 0.00004 -0.00002
Ag3 0.00002 0.00008 0.00055
Ag4 0.00003 -0.00018 0.00005
Ag5 0.00003 -0.00030 -0.00023
Ag6 0.00004 0.00003 -0.00026
Ag7 -0.00003 0.00015 -0.00015
Ag8 -0.00003 0.00005 0.00086
Au1 0.00004 0.00004 -0.00011
Au2 -0.00004 0.00018 0.00000
Au3 -0.00002 -0.00002 0.00021
Au4 0.00002 -0.00010 -0.00011
Au5 0.00002 0.00024 -0.00002
Au6 0.00003 0.00001 0.00017
Au7 -0.00011 -0.00018 0.00003
Au8 -0.00003 -0.00015 0.00013

O2 moved by 0.00000 0.00015 0.01500; energy -240124.309102
O1 0.00279 -0.00039 0.00444
O2 0.00222 0.00812 -0.04862
O3 -0.00584 0.00626 0.00364
O4 0.00006 -0.00060 0.00094
O5 -0.00251 0.00095 0.00341
O6 -0.00002 -0.00271 -0.01500
O7 -0.00035 -0.00554 0.00176
O8 0.00008 0.00063 0.00055
O9 -0.00298 -0.00044 0.00456
O10 -0.00083 0.00141 -0.00237
O11 0.00590 0.00623 0.00351
O12 -0.00005 -0.00051 0.00039
O13 0.00236 0.00066 0.00265
O14 -0.00026 -0.00343 -0.00619
O15 0.00063 -0.00495 0.00126
O16 0.00005 0.00068 0.00057
Na1 -0.00006 -0.00003 -0.00002
Na2 0.00007 -0.00005 -0.00070
Na3 -0.00095 0.00104 0.00170
Na4 -0.00009 0.00031 0.01076
Na5 0.00002 0.00132 -0.00043
Na6 -0.00024 0.00039 -0.00153
Na7 -0.00010 0.00000 -0.00076
Na8 0.00082 0.00116 0.00187
Cu1 0.00206 -0.00246 0.02051
Cu2 -0.00035 0.00007 -0.00027
Cu3 -0.00016 -0.00161 -0.01188
Cu4 0.00015 0.00023 0.00134
Cu5 -0.00261 -0.00463 0.02587
Cu6 0.00016 -0.00046 0.00020
Cu7 -0.00036 -0.00160 0.00034
Cu8 0.00035 -0.00003 -0.00019
Ag1 0.00006 0.00022 -0.00075
Ag2 0.00000 0.00004 0.00000
Ag3 -0.00001 -0.00008 -0.00059
Ag4 0.00002 -0.00017 -0.00008
Ag5 0.00002 -0.00026 -0.00016
Ag6 -0.00003 0.00013 -0.00078
Ag7 -0.00003 0.00006 -0.00011
Ag8 0.00001 -0.00012 -0.00056
Au1 0.00007 0.00012 -0.00015
Au2 -0.00004 0.00018 -0.00016
Au3 0.00000 -0.00002 0.00016
Au4 0.00004 -0.00012 0.00026
Au5 0.00002 0.00022 -0.00015
Au6 0.00002 0.00000 0.00030
Au7 -0.00010 -0.00020 -0.00006
Au8 -0.00004 -0.00007 0.00051

O2 moved by 0.00000 -0.00015 -0.01500; energy -240124.309027
O1 -0.00286 -0.00013 -0.00479
O2 -0.00055 -0.00860 0.05033
O3 0.00576 -0.00674 -0.00309
O4 0.00008 0.00012 -0.00040
O5 0.00266 -0.00086 -0.00357
O6 -0.00101 0.00187 0.01417
O7 0.00053 0.00547 -0.00159
O8 0.00007 -0.00004 -0.00003
O9 0.00291 0.00011 -0.00516
O10 -0.00150 -0.00024 0.00201
O11 -0.00572 -0.00683 -0.00306
O12 -0.00006 0.00030 -0.00009
O13 -0.00249 -0.00063 -0.00313
O14 0.00136 0.00302 0.00568
O15 -0.00085 0.00487 -0.00147
O16 0.00003 -0.00005 -0.00002
Na1 -0.00006 0.00011 0.00029
Na2 -0.00002 0.00004 -0.00002
Na3 0.00112 -0.00174 -0.00143
Na4 -0.00011 0.00019 -0.01212
Na5 0.00003 -0.00112 0.00067
Na6 0.00022 -0.00001 0.00172
Na7 -0.00001 0.00010 -0.00008
Na8 -0.00097 -0.00111 -0.00150
Cu1 -0.00271 0.00367 -0.02022
Cu2 -0.00017 0.00001 0.00024
Cu3 0.00022 0.00158 0.01156
Cu4 -0.00002 -0.00032 -0.00118
Cu5 0.00379 0.00511 -0.02623
Cu6 -0.00008 0.00026 -0.00025
Cu7 0.00020 0.00187 -0.00015
Cu8 0.00018 -0.00010 0.00028
Ag1 -0.00013 -0.00008 0.00071
Ag2 -0.00001 0.00002 -0.00002
Ag3 0.00000 0.00018 0.00061
Ag4 0.00003 -0.00018 0.00006
Ag5 0.00002 -0.00028 -0.00023
Ag6 0.00014 -0.00010 0.00077
Ag7 -0.00003 0.00015 -0.00013
Ag8 0.00003 0.00013 0.00046
Au1 0.00006 0.00004 0.00007
Au2 -0.00003 0.00019 0.00005
Au3 0.00000 0.00001 0.00024
Au4 0.00003 -0.00011 -0.00023
Au5 0.00001 0.00024 0.00004
Au6 0.00002 -0.00001 0.00014
Au7 -0.00011 -0.00020 0.00002
Au8 -0.00003 -0.00019 0.00006

O3 moved by 0.01500 0.00004 0.00000; energy -240124.307844
O1 -0.00017 -0.00036 -0.00048
O2 0.00004 0.00313 -0.00588
O3 -0.21029 -0.01639 0.00217
O4 0.00043 -0.00344 0.00586
O5 0.00011 0.00018 -0.00035
O6 0.00380 -0.00311 0.00222
O7 0.00053 0.00122 0.00106
O8 0.00064 0.00054 -0.00039
O9 0.00017 -0.00029 -0.00068
O10 0.00241 0.00367 0.00061
O11 0.02491 -0.00568 0.00011
O12 0.00068 -0.00018 0.00021
O13 -0.00008 0.00008 -0.00044
O14 0.00027 -0.00318 -0.00722
O15 -0.00978 0.00899 0.00045
O16 0.00029 0.00364 0.00569
Na1 -0.00004 0.00003 0.00026
Na2 0.00268 0.00017 -0.00344
Na3 0.00012 -0.00036 0.00289
Na4 0.01176 -0.01352 -0.00083
Na5 0.00001 0.00003 0.00023
Na6 0.01095 0.01086 0.00053
Na7 -0.00390 0.00009 -0.00360
Na8 0.00012 -0.00006 0.00314
Cu1 0.00353 0.00048 0.00220
Cu2 -0.00026 -0.00012 -0.00320
Cu3 0.00005 0.00011 0.00042
Cu4 0.07331 -0.05157 0.00219
Cu5 -0.00369 0.00008 0.00269
Cu6 0.00003 -0.00010 -0.00002
Cu7 0.09088 0.06564 -0.00220
Cu8 0.00039 -0.00034 -0.00343
Ag1 -0.00003 0.00002 0.00001
Ag2 0.00000 -0.00003 0.00033
Ag3 -0.00002 0.00009 0.00008
Ag4 0.00002 -0.00016 0.00004
Ag5 0.00003 -0.00028 -0.00002
Ag6 0.00005 0.00001 0.00005
Ag7 -0.00003 0.00027 -0.00077
Ag8 0.00004 0.00003 0.00000
Au1 0.00008 -0.00014 -0.00116
Au2 0.00003 0.00017 0.00007
Au3 -0.00001 0.00000 0.00014
Au4 0.00003 -0.00009 -0.00002
Au5 -0.00003 0.00022 0.00007
Au6 0.00003 -0.00002 0.00017
Au7 -0.00009 -0.00018 0.00001
Au8 -0.00003 -0.00015 0.00025

O3 moved by -0.01500 -0.00004 0.00000; energy -240124.307857
O1 0.00002 -0.00008 -0.00002
O2 0.00189 -0.00233 0.00574
O3 0.21165 0.02445 -0.00309
O4 -0.00025 0.00290 -0.00527
O5 0.00009 -0.00017 0.00012
O6 -0.00487 0.00260 -0.00310
O7 0.00027 -0.00074 -0.00096
O8 -0.00051 0.00009 0.00090
O9 -0.00016 0.00004 -0.00008
O10 -0.00480 -0.00239 -0.00096
O11 -0.02523 0.00487 0.00043
O12 -0.00083 -0.00007 0.00009
O13 -0.00009 -0.00012 -0.00009
O14 0.00085 0.00260 0.00677
O15 0.00906 -0.00976 -0.00063
O16 -0.00019 -0.00296 -0.00512
Na1 -0.00008 0.00005 0.00001
Na2 -0.00263 -0.00022 0.00289
Na3 -0.00002 -0.00024 -0.00264
Na4 -0.01250 0.01489 0.00119
Na5 0.00004 0.00015 0.00003
Na6 -0.01035 -0.00948 -0.00029
Na7 0.00379 0.00002 0.00276
Na8 -0.00022 0.00017 -0.00279
Cu1 -0.00346 0.00004 -0.00159
Cu2 -0.00026 0.00019 0.00320
Cu3 0.00001 -0.00010 -0.00068
Cu4 -0.06819 0.04696 -0.00154
Cu5 0.00402 -0.00060 -0.00292
Cu6 0.00005 -0.00009 -0.00004
Cu7 -0.09719 -0.07090 0.00292
Cu8 0.00015 0.00023 0.00356
Ag1 -0.00004 0.00011 -0.00001
Ag2 -0.00001 0.00008 -0.00034
Ag3 0.00001 0.00002 -0.00001
Ag4 0.00004 -0.00018 -0.00004
Ag5 0.00000 -0.00026 -0.00037
Ag6 0.00007 0.00001 -0.00002
Ag7 -0.00003 -0.00006 0.00053
Ag8 0.00000 -0.00001 -0.00006
Au1 0.00005 0.00030 0.00108
Au2 -0.00010 0.00020 -0.00018
Au3 0.00001 0.00000 0.00025
Au4 0.00004 -0.00014 0.00004
Au5 0.00007 0.00024 -0.00018
Au6 0.00000 0.00001 0.00026
Au7 -0.00012 -0.00021 -0.00004
Au8 -0.00003 -0.00011 0.00032

O3 moved by 0.00637 0.01358 -0.00006; energy -240124.307636
O1 -0.00010 -0.00015 0.00011
O2 0.00038 -0.00001 0.00337
O3 -0.10362 -0.21471 0.01523
O4 -0.00104 0.00243 -0.00280
O5 0.00009 0.00005 0.00009
O6 -0.00133 0.00031 0.00053
O7 -0.00102 0.02442 -0.00232
O8 0.00048 -0.00146 0.00032
O9 0.00007 -0.00017 -0.00021
O10 0.00060 0.00004 0.00589
O11 0.01556 -0.02102 0.00283
O12 0.00207 0.00455 -0.00584
O13 -0.00007 0.00007 -0.00023
O14 0.00305 0.00031 -0.00339
O15 0.00390 -0.00651 -0.00165
O16 -0.00002 -0.00012 0.00293
Na1 -0.00015 0.00012 0.00010
Na2 0.00111 0.00256 0.00145
Na3 0.00002 -0.00082 -0.00071
Na4 -0.00446 0.00667 0.00023
Na5 0.00011 0.00014 0.00009
Na6 0.01263 0.01542 0.00038
Na7 -0.00155 0.00108 0.00095
Na8 0.00011 -0.00085 -0.00020
Cu1 0.00138 0.00177 -0.00788
Cu2 -0.00039 -0.00130 0.00043
Cu3 0.00002 -0.00005 -0.00044
Cu4 -0.01597 0.05610 -0.00260
Cu5 -0.00137 0.00183 -0.00057
Cu6 0.00006 -0.00020 -0.00052
Cu7 0.08898 0.13160 -0.00672
Cu8 0.00044 -0.00228 0.00047
Ag1 -0.00004 0.00010 -0.00005
Ag2 -0.00002 0.00005 -0.00015
Ag3 0.00000 0.00002 -0.00001
Ag4 0.00002 -0.00017 -0.00003
Ag5 0.00002 -0.00024 0.00056
Ag6 0.00006 0.00003 -0.00001
Ag7 -0.00002 0.00022 -0.00067
Ag8 0.00002 -0.00002 -0.00004
Au1 0.00005 0.00016 0.00051
Au2 -0.00003 0.00023 -0.00005
Au3 -0.00001 0.00001 0.00024
Au4 0.00003 -0.00012 -0.00001
Au5 0.00001 0.00024 -0.00008
Au6 0.00002 -0.00001 0.00025
Au7 -0.00009 -0.00019 -0.00005
Au8 -0.00003 -0.00014 0.00026

O3 moved by -0.00637 -0.01358 0.00006; energy -240124.307581
O1 -0.00004 -0.00029 -0.00061
O2 0.00151 0.00076 -0.00344
O3 0.11170 0.22249 -0.01613
O4 0.00119 -0.00291 0.00331
O5 0.00010 -0.00004 -0.00032
O6 0.00020 -0.00078 -0.00144
O7 0.00130 -0.02535 0.00259
O8 -0.00037 0.00207 0.00021
O9 -0.00005 -0.00008 -0.00055
O10 -0.00295 0.00121 -0.00613
O11 -0.01558 0.02115 -0.00242
O12 -0.00217 -0.00472 0.00604
O13 -0.00010 -0.00012 -0.00031
O14 -0.00190 -0.00084 0.00298
O15 -0.00456 0.00636 0.00145
O16 0.00013 0.00076 -0.00240
Na1 0.00003 -0.00004 0.00016
Na2 -0.00107 -0.00257 -0.00193
Na3 0.00008 0.00021 0.00096
Na4 0.00386 -0.00602 0.00008
Na5 -0.00006 0.00003 0.00016
Na6 -0.01113 -0.01336 -0.00010
Na7 0.00142 -0.00097 -0.00173
Na8 -0.00020 0.00095 0.00050
Cu1 -0.00128 -0.00120 0.00833
Cu2 -0.00014 0.00135 -0.00047
Cu3 0.00004 0.00006 0.00017
Cu4 0.01640 -0.05662 0.00291
Cu5 0.00170 -0.00233 0.00027
Cu6 0.00002 0.00000 0.00045
Cu7 -0.09821 -0.14089 0.00785
Cu8 0.00011 0.00214 -0.00028
Ag1 -0.00004 0.00004 0.00004
Ag2 0.00000 0.00001 0.00013
Ag3 -0.00001 0.00009 0.00007
Ag4 0.00003 -0.00018 0.00003
Ag5 0.00001 -0.00030 -0.00094
Ag6 0.00006 0.00000 0.00004
Ag7 -0.00004 -0.00001 0.00043
Ag8 0.00002 0.00003 -0.00002
Au1 0.00007 -0.00001 -0.00058
Au2 -0.00004 0.00015 -0.00006
Au3 0.00000 -0.00001 0.00016
Au4 0.00004 -0.00011 0.00003
Au5 0.00002 0.00022 -0.00003
Au6 0.00001 0.00000 0.00018
Au7 -0.00012 -0.00020 0.00002
Au8 -0.00004 -0.00012 0.00031

O3 moved by 0.00000 0.00015 0.01500; energy -240124.308834
O1 -0.00007 0.00021 0.00065
O2 0.00009 0.00150 0.00339
O3 0.00218 0.01250 -0.07953
O4 0.00157 -0.00481 0.00262
O5 0.00008 -0.00031 0.00016
O6 0.00221 -0.00042 0.00546
O7 -0.00051 -0.00193 -0.00584
O8 -0.00196 0.00523 0.00358
O9 0.00000 0.00023 0.00001
O10 -0.00054 0.00147 0.00276
O11 0.00062 0.00255 -0.00202
O12 -0.00182 -0.00496 0.00234
O13 -0.00007 -0.00032 -0.00001
O14 -0.00215 -0.00048 0.00592
O15 -0.00025 0.00029 -0.01466
O16 0.00207 0.00558 0.00379
Na1 -0.00012 0.00021 -0.00029
Na2 -0.00040 -0.00181 0.03396
Na3 0.00007 0.00039 0.00003
Na4 -0.00211 0.00245 0.00172
Na5 0.00008 0.00026 -0.00027
Na6 0.00148 0.00173 0.00167
Na7 -0.00040 0.00017 -0.00262
Na8 -0.00007 0.00016 0.00048
Cu1 -0.00024 -0.00121 -0.00767
Cu2 -0.00031 -0.00138 -0.00023
Cu3 0.00009 -0.00017 -0.00050
Cu4 0.00669 -0.00736 0.02042
Cu5 0.00035 -0.00120 0.00008
Cu6 -0.00002 -0.00027 -0.00032
Cu7 -0.00695 -0.00849 0.02562
Cu8 0.00034 0.00025 0.00053
Ag1 -0.00004 0.00009 -0.00012
Ag2 0.00000 0.00007 -0.00036
Ag3 -0.00001 0.00006 -0.00001
Ag4 0.00004 -0.00017 0.00002
Ag5 0.00004 -0.00026 -0.00034
Ag6 0.00006 0.00003 -0.00005
Ag7 -0.00003 0.00012 -0.00051
Ag8 0.00002 -0.00001 -0.00008
Au1 0.00010 0.00001 -0.00037
Au2 -0.00003 0.00020 -0.00009
Au3 0.00000 -0.00002 0.00020
Au4 0.00002 -0.00009 0.00002
Au5 0.00001 0.00022 -0.00006
Au6 0.00002 -0.00003 0.00020
Au7 -0.00012 -0.00017 0.00002
Au8 -0.00002 -0.00010 0.00029

O3 moved by 0.00000 -0.00015 -0.01500; energy -240124.308819
O1 -0.00007 -0.00064 -0.00111
O2 0.00172 -0.00061 -0.00345
O3 -0.00259 -0.01441 0.08325
O4 -0.00144 0.00434 -0.00206
O5 0.00011 0.00030 -0.00038
O6 -0.00309 -0.00017 -0.00621
O7 0.00071 0.00203 0.00595
O8 0.00215 -0.00468 -0.00310
O9 0.00001 -0.00047 -0.00075
O10 -0.00176 -0.00013 -0.00309
O11 -0.00035 -0.00318 0.00253
O12 0.00171 0.00476 -0.00203
O13 -0.00010 0.00026 -0.00051
O14 0.00307 -0.00019 -0.00618
O15 0.00003 -0.00070 0.01439
O16 -0.00203 -0.00499 -0.00329
Na1 0.00000 -0.00013 0.00053
Na2 0.00052 0.00207 -0.03791
Na3 0.00002 -0.00097 0.00023
Na4 0.00196 -0.00215 -0.00149
Na5 -0.00003 -0.00008 0.00050
Na6 -0.00154 -0.00138 -0.00150
Na7 0.00030 -0.00007 0.00177
Na8 -0.00003 -0.00005 -0.00010
Cu1 0.00030 0.00170 0.00824
Cu2 -0.00020 0.00149 0.00020
Cu3 -0.00003 0.00018 0.00021
Cu4 -0.00721 0.00795 -0.02032
Cu5 0.00001 0.00065 -0.00027
Cu6 0.00010 0.00007 0.00025
Cu7 0.00759 0.00973 -0.02558
Cu8 0.00020 -0.00038 -0.00045
Ag1 -0.00004 0.00005 0.00011
Ag2 -0.00001 -0.00001 0.00034
Ag3 -0.00001 0.00005 0.00007
Ag4 0.00002 -0.00017 -0.00003
Ag5 0.00000 -0.00028 -0.00005
Ag6 0.00006 0.00000 0.00008
Ag7 -0.00003 0.00009 0.00028
Ag8 0.00002 0.00003 0.00002
Au1 0.00003 0.00014 0.00030
Au2 -0.00005 0.00018 -0.00002
Au3 -0.00001 0.00002 0.00020
Au4 0.00005 -0.00015 0.00001
Au5 0.00003 0.00023 -0.00005
Au6 0.00002 0.00002 0.00023
Au7 -0.00009 -0.00022 -0.00006
Au8 -0.00005 -0.00016 0.00027

O4 moved by 0.01500 0.00004 0.00000; energy -240124.308190
O1 -0.00003 -0.00002 -0.00064
O2 0.00085 0.00040 -0.00008
O3 0.00019 -0.00148 0.00169
O4 -0.16952 -0.00072 0.00028
O5 0.00011 -0.00020 -0.00006
O6 -0.00051 -0.00025 -0.00045
O7 0.00062 -0.00147 -0.00188
O8 -0.00078 -0.00081 0.00063
O9 0.00000 -0.00004 -0.00029
O10 -0.00109 0.00063 -0.00021
O11 0.00051 0.00123 -0.00140
O12 0.03240 0.00100 0.00055
O13 -0.00010 -0.00008 -0.00061
O14 0.00055 -0.00029 -0.00023
O15 0.00059 0.00128 0.00174
O16 -0.01650 -0.00007 0.00066
Na1 -0.00007 0.00003 0.00016
Na2 0.01395 -0.01423 0.00363
Na3 0.00005 -0.00030 0.00019
Na4 0.00196 0.00020 0.00024
Na5 0.00004 0.00008 0.00017
Na6 -0.00134 0.00018 0.00022
Na7 0.01313 0.01308 -0.00400
Na8 -0.00005 0.00005 0.00016
Cu1 0.00003 0.00027 0.00012
Cu2 0.05962 -0.03957 0.00351
Cu3 0.00022 0.00001 -0.00008
Cu4 0.00000 -0.00005 0.00020
Cu5 0.00018 -0.00027 0.00000
Cu6 -0.00017 -0.00010 0.00000
Cu7 -0.00004 0.00011 0.00019
Cu8 0.06228 0.04186 -0.00326
Ag1 -0.00012 -0.00003 0.00001
Ag2 0.00003 0.00001 -0.00035
Ag3 -0.00005 0.00033 0.00033
Ag4 0.00038 -0.00104 0.00098
Ag5 0.00219 -0.00036 -0.00074
Ag6 0.00008 0.00006 0.00017
Ag7 0.00021 0.00029 -0.00040
Ag8 0.00011 -0.00025 0.00004
Au1 -0.00296 -0.00109 -0.00073
Au2 0.00102 -0.00121 -0.00136
Au3 0.00034 0.00008 0.00005
Au4 0.00040 -0.00021 0.00004
Au5 0.00123 0.00201 0.00189
Au6 -0.00051 0.00007 0.00010
Au7 0.00066 0.00100 -0.00115
Au8 -0.00009 -0.00013 -0.00003

O4 moved by -0.01500 -0.00004 0.00000; energy -240124.308140
O1 -0.00013 -0.00043 0.00016
O2 0.00102 0.00041 -0.00006
O3 -0.00049 0.00126 -0.00133
O4 0.16972 -0.00431 -0.00049
O5 0.00009 0.00021 -0.00020
O6 -0.00052 -0.00026 -0.00045
O7 -0.00058 0.00118 0.00187
O8 0.00090 -0.00011 0.00039
O9 0.00003 -0.00024 -0.00046
O10 -0.00127 0.00064 -0.00019
O11 -0.00011 -0.00155 0.00168
O12 -0.03248 -0.00011 0.00012
O13 -0.00008 0.00004 0.00006
O14 0.00053 -0.00030 -0.00023
O15 -0.00067 -0.00156 -0.00212
O16 0.01662 0.00043 0.00036
Na1 -0.00005 0.00004 0.00012
Na2 -0.01335 0.01323 -0.00403
Na3 0.00005 -0.00030 0.00011
Na4 -0.00217 0.00019 0.00025
Na5 0.00002 0.00009 0.00010
Na6 0.00132 0.00020 0.00016
Na7 -0.01379 -0.01396 0.00345
Na8 -0.00005 0.00005 0.00024
Cu1 0.00003 0.00023 0.00034
Cu2 -0.06394 0.04324 -0.00338
Cu3 -0.00016 0.00002 -0.00016
Cu4 0.00012 -0.00002 0.00016
Cu5 0.00018 -0.00025 -0.00020
Cu6 0.00025 -0.00008 -0.00003
Cu7 -0.00012 0.00013 0.00012
Cu8 -0.05801 -0.03847 0.00356
Ag1 0.00005 0.00015 -0.00003
Ag2 -0.00005 0.00008 -0.00020
Ag3 0.00003 -0.00021 -0.00022
Ag4 -0.00035 0.00069 -0.00095
Ag5 -0.00213 -0.00029 -0.00024
Ag6 0.00002 -0.00002 -0.00015
Ag7 -0.00027 0.00004 -0.00026
Ag8 -0.00005 0.00027 -0.00008
Au1 0.00303 0.00130 0.00049
Au2 -0.00107 0.00157 0.00137
Au3 -0.00036 -0.00004 0.00029
Au4 -0.00033 -0.00007 -0.00008
Au5 -0.00122 -0.00154 -0.00188
Au6 0.00055 -0.00003 0.00029
Au7 -0.00083 -0.00139 0.00119
Au8 0.00003 -0.00017 0.00053

O4 moved by 0.00637 0.01358 -0.00006; energy -240124.308108
O1 -0.00012 -0.00027 -0.00003
O2 0.00083 0.00042 -0.00038
O3 -0.00285 0.00325 -0.00327
O4 -0.07171 -0.16848 0.01665
O5 0.00003 -0.00006 -0.00023
O6 -0.00043 -0.00022 -0.00071
O7 -0.00222 -0.00225 -0.00086
O8 0.00028 0.02921 0.00025
O9 0.00010 -0.00038 -0.00008
O10 -0.00108 0.00055 -0.00055
O11 0.00322 0.00454 -0.00463
O12 0.01294 -0.00504 0.00228
O13 -0.00004 -0.00003 -0.00054
O14 0.00044 -0.00031 -0.00054
O15 0.00276 -0.00108 0.00053
O16 -0.00758 -0.00632 0.00924
Na1 -0.00006 -0.00004 0.00026
Na2 -0.00595 0.00912 -0.00092
Na3 0.00004 -0.00031 0.00026
Na4 0.00078 0.00208 0.00353
Na5 0.00003 0.00000 0.00025
Na6 -0.00059 0.00062 0.00271
Na7 0.01645 0.01952 -0.00395
Na8 -0.00004 0.00005 0.00026
Cu1 0.00001 0.00031 0.00059
Cu2 -0.00897 0.03914 0.00037
Cu3 0.00011 0.00022 0.00008
Cu4 0.00005 -0.00101 0.00132
Cu5 0.00022 -0.00020 0.00030
Cu6 -0.00007 0.00011 0.00012
Cu7 -0.00008 -0.00123 0.00251
Cu8 0.06246 0.07616 -0.00246
Ag1 0.00030 -0.00034 -0.00031
Ag2 0.00010 0.00167 -0.00358
Ag3 -0.00024 0.00033 0.00051
Ag4 -0.00063 0.00001 0.00017
Ag5 0.00114 -0.00135 -0.00618
Ag6 -0.00035 0.00010 0.00000
Ag7 0.00011 0.00207 -0.00521
Ag8 0.00029 0.00007 0.00018
Au1 -0.00260 -0.00357 -0.01077
Au2 -0.00026 0.00014 0.00221
Au3 -0.00003 0.00057 -0.00079
Au4 0.00031 -0.00042 0.00026
Au5 0.00118 0.00147 0.00367
Au6 -0.00005 0.00035 -0.00016
Au7 0.00185 0.00151 -0.00110
Au8 -0.00011 -0.00070 -0.00125

O4 moved by -0.00637 -0.01358 0.00006; energy -240124.308083
O1 -0.00003 -0.00014 -0.00050
O2 0.00107 0.00036 0.00027
O3 0.00266 -0.00363 0.00382
O4 0.06842 0.16336 -0.01733
O5 0.00016 0.00003 -0.00003
O6 -0.00063 -0.00026 -0.00016
O7 0.00237 0.00211 0.00102
O8 0.00060 -0.02813 0.00039
O9 -0.00008 0.00015 -0.00071
O10 -0.00131 0.00070 0.00018
O11 -0.00294 -0.00501 0.00510
O12 -0.01414 0.00510 -0.00187
O13 -0.00014 -0.00005 -0.00004
O14 0.00066 -0.00025 0.00011
O15 -0.00295 0.00096 -0.00073
O16 0.00693 0.00658 -0.00854
Na1 -0.00007 0.00011 0.00002
Na2 0.00631 -0.00925 0.00027
Na3 0.00005 -0.00029 0.00001
Na4 -0.00098 -0.00168 -0.00321
Na5 0.00003 0.00017 0.00002
Na6 0.00057 -0.00024 -0.00250
Na7 -0.01829 -0.02142 0.00353
Na8 -0.00006 0.00005 0.00012
Cu1 0.00005 0.00019 -0.00016
Cu2 0.00815 -0.03884 -0.00024
Cu3 -0.00004 -0.00020 -0.00033
Cu4 0.00007 0.00092 -0.00111
Cu5 0.00014 -0.00032 -0.00053
Cu6 0.00014 -0.00030 -0.00017
Cu7 -0.00008 0.00147 -0.00233
Cu8 -0.05578 -0.07020 0.00249
Ag1 -0.00037 0.00046 0.00032
Ag2 -0.00012 -0.00158 0.00342
Ag3 0.00021 -0.00021 -0.00041
Ag4 0.00068 -0.00035 -0.00015
Ag5 -0.00105 0.00076 0.00568
Ag6 0.00045 -0.00007 0.00005
Ag7 -0.00017 -0.00178 0.00494
Ag8 -0.00024 -0.00005 -0.00020
Au1 0.00275 0.00378 0.01115
Au2 0.00023 0.00019 -0.00230
Au3 0.00004 -0.00057 0.00116
Au4 -0.00022 0.00017 -0.00026
Au5 -0.00117 -0.00103 -0.00372
Au6 0.00008 -0.00034 0.00057
Au7 -0.00206 -0.00192 0.00113
Au8 0.00003 0.00043 0.00181

O4 moved by 0.00000 0.00015 0.01500; energy -240124.308812
O1 -0.00027 -0.00034 0.00045
O2 0.00100 0.00003 0.00063
O3 0.00552 -0.00619 0.00267
O4 0.00037 0.01685 -0.08005
O5 0.00027 0.00004 0.00001
O6 -0.00065 -0.00015 -0.00023
O7 0.00000 0.00567 0.00234
O8 -0.00025 -0.00435 -0.00394
O9 0.00026 -0.00064 0.00037
O10 -0.00127 0.00066 0.00012
O11 -0.00553 -0.00640 0.00256
O12 0.00008 0.00592 -0.00519
O13 -0.00029 0.00020 0.00021
O14 0.00067 -0.00002 0.00009
O15 0.00005 0.00582 0.00234
O16 0.00002 -0.01067 -0.00590
Na1 -0.00009 -0.00001 0.00009
Na2 -0.00062 0.00030 0.00241
Na3 0.00010 -0.00031 -0.00009
Na4 -0.00007 0.00027 -0.00922
Na5 0.00006 0.00003 0.00008
Na6 0.00002 0.00022 -0.00085
Na7 0.00079 0.00058 0.00229
Na8 -0.00010 0.00004 -0.00006
Cu1 -0.00008 0.00026 -0.00005
Cu2 0.00798 -0.00904 0.01288
Cu3 0.00000 0.00019 -0.00006
Cu4 0.00005 -0.00129 0.00090
Cu5 0.00030 -0.00025 -0.00027
Cu6 0.00001 0.00005 -0.00012
Cu7 -0.00004 0.00069 0.00170
Cu8 -0.00745 -0.00892 0.01283
Ag1 0.00034 -0.00059 -0.00059
Ag2 0.00001 -0.00206 -0.00122
Ag3 -0.00078 0.00059 0.00017
Ag4 -0.00006 -0.00017 0.00204
Ag5 0.00019 -0.00038 0.00008
Ag6 -0.00037 0.00018 -0.00039
Ag7 0.00011 0.00376 -0.00177
Ag8 0.00082 0.00032 -0.00021
Au1 -0.00150 0.01150 0.05761
Au2 0.00144 -0.00134 0.00216
Au3 -0.00032 0.00017 -0.00146
Au4 -0.00014 0.00009 -0.00033
Au5 -0.00144 -0.00121 0.00205
Au6 0.00040 0.00033 0.00000
Au7 0.00038 0.00026 0.00212
Au8 0.00004 -0.00070 0.00083

O4 moved by 0.00000 -0.00015 -0.01500; energy -240124.308824
O1 0.00010 -0.00006 -0.00101
O2 0.00091 0.00073 -0.00072
O3 -0.00558 0.00569 -0.00204
O4 -0.00033 -0.01596 0.08688
O5 -0.00007 -0.00008 -0.00029
O6 -0.00043 -0.00032 -0.00064
O7 0.00017 -0.00564 -0.00209
O8 0.00036 0.00473 0.00456
O9 -0.00024 0.00045 -0.00120
O10 -0.00113 0.00057 -0.00047
O11 0.00569 0.00579 -0.00202
O12 -0.00016 -0.00622 0.00562
O13 0.00012 -0.00029 -0.00082
O14 0.00045 -0.00052 -0.00051
O15 -0.00026 -0.00578 -0.00246
O16 0.00009 0.01163 0.00622
Na1 -0.00004 0.00009 0.00019
Na2 0.00064 -0.00029 -0.00322
Na3 0.00000 -0.00028 0.00036
Na4 -0.00015 0.00015 0.00963
Na5 0.00000 0.00015 0.00020
Na6 -0.00004 0.00018 0.00096
Na7 -0.00087 -0.00045 -0.00322
Na8 0.00000 0.00007 0.00043
Cu1 0.00014 0.00024 0.00047
Cu2 -0.00808 0.00878 -0.01261
Cu3 0.00006 -0.00019 -0.00020
Cu4 0.00008 0.00115 -0.00076
Cu5 0.00006 -0.00027 0.00004
Cu6 0.00006 -0.00025 0.00007
Cu7 -0.00012 -0.00046 -0.00154
Cu8 0.00760 0.00847 -0.01243
Ag1 -0.00041 0.00072 0.00062
Ag2 -0.00001 0.00213 0.00124
Ag3 0.00075 -0.00047 -0.00008
Ag4 0.00008 -0.00014 -0.00209
Ag5 -0.00015 -0.00018 -0.00051
Ag6 0.00047 -0.00017 0.00047
Ag7 -0.00017 -0.00352 0.00160
Ag8 -0.00076 -0.00029 0.00018
Au1 0.00163 -0.01219 -0.06436
Au2 -0.00147 0.00168 -0.00234
Au3 0.00033 -0.00017 0.00188
Au4 0.00025 -0.00035 0.00035
Au5 0.00143 0.00162 -0.00222
Au6 -0.00039 -0.00035 0.00043
Au7 -0.00053 -0.00062 -0.00222
Au8 -0.00014 0.00046 -0.00028

O5 moved by 0.01500 0.00004 0.00000; energy -240124.308098
O1 -0.01997 -0.00043 -0.00056
O2 0.00150 -0.00139 -0.00254
O3 -0.00006 -0.00022 0.00028
O4 0.00008 -0.00032 0.00046
O5 -0.17615 0.00362 0.00012
O6 0.00022 0.00148 -0.00212
O7 -0.00002 -0.00003 0.00010
O8 0.00006 0.00036 0.00026
O9 0.00233 0.00046 -0.00038
O10 -0.00052 0.00249 0.00228
O11 0.00013 -0.00027 0.00025
O12 -0.00007 -0.00016 -0.00006
O13 0.02843 -0.00027 -0.00026
O14 0.00120 -0.00226 0.00163
O15 0.00000 -0.00004 -0.00009
O16 0.00009 0.00044 0.00009
Na1 0.01374 0.01344 -0.00317
Na2 0.00002 0.00000 -0.00036
Na3 0.00293 -0.00028 0.00004
Na4 -0.00011 0.00019 0.00018
Na5 0.01402 -0.01314 0.00318
Na6 -0.00001 0.00020 0.00002
Na7 -0.00005 0.00005 -0.00043
Na8 -0.00182 0.00006 0.00009
Cu1 -0.00001 0.00024 0.00016
Cu2 -0.00014 0.00002 -0.00001
Cu3 0.06825 -0.04499 0.00596
Cu4 0.00006 -0.00006 0.00023
Cu5 0.00001 -0.00026 -0.00016
Cu6 0.06356 0.04106 -0.00589
Cu7 -0.00008 0.00013 -0.00005
Cu8 0.00013 -0.00009 0.00005
Ag1 0.00010 0.00011 0.00004
Ag2 0.00002 0.00005 0.00010
Ag3 -0.00142 0.00004 0.00008
Ag4 0.00014 -0.00020 -0.00001
Ag5 0.00007 -0.00036 -0.00021
Ag6 -0.00003 -0.00003 0.00012
Ag7 -0.00008 0.00007 -0.00014
Ag8 0.00198 0.00002 0.00010
Au1 0.00001 0.00025 0.00006
Au2 -0.00008 0.00021 -0.00009
Au3 0.00036 -0.00059 0.00089
Au4 0.00048 0.00044 0.00072
Au5 0.00017 0.00023 -0.00005
Au6 0.00039 0.00063 -0.00052
Au7 -0.00028 -0.00017 -0.00004
Au8 0.00036 -0.00079 -0.00039

O5 moved by -0.01500 -0.00004 0.00000; energy -240124.308139
O1 0.01977 0.00004 -0.00024
O2 0.00023 0.00238 0.00259
O3 -0.00009 -0.00020 0.00031
O4 0.00007 -0.00017 0.00011
O5 0.17640 0.00134 0.00015
O6 -0.00116 -0.00218 0.00142
O7 0.00020 -0.00004 0.00011
O8 0.00009 0.00025 0.00027
O9 -0.00227 0.00080 -0.00083
O10 -0.00170 -0.00104 -0.00251
O11 0.00012 -0.00025 0.00027
O12 -0.00005 -0.00006 0.00041
O13 -0.02866 -0.00076 -0.00054
O14 -0.00022 0.00148 -0.00188
O15 -0.00022 -0.00004 -0.00008
O16 -0.00001 0.00022 0.00046
Na1 -0.01324 -0.01233 0.00315
Na2 0.00003 0.00000 -0.00038
Na3 -0.00284 -0.00032 0.00000
Na4 -0.00011 0.00020 0.00007
Na5 -0.01461 0.01438 -0.00319
Na6 -0.00001 0.00019 0.00014
Na7 -0.00006 0.00006 -0.00044
Na8 0.00172 0.00005 0.00012
Cu1 0.00007 0.00025 0.00013
Cu2 -0.00039 0.00005 -0.00006
Cu3 -0.06407 0.04122 -0.00623
Cu4 0.00006 -0.00003 -0.00008
Cu5 0.00035 -0.00027 -0.00017
Cu6 -0.06758 -0.04503 0.00583
Cu7 -0.00009 0.00010 0.00020
Cu8 0.00041 -0.00006 0.00001
Ag1 -0.00018 -0.00006 0.00025
Ag2 -0.00003 0.00001 -0.00013
Ag3 0.00140 0.00004 -0.00002
Ag4 -0.00008 -0.00017 0.00004
Ag5 -0.00003 -0.00020 -0.00022
Ag6 0.00015 0.00001 0.00034
Ag7 0.00002 0.00017 -0.00009
Ag8 -0.00193 0.00010 0.00032
Au1 0.00011 -0.00012 -0.00017
Au2 0.00001 0.00019 0.00005
Au3 -0.00036 0.00060 -0.00055
Au4 -0.00040 -0.00069 -0.00078
Au5 -0.00014 0.00026 0.00001
Au6 -0.00036 -0.00062 0.00090
Au7 0.00007 -0.00025 0.00003
Au8 -0.00043 0.00051 0.00086

O5 moved by 0.00637 0.01358 -0.00006; energy -240124.307894
O1 -0.00837 -0.00383 0.00621
O2 0.00248 -0.00143 -0.00037
O3 0.00010 -0.00026 0.00000
O4 -0.00011 -0.00023 0.00042
O5 -0.07140 -0.17570 0.01744
O6 -0.00012 0.00467 -0.00519
O7 0.00019 -0.00002 -0.00042
O8 0.00008 0.00012 0.00043
O9 0.00082 0.02978 -0.00248
O10 -0.00231 0.00034 0.00157
O11 -0.00005 -0.00036 -0.00018
O12 0.00006 -0.00005 -0.00002
O13 0.01253 -0.00743 0.00188
O14 0.00063 0.00324 -0.00349
O15 -0.00021 0.00006 -0.00043
O16 0.00007 0.00020 0.00045
Na1 0.01720 0.02059 -0.00322
Na2 0.00001 -0.00006 -0.00028
Na3 0.00128 0.00224 0.00412
Na4 -0.00012 0.00020 0.00029
Na5 -0.00554 0.00927 -0.00047
Na6 0.00000 0.00019 0.00021
Na7 -0.00004 0.00001 -0.00033
Na8 -0.00080 0.00061 0.00240
Cu1 0.00004 -0.00133 0.00272
Cu2 -0.00018 0.00017 0.00014
Cu3 -0.00969 0.04258 -0.00043
Cu4 0.00007 -0.00001 0.00068
Cu5 0.00012 -0.00187 -0.00004
Cu6 0.06211 0.07603 -0.00526
Cu7 -0.00007 0.00019 0.00049
Cu8 0.00016 0.00006 0.00017
Ag1 0.00001 0.00142 -0.00374
Ag2 -0.00021 0.00003 0.00001
Ag3 -0.00047 -0.00135 -0.00810
Ag4 0.00011 -0.00007 -0.00063
Ag5 0.00000 -0.00019 -0.00005
Ag6 0.00010 0.00146 -0.00204
Ag7 0.00016 -0.00010 -0.00023
Ag8 0.00074 -0.00085 -0.00483
Au1 0.00016 0.00022 0.00018
Au2 -0.00016 0.00000 -0.00107
Au3 -0.00023 0.00017 0.00035
Au4 0.00067 0.00050 0.00208
Au5 0.00014 0.00006 -0.00017
Au6 0.00049 0.00060 -0.00027
Au7 -0.00015 -0.00009 -0.00025
Au8 -0.00035 0.00020 0.00173

O5 moved by -0.00637 -0.01358 0.00006; energy -240124.308094
O1 0.00884 0.00328 -0.00652
O2 -0.00057 0.00219 0.00017
O3 -0.00022 -0.00019 0.00056
O4 0.00026 -0.00025 0.00016
O5 0.07549 0.18109 -0.01679
O6 -0.00098 -0.00512 0.00421
O7 0.00001 -0.00003 0.00058
O8 0.00007 0.00047 0.00011
O9 -0.00151 -0.03096 0.00194
O10 -0.00011 0.00086 -0.00205
O11 0.00027 -0.00020 0.00066
O12 -0.00018 -0.00017 0.00036
O13 -0.01177 0.00764 -0.00234
O14 0.00051 -0.00377 0.00298
O15 -0.00004 -0.00011 0.00022
O16 0.00001 0.00044 0.00012
Na1 -0.01555 -0.01848 0.00316
Na2 0.00003 0.00005 -0.00045
Na3 -0.00119 -0.00283 -0.00380
Na4 -0.00010 0.00019 -0.00001
Na5 0.00525 -0.00895 0.00073
Na6 -0.00003 0.00019 -0.00002
Na7 -0.00007 0.00009 -0.00053
Na8 0.00070 -0.00051 -0.00194
Cu1 0.00002 0.00184 -0.00218
Cu2 -0.00034 -0.00009 -0.00019
Cu3 0.01021 -0.04279 0.00007
Cu4 0.00006 -0.00008 -0.00048
Cu5 0.00023 0.00135 -0.00012
Cu6 -0.06858 -0.08270 0.00567
Cu7 -0.00009 0.00006 -0.00030
Cu8 0.00037 -0.00019 -0.00009
Ag1 -0.00010 -0.00129 0.00346
Ag2 0.00020 0.00003 -0.00003
Ag3 0.00044 0.00139 0.00746
Ag4 -0.00006 -0.00027 0.00061
Ag5 0.00004 -0.00036 -0.00036
Ag6 0.00004 -0.00143 0.00190
Ag7 -0.00023 0.00032 -0.00002
Ag8 -0.00075 0.00086 0.00457
Au1 -0.00004 -0.00007 -0.00027
Au2 0.00008 0.00038 0.00093
Au3 0.00022 -0.00019 0.00005
Au4 -0.00059 -0.00073 -0.00202
Au5 -0.00010 0.00040 0.00005
Au6 -0.00045 -0.00061 0.00070
Au7 -0.00006 -0.00032 0.00021
Au8 0.00027 -0.00043 -0.00114

O5 moved by 0.00000 0.00015 0.01500; energy -240124.308751
O1 0.00011 -0.00642 -0.00968
O2 -0.00485 0.00698 0.00333
O3 -0.00029 0.00010 0.00054
O4 0.00014 -0.00038 0.00046
O5 0.00005 0.01612 -0.08693
O6 -0.00056 -0.00636 0.00168
O7 -0.00004 -0.00033 0.00111
O8 0.00023 0.00029 0.00049
O9 -0.00009 -0.00464 -0.00581
O10 0.00444 0.00692 0.00287
O11 0.00035 0.00001 0.00067
O12 -0.00009 -0.00017 0.00022
O13 0.00001 0.00201 -0.00623
O14 0.00073 -0.00667 0.00192
O15 0.00007 -0.00029 0.00017
O16 -0.00006 0.00034 0.00055
Na1 -0.00002 -0.00037 0.00334
Na2 0.00002 -0.00002 -0.00042
Na3 0.00003 0.00015 -0.00707
Na4 -0.00006 0.00018 -0.00021
Na5 0.00000 -0.00036 0.00324
Na6 -0.00006 0.00018 -0.00026
Na7 -0.00004 0.00004 -0.00046
Na8 -0.00012 0.00018 -0.00120
Cu1 0.00004 0.00084 0.00062
Cu2 -0.00023 0.00012 -0.00002
Cu3 0.00640 -0.00713 0.01524
Cu4 0.00019 -0.00001 -0.00023
Cu5 0.00014 -0.00151 0.00109
Cu6 -0.00653 -0.00757 0.01573
Cu7 -0.00027 0.00015 -0.00014
Cu8 0.00020 -0.00002 0.00003
Ag1 0.00000 0.00237 -0.00004
Ag2 -0.00012 -0.00007 -0.00002
Ag3 0.00030 0.00729 0.06039
Ag4 0.00004 -0.00014 -0.00101
Ag5 0.00014 -0.00009 -0.00007
Ag6 0.00008 -0.00118 -0.00005
Ag7 0.00011 -0.00013 -0.00016
Ag8 -0.00011 0.00011 0.00098
Au1 -0.00024 0.00034 0.00007
Au2 0.00004 -0.00006 -0.00021
Au3 -0.00004 0.00006 0.00149
Au4 -0.00040 -0.00063 0.00146
Au5 0.00001 0.00022 -0.00051
Au6 -0.00002 -0.00001 0.00154
Au7 -0.00009 -0.00003 -0.00019
Au8 0.00043 -0.00042 0.00167

O5 moved by 0.00000 -0.00015 -0.01500; energy -240124.308853
O1 -0.00028 0.00555 0.00944
O2 0.00683 -0.00628 -0.00354
O3 0.00018 -0.00058 0.00001
O4 0.00000 -0.00010 0.00015
O5 0.00016 -0.01708 0.08214
O6 -0.00050 0.00592 -0.00263
O7 0.00026 0.00031 -0.00097
O8 -0.00008 0.00029 0.00007
O9 0.00013 0.00444 0.00502
O10 -0.00690 -0.00575 -0.00333
O11 -0.00016 -0.00059 -0.00020
O12 -0.00002 -0.00004 0.00011
O13 -0.00020 -0.00189 0.00565
O14 0.00038 0.00616 -0.00241
O15 -0.00034 0.00026 -0.00039
O16 0.00015 0.00028 0.00005
Na1 -0.00014 0.00037 -0.00300
Na2 0.00003 0.00001 -0.00032
Na3 0.00007 -0.00076 0.00699
Na4 -0.00016 0.00022 0.00050
Na5 0.00011 0.00046 -0.00291
Na6 0.00004 0.00021 0.00047
Na7 -0.00006 0.00006 -0.00040
Na8 0.00002 -0.00008 0.00167
Cu1 0.00003 -0.00034 -0.00014
Cu2 -0.00029 -0.00003 -0.00004
Cu3 -0.00685 0.00760 -0.01576
Cu4 -0.00007 -0.00008 0.00044
Cu5 0.00022 0.00102 -0.00125
Cu6 0.00711 0.00784 -0.01603
Cu7 0.00012 0.00010 0.00035
Cu8 0.00033 -0.00012 0.00004
Ag1 -0.00008 -0.00222 -0.00009
Ag2 0.00012 0.00013 -0.00002
Ag3 -0.00030 -0.00671 -0.05502
Ag4 0.00002 -0.00020 0.00098
Ag5 -0.00011 -0.00045 -0.00033
Ag6 0.00004 0.00122 -0.00002
Ag7 -0.00018 0.00035 -0.00009
Ag8 0.00016 -0.00010 -0.00113
Au1 0.00037 -0.00019 -0.00016
Au2 -0.00012 0.00043 0.00010
Au3 0.00004 -0.00008 -0.00104
Au4 0.00047 0.00039 -0.00138
Au5 0.00002 0.00024 0.00037
Au6 0.00004 -0.00002 -0.00105
Au7 -0.00012 -0.00036 0.00015
Au8 -0.00050 0.00016 -0.00104

O6 moved by 0.01500 0.00004 0.00000; energy -240124.307859
O1 0.00051 -0.00024 -0.00071
O2 -0.00786 0.00988 0.00034
O3 0.00428 -0.00309 0.00296
O4 0.00008 -0.00014 0.00017
O5 0.00081 0.00018 -0.00015
O6 -0.21317 -0.02423 0.00184
O7 0.00371 0.00301 0.00088
O8 -0.00002 0.00015 0.00007
O9 0.00026 0.00278 0.00491
O10 -0.00152 0.00138 0.00067
O11 -0.00017 -0.00319 -0.00677
O12 -0.00004 0.00007 -0.00007
O13 0.00033 -0.00340 0.00559
O14 0.02598 -0.00575 -0.00047
O15 -0.00107 0.00270 -0.00598
O16 0.00022 0.00016 0.00001
Na1 0.00259 0.00029 -0.00296
Na2 0.00004 -0.00001 -0.00026
Na3 0.01047 0.00949 0.00075
Na4 0.00007 0.00006 0.00317
Na5 -0.00383 0.00017 -0.00294
Na6 0.00006 0.00013 0.00282
Na7 -0.00007 0.00000 -0.00035
Na8 0.01216 -0.01435 -0.00050
Cu1 0.06905 -0.04746 0.00175
Cu2 -0.00025 0.00003 -0.00004
Cu3 0.00024 -0.00027 -0.00347
Cu4 0.00355 0.00014 0.00194
Cu5 0.09726 0.07129 -0.00248
Cu6 -0.00008 -0.00020 -0.00301
Cu7 -0.00394 0.00047 0.00287
Cu8 0.00026 0.00003 0.00058
Ag1 -0.00004 0.00006 0.00010
Ag2 0.00000 0.00002 0.00000
Ag3 0.00002 0.00000 0.00002
Ag4 0.00003 -0.00018 -0.00006
Ag5 0.00002 -0.00025 -0.00016
Ag6 0.00007 0.00020 -0.00081
Ag7 -0.00004 0.00007 -0.00010
Ag8 0.00002 -0.00010 -0.00094
Au1 0.00005 0.00013 -0.00002
Au2 -0.00005 0.00020 -0.00014
Au3 0.00001 -0.00001 0.00025
Au4 0.00008 -0.00011 0.00015
Au5 0.00004 0.00021 -0.00014
Au6 0.00000 -0.00001 0.00029
Au7 -0.00011 -0.00019 -0.00004
Au8 -0.00007 -0.00011 0.00042

O6 moved by -0.01500 -0.00004 0.00000; energy -240124.307825
O1 -0.00063 -0.00024 0.00026
O2 0.01019 -0.00835 -0.00047
O3 -0.00438 0.00264 -0.00239
O4 0.00007 -0.00036 0.00040
O5 -0.00058 -0.00013 -0.00005
O6 0.21070 0.01514 -0.00125
O7 -0.00349 -0.00306 -0.00072
O8 0.00017 0.00046 0.00047
O9 -0.00026 -0.00308 -0.00566
O10 -0.00145 -0.00063 -0.00098
O11 0.00036 0.00263 0.00728
O12 -0.00007 -0.00029 0.00039
O13 -0.00054 0.00342 -0.00612
O14 -0.02438 0.00543 -0.00001
O15 0.00078 -0.00276 0.00580
O16 -0.00014 0.00049 0.00056
Na1 -0.00272 -0.00018 0.00302
Na2 0.00001 0.00000 -0.00047
Na3 -0.01099 -0.01108 -0.00053
Na4 -0.00029 0.00033 -0.00286
Na5 0.00389 0.00000 0.00317
Na6 -0.00009 0.00027 -0.00260
Na7 -0.00004 0.00011 -0.00051
Na8 -0.01172 0.01349 0.00081
Cu1 -0.07401 0.05250 -0.00177
Cu2 -0.00027 0.00005 -0.00002
Cu3 -0.00018 0.00026 0.00315
Cu4 -0.00343 -0.00025 -0.00193
Cu5 -0.09072 -0.06629 0.00173
Cu6 0.00015 0.00002 0.00290
Cu7 0.00380 -0.00023 -0.00268
Cu8 0.00027 -0.00016 -0.00051
Ag1 -0.00003 0.00009 -0.00012
Ag2 -0.00001 0.00004 -0.00003
Ag3 -0.00003 0.00011 0.00002
Ag4 0.00002 -0.00016 0.00005
Ag5 0.00001 -0.00030 -0.00023
Ag6 0.00005 -0.00017 0.00083
Ag7 -0.00002 0.00014 -0.00014
Ag8 0.00002 0.00011 0.00087
Au1 0.00008 0.00003 -0.00006
Au2 -0.00003 0.00018 0.00004
Au3 -0.00002 0.00000 0.00015
Au4 -0.00002 -0.00012 -0.00012
Au5 0.00000 0.00025 0.00004
Au6 0.00004 0.00000 0.00015
Au7 -0.00010 -0.00020 0.00000
Au8 0.00000 -0.00015 0.00015

O6 moved by 0.00637 0.01358 -0.00006; energy -240124.307552
O1 0.00032 -0.00176 -0.00028
O2 0.00544 -0.00600 -0.00179
O3 -0.00078 0.00031 0.00128
O4 0.00008 -0.00018 0.00031
O5 0.00204 0.00416 -0.00567
O6 -0.11202 -0.22368 0.01612
O7 0.00180 -0.00059 0.00599
O8 0.00003 0.00036 0.00062
O9 -0.00002 -0.00037 0.00206
O10 -0.00221 0.02623 -0.00266
O11 0.00256 0.00030 -0.00299
O12 -0.00005 -0.00006 0.00035
O13 -0.00159 0.00280 -0.00348
O14 0.01653 -0.02203 0.00256
O15 -0.00070 -0.00039 0.00331
O16 0.00011 0.00027 0.00043
Na1 0.00102 0.00255 0.00162
Na2 -0.00006 0.00007 -0.00038
Na3 0.01134 0.01340 0.00033
Na4 0.00006 -0.00074 -0.00019
Na5 -0.00148 0.00109 0.00134
Na6 -0.00004 -0.00029 -0.00072
Na7 0.00003 0.00011 -0.00045
Na8 -0.00387 0.00611 0.00004
Cu1 -0.01681 0.05735 -0.00259
Cu2 -0.00025 -0.00005 -0.00051
Cu3 0.00014 -0.00218 0.00011
Cu4 0.00138 0.00140 -0.00800
Cu5 0.09830 0.14097 -0.00756
Cu6 -0.00001 -0.00138 0.00027
Cu7 -0.00162 0.00219 -0.00027
Cu8 0.00026 -0.00011 -0.00025
Ag1 -0.00004 0.00005 0.00003
Ag2 -0.00001 0.00005 -0.00005
Ag3 0.00001 0.00011 0.00087
Ag4 0.00003 -0.00017 0.00004
Ag5 0.00002 -0.00029 -0.00023
Ag6 0.00006 0.00012 -0.00034
Ag7 -0.00003 0.00013 -0.00014
Ag8 0.00002 0.00006 0.00043
Au1 0.00006 0.00005 -0.00005
Au2 -0.00004 0.00019 -0.00004
Au3 0.00000 0.00000 0.00016
Au4 0.00005 -0.00009 -0.00003
Au5 0.00002 0.00022 -0.00005
Au6 0.00002 0.00001 0.00017
Au7 -0.00011 -0.00019 0.00002
Au8 -0.00004 -0.00013 0.00023

O6 moved by -0.00637 -0.01358 0.00006; energy -240124.307657
O1 -0.00043 0.00131 -0.00020
O2 -0.00314 0.00689 0.00168
O3 0.00073 -0.00078 -0.00068
O4 0.00007 -0.00031 0.00025
O5 -0.00186 -0.00420 0.00557
O6 0.10278 0.21498 -0.01554
O7 -0.00164 0.00055 -0.00595
O8 0.00012 0.00024 -0.00009
O9 0.00000 0.00012 -0.00278
O10 -0.00025 -0.02408 0.00219
O11 -0.00239 -0.00089 0.00346
O12 -0.00006 -0.00016 -0.00004
O13 0.00141 -0.00285 0.00302
O14 -0.01520 0.02077 -0.00291
O15 0.00045 0.00038 -0.00356
O16 -0.00003 0.00038 0.00012
Na1 -0.00114 -0.00247 -0.00162
Na2 0.00011 -0.00008 -0.00035
Na3 -0.01277 -0.01567 -0.00016
Na4 -0.00028 0.00115 0.00054
Na5 0.00156 -0.00093 -0.00117
Na6 0.00002 0.00069 0.00093
Na7 -0.00014 0.00000 -0.00041
Na8 0.00415 -0.00626 0.00032
Cu1 0.01656 -0.05642 0.00290
Cu2 -0.00027 0.00013 0.00047
Cu3 -0.00009 0.00220 -0.00049
Cu4 -0.00129 -0.00157 0.00817
Cu5 -0.08886 -0.13199 0.00640
Cu6 0.00010 0.00122 -0.00033
Cu7 0.00148 -0.00197 0.00053
Cu8 0.00027 -0.00002 0.00034
Ag1 -0.00004 0.00009 -0.00004
Ag2 0.00000 0.00001 0.00003
Ag3 -0.00003 0.00000 -0.00083
Ag4 0.00002 -0.00017 -0.00005
Ag5 0.00001 -0.00025 -0.00016
Ag6 0.00006 -0.00009 0.00037
Ag7 -0.00003 0.00008 -0.00010
Ag8 0.00003 -0.00004 -0.00051
Au1 0.00007 0.00010 -0.00003
Au2 -0.00004 0.00019 -0.00007
Au3 0.00000 -0.00001 0.00023
Au4 0.00002 -0.00015 0.00006
Au5 0.00002 0.00023 -0.00006
Au6 0.00002 -0.00002 0.00027
Au7 -0.00010 -0.00020 -0.00005
Au8 -0.00003 -0.00013 0.00034

O6 moved by 0.00000 0.00015 0.01500; energy -240124.308847
O1 -0.00203 0.00429 0.00327
O2 0.00093 0.00108 -0.01464
O3 0.00248 -0.00029 0.00606
O4 0.00008 -0.00054 0.00049
O5 -0.00165 -0.00431 0.00203
O6 0.00092 0.01462 -0.08339
O7 0.00064 0.00073 0.00297
O8 0.00008 0.00074 0.00110
O9 0.00199 0.00458 0.00331
O10 -0.00191 -0.00160 -0.00620
O11 -0.00240 -0.00038 0.00617
O12 -0.00007 -0.00044 0.00039
O13 0.00177 -0.00465 0.00231
O14 0.00108 0.00279 -0.00261
O15 -0.00089 0.00098 0.00332
O16 0.00003 0.00071 0.00060
Na1 -0.00043 -0.00206 0.03805
Na2 -0.00003 0.00015 -0.00073
Na3 0.00165 0.00136 0.00183
Na4 -0.00013 0.00030 0.00044
Na5 -0.00028 0.00025 -0.00200
Na6 0.00001 0.00086 0.00001
Na7 0.00000 0.00021 -0.00077
Na8 -0.00181 0.00204 0.00178
Cu1 0.00741 -0.00780 0.02063
Cu2 -0.00033 -0.00012 -0.00028
Cu3 0.00006 0.00030 0.00042
Cu4 -0.00016 -0.00146 -0.00789
Cu5 -0.00741 -0.00982 0.02556
Cu6 0.00000 -0.00156 -0.00011
Cu7 0.00006 -0.00079 0.00025
Cu8 0.00034 -0.00023 -0.00028
Ag1 -0.00003 0.00019 -0.00068
Ag2 -0.00001 0.00004 -0.00008
Ag3 0.00001 -0.00001 -0.00039
Ag4 0.00004 -0.00019 -0.00004
Ag5 0.00001 -0.00025 -0.00019
Ag6 0.00006 0.00011 -0.00070
Ag7 -0.00003 0.00009 -0.00014
Ag8 -0.00001 -0.00006 -0.00052
Au1 0.00007 0.00008 -0.00006
Au2 -0.00005 0.00021 -0.00011
Au3 -0.00001 0.00002 0.00027
Au4 0.00004 -0.00010 0.00004
Au5 0.00003 0.00023 -0.00010
Au6 0.00001 -0.00001 0.00031
Au7 -0.00011 -0.00021 -0.00004
Au8 -0.00003 -0.00013 0.00034

O6 moved by 0.00000 -0.00015 -0.01500; energy -240124.308806
O1 0.00185 -0.00472 -0.00369
O2 0.00094 0.00006 0.01459
O3 -0.00279 -0.00006 -0.00561
O4 0.00007 0.00007 0.00007
O5 0.00183 0.00433 -0.00224
O6 -0.00170 -0.01362 0.07935
O7 -0.00051 -0.00086 -0.00283
O8 0.00007 -0.00015 -0.00059
O9 -0.00194 -0.00481 -0.00399
O10 -0.00048 0.00269 0.00589
O11 0.00281 -0.00008 -0.00584
O12 -0.00004 0.00023 -0.00009
O13 -0.00193 0.00461 -0.00283
O14 -0.00001 -0.00327 0.00215
O15 0.00073 -0.00113 -0.00357
O16 0.00005 -0.00008 -0.00005
Na1 0.00025 0.00186 -0.03454
Na2 0.00008 -0.00016 0.00002
Na3 -0.00151 -0.00191 -0.00153
Na4 -0.00009 0.00009 -0.00016
Na5 0.00033 -0.00007 0.00225
Na6 -0.00003 -0.00049 0.00019
Na7 -0.00011 -0.00011 -0.00006
Na8 0.00165 -0.00185 -0.00136
Cu1 -0.00668 0.00761 -0.02011
Cu2 -0.00019 0.00020 0.00025
Cu3 0.00000 -0.00029 -0.00068
Cu4 0.00029 0.00137 0.00793
Cu5 0.00696 0.00830 -0.02565
Cu6 0.00008 0.00134 0.00004
Cu7 -0.00023 0.00107 -0.00011
Cu8 0.00019 0.00010 0.00038
Ag1 -0.00005 -0.00005 0.00064
Ag2 -0.00001 0.00002 0.00006
Ag3 -0.00003 0.00011 0.00042
Ag4 0.00002 -0.00016 0.00003
Ag5 0.00002 -0.00029 -0.00020
Ag6 0.00006 -0.00008 0.00070
Ag7 -0.00003 0.00013 -0.00010
Ag8 0.00005 0.00007 0.00043
Au1 0.00005 0.00008 -0.00002
Au2 -0.00003 0.00017 0.00000
Au3 0.00000 -0.00003 0.00013
Au4 0.00003 -0.00013 -0.00001
Au5 0.00000 0.00022 -0.00001
Au6 0.00002 0.00000 0.00013
Au7 -0.00009 -0.00019 0.00000
Au8 -0.00004 -0.00013 0.00023

O7 moved by 0.01500 0.00004 0.00000; energy -240124.307791
O1 -0.00006 -0.00035 -0.00047
O2 -0.00030 0.00011 -0.00050
O3 0.00037 -0.00173 -0.00029
O4 0.00066 -0.00306 0.00023
O5 -0.00001 0.00015 -0.00027
O6 0.00306 -0.00006 0.00015
O7 -0.21879 0.01634 -0.00247
O8 0.00100 0.00298 -0.00072
O9 0.00001 -0.00027 -0.00065
O10 0.00155 0.00592 -0.00500
O11 -0.00926 -0.00910 0.00079
O12 0.00055 -0.00200 0.00622
O13 0.00002 0.00004 -0.00039
O14 -0.00055 -0.00551 -0.00553
O15 0.02413 0.00644 0.00029
O16 0.00074 0.00203 0.00555
Na1 -0.00004 -0.00002 0.00017
Na2 0.00015 -0.00003 -0.00370
Na3 0.00363 -0.00049 0.00218
Na4 0.01293 -0.01320 0.00065
Na5 0.00001 0.00006 0.00021
Na6 0.01249 0.01479 0.00066
Na7 0.00013 0.00011 -0.00396
Na8 -0.00281 -0.00005 0.00277
Cu1 0.00006 0.00059 0.00332
Cu2 0.00246 0.00016 -0.00219
Cu3 0.00004 0.00006 -0.00008
Cu4 0.07569 0.05319 -0.00484
Cu5 -0.00002 0.00017 0.00309
Cu6 0.00003 -0.00005 0.00039
Cu7 0.09369 -0.06699 0.00745
Cu8 -0.00182 -0.00012 -0.00293
Ag1 -0.00003 0.00004 0.00002
Ag2 0.00005 0.00003 0.00041
Ag3 0.00000 0.00007 0.00005
Ag4 0.00002 -0.00016 0.00000
Ag5 0.00007 -0.00031 -0.00090
Ag6 0.00006 0.00001 0.00005
Ag7 0.00002 0.00016 -0.00071
Ag8 0.00001 0.00003 -0.00001
Au1 0.00012 0.00002 0.00034
Au2 -0.00001 0.00017 0.00000
Au3 0.00000 -0.00001 0.00020
Au4 0.00004 -0.00012 -0.00002
Au5 0.00001 0.00022 0.00002
Au6 0.00002 -0.00003 0.00017
Au7 -0.00010 -0.00019 0.00000
Au8 -0.00004 -0.00010 0.00024

O7 moved by -0.01500 -0.00004 0.00000; energy -240124.307781
O1 -0.00008 -0.00009 -0.00003
O2 0.00214 0.00071 0.00040
O3 0.00010 0.00081 0.00091
O4 -0.00054 0.00258 0.00032
O5 0.00021 -0.00015 0.00003
O6 -0.00415 -0.00048 -0.00100
O7 0.22049 -0.02504 0.00355
O8 -0.00087 -0.00239 0.00124
O9 0.00000 0.00001 -0.00012
O10 -0.00387 -0.00460 0.00464
O11 0.00905 0.00930 -0.00033
O12 -0.00062 0.00180 -0.00589
O13 -0.00019 -0.00009 -0.00015
O14 0.00167 0.00490 0.00513
O15 -0.02486 -0.00629 -0.00052
O16 -0.00063 -0.00140 -0.00498
Na1 -0.00008 0.00009 0.00010
Na2 -0.00010 0.00004 0.00302
Na3 -0.00352 -0.00009 -0.00189
Na4 -0.01249 0.01249 -0.00041
Na5 0.00005 0.00012 0.00005
Na6 -0.01307 -0.01543 -0.00054
Na7 -0.00024 -0.00002 0.00315
Na8 0.00271 0.00015 -0.00241
Cu1 0.00000 -0.00010 -0.00297
Cu2 -0.00298 -0.00009 0.00198
Cu3 0.00002 -0.00005 -0.00018
Cu4 -0.07047 -0.04864 0.00472
Cu5 0.00038 -0.00072 -0.00336
Cu6 0.00004 -0.00014 -0.00044
Cu7 -0.10023 0.07286 -0.00766
Cu8 0.00235 -0.00001 0.00303
Ag1 -0.00004 0.00010 -0.00002
Ag2 -0.00006 0.00002 -0.00043
Ag3 -0.00002 0.00004 0.00001
Ag4 0.00004 -0.00018 -0.00001
Ag5 -0.00004 -0.00024 0.00050
Ag6 0.00006 0.00002 -0.00001
Ag7 -0.00008 0.00005 0.00047
Ag8 0.00003 -0.00001 -0.00005
Au1 0.00001 0.00013 -0.00041
Au2 -0.00006 0.00020 -0.00010
Au3 -0.00001 0.00000 0.00019
Au4 0.00003 -0.00011 0.00003
Au5 0.00003 0.00023 -0.00012
Au6 0.00002 0.00002 0.00027
Au7 -0.00010 -0.00020 -0.00003
Au8 -0.00003 -0.00016 0.00033

O7 moved by 0.00637 0.01358 -0.00006; energy -240124.307746
O1 -0.00007 -0.00023 -0.00053
O2 -0.00411 0.00599 -0.00523
O3 0.00091 0.02407 -0.00199
O4 -0.00086 -0.00301 0.00534
O5 0.00005 0.00006 -0.00047
O6 0.00371 -0.00203 0.00058
O7 -0.07660 -0.21302 0.01173
O8 0.00016 0.00294 0.00027
O9 0.00002 -0.00014 -0.00064
O10 0.00469 0.00900 -0.00710
O11 -0.01233 -0.01519 0.00133
O12 0.00199 -0.00227 0.00886
O13 -0.00005 -0.00011 -0.00034
O14 -0.00255 -0.00427 -0.00182
O15 0.00462 -0.01657 0.00114
O16 0.00063 0.00263 0.00300
Na1 0.00002 0.00001 0.00009
Na2 0.00023 -0.00075 -0.00426
Na3 0.00154 0.00247 0.00554
Na4 -0.00451 0.00753 0.00049
Na5 -0.00006 0.00007 0.00011
Na6 0.01474 0.01909 0.00071
Na7 -0.00015 -0.00120 -0.00405
Na8 -0.00127 0.00066 0.00344
Cu1 0.00009 -0.00074 0.00280
Cu2 0.00103 0.00180 -0.00959
Cu3 0.00005 0.00007 0.00026
Cu4 0.08320 0.10522 -0.00729
Cu5 -0.00005 -0.00219 0.00363
Cu6 0.00001 -0.00005 0.00048
Cu7 -0.01445 0.07908 -0.00280
Cu8 -0.00073 0.00120 -0.00283
Ag1 -0.00003 0.00001 0.00003
Ag2 0.00001 0.00006 0.00037
Ag3 -0.00002 0.00009 0.00010
Ag4 0.00003 -0.00014 0.00000
Ag5 0.00009 -0.00029 -0.00117
Ag6 0.00006 0.00001 0.00005
Ag7 -0.00001 0.00017 -0.00018
Ag8 0.00004 0.00005 -0.00001
Au1 -0.00002 -0.00001 -0.00082
Au2 -0.00001 0.00018 0.00013
Au3 -0.00002 -0.00001 0.00014
Au4 0.00003 -0.00011 0.00000
Au5 -0.00001 0.00019 0.00011
Au6 0.00004 -0.00002 0.00014
Au7 -0.00010 -0.00020 0.00000
Au8 -0.00003 -0.00012 0.00026

O7 moved by -0.00637 -0.01358 0.00006; energy -240124.307796
O1 -0.00007 -0.00020 0.00006
O2 0.00599 -0.00519 0.00522
O3 -0.00083 -0.02382 0.00252
O4 0.00100 0.00257 -0.00485
O5 0.00014 -0.00007 0.00025
O6 -0.00482 0.00154 -0.00137
O7 0.07168 0.20734 -0.01087
O8 -0.00005 -0.00239 0.00020
O9 -0.00001 -0.00009 -0.00010
O10 -0.00707 -0.00777 0.00689
O11 0.01266 0.01460 -0.00087
O12 -0.00210 0.00209 -0.00868
O13 -0.00012 0.00005 -0.00018
O14 0.00371 0.00367 0.00143
O15 -0.00489 0.01574 -0.00136
O16 -0.00050 -0.00204 -0.00246
Na1 -0.00015 0.00007 0.00015
Na2 -0.00018 0.00075 0.00360
Na3 -0.00144 -0.00308 -0.00535
Na4 0.00464 -0.00739 -0.00022
Na5 0.00011 0.00011 0.00012
Na6 -0.01648 -0.02074 -0.00061
Na7 0.00004 0.00131 0.00333
Na8 0.00119 -0.00056 -0.00316
Cu1 -0.00002 0.00126 -0.00244
Cu2 -0.00158 -0.00178 0.00956
Cu3 0.00001 -0.00006 -0.00055
Cu4 -0.07591 -0.09774 0.00699
Cu5 0.00041 0.00166 -0.00399
Cu6 0.00007 -0.00015 -0.00056
Cu7 0.01331 -0.07826 0.00289
Cu8 0.00126 -0.00132 0.00304
Ag1 -0.00004 0.00013 -0.00003
Ag2 -0.00003 0.00000 -0.00039
Ag3 0.00001 0.00002 -0.00004
Ag4 0.00003 -0.00020 -0.00001
Ag5 -0.00006 -0.00026 0.00080
Ag6 0.00006 0.00002 -0.00002
Ag7 -0.00005 0.00005 -0.00005
Ag8 0.00001 -0.00004 -0.00005
Au1 0.00015 0.00016 0.00076
Au2 -0.00007 0.00019 -0.00024
Au3 0.00001 0.00000 0.00026
Au4 0.00003 -0.00012 0.00002
Au5 0.00004 0.00027 -0.00021
Au6 0.00000 0.00001 0.00030
Au7 -0.00011 -0.00019 -0.00004
Au8 -0.00003 -0.00014 0.00030

O7 moved by 0.00000 0.00015 0.01500; energy -240124.309086
O1 -0.00006 0.00018 0.00016
O2 0.00563 -0.00441 0.00162
O3 0.00097 -0.00325 -0.00557
O4 -0.00180 -0.00042 0.00253
O5 0.00009 -0.00055 0.00094
O6 0.00032 0.00598 0.00242
O7 -0.00284 0.01191 -0.04722
O8 -0.00270 0.00051 0.00445
O9 0.00000 0.00027 0.00013
O10 -0.00589 -0.00470 0.00175
O11 -0.00050 -0.00211 -0.01457
O12 0.00263 0.00043 0.00347
O13 -0.00008 -0.00039 0.00011
O14 -0.00029 0.00601 0.00264
O15 -0.00069 0.00083 -0.00222
O16 0.00307 0.00045 0.00463
Na1 -0.00017 0.00000 -0.00039
Na2 0.00001 0.00117 -0.00087
Na3 0.00000 -0.00014 0.00992
Na4 -0.00068 0.00107 0.00173
Na5 0.00013 0.00004 -0.00040
Na6 0.00108 0.00177 0.00172
Na7 -0.00004 -0.00007 -0.00052
Na8 0.00016 0.00029 -0.00159
Cu1 0.00014 -0.00168 0.00041
Cu2 -0.00038 -0.00133 -0.01168
Cu3 -0.00009 0.00003 -0.00056
Cu4 -0.00393 -0.00438 0.02046
Cu5 0.00004 -0.00035 0.00131
Cu6 0.00016 -0.00006 -0.00045
Cu7 0.00560 -0.00670 0.02646
Cu8 0.00018 -0.00042 0.00033
Ag1 -0.00004 0.00006 -0.00006
Ag2 -0.00012 0.00009 -0.00038
Ag3 -0.00001 0.00004 -0.00011
Ag4 0.00003 -0.00017 -0.00007
Ag5 0.00002 -0.00029 -0.00046
Ag6 0.00006 0.00005 -0.00005
Ag7 0.00006 0.00015 -0.00052
Ag8 0.00002 0.00000 -0.00007
Au1 -0.00002 0.00006 -0.00025
Au2 -0.00003 0.00025 0.00011
Au3 -0.00002 0.00000 0.00018
Au4 0.00001 -0.00014 0.00000
Au5 0.00001 0.00020 0.00011
Au6 0.00003 0.00000 0.00017
Au7 -0.00011 -0.00018 -0.00002
Au8 -0.00001 -0.00013 0.00027

O7 moved by 0.00000 -0.00015 -0.01500; energy -240124.309085
O1 -0.00008 -0.00061 -0.00063
O2 -0.00375 0.00526 -0.00172
O3 -0.00108 0.00265 0.00620
O4 0.00197 -0.00009 -0.00201
O5 0.00010 0.00054 -0.00114
O6 -0.00130 -0.00647 -0.00328
O7 0.00284 -0.01074 0.04560
O8 0.00292 0.00012 -0.00404
O9 0.00001 -0.00051 -0.00087
O10 0.00352 0.00599 -0.00211
O11 0.00075 0.00192 0.01499
O12 -0.00278 -0.00068 -0.00320
O13 -0.00009 0.00033 -0.00062
O14 0.00131 -0.00656 -0.00304
O15 0.00047 -0.00081 0.00199
O16 -0.00307 0.00023 -0.00420
Na1 0.00004 0.00008 0.00063
Na2 0.00004 -0.00121 0.00016
Na3 0.00011 -0.00053 -0.00816
Na4 0.00041 -0.00062 -0.00143
Na5 -0.00007 0.00013 0.00062
Na6 -0.00104 -0.00129 -0.00149
Na7 -0.00006 0.00017 -0.00033
Na8 -0.00026 -0.00017 0.00196
Cu1 -0.00008 0.00214 0.00000
Cu2 -0.00014 0.00146 0.01173
Cu3 0.00015 -0.00002 0.00027
Cu4 0.00335 0.00357 -0.02008
Cu5 0.00032 -0.00019 -0.00151
Cu6 -0.00008 -0.00012 0.00037
Cu7 -0.00493 0.00594 -0.02606
Cu8 0.00035 0.00030 -0.00026
Ag1 -0.00004 0.00008 0.00005
Ag2 0.00011 -0.00003 0.00038
Ag3 0.00000 0.00007 0.00017
Ag4 0.00002 -0.00018 0.00006
Ag5 0.00001 -0.00025 0.00007
Ag6 0.00006 -0.00002 0.00008
Ag7 -0.00013 0.00006 0.00030
Ag8 0.00002 0.00001 0.00001
Au1 0.00015 0.00010 0.00018
Au2 -0.00004 0.00012 -0.00022
Au3 0.00002 -0.00001 0.00022
Au4 0.00005 -0.00009 0.00002
Au5 0.00002 0.00026 -0.00022
Au6 0.00000 -0.00001 0.00026
Au7 -0.00010 -0.00021 -0.00002
Au8 -0.00006 -0.00013 0.00030

O8 moved by 0.01500 0.00004 0.00000; energy -240124.308087
O1 -0.00005 -0.00028 -0.00008
O2 0.00094 0.00041 -0.00006
O3 0.00044 0.00007 -0.00187
O4 -0.00080 0.00088 0.00026
O5 0.00009 0.00002 0.00002
O6 -0.00061 -0.00026 -0.00044
O7 0.00096 -0.00047 -0.00282
O8 -0.18350 0.00297 -0.00073
O9 -0.00005 0.00001 -0.00060
O10 -0.00117 0.00064 -0.00020
O11 0.00081 -0.00033 0.00225
O12 -0.01570 0.00010 0.00055
O13 -0.00005 -0.00012 -0.00050
O14 0.00070 -0.00030 -0.00022
O15 0.00092 0.00018 0.00268
O16 0.03221 -0.00034 0.00036
Na1 -0.00001 0.00003 0.00014
Na2 0.01474 -0.01416 -0.00493
Na3 0.00005 -0.00031 0.00018
Na4 -0.00005 0.00019 0.00024
Na5 -0.00002 0.00008 0.00013
Na6 0.00005 0.00019 0.00019
Na7 0.01489 0.01491 0.00430
Na8 -0.00004 0.00006 0.00015
Cu1 0.00003 0.00030 0.00037
Cu2 0.06464 0.04346 -0.00226
Cu3 0.00006 0.00001 -0.00010
Cu4 0.00210 -0.00002 0.00020
Cu5 0.00018 -0.00029 -0.00024
Cu6 0.00002 -0.00009 -0.00001
Cu7 -0.00238 0.00012 0.00020
Cu8 0.07013 -0.04752 0.00317
Ag1 -0.00009 0.00009 0.00004
Ag2 -0.00286 0.00047 -0.00001
Ag3 0.00004 -0.00021 0.00019
Ag4 0.00021 0.00034 0.00059
Ag5 0.00014 -0.00034 -0.00043
Ag6 0.00012 -0.00001 0.00001
Ag7 0.00140 0.00018 -0.00038
Ag8 -0.00006 0.00025 0.00004
Au1 -0.00009 0.00000 -0.00044
Au2 0.00066 -0.00087 0.00109
Au3 0.00009 0.00005 0.00009
Au4 0.00040 -0.00022 -0.00007
Au5 0.00063 0.00118 -0.00085
Au6 0.00002 0.00011 0.00016
Au7 0.00031 -0.00098 -0.00063
Au8 -0.00045 -0.00021 0.00025

O8 moved by -0.01500 -0.00004 0.00000; energy -240124.308034
O1 -0.00010 -0.00017 -0.00040
O2 0.00093 0.00040 -0.00008
O3 -0.00071 -0.00030 0.00222
O4 0.00089 0.00030 0.00090
O5 0.00011 -0.00001 -0.00029
O6 -0.00042 -0.00026 -0.00046
O7 -0.00093 0.00019 0.00280
O8 0.18355 0.00280 -0.00094
O9 0.00007 -0.00029 -0.00015
O10 -0.00119 0.00063 -0.00021
O11 -0.00043 0.00000 -0.00197
O12 0.01566 0.00000 0.00002
O13 -0.00013 0.00008 -0.00004
O14 0.00038 -0.00029 -0.00024
O15 -0.00099 -0.00046 -0.00308
O16 -0.03205 -0.00020 0.00079
Na1 -0.00011 0.00004 0.00014
Na2 -0.01536 0.01520 0.00465
Na3 0.00005 -0.00029 0.00012
Na4 -0.00016 0.00019 0.00020
Na5 0.00008 0.00009 0.00014
Na6 -0.00007 0.00019 0.00019
Na7 -0.01433 -0.01376 -0.00473
Na8 -0.00006 0.00004 0.00025
Cu1 0.00003 0.00020 0.00009
Cu2 -0.06929 -0.04729 0.00288
Cu3 0.00000 0.00001 -0.00014
Cu4 -0.00197 -0.00005 0.00024
Cu5 0.00018 -0.00022 0.00004
Cu6 0.00006 -0.00008 -0.00003
Cu7 0.00221 0.00013 0.00013
Cu8 -0.06544 0.04348 -0.00236
Ag1 0.00001 0.00003 -0.00006
Ag2 0.00284 -0.00057 0.00018
Ag3 -0.00007 0.00033 -0.00009
Ag4 -0.00018 -0.00069 -0.00057
Ag5 -0.00009 -0.00031 -0.00046
Ag6 0.00000 0.00006 0.00002
Ag7 -0.00145 0.00016 -0.00043
Ag8 0.00012 -0.00024 -0.00007
Au1 0.00018 0.00003 -0.00041
Au2 -0.00073 0.00126 -0.00108
Au3 -0.00011 -0.00002 0.00025
Au4 -0.00034 -0.00006 0.00003
Au5 -0.00060 -0.00070 0.00085
Au6 0.00003 -0.00008 0.00023
Au7 -0.00048 0.00057 0.00066
Au8 0.00039 -0.00010 0.00024

O8 moved by 0.00637 0.01358 -0.00006; energy -240124.308005
O1 -0.00030 0.00011 -0.00054
O2 0.00107 0.00035 0.00025
O3 0.00036 -0.00195 0.00388
O4 -0.00101 0.02845 -0.00407
O5 0.00014 -0.00019 -0.00006
O6 -0.00071 -0.00012 -0.00004
O7 0.00290 0.00131 -0.00098
O8 -0.07544 -0.17291 0.00394
O9 0.00019 0.00036 -0.00082
O10 -0.00130 0.00068 0.00020
O11 0.00027 -0.00222 0.00570
O12 -0.00641 -0.00485 -0.00429
O13 -0.00010 -0.00026 -0.00037
O14 0.00077 -0.00022 0.00021
O15 -0.00215 0.00164 0.00130
O16 0.01444 -0.00585 -0.00109
Na1 -0.00004 0.00010 0.00007
Na2 -0.00604 0.00941 0.00079
Na3 0.00007 -0.00027 0.00000
Na4 -0.00009 -0.00018 -0.00102
Na5 0.00001 0.00015 0.00003
Na6 0.00002 -0.00039 -0.00210
Na7 0.01906 0.02249 0.00483
Na8 -0.00007 0.00009 0.00003
Cu1 0.00003 0.00018 -0.00024
Cu2 0.06185 0.07769 -0.00644
Cu3 0.00003 -0.00016 -0.00033
Cu4 0.00092 0.00131 -0.00482
Cu5 0.00016 -0.00038 -0.00062
Cu6 0.00006 -0.00026 -0.00013
Cu7 -0.00104 0.00140 -0.00192
Cu8 -0.00802 0.04232 -0.00469
Ag1 0.00024 0.00013 0.00029
Ag2 -0.00074 -0.00178 0.00108
Ag3 0.00016 -0.00005 -0.00004
Ag4 0.00053 0.00045 0.00032
Ag5 -0.00004 0.00052 0.00440
Ag6 -0.00016 -0.00020 0.00017
Ag7 0.00056 -0.00081 0.00507
Ag8 -0.00020 0.00012 -0.00008
Au1 0.00021 0.00297 0.00365
Au2 -0.00055 0.00002 -0.00161
Au3 0.00011 -0.00015 0.00000
Au4 0.00017 0.00029 0.00092
Au5 0.00110 0.00078 -0.00232
Au6 -0.00010 -0.00040 0.00113
Au7 -0.00081 0.00014 -0.00042
Au8 -0.00014 0.00012 0.00081

O8 moved by -0.00637 -0.01358 0.00006; energy -240124.307998
O1 0.00015 -0.00056 0.00005
O2 0.00082 0.00044 -0.00036
O3 -0.00055 0.00158 -0.00335
O4 0.00047 -0.02939 0.00495
O5 0.00006 0.00020 -0.00019
O6 -0.00035 -0.00037 -0.00084
O7 -0.00277 -0.00145 0.00112
O8 0.07954 0.17856 -0.00599
O9 -0.00017 -0.00063 0.00006
O10 -0.00108 0.00058 -0.00057
O11 0.00002 0.00174 -0.00524
O12 0.00694 0.00504 0.00470
O13 -0.00008 0.00022 -0.00017
O14 0.00033 -0.00035 -0.00064
O15 0.00197 -0.00177 -0.00156
O16 -0.01328 0.00617 0.00182
Na1 -0.00008 -0.00002 0.00020
Na2 0.00577 -0.00933 -0.00142
Na3 0.00003 -0.00033 0.00028
Na4 -0.00013 0.00057 0.00133
Na5 0.00005 0.00002 0.00024
Na6 -0.00004 0.00077 0.00231
Na7 -0.01733 -0.02038 -0.00500
Na8 -0.00003 0.00002 0.00035
Cu1 0.00003 0.00031 0.00067
Cu2 -0.06901 -0.08397 0.00724
Cu3 0.00002 0.00017 0.00007
Cu4 -0.00078 -0.00137 0.00507
Cu5 0.00020 -0.00014 0.00040
Cu6 0.00002 0.00007 0.00009
Cu7 0.00088 -0.00115 0.00213
Cu8 0.00882 -0.04261 0.00504
Ag1 -0.00032 0.00000 -0.00029
Ag2 0.00066 0.00165 -0.00057
Ag3 -0.00018 0.00017 0.00012
Ag4 -0.00047 -0.00079 -0.00030
Ag5 0.00008 -0.00115 -0.00488
Ag6 0.00027 0.00023 -0.00014
Ag7 -0.00067 0.00109 -0.00545
Ag8 0.00025 -0.00011 0.00003
Au1 -0.00007 -0.00290 -0.00400
Au2 0.00045 0.00037 0.00152
Au3 -0.00012 0.00015 0.00036
Au4 -0.00011 -0.00053 -0.00091
Au5 -0.00106 -0.00031 0.00224
Au6 0.00014 0.00040 -0.00069
Au7 0.00060 -0.00054 0.00042
Au8 0.00008 -0.00039 -0.00026

O8 moved by 0.00000 0.00015 0.01500; energy -240124.308620
O1 0.00026 -0.00050 0.00019
O2 0.00116 0.00018 0.00025
O3 -0.00073 0.00016 0.00373
O4 0.00018 -0.00003 -0.00406
O5 0.00010 0.00018 0.00007
O6 -0.00074 0.00026 0.00042
O7 -0.00090 0.00050 0.00440
O8 0.00016 0.00245 -0.10866
O9 -0.00028 -0.00062 0.00017
O10 -0.00139 0.00042 0.00017
O11 0.00089 0.00012 0.00374
O12 -0.00037 0.00710 -0.00974
O13 -0.00011 0.00028 0.00002
O14 0.00079 0.00003 0.00019
O15 0.00097 0.00046 0.00444
O16 -0.00002 -0.00105 -0.00436
Na1 -0.00008 0.00002 0.00004
Na2 -0.00275 0.00363 0.00296
Na3 0.00005 -0.00020 -0.00023
Na4 -0.00011 0.00076 0.00033
Na5 0.00005 0.00005 0.00009
Na6 -0.00001 -0.00004 0.00062
Na7 0.00244 0.00338 0.00281
Na8 -0.00005 0.00015 -0.00017
Cu1 0.00009 0.00008 -0.00021
Cu2 0.00059 -0.00121 0.01448
Cu3 0.00005 0.00010 -0.00008
Cu4 -0.00001 -0.00093 -0.00964
Cu5 0.00009 -0.00046 -0.00046
Cu6 -0.00001 -0.00002 0.00004
Cu7 -0.00002 -0.00012 0.00045
Cu8 -0.00010 -0.00183 0.01475
Ag1 -0.00021 -0.00003 -0.00031
Ag2 -0.00010 -0.01532 0.08153
Ag3 -0.00036 -0.00001 0.00009
Ag4 0.00018 -0.00020 0.00103
Ag5 0.00006 -0.00186 -0.00139
Ag6 0.00013 0.00037 -0.00023
Ag7 0.00006 0.00005 0.00044
Ag8 0.00047 -0.00022 -0.00010
Au1 0.00013 0.00260 -0.00067
Au2 -0.00069 0.00079 0.00165
Au3 -0.00007 -0.00012 -0.00029
Au4 -0.00010 -0.00038 -0.00150
Au5 0.00047 0.00094 0.00137
Au6 0.00008 0.00031 0.00035
Au7 -0.00040 0.00007 0.00175
Au8 0.00013 -0.00030 -0.00050

O8 moved by 0.00000 -0.00015 -0.01500; energy -240124.308570
O1 -0.00040 0.00007 -0.00070
O2 0.00075 0.00059 -0.00034
O3 0.00056 -0.00056 -0.00304
O4 -0.00005 -0.00034 0.00453
O5 0.00011 -0.00018 -0.00033
O6 -0.00034 -0.00072 -0.00127
O7 0.00101 -0.00058 -0.00408
O8 -0.00001 -0.00360 0.11639
O9 0.00029 0.00038 -0.00096
O10 -0.00101 0.00081 -0.00052
O11 -0.00061 -0.00063 -0.00315
O12 0.00026 -0.00774 0.00984
O13 -0.00006 -0.00033 -0.00058
O14 0.00033 -0.00057 -0.00060
O15 -0.00114 -0.00055 -0.00448
O16 0.00010 0.00182 0.00503
Na1 -0.00004 0.00005 0.00024
Na2 0.00278 -0.00362 -0.00381
Na3 0.00005 -0.00039 0.00049
Na4 -0.00011 -0.00035 -0.00012
Na5 0.00001 0.00013 0.00018
Na6 -0.00002 0.00044 -0.00049
Na7 -0.00252 -0.00326 -0.00377
Na8 -0.00005 -0.00004 0.00053
Cu1 -0.00003 0.00041 0.00061
Cu2 -0.00081 0.00163 -0.01443
Cu3 0.00001 -0.00009 -0.00018
Cu4 0.00013 0.00080 0.00960
Cu5 0.00027 -0.00007 0.00021
Cu6 0.00009 -0.00017 -0.00009
Cu7 -0.00014 0.00034 -0.00032
Cu8 0.00034 0.00204 -0.01456
Ag1 0.00012 0.00016 0.00032
Ag2 0.00008 0.01659 -0.08882
Ag3 0.00034 0.00012 -0.00002
Ag4 -0.00013 -0.00016 -0.00104
Ag5 -0.00003 0.00130 0.00111
Ag6 -0.00001 -0.00034 0.00028
Ag7 -0.00012 0.00017 -0.00064
Ag8 -0.00043 0.00025 0.00005
Au1 0.00001 -0.00242 0.00069
Au2 0.00061 -0.00042 -0.00182
Au3 0.00007 0.00012 0.00067
Au4 0.00017 0.00015 0.00155
Au5 -0.00043 -0.00049 -0.00153
Au6 -0.00005 -0.00033 0.00006
Au7 0.00021 -0.00048 -0.00182
Au8 -0.00020 0.00005 0.00109

O9 moved by 0.01500 0.00004 0.00000; energy -240124.308082
O1 0.02682 0.00002 -0.00051
O2 0.00163 0.00021 -0.00292
O3 0.00009 -0.00022 0.00029
O4 0.00006 -0.00013 0.00054
O5 0.00242 -0.00048 -0.00031
O6 -0.00018 -0.00046 0.00163
O7 0.00009 -0.00003 0.00010
O8 0.00002 0.00053 -0.00003
O9 -0.17825 -0.00098 0.00101
O10 -0.00045 0.00098 0.00263
O11 0.00002 -0.00027 0.00027
O12 -0.00001 -0.00030 -0.00011
O13 -0.01989 -0.00003 -0.00042
O14 0.00081 -0.00022 -0.00222
O15 -0.00011 -0.00003 -0.00009
O16 0.00009 0.00033 0.00035
Na1 0.01362 0.01291 0.00454
Na2 -0.00003 0.00000 -0.00036
Na3 0.00009 -0.00030 0.00009
Na4 -0.00010 0.00019 0.00016
Na5 0.01515 -0.01460 -0.00480
Na6 -0.00001 0.00020 0.00004
Na7 0.00000 0.00006 -0.00043
Na8 -0.00002 0.00005 0.00013
Cu1 -0.00185 0.00025 0.00017
Cu2 -0.00023 0.00001 -0.00002
Cu3 0.06926 0.04703 -0.00094
Cu4 0.00006 -0.00009 -0.00007
Cu5 0.00249 -0.00026 -0.00018
Cu6 0.06718 -0.04444 0.00059
Cu7 -0.00008 0.00015 0.00021
Cu8 0.00023 -0.00010 0.00005
Ag1 0.00166 0.00011 0.00011
Ag2 0.00003 -0.00015 0.00004
Ag3 -0.00019 0.00012 0.00017
Ag4 0.00006 -0.00017 -0.00002
Ag5 -0.00005 0.00000 -0.00020
Ag6 -0.00285 0.00011 -0.00010
Ag7 -0.00005 0.00022 -0.00005
Ag8 0.00036 0.00008 0.00007
Au1 0.00003 -0.00039 0.00006
Au2 -0.00044 0.00018 -0.00003
Au3 0.00036 0.00073 0.00091
Au4 0.00069 0.00097 -0.00106
Au5 0.00035 0.00023 -0.00008
Au6 0.00041 -0.00072 -0.00051
Au7 -0.00001 -0.00013 0.00001
Au8 0.00068 -0.00125 0.00130

O9 moved by -0.01500 -0.00004 0.00000; energy -240124.308124
O1 -0.02702 0.00055 -0.00044
O2 0.00010 0.00076 0.00297
O3 -0.00024 -0.00020 0.00031
O4 0.00009 -0.00035 0.00004
O5 -0.00217 -0.00105 -0.00006
O6 -0.00072 -0.00020 -0.00232
O7 0.00009 -0.00005 0.00011
O8 0.00014 0.00008 0.00055
O9 0.17838 -0.00443 0.00050
O10 -0.00178 0.00045 -0.00285
O11 0.00023 -0.00024 0.00026
O12 -0.00010 0.00007 0.00045
O13 0.01966 -0.00010 -0.00034
O14 0.00013 -0.00053 0.00198
O15 -0.00011 -0.00006 -0.00008
O16 -0.00002 0.00032 0.00021
Na1 -0.01436 -0.01383 -0.00470
Na2 0.00008 0.00000 -0.00038
Na3 0.00001 -0.00029 0.00003
Na4 -0.00011 0.00021 0.00009
Na5 -0.01446 0.01375 0.00464
Na6 -0.00002 0.00019 0.00012
Na7 -0.00011 0.00005 -0.00044
Na8 -0.00008 0.00006 0.00011
Cu1 0.00191 0.00023 0.00011
Cu2 -0.00030 0.00005 -0.00006
Cu3 -0.06503 -0.04326 -0.00001
Cu4 0.00006 0.00000 0.00022
Cu5 -0.00213 -0.00027 -0.00022
Cu6 -0.07133 0.04805 -0.00135
Cu7 -0.00008 0.00008 -0.00006
Cu8 0.00032 -0.00005 0.00001
Ag1 -0.00174 -0.00010 0.00032
Ag2 -0.00005 0.00021 -0.00006
Ag3 0.00016 0.00007 0.00037
Ag4 0.00000 -0.00019 0.00005
Ag5 0.00008 -0.00055 -0.00023
Ag6 0.00296 0.00008 -0.00017
Ag7 -0.00001 0.00001 -0.00018
Ag8 -0.00031 0.00004 0.00022
Au1 0.00010 0.00053 -0.00017
Au2 0.00037 0.00022 -0.00001
Au3 -0.00036 -0.00072 -0.00058
Au4 -0.00062 -0.00122 0.00098
Au5 -0.00032 0.00025 0.00004
Au6 -0.00037 0.00074 0.00089
Au7 -0.00019 -0.00029 -0.00002
Au8 -0.00075 0.00096 -0.00084

O9 moved by 0.00637 0.01358 -0.00006; energy -240124.308108
O1 0.01119 -0.00719 -0.00034
O2 0.00021 0.00153 -0.00164
O3 -0.00014 -0.00021 0.00059
O4 0.00016 -0.00051 -0.00008
O5 0.00123 0.03102 -0.00456
O6 0.00220 -0.00173 0.00459
O7 -0.00003 0.00001 0.00043
O8 0.00019 0.00083 -0.00031
O9 -0.07574 -0.17675 0.00979
O10 0.00023 0.00196 0.00069
O11 0.00022 -0.00011 0.00069
O12 -0.00010 -0.00049 -0.00003
O13 -0.00876 -0.00354 -0.00566
O14 -0.00200 -0.00172 0.00319
O15 0.00001 -0.00008 0.00017
O16 -0.00010 0.00078 -0.00013
Na1 0.01656 0.01972 0.00508
Na2 0.00002 0.00004 -0.00044
Na3 0.00008 -0.00073 -0.00091
Na4 -0.00009 0.00022 0.00005
Na5 -0.00584 0.00971 0.00161
Na6 -0.00003 0.00023 -0.00006
Na7 -0.00005 0.00009 -0.00048
Na8 -0.00004 -0.00048 -0.00148
Cu1 -0.00079 0.00127 -0.00169
Cu2 -0.00036 -0.00009 -0.00019
Cu3 0.06939 0.08266 -0.00590
Cu4 0.00006 -0.00014 -0.00048
Cu5 0.00116 0.00134 -0.00429
Cu6 -0.00967 0.04176 -0.00500
Cu7 -0.00009 0.00003 -0.00030
Cu8 0.00036 -0.00019 -0.00002
Ag1 0.00077 -0.00100 0.00378
Ag2 -0.00014 -0.00009 0.00020
Ag3 -0.00015 0.00187 0.00243
Ag4 0.00001 -0.00021 -0.00017
Ag5 -0.00007 -0.00021 -0.00015
Ag6 -0.00115 -0.00251 -0.00158
Ag7 0.00014 0.00019 0.00015
Ag8 0.00026 0.00120 0.00337
Au1 0.00007 -0.00024 0.00025
Au2 -0.00012 0.00033 0.00048
Au3 0.00069 0.00098 0.00055
Au4 0.00103 0.00057 -0.00234
Au5 0.00000 0.00044 0.00083
Au6 -0.00036 0.00037 -0.00012
Au7 0.00001 -0.00040 0.00065
Au8 -0.00046 -0.00052 -0.00118

O9 moved by -0.00637 -0.01358 0.00006; energy -240124.307937
O1 -0.01237 0.00652 -0.00001
O2 0.00170 -0.00079 0.00144
O3 0.00002 -0.00024 -0.00003
O4 -0.00001 0.00003 0.00068
O5 -0.00027 -0.03008 0.00428
O6 -0.00328 0.00130 -0.00556
O7 0.00022 -0.00007 -0.00026
O8 -0.00004 -0.00023 0.00084
O9 0.07184 0.17104 -0.00753
O10 -0.00261 -0.00076 -0.00112
O11 0.00000 -0.00044 -0.00021
O12 -0.00002 0.00027 0.00034
O13 0.00793 0.00358 0.00517
O14 0.00312 0.00120 -0.00367
O15 -0.00025 0.00003 -0.00038
O16 0.00018 -0.00014 0.00070
Na1 -0.01843 -0.02160 -0.00545
Na2 0.00003 -0.00004 -0.00030
Na3 0.00002 0.00013 0.00127
Na4 -0.00013 0.00018 0.00023
Na5 0.00621 -0.00964 -0.00137
Na6 0.00000 0.00016 0.00025
Na7 -0.00006 0.00002 -0.00037
Na8 -0.00006 0.00058 0.00196
Cu1 0.00086 -0.00077 0.00219
Cu2 -0.00016 0.00016 0.00014
Cu3 -0.06278 -0.07627 0.00478
Cu4 0.00007 0.00005 0.00067
Cu5 -0.00082 -0.00187 0.00409
Cu6 0.00935 -0.04179 0.00472
Cu7 -0.00007 0.00021 0.00049
Cu8 0.00017 0.00005 0.00010
Ag1 -0.00081 0.00114 -0.00397
Ag2 0.00013 0.00015 -0.00022
Ag3 0.00011 -0.00176 -0.00251
Ag4 0.00004 -0.00013 0.00016
Ag5 0.00011 -0.00033 -0.00024
Ag6 0.00136 0.00279 0.00081
Ag7 -0.00020 0.00002 -0.00039
Ag8 -0.00020 -0.00115 -0.00367
Au1 0.00005 0.00040 -0.00034
Au2 0.00003 0.00005 -0.00061
Au3 -0.00071 -0.00100 -0.00018
Au4 -0.00097 -0.00081 0.00240
Au5 0.00005 0.00001 -0.00095
Au6 0.00040 -0.00038 0.00055
Au7 -0.00022 0.00001 -0.00072
Au8 0.00041 0.00024 0.00180

O9 moved by 0.00000 0.00015 0.01500; energy -240124.308473
O1 -0.00035 -0.00104 -0.00510
O2 -0.00445 0.00103 0.00469
O3 -0.00035 0.00009 0.00066
O4 0.00015 0.00008 0.00109
O5 0.00034 -0.00222 -0.00548
O6 0.00473 -0.00006 0.00319
O7 -0.00016 -0.00019 0.00058
O8 -0.00015 -0.00009 0.00084
O9 0.00024 0.00778 -0.11984
O10 0.00400 0.00138 0.00418
O11 0.00039 0.00034 0.00122
O12 -0.00001 0.00020 0.00045
O13 -0.00018 0.00748 -0.00954
O14 -0.00481 -0.00014 0.00351
O15 0.00016 -0.00042 0.00024
O16 0.00033 -0.00003 0.00079
Na1 0.00256 0.00342 0.00358
Na2 0.00000 -0.00002 -0.00042
Na3 0.00004 0.00013 0.00037
Na4 -0.00009 0.00030 -0.00033
Na5 -0.00271 0.00361 0.00348
Na6 -0.00003 0.00029 -0.00036
Na7 -0.00003 0.00007 -0.00053
Na8 -0.00004 -0.00003 0.00065
Cu1 0.00002 0.00001 -0.00005
Cu2 -0.00009 0.00006 -0.00006
Cu3 -0.00049 -0.00214 0.01365
Cu4 0.00001 -0.00022 -0.00043
Cu5 0.00020 -0.00103 -0.00884
Cu6 0.00049 -0.00211 0.01402
Cu7 -0.00004 -0.00008 -0.00033
Cu8 0.00008 -0.00007 0.00005
Ag1 -0.00009 -0.00001 0.00106
Ag2 0.00004 0.00023 -0.00025
Ag3 0.00018 0.00101 -0.00007
Ag4 0.00011 -0.00038 -0.00047
Ag5 0.00039 -0.00040 -0.00023
Ag6 0.00060 -0.01701 0.09008
Ag7 -0.00020 0.00006 -0.00037
Ag8 -0.00016 -0.00174 -0.00092
Au1 -0.00067 0.00005 -0.00027
Au2 -0.00012 0.00007 -0.00096
Au3 0.00042 -0.00004 0.00216
Au4 0.00069 0.00058 0.00135
Au5 0.00027 0.00016 -0.00159
Au6 -0.00050 0.00005 0.00224
Au7 -0.00007 0.00018 0.00058
Au8 -0.00070 0.00076 0.00172

O9 moved by 0.00000 -0.00015 -0.01500; energy -240124.308661
O1 0.00018 0.00031 0.00460
O2 0.00648 -0.00025 -0.00501
O3 0.00025 -0.00056 -0.00011
O4 -0.00002 -0.00054 -0.00046
O5 -0.00012 0.00224 0.00539
O6 -0.00590 -0.00045 -0.00421
O7 0.00037 0.00015 -0.00043
O8 0.00030 0.00067 -0.00028
O9 -0.00025 -0.00627 0.11190
O10 -0.00650 -0.00014 -0.00474
O11 -0.00019 -0.00092 -0.00076
O12 -0.00010 -0.00040 -0.00012
O13 -0.00002 -0.00697 0.00932
O14 0.00602 -0.00043 -0.00407
O15 -0.00042 0.00039 -0.00047
O16 -0.00025 0.00064 -0.00020
Na1 -0.00273 -0.00339 -0.00318
Na2 0.00005 0.00001 -0.00032
Na3 0.00006 -0.00075 0.00001
Na4 -0.00012 0.00009 0.00062
Na5 0.00280 -0.00347 -0.00308
Na6 0.00000 0.00009 0.00056
Na7 -0.00008 0.00004 -0.00034
Na8 -0.00006 0.00012 -0.00018
Cu1 0.00005 0.00051 0.00057
Cu2 -0.00041 0.00002 0.00000
Cu3 0.00023 0.00186 -0.01403
Cu4 0.00012 0.00013 0.00064
Cu5 0.00015 0.00056 0.00884
Cu6 -0.00007 0.00161 -0.01419
Cu7 -0.00012 0.00033 0.00054
Cu8 0.00044 -0.00007 0.00003
Ag1 0.00001 0.00016 -0.00120
Ag2 -0.00006 -0.00016 0.00022
Ag3 -0.00019 -0.00095 -0.00005
Ag4 -0.00005 0.00003 0.00045
Ag5 -0.00036 -0.00015 -0.00017
Ag6 -0.00044 0.01570 -0.08286
Ag7 0.00014 0.00016 0.00011
Ag8 0.00020 0.00175 0.00065
Au1 0.00078 0.00009 0.00017
Au2 0.00003 0.00030 0.00081
Au3 -0.00041 0.00004 -0.00173
Au4 -0.00061 -0.00082 -0.00125
Au5 -0.00023 0.00028 0.00144
Au6 0.00052 -0.00005 -0.00176
Au7 -0.00013 -0.00056 -0.00061
Au8 0.00063 -0.00102 -0.00108

O10 moved by 0.01500 0.00004 0.00000; energy -240124.307775
O1 0.00082 0.00203 -0.00091
O2 0.02596 0.00616 0.00024
O3 0.00357 0.00006 0.00088
O4 0.00016 -0.00017 0.00022
O5 0.00068 -0.00148 0.00559
O6 -0.00084 -0.00101 -0.00118
O7 0.00278 0.00518 -0.00469
O8 0.00008 0.00017 0.00008
O9 0.00066 0.00116 0.00486
O10 -0.22292 0.02633 -0.00297
O11 -0.00096 -0.00550 -0.00511
O12 -0.00017 0.00003 0.00002
O13 0.00064 -0.00269 -0.00016
O14 -0.00801 -0.00978 0.00026
O15 -0.00128 -0.00037 -0.00054
O16 0.00004 0.00019 0.00004
Na1 0.00004 0.00005 -0.00315
Na2 0.00004 -0.00005 -0.00035
Na3 0.01308 0.01536 0.00087
Na4 -0.00308 0.00009 0.00277
Na5 0.00023 0.00020 -0.00333
Na6 0.00355 0.00000 0.00207
Na7 -0.00007 0.00003 -0.00037
Na8 0.01220 -0.01207 0.00028
Cu1 0.07070 0.04927 -0.00448
Cu2 -0.00024 0.00008 0.00038
Cu3 -0.00205 -0.00015 -0.00296
Cu4 0.00010 0.00026 0.00327
Cu5 0.10135 -0.07375 0.00804
Cu6 0.00277 -0.00011 -0.00187
Cu7 -0.00030 0.00058 0.00330
Cu8 0.00026 -0.00001 0.00007
Ag1 0.00001 0.00011 0.00013
Ag2 0.00000 0.00002 0.00001
Ag3 0.00004 -0.00003 -0.00087
Ag4 0.00003 -0.00019 -0.00007
Ag5 0.00004 -0.00026 -0.00017
Ag6 0.00011 0.00014 -0.00081
Ag7 -0.00004 0.00008 -0.00010
Ag8 0.00005 -0.00005 -0.00004
Au1 0.00003 0.00011 -0.00003
Au2 -0.00005 0.00017 -0.00012
Au3 0.00000 -0.00001 0.00025
Au4 0.00005 -0.00011 0.00013
Au5 0.00003 0.00024 -0.00013
Au6 0.00002 -0.00001 0.00028
Au7 -0.00010 -0.00018 -0.00002
Au8 -0.00004 -0.00011 0.00040

O10 moved by -0.01500 -0.00004 0.00000; energy -240124.307774
O1 -0.00095 -0.00247 0.00045
O2 -0.02359 -0.00557 -0.00032
O3 -0.00365 -0.00048 -0.00034
O4 -0.00002 -0.00033 0.00035
O5 -0.00052 0.00147 -0.00582
O6 -0.00078 0.00098 0.00025
O7 -0.00264 -0.00529 0.00485
O8 0.00007 0.00043 0.00046
O9 -0.00067 -0.00141 -0.00562
O10 0.21907 -0.01633 0.00161
O11 0.00114 0.00498 0.00557
O12 0.00006 -0.00026 0.00031
O13 -0.00078 0.00265 -0.00035
O14 0.00952 0.00846 -0.00066
O15 0.00108 0.00029 0.00031
O16 0.00004 0.00046 0.00052
Na1 -0.00017 0.00001 0.00336
Na2 0.00001 0.00005 -0.00039
Na3 -0.01243 -0.01494 -0.00053
Na4 0.00287 0.00031 -0.00247
Na5 -0.00017 -0.00001 0.00354
Na6 -0.00358 0.00037 -0.00190
Na7 -0.00003 0.00008 -0.00050
Na8 -0.01295 0.01327 0.00017
Cu1 -0.07577 -0.05346 0.00524
Cu2 -0.00028 0.00000 -0.00043
Cu3 0.00212 0.00016 0.00267
Cu4 0.00002 -0.00035 -0.00301
Cu5 -0.09458 0.06755 -0.00784
Cu6 -0.00269 -0.00007 0.00196
Cu7 0.00014 -0.00031 -0.00305
Cu8 0.00027 -0.00012 0.00001
Ag1 -0.00009 0.00003 -0.00015
Ag2 -0.00001 0.00004 -0.00003
Ag3 -0.00005 0.00014 0.00092
Ag4 0.00003 -0.00015 0.00007
Ag5 0.00000 -0.00029 -0.00022
Ag6 0.00001 -0.00011 0.00083
Ag7 -0.00002 0.00013 -0.00013
Ag8 0.00000 0.00006 -0.00004
Au1 0.00010 0.00005 -0.00005
Au2 -0.00003 0.00021 0.00001
Au3 0.00000 0.00001 0.00015
Au4 0.00002 -0.00012 -0.00010
Au5 0.00000 0.00022 0.00002
Au6 0.00002 0.00000 0.00015
Au7 -0.00011 -0.00021 -0.00001
Au8 -0.00003 -0.00014 0.00017

O10 moved by 0.00637 0.01358 -0.00006; energy -240124.307825
O1 0.00005 0.00193 0.00010
O2 0.00628 -0.01588 0.00101
O3 0.00425 -0.00202 0.00123
O4 0.00010 -0.00028 0.00029
O5 0.00194 -0.00161 0.00812
O6 0.00021 0.02370 -0.00289
O7 0.00602 0.00839 -0.00692
O8 0.00008 0.00028 0.00000
O9 0.00049 0.00167 0.00254
O10 -0.07273 -0.20788 0.01052
O11 -0.00306 -0.00429 -0.00137
O12 -0.00011 -0.00005 -0.00019
O13 -0.00133 -0.00238 0.00543
O14 -0.01159 -0.01512 0.00071
O15 -0.00525 0.00564 -0.00537
O16 0.00005 0.00031 0.00005
Na1 0.00015 -0.00067 -0.00365
Na2 0.00011 -0.00003 -0.00042
Na3 0.01656 0.02072 0.00099
Na4 -0.00145 0.00083 0.00354
Na5 -0.00007 -0.00110 -0.00342
Na6 0.00149 0.00295 0.00556
Na7 -0.00013 0.00004 -0.00046
Na8 -0.00473 0.00761 0.00072
Cu1 0.07610 0.09842 -0.00667
Cu2 -0.00026 0.00009 0.00048
Cu3 -0.00090 0.00122 -0.00288
Cu4 0.00012 -0.00110 0.00273
Cu5 -0.01376 0.07886 -0.00281
Cu6 0.00130 0.00162 -0.00921
Cu7 -0.00031 -0.00179 0.00392
Cu8 0.00026 -0.00001 0.00042
Ag1 -0.00004 0.00017 -0.00004
Ag2 0.00000 0.00000 0.00003
Ag3 0.00008 -0.00005 -0.00126
Ag4 0.00004 -0.00018 -0.00011
Ag5 0.00002 -0.00024 -0.00013
Ag6 0.00010 0.00012 -0.00046
Ag7 -0.00003 0.00007 -0.00010
Ag8 -0.00004 -0.00008 -0.00092
Au1 0.00005 0.00014 -0.00004
Au2 -0.00005 0.00018 -0.00015
Au3 0.00000 -0.00002 0.00027
Au4 0.00005 -0.00011 0.00026
Au5 0.00004 0.00022 -0.00015
Au6 0.00001 0.00001 0.00028
Au7 -0.00012 -0.00019 -0.00007
Au8 -0.00004 -0.00012 0.00049

O10 moved by -0.00637 -0.01358 0.00006; energy -240124.307699
O1 -0.00017 -0.00237 -0.00047
O2 -0.00441 0.01748 -0.00112
O3 -0.00429 0.00153 -0.00077
O4 0.00004 -0.00021 0.00027
O5 -0.00174 0.00162 -0.00817
O6 -0.00142 -0.02495 0.00202
O7 -0.00578 -0.00837 0.00692
O8 0.00007 0.00031 0.00052
O9 -0.00052 -0.00192 -0.00322
O10 0.07554 0.21481 -0.01163
O11 0.00318 0.00373 0.00180
O12 -0.00001 -0.00016 0.00050
O13 0.00116 0.00233 -0.00583
O14 0.01254 0.01455 -0.00113
O15 0.00497 -0.00567 0.00505
O16 0.00003 0.00032 0.00050
Na1 -0.00027 0.00073 0.00384
Na2 -0.00006 0.00002 -0.00030
Na3 -0.01475 -0.01927 -0.00061
Na4 0.00122 -0.00044 -0.00314
Na5 0.00012 0.00127 0.00352
Na6 -0.00151 -0.00254 -0.00527
Na7 0.00003 0.00007 -0.00038
Na8 0.00430 -0.00725 -0.00031
Cu1 -0.08323 -0.10549 0.00764
Cu2 -0.00026 0.00000 -0.00051
Cu3 0.00095 -0.00121 0.00247
Cu4 0.00000 0.00099 -0.00246
Cu5 0.01510 -0.07997 0.00271
Cu6 -0.00119 -0.00175 0.00912
Cu7 0.00015 0.00205 -0.00357
Cu8 0.00027 -0.00011 -0.00031
Ag1 -0.00004 -0.00002 -0.00002
Ag2 -0.00002 0.00006 -0.00005
Ag3 -0.00009 0.00015 0.00125
Ag4 0.00002 -0.00016 0.00010
Ag5 0.00001 -0.00030 -0.00026
Ag6 0.00002 -0.00008 0.00044
Ag7 -0.00003 0.00014 -0.00013
Ag8 0.00008 0.00009 0.00079
Au1 0.00008 0.00002 -0.00004
Au2 -0.00003 0.00019 0.00004
Au3 0.00000 0.00001 0.00013
Au4 0.00002 -0.00013 -0.00023
Au5 0.00000 0.00023 0.00003
Au6 0.00003 -0.00001 0.00016
Au7 -0.00009 -0.00020 0.00003
Au8 -0.00003 -0.00013 0.00008

O10 moved by 0.00000 0.00015 0.01500; energy -240124.309126
O1 -0.00275 -0.00039 0.00409
O2 0.00054 0.00089 -0.00224
O3 0.00070 0.00604 0.00315
O4 0.00006 -0.00063 0.00057
O5 0.00253 0.00091 0.00307
O6 0.00030 -0.00299 -0.00651
O7 -0.00466 -0.00545 0.00202
O8 0.00008 0.00072 0.00059
O9 0.00279 -0.00041 0.00417
O10 -0.00320 0.01073 -0.04468
O11 -0.00065 0.00611 0.00311
O12 -0.00005 -0.00071 0.00121
O13 -0.00240 0.00064 0.00240
O14 0.00008 -0.00220 -0.01511
O15 0.00463 -0.00494 0.00157
O16 0.00005 0.00076 0.00073
Na1 -0.00007 0.00129 -0.00029
Na2 -0.00008 -0.00005 -0.00083
Na3 0.00099 0.00110 0.00179
Na4 0.00013 0.00044 -0.00168
Na5 0.00003 0.00000 0.00013
Na6 -0.00008 0.00048 0.00755
Na7 0.00005 0.00000 -0.00089
Na8 -0.00086 0.00119 0.00183
Cu1 -0.00345 -0.00345 0.02063
Cu2 -0.00015 0.00008 -0.00040
Cu3 -0.00007 -0.00033 0.00021
Cu4 0.00017 -0.00192 0.00025
Cu5 0.00518 -0.00626 0.02598
Cu6 0.00021 -0.00165 -0.01144
Cu7 -0.00023 0.00001 0.00148
Cu8 0.00015 -0.00002 -0.00033
Ag1 -0.00014 0.00021 -0.00070
Ag2 0.00000 0.00001 0.00001
Ag3 0.00002 -0.00006 -0.00053
Ag4 0.00004 -0.00017 -0.00007
Ag5 0.00002 -0.00026 -0.00029
Ag6 0.00016 0.00013 -0.00073
Ag7 -0.00003 0.00010 -0.00013
Ag8 0.00000 -0.00010 -0.00051
Au1 0.00006 0.00010 -0.00004
Au2 -0.00006 0.00019 -0.00014
Au3 -0.00001 0.00000 0.00025
Au4 0.00003 -0.00007 0.00022
Au5 0.00005 0.00022 -0.00013
Au6 0.00002 -0.00002 0.00019
Au7 -0.00012 -0.00020 -0.00007
Au8 -0.00002 -0.00013 0.00051

O10 moved by 0.00000 -0.00015 -0.01500; energy -240124.309061
O1 0.00253 -0.00012 -0.00445
O2 0.00133 -0.00019 0.00214
O3 -0.00090 -0.00650 -0.00259
O4 0.00008 0.00016 -0.00003
O5 -0.00229 -0.00084 -0.00324
O6 -0.00138 0.00267 0.00556
O7 0.00485 0.00535 -0.00184
O8 0.00007 -0.00013 -0.00008
O9 -0.00269 0.00008 -0.00477
O10 0.00104 -0.01073 0.04607
O11 0.00096 -0.00669 -0.00265
O12 -0.00006 0.00051 -0.00093
O13 0.00219 -0.00063 -0.00288
O14 0.00101 0.00128 0.01473
O15 -0.00486 0.00483 -0.00178
O16 0.00003 -0.00013 -0.00019
Na1 -0.00006 -0.00118 0.00054
Na2 0.00013 0.00005 0.00013
Na3 -0.00096 -0.00179 -0.00154
Na4 -0.00035 -0.00006 0.00196
Na5 0.00002 0.00018 0.00013
Na6 0.00004 -0.00003 -0.00879
Na7 -0.00016 0.00010 0.00006
Na8 0.00081 -0.00114 -0.00147
Cu1 0.00421 0.00465 -0.02039
Cu2 -0.00037 0.00000 0.00037
Cu3 0.00013 0.00032 -0.00047
Cu4 -0.00004 0.00186 -0.00005
Cu5 -0.00567 0.00674 -0.02643
Cu6 -0.00013 0.00141 0.01130
Cu7 0.00006 0.00024 -0.00133
Cu8 0.00039 -0.00011 0.00044
Ag1 0.00006 -0.00006 0.00066
Ag2 -0.00001 0.00005 -0.00003
Ag3 -0.00004 0.00016 0.00055
Ag4 0.00001 -0.00017 0.00006
Ag5 0.00002 -0.00029 -0.00010
Ag6 -0.00004 -0.00010 0.00072
Ag7 -0.00003 0.00012 -0.00011
Ag8 0.00004 0.00011 0.00042
Au1 0.00007 0.00005 -0.00003
Au2 -0.00002 0.00019 0.00003
Au3 0.00000 -0.00001 0.00015
Au4 0.00004 -0.00016 -0.00019
Au5 -0.00001 0.00023 0.00002
Au6 0.00002 0.00001 0.00024
Au7 -0.00009 -0.00019 0.00003
Au8 -0.00004 -0.00013 0.00006

O11 moved by 0.01500 0.00004 0.00000; energy -240124.307833
O1 0.00009 -0.00006 0.00002
O2 0.00353 -0.00236 0.00579
O3 0.02525 0.00504 0.00075
O4 0.00036 0.00298 -0.00537
O5 0.00010 -0.00018 0.00014
O6 -0.00077 0.00260 -0.00307
O7 -0.00883 -0.00996 -0.00043
O8 0.00070 0.00016 0.00100
O9 -0.00010 0.00005 -0.00009
O10 -0.00220 -0.00233 -0.00094
O11 -0.21428 0.02619 -0.00376
O12 0.00072 -0.00015 0.00017
O13 -0.00007 -0.00013 -0.00009
O14 0.00383 0.00259 0.00661
O15 -0.00030 -0.00076 -0.00115
O16 0.00038 -0.00305 -0.00525
Na1 -0.00008 0.00005 -0.00001
Na2 -0.00406 -0.00006 0.00286
Na3 0.00021 -0.00020 -0.00286
Na4 0.01192 0.01448 0.00136
Na5 0.00006 0.00014 0.00002
Na6 0.01088 -0.01027 -0.00047
Na7 0.00254 -0.00014 0.00278
Na8 -0.00002 0.00010 -0.00264
Cu1 -0.00312 -0.00012 -0.00267
Cu2 -0.00015 0.00032 0.00343
Cu3 0.00003 -0.00010 -0.00071
Cu4 0.06896 0.04763 -0.00220
Cu5 0.00414 -0.00041 -0.00189
Cu6 0.00006 -0.00009 -0.00005
Cu7 0.09987 -0.07204 0.00410
Cu8 0.00026 0.00008 0.00339
Ag1 -0.00004 0.00011 -0.00002
Ag2 -0.00001 0.00010 -0.00036
Ag3 0.00001 0.00003 -0.00001
Ag4 0.00004 -0.00018 -0.00004
Ag5 0.00002 -0.00027 -0.00038
Ag6 0.00007 0.00002 -0.00002
Ag7 -0.00003 -0.00006 0.00055
Ag8 0.00000 -0.00002 -0.00006
Au1 0.00012 0.00029 0.00110
Au2 -0.00009 0.00020 -0.00017
Au3 0.00000 -0.00001 0.00025
Au4 0.00005 -0.00014 0.00003
Au5 0.00008 0.00024 -0.00017
Au6 0.00001 0.00001 0.00027
Au7 -0.00012 -0.00021 -0.00004
Au8 -0.00004 -0.00011 0.00031

O11 moved by -0.01500 -0.00004 0.00000; energy -240124.307832
O1 -0.00023 -0.00038 -0.00051
O2 -0.00172 0.00317 -0.00593
O3 -0.02484 -0.00571 -0.00012
O4 -0.00024 -0.00351 0.00594
O5 0.00009 0.00018 -0.00037
O6 -0.00021 -0.00311 0.00219
O7 0.00948 0.00917 0.00064
O8 -0.00053 0.00046 -0.00050
O9 0.00011 -0.00030 -0.00068
O10 -0.00009 0.00362 0.00059
O11 0.21293 -0.01809 0.00248
O12 -0.00079 -0.00009 0.00012
O13 -0.00010 0.00008 -0.00044
O14 -0.00280 -0.00318 -0.00705
O15 -0.00055 0.00120 0.00084
O16 -0.00032 0.00373 0.00580
Na1 -0.00004 0.00003 0.00027
Na2 0.00412 0.00005 -0.00355
Na3 -0.00011 -0.00039 0.00310
Na4 -0.01162 -0.01312 -0.00098
Na5 0.00000 0.00003 0.00023
Na6 -0.01152 0.01167 0.00073
Na7 -0.00265 0.00020 -0.00342
Na8 -0.00007 0.00000 0.00298
Cu1 0.00319 0.00062 0.00308
Cu2 -0.00037 -0.00021 -0.00343
Cu3 0.00004 0.00011 0.00045
Cu4 -0.07385 -0.05229 0.00295
Cu5 -0.00381 -0.00009 0.00184
Cu6 0.00002 -0.00010 -0.00002
Cu7 -0.09373 0.06669 -0.00325
Cu8 0.00027 -0.00022 -0.00324
Ag1 -0.00003 0.00003 0.00002
Ag2 -0.00001 -0.00004 0.00035
Ag3 -0.00003 0.00008 0.00008
Ag4 0.00002 -0.00016 0.00003
Ag5 0.00001 -0.00028 -0.00001
Ag6 0.00005 0.00001 0.00005
Ag7 -0.00003 0.00027 -0.00078
Ag8 0.00004 0.00003 0.00000
Au1 0.00000 -0.00014 -0.00118
Au2 0.00001 0.00018 0.00007
Au3 0.00000 0.00000 0.00015
Au4 0.00002 -0.00009 -0.00001
Au5 -0.00005 0.00021 0.00006
Au6 0.00003 -0.00002 0.00017
Au7 -0.00008 -0.00018 0.00001
Au8 -0.00003 -0.00015 0.00025

O11 moved by 0.00637 0.01358 -0.00006; energy -240124.307865
O1 0.00001 -0.00009 0.00018
O2 0.00663 -0.00219 0.00840
O3 0.00590 -0.01644 0.00322
O4 0.00146 0.00533 -0.00773
O5 0.00009 -0.00016 0.00028
O6 -0.00322 0.00278 -0.00173
O7 -0.01213 -0.01505 -0.00183
O8 0.00020 -0.00170 0.00090
O9 -0.00005 0.00013 0.00031
O10 -0.00633 -0.00240 0.00534
O11 -0.06768 -0.19965 0.01413
O12 -0.00159 0.00475 -0.00607
O13 -0.00007 -0.00007 0.00011
O14 0.00450 0.00280 0.00254
O15 0.00095 0.02345 -0.00384
O16 0.00035 -0.00304 -0.00174
Na1 -0.00004 0.00013 -0.00009
Na2 -0.00189 0.00103 0.00391
Na3 0.00003 -0.00098 -0.00268
Na4 0.01462 0.01905 0.00137
Na5 0.00001 0.00020 -0.00008
Na6 -0.00350 0.00658 0.00011
Na7 0.00107 0.00240 0.00388
Na8 0.00004 -0.00043 -0.00316
Cu1 -0.00139 0.00155 -0.00243
Cu2 -0.00033 -0.00198 0.00341
Cu3 0.00002 -0.00015 -0.00101
Cu4 0.07369 0.09555 -0.00482
Cu5 0.00205 0.00133 -0.00970
Cu6 0.00006 -0.00020 -0.00062
Cu7 -0.01395 0.07847 -0.00545
Cu8 0.00039 -0.00132 0.00337
Ag1 -0.00004 0.00014 -0.00004
Ag2 -0.00001 0.00010 -0.00045
Ag3 0.00002 0.00000 -0.00004
Ag4 0.00003 -0.00018 -0.00006
Ag5 0.00001 -0.00023 0.00043
Ag6 0.00006 0.00003 -0.00007
Ag7 -0.00003 0.00008 -0.00010
Ag8 0.00000 -0.00004 -0.00009
Au1 0.00013 0.00034 0.00150
Au2 -0.00007 0.00020 -0.00018
Au3 0.00001 0.00001 0.00028
Au4 0.00004 -0.00015 0.00001
Au5 0.00006 0.00028 -0.00017
Au6 -0.00001 0.00000 0.00030
Au7 -0.00010 -0.00019 -0.00007
Au8 -0.00003 -0.00013 0.00028

O11 moved by -0.00637 -0.01358 0.00006; energy -240124.307812
O1 -0.00015 -0.00033 -0.00064
O2 -0.00475 0.00301 -0.00837
O3 -0.00597 0.01670 -0.00272
O4 -0.00131 -0.00578 0.00818
O5 0.00010 0.00014 -0.00048
O6 0.00222 -0.00328 0.00088
O7 0.01220 0.01508 0.00194
O8 -0.00003 0.00228 -0.00044
O9 0.00007 -0.00036 -0.00106
O10 0.00398 0.00366 -0.00559
O11 0.07288 0.20464 -0.01526
O12 0.00148 -0.00494 0.00631
O13 -0.00010 0.00001 -0.00062
O14 -0.00348 -0.00337 -0.00297
O15 -0.00140 -0.02416 0.00369
O16 -0.00031 0.00368 0.00229
Na1 -0.00009 -0.00005 0.00033
Na2 0.00192 -0.00103 -0.00454
Na3 0.00006 0.00038 0.00285
Na4 -0.01325 -0.01673 -0.00086
Na5 0.00005 -0.00002 0.00031
Na6 0.00317 -0.00594 0.00012
Na7 -0.00118 -0.00231 -0.00444
Na8 -0.00013 0.00052 0.00349
Cu1 0.00144 -0.00106 0.00272
Cu2 -0.00019 0.00206 -0.00331
Cu3 0.00005 0.00015 0.00071
Cu4 -0.08054 -0.10300 0.00594
Cu5 -0.00167 -0.00178 0.00947
Cu6 0.00001 0.00000 0.00053
Cu7 0.01480 -0.07883 0.00580
Cu8 0.00013 0.00117 -0.00325
Ag1 -0.00003 0.00000 0.00004
Ag2 -0.00001 -0.00004 0.00044
Ag3 -0.00003 0.00011 0.00010
Ag4 0.00003 -0.00016 0.00005
Ag5 0.00003 -0.00031 -0.00081
Ag6 0.00006 0.00000 0.00011
Ag7 -0.00003 0.00013 -0.00013
Ag8 0.00004 0.00006 0.00003
Au1 0.00000 -0.00018 -0.00155
Au2 0.00000 0.00017 0.00007
Au3 -0.00002 -0.00002 0.00011
Au4 0.00003 -0.00009 0.00001
Au5 -0.00003 0.00017 0.00006
Au6 0.00004 -0.00001 0.00014
Au7 -0.00010 -0.00020 0.00003
Au8 -0.00004 -0.00013 0.00028

O11 moved by 0.00000 0.00015 0.01500; energy -240124.308814
O1 -0.00006 0.00022 0.00022
O2 0.00656 0.00145 0.00331
O3 -0.00030 0.00251 -0.00198
O4 -0.00144 -0.00483 0.00255
O5 0.00009 -0.00046 0.00034
O6 -0.00765 -0.00051 0.00564
O7 0.00055 0.00056 -0.01476
O8 0.00215 0.00533 0.00364
O9 0.00001 0.00039 0.00062
O10 -0.00660 0.00141 0.00278
O11 -0.00268 0.01404 -0.08273
O12 0.00175 -0.00500 0.00234
O13 -0.00007 -0.00033 0.00012
O14 0.00748 -0.00045 0.00601
O15 0.00021 -0.00136 -0.00582
O16 -0.00208 0.00567 0.00389
Na1 -0.00005 0.00021 -0.00042
Na2 0.00035 0.00013 -0.00256
Na3 0.00008 -0.00005 0.00047
Na4 0.00195 0.00259 0.00193
Na5 0.00001 0.00026 -0.00041
Na6 -0.00161 0.00188 0.00172
Na7 0.00033 -0.00194 0.03549
Na8 -0.00009 0.00061 0.00011
Cu1 -0.00010 -0.00048 0.00071
Cu2 -0.00032 0.00033 0.00050
Cu3 -0.00006 -0.00017 -0.00064
Cu4 -0.00757 -0.00830 0.02059
Cu5 0.00044 -0.00184 -0.00761
Cu6 0.00013 -0.00027 -0.00046
Cu7 0.00828 -0.00996 0.02587
Cu8 0.00033 -0.00155 -0.00017
Ag1 -0.00004 0.00007 -0.00009
Ag2 0.00000 0.00008 -0.00036
Ag3 0.00000 0.00003 -0.00004
Ag4 0.00004 -0.00016 0.00001
Ag5 -0.00002 -0.00026 -0.00033
Ag6 0.00006 0.00004 -0.00012
Ag7 -0.00003 0.00013 -0.00053
Ag8 0.00002 0.00001 -0.00010
Au1 0.00005 0.00002 -0.00034
Au2 -0.00003 0.00017 -0.00006
Au3 0.00000 -0.00003 0.00020
Au4 0.00003 -0.00009 0.00003
Au5 0.00001 0.00023 -0.00009
Au6 0.00002 -0.00002 0.00020
Au7 -0.00012 -0.00020 0.00002
Au8 -0.00003 -0.00010 0.00030

O11 moved by 0.00000 -0.00015 -0.01500; energy -240124.308789
O1 -0.00008 -0.00064 -0.00069
O2 -0.00462 -0.00056 -0.00337
O3 0.00013 -0.00302 0.00257
O4 0.00159 0.00437 -0.00200
O5 0.00011 0.00045 -0.00055
O6 0.00645 -0.00008 -0.00637
O7 -0.00038 -0.00097 0.01485
O8 -0.00204 -0.00478 -0.00316
O9 0.00001 -0.00062 -0.00136
O10 0.00418 -0.00008 -0.00311
O11 0.00321 -0.01605 0.08656
O12 -0.00187 0.00481 -0.00203
O13 -0.00010 0.00027 -0.00064
O14 -0.00624 -0.00021 -0.00626
O15 -0.00045 0.00146 0.00556
O16 0.00220 -0.00508 -0.00339
Na1 -0.00008 -0.00013 0.00067
Na2 -0.00031 -0.00014 0.00184
Na3 0.00002 -0.00054 -0.00019
Na4 -0.00222 -0.00228 -0.00170
Na5 0.00004 -0.00008 0.00064
Na6 0.00163 -0.00154 -0.00156
Na7 -0.00050 0.00234 -0.03966
Na8 -0.00001 -0.00049 0.00025
Cu1 0.00015 0.00095 -0.00025
Cu2 -0.00020 -0.00025 -0.00056
Cu3 0.00012 0.00018 0.00036
Cu4 0.00834 0.00886 -0.02051
Cu5 -0.00008 0.00130 0.00750
Cu6 -0.00005 0.00008 0.00039
Cu7 -0.00926 0.01118 -0.02587
Cu8 0.00021 0.00145 0.00027
Ag1 -0.00004 0.00007 0.00008
Ag2 -0.00001 -0.00002 0.00035
Ag3 -0.00001 0.00008 0.00010
Ag4 0.00002 -0.00018 -0.00002
Ag5 0.00005 -0.00028 -0.00006
Ag6 0.00006 -0.00001 0.00015
Ag7 -0.00003 0.00008 0.00030
Ag8 0.00003 0.00000 0.00004
Au1 0.00008 0.00013 0.00027
Au2 -0.00005 0.00020 -0.00005
Au3 0.00000 0.00002 0.00019
Au4 0.00004 -0.00014 0.00000
Au5 0.00003 0.00022 -0.00002
Au6 0.00002 0.00002 0.00023
Au7 -0.00009 -0.00020 -0.00006
Au8 -0.00004 -0.00016 0.00027

O12 moved by 0.01500 0.00004 0.00000; energy -240124.308035
O1 -0.00010 -0.00035 -0.00010
O2 0.00105 0.00040 -0.00007
O3 0.00062 0.00188 -0.00161
O4 0.03248 0.00007 0.00069
O5 0.00009 0.00014 -0.00017
O6 -0.00050 -0.00026 -0.00047
O7 0.00058 0.00186 0.00269
O8 -0.01564 0.00019 0.00015
O9 0.00005 -0.00020 -0.00033
O10 -0.00130 0.00063 -0.00020
O11 0.00093 -0.00219 0.00196
O12 -0.18391 -0.00160 0.00009
O13 -0.00008 0.00001 -0.00007
O14 0.00054 -0.00030 -0.00024
O15 0.00059 -0.00222 -0.00297
O16 -0.00100 -0.00008 0.00069
Na1 -0.00007 0.00004 0.00013
Na2 0.01353 0.01301 -0.00315
Na3 0.00005 -0.00029 0.00009
Na4 -0.00194 0.00020 0.00017
Na5 0.00003 0.00009 0.00012
Na6 0.00310 0.00021 0.00024
Na7 0.01494 -0.01482 0.00268
Na8 -0.00005 0.00004 0.00027
Cu1 0.00003 0.00023 0.00038
Cu2 0.06698 0.04605 -0.00506
Cu3 -0.00008 0.00002 -0.00015
Cu4 -0.00005 -0.00005 0.00017
Cu5 0.00018 -0.00024 -0.00023
Cu6 0.00014 -0.00008 -0.00003
Cu7 -0.00018 0.00014 0.00013
Cu8 0.06474 -0.04265 0.00495
Ag1 0.00001 0.00021 -0.00004
Ag2 0.00012 0.00011 -0.00021
Ag3 -0.00001 -0.00002 -0.00010
Ag4 0.00027 0.00018 -0.00050
Ag5 -0.00087 0.00014 -0.00017
Ag6 0.00001 -0.00010 -0.00005
Ag7 -0.00020 0.00015 -0.00036
Ag8 0.00001 0.00010 -0.00012
Au1 0.00377 0.00000 -0.00026
Au2 0.00035 0.00047 0.00039
Au3 -0.00019 -0.00004 0.00023
Au4 -0.00003 -0.00007 0.00006
Au5 0.00042 -0.00023 -0.00057
Au6 0.00016 -0.00006 0.00021
Au7 0.00023 -0.00061 0.00047
Au8 0.00014 -0.00011 0.00027

O12 moved by -0.01500 -0.00004 0.00000; energy -240124.308082
O1 -0.00005 -0.00010 -0.00039
O2 0.00083 0.00041 -0.00007
O3 -0.00087 -0.00210 0.00198
O4 -0.03239 0.00061 0.00041
O5 0.00011 -0.00014 -0.00010
O6 -0.00054 -0.00026 -0.00043
O7 -0.00057 -0.00214 -0.00268
O8 0.01572 0.00023 0.00075
O9 -0.00004 -0.00007 -0.00043
O10 -0.00107 0.00064 -0.00021
O11 -0.00059 0.00187 -0.00167
O12 0.18390 -0.00367 0.00003
O13 -0.00009 -0.00005 -0.00049
O14 0.00054 -0.00030 -0.00022
O15 -0.00064 0.00194 0.00260
O16 0.00114 -0.00088 0.00042
Na1 -0.00006 0.00003 0.00015
Na2 -0.01414 -0.01405 0.00270
Na3 0.00005 -0.00030 0.00021
Na4 0.00173 0.00019 0.00025
Na5 0.00002 0.00008 0.00015
Na6 -0.00312 0.00018 0.00020
Na7 -0.01437 0.01386 -0.00327
Na8 -0.00005 0.00006 0.00013
Cu1 0.00003 0.00027 0.00008
Cu2 -0.06335 -0.04211 0.00492
Cu3 0.00013 0.00001 -0.00009
Cu4 0.00017 -0.00004 0.00018
Cu5 0.00018 -0.00028 0.00003
Cu6 -0.00005 -0.00010 0.00000
Cu7 0.00001 0.00012 0.00018
Cu8 -0.06840 0.04639 -0.00490
Ag1 -0.00009 -0.00010 0.00002
Ag2 -0.00014 0.00001 -0.00022
Ag3 -0.00001 0.00014 0.00022
Ag4 -0.00022 -0.00053 0.00052
Ag5 0.00092 -0.00064 -0.00032
Ag6 0.00010 0.00014 0.00009
Ag7 0.00014 0.00016 -0.00041
Ag8 0.00005 -0.00008 0.00009
Au1 -0.00368 -0.00003 -0.00056
Au2 -0.00042 -0.00009 -0.00040
Au3 0.00017 0.00008 0.00011
Au4 0.00010 -0.00020 -0.00010
Au5 -0.00039 0.00070 0.00057
Au6 -0.00012 0.00010 0.00019
Au7 -0.00042 0.00021 -0.00045
Au8 -0.00021 -0.00020 0.00022

O12 moved by 0.00637 0.01358 -0.00006; energy -240124.307968
O1 0.00009 -0.00050 0.00012
O2 0.00086 0.00047 -0.00042
O3 0.00016 0.00534 -0.00494
O4 0.01383 -0.00548 0.00604
O5 0.00005 0.00014 -0.00020
O6 -0.00036 -0.00027 -0.00075
O7 -0.00144 -0.00063 0.00172
O8 -0.00691 -0.00483 0.00700
O9 -0.00013 -0.00046 -0.00009
O10 -0.00111 0.00062 -0.00074
O11 0.00043 0.00379 -0.00350
O12 -0.07877 -0.18210 0.01649
O13 -0.00006 0.00010 -0.00025
O14 0.00038 -0.00037 -0.00070
O15 0.00187 -0.00241 -0.00086
O16 -0.00032 0.02982 -0.00136
Na1 -0.00006 -0.00003 0.00024
Na2 0.01573 0.01932 -0.00278
Na3 0.00007 -0.00030 0.00028
Na4 -0.00088 0.00073 0.00251
Na5 0.00003 0.00002 0.00024
Na6 0.00131 0.00285 0.00465
Na7 -0.00512 0.00927 -0.00061
Na8 -0.00006 0.00006 0.00037
Cu1 0.00003 0.00029 0.00083
Cu2 0.06973 0.08328 -0.00485
Cu3 0.00000 0.00019 0.00003
Cu4 0.00004 -0.00165 0.00302
Cu5 0.00020 -0.00019 0.00032
Cu6 0.00005 0.00009 0.00013
Cu7 -0.00012 -0.00151 0.00041
Cu8 -0.01138 0.04315 -0.00003
Ag1 -0.00017 -0.00008 -0.00023
Ag2 0.00006 0.00093 -0.00486
Ag3 -0.00017 0.00018 0.00018
Ag4 0.00020 0.00023 -0.00037
Ag5 0.00019 -0.00111 -0.00819
Ag6 0.00018 -0.00001 -0.00016
Ag7 -0.00010 0.00167 -0.00331
Ag8 0.00019 0.00014 0.00007
Au1 0.00142 -0.00136 -0.00708
Au2 0.00073 0.00050 0.00165
Au3 -0.00015 0.00017 -0.00023
Au4 0.00006 -0.00045 -0.00098
Au5 -0.00047 0.00032 0.00128
Au6 0.00021 0.00033 -0.00038
Au7 -0.00029 0.00011 0.00021
Au8 -0.00004 -0.00033 0.00010

O12 moved by -0.00637 -0.01358 0.00006; energy -240124.307989
O1 -0.00024 0.00006 -0.00061
O2 0.00103 0.00032 0.00031
O3 -0.00035 -0.00568 0.00549
O4 -0.01475 0.00533 -0.00521
O5 0.00015 -0.00014 -0.00005
O6 -0.00070 -0.00021 -0.00013
O7 0.00156 0.00047 -0.00157
O8 0.00632 0.00501 -0.00635
O9 0.00015 0.00020 -0.00067
O10 -0.00127 0.00064 0.00037
O11 -0.00014 -0.00423 0.00394
O12 0.07482 0.17710 -0.01661
O13 -0.00012 -0.00014 -0.00029
O14 0.00072 -0.00020 0.00027
O15 -0.00203 0.00223 0.00060
O16 0.00120 -0.02881 0.00202
Na1 -0.00006 0.00010 0.00004
Na2 -0.01750 -0.02144 0.00244
Na3 0.00003 -0.00029 0.00000
Na4 0.00067 -0.00035 -0.00219
Na5 0.00003 0.00015 0.00003
Na6 -0.00133 -0.00247 -0.00438
Na7 0.00539 -0.00932 -0.00016
Na8 -0.00003 0.00005 0.00000
Cu1 0.00003 0.00020 -0.00040
Cu2 -0.06355 -0.07667 0.00430
Cu3 0.00006 -0.00017 -0.00029
Cu4 0.00008 0.00157 -0.00281
Cu5 0.00016 -0.00033 -0.00054
Cu6 0.00003 -0.00027 -0.00017
Cu7 -0.00004 0.00176 -0.00019
Cu8 0.01146 -0.04305 0.00028
Ag1 0.00008 0.00021 0.00022
Ag2 -0.00007 -0.00082 0.00474
Ag3 0.00015 -0.00006 -0.00010
Ag4 -0.00015 -0.00057 0.00039
Ag5 -0.00013 0.00059 0.00810
Ag6 -0.00006 0.00004 0.00019
Ag7 0.00003 -0.00140 0.00288
Ag8 -0.00014 -0.00012 -0.00012
Au1 -0.00127 0.00145 0.00677
Au2 -0.00081 -0.00014 -0.00173
Au3 0.00014 -0.00016 0.00060
Au4 0.00001 0.00021 0.00099
Au5 0.00051 0.00012 -0.00136
Au6 -0.00017 -0.00033 0.00080
Au7 0.00009 -0.00050 -0.00022
Au8 -0.00002 0.00006 0.00044

O12 moved by 0.00000 0.00015 0.01500; energy -240124.308847
O1 0.00023 -0.00021 0.00018
O2 0.00115 0.00011 0.00020
O3 0.00001 -0.00678 0.00252
O4 0.00029 0.00182 -0.00505
O5 -0.00014 -0.00010 -0.00007
O6 -0.00077 0.00009 -0.00020
O7 0.00615 0.00687 0.00340
O8 0.00035 -0.00471 -0.00950
O9 -0.00028 -0.00019 -0.00010
O10 -0.00134 0.00031 0.00090
O11 0.00016 -0.00710 0.00248
O12 -0.00007 0.01639 -0.08047
O13 0.00013 -0.00010 -0.00021
O14 0.00081 0.00002 0.00021
O15 -0.00630 0.00708 0.00350
O16 -0.00004 -0.00466 -0.00502
Na1 -0.00006 0.00001 0.00010
Na2 0.00029 0.00019 0.00281
Na3 0.00000 -0.00032 -0.00020
Na4 -0.00016 0.00034 -0.00151
Na5 0.00002 0.00005 0.00011
Na6 -0.00003 0.00064 -0.00547
Na7 -0.00034 0.00025 0.00261
Na8 0.00000 0.00003 -0.00014
Cu1 0.00017 0.00029 -0.00012
Cu2 -0.00822 -0.00880 0.01628
Cu3 0.00000 0.00011 -0.00013
Cu4 0.00005 0.00049 0.00056
Cu5 -0.00001 -0.00022 -0.00034
Cu6 0.00003 0.00003 -0.00005
Cu7 -0.00008 -0.00122 0.00138
Cu8 0.00789 -0.00855 0.01633
Ag1 -0.00011 -0.00034 -0.00020
Ag2 0.00003 0.00177 -0.00017
Ag3 0.00007 0.00031 0.00022
Ag4 -0.00010 -0.00001 0.00055
Ag5 0.00042 0.00788 0.05138
Ag6 0.00021 -0.00003 -0.00005
Ag7 -0.00013 -0.00118 -0.00018
Ag8 -0.00009 0.00026 0.00006
Au1 -0.00025 0.00014 0.00176
Au2 -0.00029 -0.00038 0.00077
Au3 -0.00014 0.00024 0.00008
Au4 0.00022 -0.00052 -0.00024
Au5 0.00031 -0.00024 0.00092
Au6 0.00019 0.00019 -0.00056
Au7 -0.00011 -0.00017 0.00104
Au8 -0.00017 -0.00011 -0.00036

O12 moved by 0.00000 -0.00015 -0.01500; energy -240124.308790
O1 -0.00038 -0.00022 -0.00069
O2 0.00077 0.00065 -0.00029
O3 -0.00015 0.00630 -0.00189
O4 -0.00014 -0.00242 0.00568
O5 0.00034 0.00010 -0.00018
O6 -0.00031 -0.00055 -0.00066
O7 -0.00589 -0.00686 -0.00315
O8 -0.00020 0.00568 0.00984
O9 0.00029 -0.00004 -0.00068
O10 -0.00106 0.00092 -0.00123
O11 0.00008 0.00651 -0.00194
O12 -0.00004 -0.01551 0.08487
O13 -0.00031 0.00005 -0.00035
O14 0.00031 -0.00056 -0.00062
O15 0.00599 -0.00707 -0.00362
O16 0.00012 0.00519 0.00565
Na1 -0.00007 0.00006 0.00017
Na2 -0.00019 -0.00013 -0.00361
Na3 0.00009 -0.00028 0.00046
Na4 -0.00006 0.00006 0.00171
Na5 0.00003 0.00013 0.00016
Na6 0.00001 -0.00025 0.00616
Na7 0.00017 -0.00006 -0.00353
Na8 -0.00009 0.00007 0.00050
Cu1 -0.00010 0.00020 0.00053
Cu2 0.00719 0.00843 -0.01609
Cu3 0.00006 -0.00010 -0.00013
Cu4 0.00007 -0.00058 -0.00041
Cu5 0.00037 -0.00030 0.00009
Cu6 0.00004 -0.00022 0.00000
Cu7 -0.00007 0.00144 -0.00125
Cu8 -0.00683 0.00795 -0.01600
Ag1 0.00003 0.00048 0.00020
Ag2 -0.00004 -0.00171 0.00024
Ag3 -0.00008 -0.00020 -0.00015
Ag4 0.00017 -0.00033 -0.00059
Ag5 -0.00038 -0.00900 -0.05679
Ag6 -0.00008 0.00005 0.00010
Ag7 0.00007 0.00139 0.00001
Ag8 0.00013 -0.00024 -0.00011
Au1 0.00037 0.00000 -0.00182
Au2 0.00020 0.00076 -0.00092
Au3 0.00013 -0.00025 0.00032
Au4 -0.00015 0.00029 0.00027
Au5 -0.00027 0.00070 -0.00107
Au6 -0.00015 -0.00020 0.00102
Au7 -0.00013 -0.00021 -0.00112
Au8 0.00010 -0.00016 0.00094

O13 moved by 0.01500 0.00004 0.00000; energy -240124.308128
O1 0.00240 0.00081 -0.00047
O2 0.00167 0.00233 0.00243
O3 -0.00007 -0.00020 0.00031
O4 0.00007 -0.00018 0.00009
O5 0.02868 -0.00048 -0.00014
O6 -0.00001 -0.00219 0.00151
O7 0.00019 -0.00004 0.00011
O8 0.00012 0.00027 0.00024
O9 -0.01974 -0.00005 -0.00060
O10 -0.00042 -0.00100 -0.00239
O11 0.00014 -0.00025 0.00027
O12 -0.00006 -0.00007 0.00039
O13 -0.17746 0.00342 -0.00049
O14 0.00091 0.00150 -0.00195
O15 -0.00021 -0.00005 -0.00008
O16 -0.00002 0.00023 0.00044
Na1 0.01365 -0.01297 0.00337
Na2 0.00003 0.00000 -0.00038
Na3 -0.00169 -0.00030 0.00006
Na4 -0.00011 0.00020 0.00007
Na5 0.01399 0.01379 -0.00317
Na6 -0.00001 0.00020 0.00014
Na7 -0.00006 0.00006 -0.00043
Na8 0.00279 0.00004 0.00007
Cu1 -0.00004 0.00023 0.00012
Cu2 -0.00040 0.00005 -0.00005
Cu3 0.06340 0.04136 -0.00633
Cu4 0.00006 -0.00003 -0.00008
Cu5 0.00021 -0.00027 -0.00014
Cu6 0.06949 -0.04637 0.00595
Cu7 -0.00008 0.00010 0.00020
Cu8 0.00041 -0.00006 0.00002
Ag1 -0.00011 -0.00001 0.00031
Ag2 -0.00004 0.00002 -0.00012
Ag3 0.00197 0.00013 0.00032
Ag4 -0.00013 -0.00017 0.00001
Ag5 -0.00005 -0.00019 -0.00020
Ag6 0.00016 0.00005 0.00022
Ag7 0.00002 0.00016 -0.00007
Ag8 -0.00149 0.00002 0.00003
Au1 0.00014 -0.00011 -0.00015
Au2 0.00014 0.00019 0.00006
Au3 0.00036 0.00061 -0.00059
Au4 0.00042 -0.00072 -0.00073
Au5 0.00001 0.00027 -0.00001
Au6 0.00038 -0.00063 0.00088
Au7 -0.00001 -0.00025 0.00001
Au8 0.00038 0.00049 0.00095

O13 moved by -0.01500 -0.00004 0.00000; energy -240124.308094
O1 -0.00260 0.00029 -0.00045
O2 0.00010 -0.00134 -0.00239
O3 -0.00008 -0.00022 0.00029
O4 0.00009 -0.00030 0.00050
O5 -0.02841 -0.00050 -0.00036
O6 -0.00087 0.00149 -0.00219
O7 -0.00002 -0.00003 0.00010
O8 0.00004 0.00034 0.00029
O9 0.01981 -0.00016 -0.00049
O10 -0.00184 0.00245 0.00216
O11 0.00011 -0.00028 0.00025
O12 -0.00007 -0.00015 -0.00005
O13 0.17716 0.00156 0.00051
O14 0.00002 -0.00229 0.00172
O15 -0.00001 -0.00003 -0.00009
O16 0.00009 0.00043 0.00012
Na1 -0.01440 0.01409 -0.00339
Na2 0.00002 0.00000 -0.00036
Na3 0.00179 -0.00029 0.00006
Na4 -0.00011 0.00019 0.00018
Na5 -0.01331 -0.01257 0.00315
Na6 -0.00001 0.00019 0.00002
Na7 -0.00005 0.00005 -0.00043
Na8 -0.00289 0.00005 0.00007
Cu1 0.00010 0.00024 0.00016
Cu2 -0.00013 0.00002 -0.00002
Cu3 -0.06747 -0.04515 0.00604
Cu4 0.00006 -0.00006 0.00023
Cu5 0.00015 -0.00025 -0.00018
Cu6 -0.06522 0.04232 -0.00603
Cu7 -0.00008 0.00013 -0.00004
Cu8 0.00013 -0.00009 0.00004
Ag1 0.00003 0.00006 0.00011
Ag2 0.00003 0.00005 0.00009
Ag3 -0.00199 0.00008 0.00023
Ag4 0.00019 -0.00019 0.00003
Ag5 0.00008 -0.00037 -0.00022
Ag6 -0.00004 -0.00007 0.00011
Ag7 -0.00008 0.00007 -0.00017
Ag8 0.00154 -0.00005 -0.00009
Au1 -0.00002 0.00025 0.00003
Au2 -0.00021 0.00021 -0.00010
Au3 -0.00038 -0.00062 0.00092
Au4 -0.00035 0.00048 0.00066
Au5 0.00001 0.00022 -0.00003
Au6 -0.00033 0.00064 -0.00050
Au7 -0.00019 -0.00017 -0.00002
Au8 -0.00045 -0.00077 -0.00047

O13 moved by 0.00637 0.01358 -0.00006; energy -240124.307901
O1 0.00025 0.03010 -0.00266
O2 0.00377 -0.00007 0.00151
O3 0.00003 -0.00017 0.00003
O4 0.00002 -0.00018 0.00043
O5 0.01297 -0.00753 0.00181
O6 -0.00347 0.00326 -0.00392
O7 0.00020 -0.00014 -0.00024
O8 0.00000 0.00009 0.00054
O9 -0.00801 -0.00365 0.00626
O10 -0.00331 -0.00136 -0.00060
O11 0.00002 -0.00027 -0.00003
O12 -0.00003 0.00002 0.00018
O13 -0.07226 -0.17736 0.01730
O14 0.00392 0.00498 -0.00528
O15 -0.00024 -0.00001 -0.00041
O16 0.00014 0.00006 0.00064
Na1 -0.00567 0.00919 -0.00036
Na2 0.00002 -0.00005 -0.00029
Na3 -0.00071 0.00025 0.00239
Na4 -0.00008 0.00021 0.00015
Na5 0.01776 0.02123 -0.00314
Na6 -0.00003 0.00019 0.00018
Na7 -0.00004 0.00001 -0.00034
Na8 0.00115 0.00255 0.00395
Cu1 0.00002 -0.00102 0.00086
Cu2 -0.00024 0.00018 0.00011
Cu3 0.06222 0.07622 -0.00527
Cu4 0.00005 0.00000 0.00047
Cu5 0.00017 -0.00200 0.00205
Cu6 -0.00977 0.04291 -0.00036
Cu7 -0.00005 0.00018 0.00052
Cu8 0.00024 0.00007 0.00014
Ag1 -0.00007 0.00175 -0.00177
Ag2 0.00013 -0.00011 -0.00015
Ag3 0.00094 -0.00076 -0.00467
Ag4 0.00003 -0.00010 -0.00033
Ag5 0.00001 -0.00009 -0.00008
Ag6 0.00016 0.00109 -0.00365
Ag7 -0.00020 -0.00006 -0.00020
Ag8 -0.00074 -0.00141 -0.00782
Au1 0.00004 0.00027 -0.00006
Au2 0.00000 0.00015 -0.00014
Au3 0.00060 0.00065 -0.00026
Au4 -0.00033 -0.00001 0.00144
Au5 0.00017 0.00005 -0.00118
Au6 -0.00034 0.00005 0.00047
Au7 -0.00014 -0.00002 -0.00046
Au8 0.00065 0.00061 0.00226

O13 moved by -0.00637 -0.01358 0.00006; energy -240124.308061
O1 -0.00118 -0.03145 0.00237
O2 -0.00185 0.00082 -0.00172
O3 -0.00015 -0.00028 0.00054
O4 0.00013 -0.00030 0.00017
O5 -0.01175 0.00773 -0.00198
O6 0.00240 -0.00373 0.00298
O7 0.00000 0.00009 0.00040
O8 0.00015 0.00051 0.00000
O9 0.00872 0.00334 -0.00689
O10 0.00090 0.00260 0.00017
O11 0.00020 -0.00029 0.00051
O12 -0.00008 -0.00023 0.00014
O13 0.07588 0.18254 -0.01687
O14 -0.00280 -0.00553 0.00477
O15 -0.00001 -0.00004 0.00020
O16 -0.00006 0.00059 -0.00007
Na1 0.00520 -0.00897 0.00060
Na2 0.00003 0.00004 -0.00045
Na3 0.00081 -0.00085 -0.00204
Na4 -0.00013 0.00019 0.00013
Na5 -0.01591 -0.01897 0.00306
Na6 0.00000 0.00020 0.00002
Na7 -0.00006 0.00009 -0.00052
Na8 -0.00125 -0.00245 -0.00355
Cu1 0.00004 0.00151 -0.00037
Cu2 -0.00027 -0.00010 -0.00016
Cu3 -0.06873 -0.08268 0.00542
Cu4 0.00007 -0.00009 -0.00027
Cu5 0.00018 0.00148 -0.00219
Cu6 0.01030 -0.04330 0.00019
Cu7 -0.00011 0.00007 -0.00033
Cu8 0.00028 -0.00021 -0.00006
Ag1 0.00000 -0.00161 0.00163
Ag2 -0.00015 0.00017 0.00013
Ag3 -0.00100 0.00086 0.00456
Ag4 0.00003 -0.00024 0.00030
Ag5 0.00003 -0.00046 -0.00032
Ag6 -0.00004 -0.00108 0.00346
Ag7 0.00014 0.00027 -0.00005
Ag8 0.00077 0.00136 0.00709
Au1 0.00007 -0.00011 -0.00003
Au2 -0.00008 0.00023 0.00002
Au3 -0.00060 -0.00067 0.00064
Au4 0.00039 -0.00020 -0.00139
Au5 -0.00013 0.00041 0.00105
Au6 0.00037 -0.00007 -0.00003
Au7 -0.00006 -0.00037 0.00041
Au8 -0.00071 -0.00086 -0.00167

O13 moved by 0.00000 0.00015 0.01500; energy -240124.308750
O1 -0.00025 -0.00474 -0.00586
O2 0.00103 0.00677 0.00274
O3 -0.00023 -0.00011 0.00052
O4 -0.00027 -0.00035 0.00083
O5 0.00024 0.00226 -0.00608
O6 0.00528 -0.00651 0.00211
O7 -0.00001 -0.00004 0.00044
O8 -0.00016 0.00029 0.00059
O9 0.00000 -0.00640 -0.00955
O10 -0.00113 0.00677 0.00236
O11 0.00028 0.00002 0.00061
O12 0.00015 -0.00018 0.00024
O13 -0.00062 0.01621 -0.08699
O14 -0.00532 -0.00672 0.00227
O15 -0.00003 -0.00043 0.00071
O16 0.00030 0.00028 0.00074
Na1 0.00022 -0.00067 0.00331
Na2 -0.00001 -0.00002 -0.00041
Na3 0.00010 -0.00022 -0.00119
Na4 -0.00016 0.00017 -0.00016
Na5 -0.00004 -0.00037 0.00330
Na6 0.00003 0.00017 -0.00020
Na7 -0.00002 0.00005 -0.00046
Na8 -0.00002 0.00025 -0.00720
Cu1 0.00001 -0.00109 0.00057
Cu2 -0.00019 0.00010 -0.00007
Cu3 -0.00603 -0.00676 0.01505
Cu4 -0.00004 -0.00002 -0.00020
Cu5 0.00019 0.00018 0.00127
Cu6 0.00652 -0.00717 0.01555
Cu7 0.00003 0.00015 -0.00011
Cu8 0.00018 0.00000 0.00000
Ag1 -0.00015 -0.00071 -0.00007
Ag2 0.00011 -0.00021 -0.00008
Ag3 0.00011 0.00011 0.00097
Ag4 0.00010 -0.00007 -0.00025
Ag5 -0.00019 0.00007 -0.00012
Ag6 0.00014 0.00186 -0.00024
Ag7 -0.00012 -0.00024 -0.00023
Ag8 -0.00030 0.00768 0.06104
Au1 0.00043 0.00058 -0.00018
Au2 -0.00016 0.00034 -0.00071
Au3 0.00021 0.00015 0.00145
Au4 0.00060 -0.00058 0.00157
Au5 0.00012 -0.00013 -0.00040
Au6 -0.00022 -0.00001 0.00164
Au7 -0.00021 -0.00024 -0.00074
Au8 -0.00055 -0.00051 0.00163

O13 moved by 0.00000 -0.00015 -0.01500; energy -240124.308856
O1 0.00009 0.00436 0.00533
O2 0.00083 -0.00607 -0.00294
O3 0.00013 -0.00037 0.00003
O4 0.00041 -0.00012 -0.00021
O5 -0.00003 -0.00209 0.00580
O6 -0.00640 0.00607 -0.00306
O7 0.00023 0.00001 -0.00029
O8 0.00030 0.00029 -0.00002
O9 0.00004 0.00573 0.00905
O10 -0.00122 -0.00560 -0.00281
O11 -0.00008 -0.00061 -0.00014
O12 -0.00026 -0.00003 0.00010
O13 0.00047 -0.01735 0.08184
O14 0.00648 0.00621 -0.00276
O15 -0.00024 0.00041 -0.00094
O16 -0.00022 0.00035 -0.00014
Na1 -0.00030 0.00067 -0.00297
Na2 0.00005 0.00001 -0.00033
Na3 0.00000 -0.00039 0.00155
Na4 -0.00006 0.00023 0.00046
Na5 0.00005 0.00047 -0.00297
Na6 -0.00005 0.00021 0.00040
Na7 -0.00009 0.00005 -0.00041
Na8 -0.00008 -0.00016 0.00724
Cu1 0.00005 0.00162 -0.00008
Cu2 -0.00033 -0.00002 0.00001
Cu3 0.00659 0.00723 -0.01556
Cu4 0.00017 -0.00008 0.00042
Cu5 0.00017 -0.00069 -0.00146
Cu6 -0.00695 0.00746 -0.01586
Cu7 -0.00019 0.00009 0.00031
Cu8 0.00035 -0.00013 0.00008
Ag1 0.00007 0.00087 -0.00004
Ag2 -0.00013 0.00028 0.00004
Ag3 -0.00012 -0.00001 -0.00099
Ag4 -0.00004 -0.00027 0.00023
Ag5 0.00023 -0.00061 -0.00029
Ag6 -0.00002 -0.00183 0.00015
Ag7 0.00007 0.00046 -0.00003
Ag8 0.00033 -0.00715 -0.05572
Au1 -0.00031 -0.00044 0.00007
Au2 0.00008 0.00004 0.00058
Au3 -0.00022 -0.00017 -0.00101
Au4 -0.00052 0.00034 -0.00148
Au5 -0.00008 0.00057 0.00029
Au6 0.00026 -0.00002 -0.00116
Au7 0.00000 -0.00015 0.00069
Au8 0.00048 0.00026 -0.00101

O14 moved by 0.01500 0.00004 0.00000; energy -240124.307815
O1 0.00050 -0.00014 0.00038
O2 0.00124 -0.00084 -0.00082
O3 -0.00039 0.00264 -0.00235
O4 0.00008 -0.00037 0.00039
O5 0.00079 -0.00023 0.00007
O6 0.02438 0.00551 0.00002
O7 -0.00105 -0.00299 -0.00068
O8 0.00024 0.00047 0.00050
O9 0.00036 -0.00317 -0.00576
O10 -0.01016 -0.00827 -0.00059
O11 0.00345 0.00262 0.00708
O12 -0.00005 -0.00030 0.00041
O13 0.00037 0.00350 -0.00621
O14 -0.21302 0.01673 -0.00144
O15 0.00262 -0.00280 0.00583
O16 -0.00008 0.00050 0.00055
Na1 -0.00420 -0.00007 0.00318
Na2 0.00001 0.00000 -0.00049
Na3 0.01171 -0.01204 -0.00077
Na4 -0.00008 0.00027 -0.00268
Na5 0.00261 -0.00011 0.00292
Na6 0.00015 0.00029 -0.00281
Na7 -0.00003 0.00011 -0.00052
Na8 0.01136 0.01321 0.00102
Cu1 0.07470 0.05304 -0.00291
Cu2 -0.00026 0.00005 -0.00002
Cu3 -0.00008 0.00012 0.00292
Cu4 -0.00310 -0.00039 -0.00276
Cu5 0.09344 -0.06713 0.00321
Cu6 0.00025 0.00014 0.00314
Cu7 0.00389 -0.00006 -0.00187
Cu8 0.00028 -0.00017 -0.00053
Ag1 -0.00004 0.00009 -0.00014
Ag2 -0.00002 0.00004 -0.00003
Ag3 -0.00001 0.00010 0.00000
Ag4 0.00002 -0.00016 0.00005
Ag5 0.00001 -0.00030 -0.00023
Ag6 0.00005 -0.00017 0.00085
Ag7 -0.00002 0.00014 -0.00014
Ag8 0.00006 0.00011 0.00088
Au1 0.00008 0.00004 -0.00005
Au2 -0.00003 0.00017 0.00003
Au3 -0.00002 0.00000 0.00015
Au4 0.00000 -0.00013 -0.00012
Au5 0.00000 0.00025 0.00003
Au6 0.00004 0.00000 0.00016
Au7 -0.00010 -0.00020 0.00000
Au8 0.00002 -0.00015 0.00016

O14 moved by -0.01500 -0.00004 0.00000; energy -240124.307837
O1 -0.00066 -0.00034 -0.00082
O2 0.00123 0.00115 0.00080
O3 0.00021 -0.00308 0.00292
O4 0.00006 -0.00012 0.00017
O5 -0.00063 0.00027 -0.00025
O6 -0.02592 -0.00580 -0.00096
O7 0.00118 0.00293 0.00083
O8 -0.00008 0.00013 0.00003
O9 -0.00033 0.00287 0.00502
O10 0.00736 0.01028 0.00017
O11 -0.00317 -0.00317 -0.00658
O12 -0.00006 0.00008 -0.00009
O13 -0.00050 -0.00349 0.00569
O14 0.21563 -0.02601 0.00279
O15 -0.00279 0.00274 -0.00601
O16 0.00015 0.00015 0.00002
Na1 0.00407 0.00014 -0.00296
Na2 0.00004 -0.00001 -0.00024
Na3 -0.01100 0.01042 0.00097
Na4 -0.00014 0.00013 0.00300
Na5 -0.00255 0.00033 -0.00289
Na6 -0.00017 0.00009 0.00304
Na7 -0.00008 0.00000 -0.00034
Na8 -0.01197 -0.01406 -0.00071
Cu1 -0.06957 -0.04795 0.00278
Cu2 -0.00026 0.00003 -0.00002
Cu3 0.00015 -0.00010 -0.00326
Cu4 0.00321 0.00030 0.00297
Cu5 -0.09942 0.07220 -0.00411
Cu6 -0.00016 -0.00035 -0.00325
Cu7 -0.00403 0.00028 0.00189
Cu8 0.00025 0.00003 0.00061
Ag1 -0.00004 0.00005 0.00012
Ag2 0.00000 0.00001 0.00001
Ag3 0.00000 0.00001 0.00004
Ag4 0.00004 -0.00018 -0.00006
Ag5 0.00002 -0.00025 -0.00016
Ag6 0.00007 0.00021 -0.00083
Ag7 -0.00004 0.00008 -0.00010
Ag8 -0.00002 -0.00010 -0.00095
Au1 0.00005 0.00012 -0.00002
Au2 -0.00005 0.00020 -0.00014
Au3 0.00001 -0.00001 0.00025
Au4 0.00007 -0.00011 0.00014
Au5 0.00004 0.00021 -0.00014
Au6 0.00000 -0.00001 0.00028
Au7 -0.00011 -0.00019 -0.00004
Au8 -0.00008 -0.00011 0.00041

O14 moved by 0.00637 0.01358 -0.00006; energy -240124.307762
O1 0.00002 -0.00178 0.00025
O2 0.00190 0.02507 -0.00357
O3 -0.00278 0.00277 -0.00104
O4 0.00008 -0.00032 0.00055
O5 -0.00131 0.00419 -0.00583
O6 0.00516 -0.01726 0.00273
O7 -0.00504 -0.00300 0.00538
O8 0.00014 0.00043 0.00062
O9 0.00033 -0.00298 -0.00250
O10 -0.01304 -0.01430 -0.00173
O11 0.00411 0.00280 0.00298
O12 -0.00006 -0.00026 0.00051
O13 0.00180 0.00590 -0.00860
O14 -0.07329 -0.20690 0.01648
O15 0.00563 -0.00260 0.00824
O16 -0.00002 0.00056 0.00093
Na1 -0.00194 0.00101 0.00410
Na2 0.00005 0.00008 -0.00055
Na3 -0.00333 0.00598 -0.00007
Na4 -0.00001 -0.00028 -0.00318
Na5 0.00115 0.00233 0.00388
Na6 -0.00002 -0.00045 -0.00252
Na7 -0.00008 0.00015 -0.00059
Na8 0.01292 0.01677 0.00074
Cu1 0.08168 0.10425 -0.00598
Cu2 -0.00026 -0.00005 -0.00057
Cu3 0.00001 -0.00124 0.00282
Cu4 -0.00135 0.00129 -0.00238
Cu5 -0.01461 0.07845 -0.00600
Cu6 0.00009 -0.00212 0.00297
Cu7 0.00175 0.00160 -0.00947
Cu8 0.00028 -0.00020 -0.00079
Ag1 -0.00003 0.00007 -0.00010
Ag2 -0.00001 0.00006 -0.00005
Ag3 -0.00004 0.00016 0.00088
Ag4 0.00002 -0.00017 0.00008
Ag5 0.00002 -0.00032 -0.00025
Ag6 0.00004 -0.00004 0.00036
Ag7 -0.00003 0.00016 -0.00018
Ag8 0.00007 0.00014 0.00121
Au1 0.00006 0.00000 -0.00009
Au2 -0.00003 0.00018 0.00003
Au3 -0.00001 0.00002 0.00012
Au4 0.00001 -0.00012 -0.00016
Au5 0.00000 0.00024 0.00003
Au6 0.00003 0.00001 0.00012
Au7 -0.00009 -0.00019 0.00003
Au8 -0.00001 -0.00011 0.00013

O14 moved by -0.00637 -0.01358 0.00006; energy -240124.307885
O1 -0.00020 0.00130 -0.00061
O2 0.00016 -0.02357 0.00339
O3 0.00263 -0.00325 0.00157
O4 0.00006 -0.00015 0.00000
O5 0.00151 -0.00417 0.00572
O6 -0.00624 0.01601 -0.00356
O7 0.00524 0.00298 -0.00535
O8 0.00001 0.00016 -0.00011
O9 -0.00028 0.00268 0.00181
O10 0.01081 0.01552 0.00140
O11 -0.00384 -0.00339 -0.00251
O12 -0.00006 0.00006 -0.00022
O13 -0.00198 -0.00595 0.00824
O14 0.06927 0.20069 -0.01536
O15 -0.00590 0.00255 -0.00862
O16 0.00010 0.00007 -0.00038
Na1 0.00184 -0.00093 -0.00395
Na2 0.00000 -0.00009 -0.00016
Na3 0.00373 -0.00683 0.00032
Na4 -0.00021 0.00068 0.00352
Na5 -0.00109 -0.00214 -0.00395
Na6 0.00001 0.00085 0.00283
Na7 -0.00003 -0.00005 -0.00025
Na8 -0.01459 -0.01859 -0.00052
Cu1 -0.07455 -0.09633 0.00548
Cu2 -0.00026 0.00013 0.00055
Cu3 0.00006 0.00127 -0.00314
Cu4 0.00148 -0.00139 0.00273
Cu5 0.01398 -0.07839 0.00563
Cu6 -0.00001 0.00193 -0.00317
Cu7 -0.00193 -0.00143 0.00968
Cu8 0.00025 0.00007 0.00090
Ag1 -0.00005 0.00008 0.00004
Ag2 0.00000 0.00000 0.00003
Ag3 0.00003 -0.00006 -0.00087
Ag4 0.00004 -0.00018 -0.00010
Ag5 0.00002 -0.00023 -0.00014
Ag6 0.00008 0.00007 -0.00037
Ag7 -0.00003 0.00005 -0.00006
Ag8 -0.00003 -0.00014 -0.00133
Au1 0.00006 0.00015 0.00001
Au2 -0.00005 0.00020 -0.00015
Au3 0.00000 -0.00002 0.00029
Au4 0.00006 -0.00011 0.00019
Au5 0.00003 0.00021 -0.00014
Au6 0.00000 -0.00001 0.00033
Au7 -0.00012 -0.00020 -0.00007
Au8 -0.00006 -0.00014 0.00044

O14 moved by 0.00000 0.00015 0.01500; energy -240124.308819
O1 0.00198 0.00439 0.00332
O2 0.00140 -0.00108 -0.00599
O3 -0.00701 -0.00037 0.00627
O4 0.00008 -0.00060 0.00058
O5 0.00185 -0.00435 0.00204
O6 -0.00080 0.00271 -0.00283
O7 -0.00526 0.00063 0.00296
O8 0.00009 0.00076 0.00065
O9 -0.00212 0.00467 0.00340
O10 -0.00082 0.00141 -0.01510
O11 0.00690 -0.00034 0.00629
O12 -0.00007 -0.00063 0.00057
O13 -0.00190 -0.00466 0.00225
O14 -0.00154 0.01636 -0.08688
O15 0.00547 0.00090 0.00323
O16 0.00004 0.00089 0.00121
Na1 0.00023 0.00023 -0.00198
Na2 0.00004 0.00015 -0.00087
Na3 -0.00169 0.00155 0.00190
Na4 -0.00015 0.00080 0.00005
Na5 0.00035 -0.00225 0.04004
Na6 0.00002 0.00044 0.00041
Na7 -0.00006 0.00021 -0.00091
Na8 0.00179 0.00220 0.00198
Cu1 -0.00852 -0.00881 0.02100
Cu2 -0.00019 -0.00012 -0.00043
Cu3 0.00007 -0.00152 -0.00024
Cu4 -0.00005 -0.00071 0.00053
Cu5 0.00950 -0.01140 0.02600
Cu6 0.00002 0.00017 0.00061
Cu7 0.00013 -0.00144 -0.00750
Cu8 0.00019 -0.00023 -0.00043
Ag1 -0.00004 0.00019 -0.00068
Ag2 -0.00001 0.00003 -0.00003
Ag3 -0.00001 -0.00001 -0.00039
Ag4 0.00003 -0.00019 -0.00004
Ag5 0.00002 -0.00028 -0.00021
Ag6 0.00007 0.00011 -0.00071
Ag7 -0.00003 0.00009 -0.00020
Ag8 0.00002 -0.00005 -0.00050
Au1 0.00007 0.00011 -0.00006
Au2 -0.00005 0.00020 -0.00011
Au3 0.00000 -0.00001 0.00027
Au4 0.00004 -0.00012 0.00006
Au5 0.00003 0.00023 -0.00009
Au6 0.00002 0.00001 0.00031
Au7 -0.00010 -0.00021 -0.00004
Au8 -0.00004 -0.00011 0.00031

O14 moved by 0.00000 -0.00015 -0.01500; energy -240124.308779
O1 -0.00209 -0.00482 -0.00374
O2 0.00050 0.00170 0.00592
O3 0.00702 0.00002 -0.00584
O4 0.00007 0.00012 -0.00003
O5 -0.00164 0.00436 -0.00225
O6 -0.00022 -0.00312 0.00193
O7 0.00550 -0.00076 -0.00283
O8 0.00006 -0.00017 -0.00013
O9 0.00210 -0.00490 -0.00408
O10 -0.00155 0.00019 0.01479
O11 -0.00681 -0.00012 -0.00597
O12 -0.00005 0.00042 -0.00027
O13 0.00171 0.00462 -0.00276
O14 0.00236 -0.01545 0.08308
O15 -0.00576 -0.00104 -0.00348
O16 0.00004 -0.00026 -0.00067
Na1 -0.00035 -0.00015 0.00224
Na2 0.00001 -0.00016 0.00016
Na3 0.00174 -0.00209 -0.00158
Na4 -0.00007 -0.00043 0.00023
Na5 -0.00025 0.00213 -0.03643
Na6 -0.00004 -0.00006 -0.00022
Na7 -0.00004 -0.00011 0.00008
Na8 -0.00183 -0.00201 -0.00156
Cu1 0.00793 0.00863 -0.02044
Cu2 -0.00033 0.00021 0.00039
Cu3 0.00000 0.00151 -0.00004
Cu4 0.00018 0.00064 -0.00037
Cu5 -0.00833 0.00990 -0.02604
Cu6 0.00006 -0.00036 -0.00066
Cu7 -0.00029 0.00170 0.00757
Cu8 0.00034 0.00010 0.00053
Ag1 -0.00003 -0.00004 0.00065
Ag2 -0.00001 0.00003 0.00001
Ag3 -0.00001 0.00011 0.00042
Ag4 0.00003 -0.00016 0.00003
Ag5 0.00002 -0.00027 -0.00018
Ag6 0.00004 -0.00008 0.00071
Ag7 -0.00003 0.00012 -0.00004
Ag8 0.00002 0.00006 0.00041
Au1 0.00006 0.00004 -0.00001
Au2 -0.00003 0.00017 0.00000
Au3 0.00000 0.00000 0.00013
Au4 0.00003 -0.00011 -0.00004
Au5 0.00001 0.00022 -0.00002
Au6 0.00002 -0.00002 0.00013
Au7 -0.00011 -0.00018 0.00000
Au8 -0.00003 -0.00015 0.00026

O15 moved by 0.01500 0.00004 0.00000; energy -240124.307804
O1 -0.00007 -0.00009 -0.00001
O2 0.00416 0.00060 0.00068
O3 -0.00925 0.00922 0.00006
O4 0.00071 0.00262 0.00042
O5 0.00020 -0.00015 0.00009
O6 -0.00143 -0.00049 -0.00123
O7 0.02488 -0.00624 -0.00044
O8 0.00105 -0.00242 0.00134
O9 0.00001 0.00002 -0.00010
O10 -0.00237 -0.00440 0.00460
O11 -0.00007 0.00080 0.00057
O12 0.00053 0.00173 -0.00597
O13 -0.00019 -0.00010 -0.00017
O14 0.00321 0.00482 0.00536
O15 -0.21763 -0.02262 0.00278
O16 0.00081 -0.00134 -0.00511
Na1 -0.00009 0.00009 0.00008
Na2 0.00020 -0.00010 0.00321
Na3 -0.00262 -0.00020 -0.00244
Na4 0.01179 0.01175 -0.00047
Na5 0.00005 0.00012 0.00003
Na6 0.01355 -0.01602 -0.00041
Na7 0.00006 0.00009 0.00293
Na8 0.00356 0.00023 -0.00188
Cu1 -0.00005 -0.00028 -0.00311
Cu2 -0.00237 0.00009 0.00288
Cu3 0.00002 -0.00005 -0.00020
Cu4 0.07075 -0.04795 0.00383
Cu5 0.00016 -0.00059 -0.00328
Cu6 0.00006 -0.00014 -0.00046
Cu7 0.09704 0.07123 -0.00625
Cu8 0.00310 -0.00017 0.00208
Ag1 -0.00004 0.00011 -0.00003
Ag2 0.00004 0.00003 -0.00045
Ag3 -0.00002 0.00003 0.00000
Ag4 0.00004 -0.00018 -0.00002
Ag5 0.00004 -0.00023 0.00052
Ag6 0.00006 0.00002 -0.00002
Ag7 0.00001 0.00004 0.00050
Ag8 0.00003 -0.00001 -0.00005
Au1 0.00011 0.00013 -0.00043
Au2 -0.00005 0.00018 -0.00012
Au3 0.00000 0.00000 0.00019
Au4 0.00004 -0.00010 0.00004
Au5 0.00005 0.00024 -0.00012
Au6 0.00000 0.00002 0.00026
Au7 -0.00009 -0.00019 -0.00003
Au8 -0.00004 -0.00016 0.00034

O15 moved by -0.01500 -0.00004 0.00000; energy -240124.307808
O1 -0.00008 -0.00035 -0.00048
O2 -0.00225 0.00023 -0.00078
O3 0.00959 -0.00891 0.00051
O4 -0.00054 -0.00310 0.00014
O5 -0.00001 0.00015 -0.00032
O6 0.00042 -0.00006 0.00037
O7 -0.02418 0.00642 0.00059
O8 -0.00087 0.00301 -0.00082
O9 0.00000 -0.00027 -0.00067
O10 -0.00004 0.00573 -0.00496
O11 -0.00031 -0.00186 -0.00006
O12 -0.00068 -0.00193 0.00631
O13 0.00002 0.00006 -0.00038
O14 -0.00216 -0.00545 -0.00578
O15 0.21598 0.01409 -0.00228
O16 -0.00076 0.00197 0.00569
Na1 -0.00004 -0.00002 0.00019
Na2 -0.00015 0.00008 -0.00390
Na3 0.00272 -0.00040 0.00270
Na4 -0.01267 -0.01244 0.00073
Na5 0.00000 0.00005 0.00023
Na6 -0.01299 0.01535 0.00054
Na7 -0.00018 0.00003 -0.00374
Na8 -0.00366 -0.00011 0.00228
Cu1 0.00011 0.00074 0.00348
Cu2 0.00185 0.00000 -0.00292
Cu3 0.00004 0.00006 -0.00006
Cu4 -0.07568 0.05245 -0.00387
Cu5 0.00019 0.00008 0.00300
Cu6 0.00002 -0.00005 0.00040
Cu7 -0.09098 -0.06544 0.00614
Cu8 -0.00256 0.00003 -0.00217
Ag1 -0.00003 0.00003 0.00002
Ag2 -0.00005 0.00002 0.00043
Ag3 0.00000 0.00008 0.00006
Ag4 0.00002 -0.00016 0.00001
Ag5 -0.00001 -0.00031 -0.00091
Ag6 0.00006 0.00001 0.00005
Ag7 -0.00007 0.00017 -0.00074
Ag8 0.00001 0.00003 -0.00001
Au1 0.00002 0.00002 0.00036
Au2 -0.00003 0.00019 0.00002
Au3 -0.00001 -0.00001 0.00020
Au4 0.00003 -0.00013 -0.00002
Au5 -0.00001 0.00022 0.00001
Au6 0.00003 -0.00003 0.00017
Au7 -0.00012 -0.00020 0.00000
Au8 -0.00003 -0.00010 0.00022

O15 moved by 0.00637 0.01358 -0.00006; energy -240124.307534
O1 -0.00008 -0.00021 -0.00035
O2 0.00243 0.00576 -0.00420
O3 0.00466 -0.00674 0.00080
O4 0.00161 -0.00062 0.00554
O5 0.00015 0.00002 -0.00028
O6 0.00159 -0.00192 0.00017
O7 0.01645 -0.02192 0.00081
O8 0.00078 0.00070 0.00115
O9 0.00002 -0.00013 -0.00063
O10 -0.00201 0.00428 -0.00260
O11 -0.00084 0.02494 -0.00114
O12 -0.00167 -0.00072 0.00392
O13 -0.00014 -0.00003 -0.00061
O14 -0.00084 0.00047 0.00305
O15 -0.11239 -0.22852 0.01232
O16 0.00007 0.00126 -0.00160
Na1 -0.00009 0.00005 0.00022
Na2 0.00027 -0.00138 -0.00107
Na3 -0.00104 0.00038 0.00110
Na4 0.01341 0.01644 -0.00023
Na5 0.00005 0.00009 0.00020
Na6 -0.00482 0.00733 0.00003
Na7 -0.00013 -0.00067 -0.00152
Na8 0.00150 0.00298 0.00390
Cu1 0.00009 -0.00196 0.00089
Cu2 -0.00106 0.00137 -0.00042
Cu3 0.00003 0.00002 0.00034
Cu4 -0.01767 0.05807 -0.00289
Cu5 0.00014 -0.00200 -0.00036
Cu6 0.00004 -0.00008 0.00026
Cu7 0.09801 0.14115 -0.00828
Cu8 0.00130 0.00169 -0.00799
Ag1 -0.00004 0.00004 0.00000
Ag2 0.00003 0.00007 0.00002
Ag3 -0.00003 0.00009 0.00007
Ag4 0.00003 -0.00018 0.00003
Ag5 0.00001 -0.00026 -0.00060
Ag6 0.00006 0.00000 0.00005
Ag7 -0.00003 0.00012 0.00034
Ag8 0.00004 0.00003 0.00002
Au1 0.00014 0.00001 -0.00117
Au2 -0.00002 0.00016 0.00004
Au3 0.00000 -0.00001 0.00012
Au4 0.00005 -0.00010 0.00002
Au5 0.00001 0.00023 0.00010
Au6 0.00001 0.00000 0.00017
Au7 -0.00009 -0.00016 -0.00005
Au8 -0.00005 -0.00014 0.00030

O15 moved by -0.00637 -0.01358 0.00006; energy -240124.307600
O1 -0.00007 -0.00023 -0.00014
O2 -0.00053 -0.00502 0.00417
O3 -0.00436 0.00638 -0.00024
O4 -0.00148 0.00014 -0.00507
O5 0.00005 -0.00002 0.00005
O6 -0.00262 0.00139 -0.00106
O7 -0.01601 0.02116 -0.00061
O8 -0.00059 -0.00013 -0.00060
O9 -0.00001 -0.00012 -0.00013
O10 -0.00039 -0.00302 0.00230
O11 0.00097 -0.02463 0.00156
O12 0.00155 0.00054 -0.00365
O13 -0.00003 -0.00001 0.00007
O14 0.00193 -0.00103 -0.00343
O15 0.10412 0.22043 -0.01174
O16 -0.00003 -0.00065 0.00214
Na1 -0.00004 0.00002 0.00004
Na2 -0.00022 0.00138 0.00043
Na3 0.00115 -0.00098 -0.00088
Na4 -0.01532 -0.01788 0.00050
Na5 0.00000 0.00008 0.00006
Na6 0.00520 -0.00720 0.00013
Na7 0.00003 0.00080 0.00069
Na8 -0.00160 -0.00289 -0.00356
Cu1 -0.00003 0.00246 -0.00058
Cu2 0.00055 -0.00130 0.00046
Cu3 0.00003 -0.00001 -0.00061
Cu4 0.01746 -0.05767 0.00303
Cu5 0.00023 0.00152 0.00014
Cu6 0.00004 -0.00011 -0.00032
Cu7 -0.08909 -0.13138 0.00784
Cu8 -0.00079 -0.00189 0.00802
Ag1 -0.00004 0.00009 -0.00001
Ag2 -0.00004 -0.00001 -0.00004
Ag3 0.00002 0.00002 0.00000
Ag4 0.00003 -0.00016 -0.00004
Ag5 0.00002 -0.00028 0.00021
Ag6 0.00006 0.00003 -0.00002
Ag7 -0.00004 0.00009 -0.00058
Ag8 0.00000 -0.00001 -0.00008
Au1 -0.00001 0.00014 0.00112
Au2 -0.00006 0.00021 -0.00015
Au3 -0.00001 0.00001 0.00027
Au4 0.00002 -0.00013 0.00000
Au5 0.00003 0.00023 -0.00021
Au6 0.00002 -0.00001 0.00027
Au7 -0.00012 -0.00023 0.00001
Au8 -0.00002 -0.00012 0.00027

O15 moved by 0.00000 0.00015 0.01500; energy -240124.309083
O1 -0.00006 0.00009 0.00011
O2 0.00165 -0.00448 0.00131
O3 0.00055 -0.00219 -0.01424
O4 0.00200 -0.00047 0.00272
O5 0.00009 -0.00036 0.00017
O6 -0.00643 0.00634 0.00296
O7 0.00054 0.00099 -0.00203
O8 0.00292 0.00058 0.00467
O9 0.00000 0.00019 -0.00003
O10 -0.00159 -0.00486 0.00150
O11 -0.00088 -0.00381 -0.00539
O12 -0.00284 0.00038 0.00376
O13 -0.00008 -0.00037 0.00057
O14 0.00644 0.00628 0.00310
O15 0.00230 0.01014 -0.04695
O16 -0.00307 0.00050 0.00488
Na1 -0.00001 0.00000 -0.00024
Na2 0.00001 -0.00011 -0.00060
Na3 -0.00019 -0.00010 -0.00152
Na4 0.00054 0.00108 0.00174
Na5 -0.00002 0.00005 -0.00025
Na6 -0.00119 0.00178 0.00157
Na7 -0.00004 0.00119 -0.00104
Na8 0.00000 0.00033 0.00865
Cu1 0.00011 0.00048 0.00153
Cu2 -0.00016 -0.00033 0.00011
Cu3 0.00013 0.00004 -0.00040
Cu4 0.00324 -0.00393 0.02034
Cu5 -0.00009 -0.00203 0.00014
Cu6 -0.00006 -0.00006 -0.00031
Cu7 -0.00432 -0.00590 0.02635
Cu8 0.00040 -0.00146 -0.01200
Ag1 -0.00004 0.00009 -0.00006
Ag2 0.00008 0.00012 -0.00040
Ag3 -0.00002 0.00005 0.00001
Ag4 0.00003 -0.00017 0.00000
Ag5 0.00003 -0.00031 -0.00047
Ag6 0.00006 0.00001 -0.00002
Ag7 -0.00012 0.00018 -0.00054
Ag8 0.00003 0.00001 -0.00015
Au1 0.00013 0.00002 -0.00026
Au2 -0.00003 0.00017 0.00011
Au3 0.00002 -0.00001 0.00018
Au4 0.00005 -0.00012 0.00000
Au5 0.00000 0.00027 0.00011
Au6 0.00000 -0.00001 0.00017
Au7 -0.00009 -0.00018 -0.00012
Au8 -0.00004 -0.00012 0.00026

O15 moved by 0.00000 -0.00015 -0.01500; energy -240124.309098
O1 -0.00008 -0.00052 -0.00058
O2 0.00022 0.00530 -0.00142
O3 -0.00072 0.00211 0.01476
O4 -0.00189 -0.00004 -0.00220
O5 0.00010 0.00035 -0.00039
O6 0.00533 -0.00681 -0.00382
O7 -0.00039 -0.00097 0.00219
O8 -0.00284 0.00005 -0.00426
O9 0.00001 -0.00043 -0.00072
O10 -0.00076 0.00614 -0.00186
O11 0.00111 0.00311 0.00595
O12 0.00277 -0.00064 -0.00349
O13 -0.00009 0.00031 -0.00108
O14 -0.00530 -0.00682 -0.00349
O15 -0.00234 -0.00899 0.04514
O16 0.00324 0.00019 -0.00446
Na1 -0.00011 0.00007 0.00049
Na2 0.00004 0.00010 -0.00013
Na3 0.00028 -0.00049 0.00179
Na4 -0.00070 -0.00064 -0.00146
Na5 0.00007 0.00013 0.00048
Na6 0.00110 -0.00130 -0.00136
Na7 -0.00007 -0.00112 0.00020
Na8 -0.00011 -0.00031 -0.00689
Cu1 -0.00005 0.00001 -0.00107
Cu2 -0.00037 0.00043 -0.00017
Cu3 -0.00006 -0.00003 0.00012
Cu4 -0.00241 0.00313 -0.02000
Cu5 0.00045 0.00148 -0.00038
Cu6 0.00013 -0.00013 0.00024
Cu7 0.00336 0.00515 -0.02600
Cu8 0.00013 0.00137 0.01216
Ag1 -0.00004 0.00005 0.00005
Ag2 -0.00010 -0.00006 0.00039
Ag3 0.00000 0.00006 0.00005
Ag4 0.00003 -0.00018 -0.00001
Ag5 0.00000 -0.00023 0.00009
Ag6 0.00006 0.00002 0.00005
Ag7 0.00006 0.00003 0.00032
Ag8 0.00002 0.00000 0.00009
Au1 -0.00001 0.00014 0.00019
Au2 -0.00005 0.00020 -0.00022
Au3 -0.00002 0.00000 0.00022
Au4 0.00002 -0.00011 0.00002
Au5 0.00003 0.00019 -0.00022
Au6 0.00004 0.00000 0.00027
Au7 -0.00012 -0.00021 0.00009
Au8 -0.00002 -0.00014 0.00031

O16 moved by 0.01500 0.00004 0.00000; energy -240124.308032
O1 -0.00012 -0.00023 -0.00033
O2 0.00094 0.00042 -0.00006
O3 0.00009 -0.00030 0.00223
O4 -0.01652 -0.00028 0.00055
O5 0.00014 0.00001 -0.00024
O6 -0.00034 -0.00026 -0.00046
O7 0.00068 0.00018 0.00305
O8 0.03217 -0.00005 0.00048
O9 0.00006 -0.00032 -0.00009
O10 -0.00118 0.00065 -0.00020
O11 0.00055 0.00002 -0.00200
O12 -0.00109 0.00048 0.00016
O13 -0.00013 0.00011 -0.00002
O14 0.00042 -0.00031 -0.00023
O15 0.00076 -0.00047 -0.00336
O16 -0.18399 0.00510 -0.00101
Na1 -0.00011 0.00003 0.00012
Na2 0.01506 0.01485 0.00458
Na3 0.00005 -0.00029 0.00010
Na4 -0.00010 0.00019 0.00021
Na5 0.00008 0.00009 0.00012
Na6 0.00005 0.00019 0.00019
Na7 0.01503 -0.01445 -0.00499
Na8 -0.00004 0.00004 0.00026
Cu1 0.00003 0.00020 0.00008
Cu2 0.07101 -0.04978 0.00133
Cu3 0.00002 0.00002 -0.00016
Cu4 -0.00190 -0.00004 0.00017
Cu5 0.00018 -0.00022 0.00004
Cu6 0.00006 -0.00008 -0.00004
Cu7 0.00238 0.00013 0.00021
Cu8 0.06540 0.04455 -0.00042
Ag1 -0.00004 0.00007 -0.00008
Ag2 0.00141 0.00017 -0.00024
Ag3 -0.00006 0.00031 -0.00010
Ag4 0.00029 -0.00067 -0.00056
Ag5 0.00005 -0.00027 -0.00043
Ag6 0.00003 0.00005 -0.00003
Ag7 -0.00316 -0.00059 0.00029
Ag8 0.00004 -0.00027 -0.00006
Au1 0.00026 0.00016 -0.00030
Au2 0.00059 0.00128 -0.00114
Au3 0.00002 0.00002 0.00031
Au4 -0.00040 -0.00008 0.00009
Au5 0.00056 -0.00079 0.00072
Au6 0.00020 -0.00005 0.00018
Au7 0.00025 0.00055 0.00078
Au8 0.00028 -0.00010 0.00028

O16 moved by -0.01500 -0.00004 0.00000; energy -240124.308083
O1 -0.00003 -0.00022 -0.00016
O2 0.00093 0.00040 -0.00008
O3 -0.00041 0.00008 -0.00189
O4 0.01660 0.00023 0.00067
O5 0.00005 -0.00001 -0.00003
O6 -0.00070 -0.00025 -0.00044
O7 -0.00069 -0.00048 -0.00308
O8 -0.03209 -0.00050 0.00061
O9 -0.00004 0.00004 -0.00067
O10 -0.00118 0.00063 -0.00021
O11 -0.00013 -0.00034 0.00226
O12 0.00104 0.00102 0.00034
O13 -0.00003 -0.00016 -0.00053
O14 0.00065 -0.00029 -0.00023
O15 -0.00080 0.00017 0.00295
O16 0.18409 0.00063 -0.00057
Na1 -0.00001 0.00003 0.00016
Na2 -0.01440 -0.01382 -0.00486
Na3 0.00004 -0.00031 0.00020
Na4 -0.00011 0.00019 0.00024
Na5 -0.00002 0.00008 0.00015
Na6 -0.00008 0.00019 0.00021
Na7 -0.01576 0.01563 0.00458
Na8 -0.00006 0.00006 0.00014
Cu1 0.00003 0.00030 0.00038
Cu2 -0.06722 0.04587 -0.00068
Cu3 0.00004 0.00000 -0.00008
Cu4 0.00203 -0.00004 0.00022
Cu5 0.00018 -0.00029 -0.00023
Cu6 0.00002 -0.00010 0.00001
Cu7 -0.00254 0.00013 0.00020
Cu8 -0.06911 -0.04860 0.00124
Ag1 -0.00003 0.00005 0.00006
Ag2 -0.00144 -0.00002 -0.00036
Ag3 0.00003 -0.00020 0.00022
Ag4 -0.00025 0.00031 0.00059
Ag5 0.00000 -0.00037 -0.00059
Ag6 0.00007 0.00000 0.00006
Ag7 0.00312 0.00071 -0.00036
Ag8 0.00002 0.00029 0.00004
Au1 -0.00017 -0.00021 -0.00045
Au2 -0.00064 -0.00089 0.00116
Au3 -0.00003 0.00002 0.00003
Au4 0.00047 -0.00020 -0.00013
Au5 -0.00055 0.00128 -0.00070
Au6 -0.00015 0.00009 0.00020
Au7 -0.00044 -0.00096 -0.00075
Au8 -0.00034 -0.00021 0.00020

O16 moved by 0.00637 0.01358 -0.00006; energy -240124.308000
O1 -0.00011 0.00008 -0.00061
O2 0.00108 0.00036 0.00027
O3 0.00297 -0.00209 0.00593
O4 -0.00684 -0.00660 -0.00963
O5 0.00022 -0.00016 -0.00014
O6 -0.00060 -0.00023 -0.00008
O7 0.00187 0.00168 0.00143
O8 0.01421 -0.00572 -0.00090
O9 0.00003 0.00025 -0.00057
O10 -0.00131 0.00069 0.00022
O11 -0.00275 -0.00207 0.00418
O12 -0.00058 0.02871 -0.00448
O13 -0.00020 -0.00019 -0.00020
O14 0.00065 -0.00012 0.00030
O15 -0.00123 0.00146 -0.00136
O16 -0.07377 -0.17273 0.00463
Na1 -0.00008 0.00010 0.00003
Na2 0.01960 0.02234 0.00512
Na3 0.00003 -0.00025 -0.00005
Na4 -0.00010 -0.00032 -0.00177
Na5 0.00004 0.00015 0.00005
Na6 0.00002 -0.00024 -0.00143
Na7 -0.00682 0.00967 0.00092
Na8 -0.00003 0.00008 0.00007
Cu1 0.00003 0.00013 -0.00040
Cu2 -0.01199 0.04264 -0.00447
Cu3 0.00002 -0.00013 -0.00029
Cu4 -0.00080 0.00096 -0.00232
Cu5 0.00016 -0.00036 -0.00054
Cu6 0.00007 -0.00025 -0.00021
Cu7 0.00099 0.00175 -0.00466
Cu8 0.06515 0.07869 -0.00489
Ag1 -0.00032 0.00018 0.00023
Ag2 0.00063 -0.00070 0.00541
Ag3 0.00013 0.00014 -0.00021
Ag4 -0.00001 -0.00005 -0.00014
Ag5 -0.00001 0.00150 0.00333
Ag6 0.00035 -0.00022 0.00019
Ag7 -0.00196 -0.00322 0.00200
Ag8 -0.00018 -0.00009 -0.00010
Au1 0.00035 0.00279 0.00572
Au2 0.00055 0.00085 -0.00253
Au3 0.00011 -0.00036 0.00115
Au4 -0.00011 0.00016 0.00070
Au5 -0.00013 -0.00001 -0.00159
Au6 -0.00002 -0.00023 0.00005
Au7 0.00060 0.00068 0.00042
Au8 0.00002 0.00032 0.00124

O16 moved by -0.00637 -0.01358 0.00006; energy -240124.308019
O1 -0.00004 -0.00052 0.00011
O2 0.00081 0.00043 -0.00039
O3 -0.00317 0.00171 -0.00538
O4 0.00767 0.00649 0.01041
O5 -0.00002 0.00016 -0.00011
O6 -0.00046 -0.00026 -0.00079
O7 -0.00176 -0.00181 -0.00131
O8 -0.01298 0.00605 0.00158
O9 -0.00002 -0.00051 -0.00020
O10 -0.00107 0.00057 -0.00059
O11 0.00304 0.00159 -0.00374
O12 -0.00027 -0.02932 0.00502
O13 0.00003 0.00014 -0.00036
O14 0.00044 -0.00045 -0.00073
O15 0.00107 -0.00159 0.00112
O16 0.07777 0.17841 -0.00683
Na1 -0.00005 -0.00002 0.00025
Na2 -0.01774 -0.02036 -0.00514
Na3 0.00007 -0.00034 0.00033
Na4 -0.00011 0.00071 0.00206
Na5 0.00002 0.00002 0.00021
Na6 -0.00005 0.00062 0.00166
Na7 0.00640 -0.00949 -0.00168
Na8 -0.00007 0.00003 0.00031
Cu1 0.00003 0.00037 0.00083
Cu2 0.01190 -0.04267 0.00470
Cu3 0.00005 0.00015 0.00003
Cu4 0.00092 -0.00105 0.00253
Cu5 0.00020 -0.00016 0.00032
Cu6 0.00000 0.00006 0.00017
Cu7 -0.00113 -0.00148 0.00489
Cu8 -0.07134 -0.08525 0.00586
Ag1 0.00024 -0.00005 -0.00023
Ag2 -0.00070 0.00079 -0.00555
Ag3 -0.00014 -0.00003 0.00029
Ag4 0.00006 -0.00030 0.00016
Ag5 0.00007 -0.00210 -0.00391
Ag6 -0.00024 0.00027 -0.00015
Ag7 0.00181 0.00327 -0.00166
Ag8 0.00022 0.00010 0.00006
Au1 -0.00025 -0.00273 -0.00592
Au2 -0.00061 -0.00046 0.00246
Au3 -0.00012 0.00037 -0.00076
Au4 0.00019 -0.00041 -0.00070
Au5 0.00013 0.00050 0.00150
Au6 0.00005 0.00023 0.00035
Au7 -0.00078 -0.00106 -0.00040
Au8 -0.00010 -0.00059 -0.00070

O16 moved by 0.00000 0.00015 0.01500; energy -240124.308616
O1 -0.00012 -0.00050 0.00024
O2 0.00121 0.00000 0.00025
O3 0.00542 0.00020 0.00393
O4 0.00018 0.00923 -0.00612
O5 -0.00009 0.00027 0.00012
O6 -0.00081 0.00007 -0.00010
O7 0.00543 0.00055 0.00457
O8 -0.00014 -0.00124 -0.00436
O9 0.00008 -0.00060 0.00010
O10 -0.00144 0.00049 0.00029
O11 -0.00549 0.00011 0.00399
O12 0.00010 -0.00168 -0.00525
O13 0.00008 0.00029 0.00015
O14 0.00082 0.00034 0.00074
O15 -0.00559 0.00047 0.00465
O16 -0.00013 0.00344 -0.10887
Na1 -0.00008 0.00001 0.00008
Na2 0.00258 0.00354 0.00303
Na3 0.00004 -0.00020 -0.00030
Na4 -0.00010 0.00012 0.00065
Na5 0.00005 0.00007 0.00002
Na6 -0.00002 0.00064 0.00057
Na7 -0.00269 0.00371 0.00284
Na8 -0.00005 0.00015 -0.00025
Cu1 -0.00004 0.00007 -0.00028
Cu2 -0.00027 -0.00155 0.01257
Cu3 0.00001 0.00003 -0.00005
Cu4 0.00005 -0.00033 0.00011
Cu5 0.00024 -0.00047 -0.00053
Cu6 0.00004 -0.00003 -0.00003
Cu7 -0.00002 -0.00065 -0.00895
Cu8 0.00005 -0.00185 0.01277
Ag1 0.00010 -0.00005 -0.00045
Ag2 -0.00007 -0.00032 0.00018
Ag3 0.00021 -0.00012 0.00010
Ag4 -0.00045 -0.00007 0.00112
Ag5 0.00013 0.00078 -0.00091
Ag6 -0.00010 0.00038 -0.00026
Ag7 0.00060 -0.01321 0.08285
Ag8 -0.00015 -0.00013 -0.00009
Au1 -0.00024 -0.00342 -0.00206
Au2 0.00082 0.00076 0.00160
Au3 -0.00006 0.00031 0.00054
Au4 -0.00015 -0.00026 -0.00085
Au5 -0.00087 0.00101 0.00141
Au6 0.00021 -0.00007 -0.00046
Au7 0.00056 0.00007 0.00184
Au8 0.00015 -0.00038 -0.00117

O16 moved by 0.00000 -0.00015 -0.01500; energy -240124.308571
O1 -0.00003 0.00008 -0.00076
O2 0.00070 0.00077 -0.00035
O3 -0.00546 -0.00060 -0.00325
O4 -0.00006 -0.01011 0.00641
O5 0.00028 -0.00028 -0.00038
O6 -0.00026 -0.00054 -0.00076
O7 -0.00513 -0.00063 -0.00424
O8 0.00028 0.00196 0.00503
O9 -0.00007 0.00037 -0.00090
O10 -0.00096 0.00075 -0.00064
O11 0.00563 -0.00061 -0.00339
O12 -0.00019 0.00161 0.00550
O13 -0.00024 -0.00035 -0.00072
O14 0.00029 -0.00088 -0.00114
O15 0.00524 -0.00055 -0.00469
O16 0.00031 -0.00458 0.11670
Na1 -0.00005 0.00007 0.00020
Na2 -0.00249 -0.00353 -0.00388
Na3 0.00006 -0.00040 0.00056
Na4 -0.00011 0.00028 -0.00042
Na5 0.00001 0.00011 0.00024
Na6 0.00000 -0.00023 -0.00045
Na7 0.00255 -0.00359 -0.00382
Na8 -0.00005 -0.00005 0.00061
Cu1 0.00010 0.00042 0.00069
Cu2 -0.00063 0.00199 -0.01248
Cu3 0.00005 -0.00002 -0.00021
Cu4 0.00008 0.00022 0.00002
Cu5 0.00012 -0.00006 0.00029
Cu6 0.00004 -0.00016 -0.00001
Cu7 -0.00014 0.00085 0.00894
Cu8 0.00083 0.00205 -0.01254
Ag1 -0.00016 0.00018 0.00046
Ag2 0.00005 0.00038 -0.00018
Ag3 -0.00023 0.00024 -0.00002
Ag4 0.00053 -0.00029 -0.00112
Ag5 -0.00010 -0.00129 0.00059
Ag6 0.00021 -0.00035 0.00032
Ag7 -0.00069 0.01460 -0.09046
Ag8 0.00020 0.00015 0.00004
Au1 0.00037 0.00354 0.00209
Au2 -0.00091 -0.00038 -0.00176
Au3 0.00005 -0.00032 -0.00018
Au4 0.00022 0.00003 0.00090
Au5 0.00091 -0.00055 -0.00156
Au6 -0.00018 0.00007 0.00089
Au7 -0.00080 -0.00048 -0.00190
Au8 -0.00022 0.00012 0.00175

Na1 moved by 0.01500 0.00004 0.00000; energy -240124.308783
O1 0.01401 -0.01276 -0.00267
O2 0.00113 0.00059 -0.00006
O3 -0.00005 -0.00032 0.00023
O4 0.00006 -0.00024 0.00026
O5 0.01328 0.01136 -0.00010
O6 0.00213 -0.00030 -0.00066
O7 0.00011 0.00005 -0.00001
O8 0.00013 0.00030 0.00025
O9 0.01430 0.01314 0.00229
O10 -0.00108 0.00081 -0.00019
O11 0.00010 -0.00023 0.00027
O12 -0.00006 -0.00011 0.00017
O13 0.01425 -0.01303 0.00019
O14 -0.00359 -0.00047 0.00014
O15 -0.00014 -0.00005 -0.00005
O16 -0.00001 0.00033 0.00027
Na1 -0.08702 0.00066 -0.00040
Na2 0.00003 0.00000 -0.00037
Na3 0.00079 0.00186 0.00339
Na4 -0.00011 0.00020 0.00017
Na5 0.02981 0.00016 0.00011
Na6 -0.00001 0.00019 0.00012
Na7 -0.00006 0.00005 -0.00043
Na8 0.00059 -0.00209 -0.00293
Cu1 0.00110 -0.00202 0.00529
Cu2 -0.00027 0.00004 0.00000
Cu3 -0.00187 0.00009 -0.00018
Cu4 0.00004 -0.00005 0.00010
Cu5 0.00118 0.00209 -0.00551
Cu6 -0.00174 -0.00015 -0.00004
Cu7 -0.00003 0.00011 0.00009
Cu8 0.00027 -0.00007 0.00003
Ag1 0.00063 -0.00072 -0.00385
Ag2 -0.00005 0.00005 0.00000
Ag3 0.00061 0.00134 -0.00357
Ag4 0.00002 -0.00015 -0.00008
Ag5 0.00000 -0.00028 -0.00020
Ag6 0.00068 0.00078 0.00378
Ag7 0.00001 0.00011 -0.00012
Ag8 0.00067 -0.00129 0.00363
Au1 0.00012 0.00004 -0.00002
Au2 -0.00003 0.00015 -0.00011
Au3 0.00000 0.00000 0.00019
Au4 -0.00002 -0.00012 0.00002
Au5 -0.00001 0.00026 0.00004
Au6 0.00009 0.00000 0.00019
Au7 -0.00009 -0.00023 0.00003
Au8 0.00004 -0.00012 0.00029

Na1 moved by -0.01500 -0.00004 0.00000; energy -240124.308783
O1 -0.01477 0.01322 0.00246
O2 0.00074 0.00022 -0.00005
O3 -0.00009 -0.00011 0.00035
O4 0.00008 -0.00026 0.00031
O5 -0.01371 -0.01224 0.00002
O6 -0.00318 -0.00020 0.00002
O7 0.00007 -0.00012 0.00020
O8 0.00002 0.00031 0.00029
O9 -0.01368 -0.01249 -0.00278
O10 -0.00128 0.00045 -0.00019
O11 0.00014 -0.00031 0.00023
O12 -0.00005 -0.00011 0.00015
O13 -0.01380 0.01208 -0.00057
O14 0.00468 -0.00018 -0.00045
O15 -0.00009 -0.00002 -0.00014
O16 0.00009 0.00032 0.00030
Na1 0.08691 -0.00057 -0.00057
Na2 0.00002 0.00000 -0.00036
Na3 -0.00066 -0.00247 -0.00314
Na4 -0.00010 0.00020 0.00010
Na5 -0.02975 0.00001 0.00017
Na6 -0.00001 0.00019 0.00006
Na7 -0.00005 0.00005 -0.00043
Na8 -0.00072 0.00218 0.00328
Cu1 -0.00099 0.00255 -0.00491
Cu2 -0.00025 0.00004 -0.00005
Cu3 0.00194 0.00000 -0.00005
Cu4 0.00009 -0.00004 0.00008
Cu5 -0.00089 -0.00256 0.00524
Cu6 0.00181 -0.00014 0.00000
Cu7 -0.00013 0.00013 0.00007
Cu8 0.00026 -0.00006 0.00005
Ag1 -0.00070 0.00087 0.00386
Ag2 0.00003 0.00001 -0.00002
Ag3 -0.00062 -0.00125 0.00366
Ag4 0.00004 -0.00019 0.00007
Ag5 0.00004 -0.00026 -0.00020
Ag6 -0.00057 -0.00074 -0.00373
Ag7 -0.00007 0.00010 -0.00012
Ag8 -0.00063 0.00129 -0.00366
Au1 0.00001 0.00012 -0.00006
Au2 -0.00004 0.00022 0.00000
Au3 -0.00001 -0.00001 0.00020
Au4 0.00009 -0.00012 0.00000
Au5 0.00004 0.00019 -0.00014
Au6 -0.00005 -0.00001 0.00024
Au7 -0.00012 -0.00016 -0.00007
Au8 -0.00011 -0.00014 0.00027

Na1 moved by 0.00637 0.01358 -0.00006; energy -240124.308723
O1 -0.00640 0.00946 0.00169
O2 0.00089 -0.00081 -0.00010
O3 -0.00007 -0.00018 0.00042
O4 0.00006 -0.00032 0.00023
O5 0.01658 0.01810 -0.00046
O6 0.00081 0.00210 -0.00243
O7 0.00005 -0.00001 0.00001
O8 0.00009 0.00036 0.00024
O9 0.01886 0.02124 0.00394
O10 -0.00111 0.00001 0.00095
O11 0.00012 -0.00016 0.00041
O12 -0.00006 -0.00018 0.00014
O13 -0.00626 0.00939 -0.00084
O14 -0.00132 0.00065 0.00008
O15 -0.00008 -0.00005 -0.00011
O16 0.00002 0.00039 0.00025
Na1 -0.03626 -0.08874 -0.00208
Na2 0.00003 0.00000 -0.00037
Na3 0.00247 0.00177 0.00483
Na4 -0.00011 0.00024 0.00012
Na5 0.01274 -0.00371 0.00006
Na6 -0.00001 0.00024 -0.00001
Na7 -0.00006 0.00005 -0.00043
Na8 -0.00185 0.00040 0.00215
Cu1 -0.00200 0.00006 -0.00210
Cu2 -0.00027 0.00005 -0.00002
Cu3 -0.00076 0.01165 -0.00165
Cu4 0.00005 -0.00014 -0.00005
Cu5 0.00325 0.00165 -0.00725
Cu6 -0.00076 0.01419 0.00208
Cu7 -0.00006 0.00005 0.00004
Cu8 0.00027 -0.00006 0.00003
Ag1 -0.00073 0.00006 0.00156
Ag2 -0.00001 -0.00001 0.00002
Ag3 0.00130 0.00142 -0.00476
Ag4 0.00003 -0.00015 -0.00010
Ag5 0.00000 -0.00025 -0.00017
Ag6 0.00126 0.00067 0.00479
Ag7 0.00000 0.00010 -0.00009
Ag8 -0.00077 0.00028 -0.00181
Au1 0.00008 0.00013 0.00001
Au2 -0.00003 0.00017 0.00001
Au3 0.00000 0.00008 0.00024
Au4 0.00003 -0.00016 0.00007
Au5 -0.00001 0.00024 0.00007
Au6 0.00004 0.00007 0.00018
Au7 -0.00011 -0.00020 -0.00009
Au8 -0.00001 -0.00016 0.00029

Na1 moved by -0.00637 -0.01358 0.00006; energy -240124.308711
O1 0.00601 -0.00979 -0.00210
O2 0.00098 0.00163 0.00000
O3 -0.00007 -0.00026 0.00016
O4 0.00008 -0.00017 0.00034
O5 -0.01817 -0.02006 0.00058
O6 -0.00188 -0.00263 0.00175
O7 0.00013 -0.00007 0.00017
O8 0.00006 0.00024 0.00029
O9 -0.01711 -0.01961 -0.00407
O10 -0.00126 0.00124 -0.00129
O11 0.00012 -0.00037 0.00009
O12 -0.00006 -0.00005 0.00018
O13 0.00638 -0.00960 0.00036
O14 0.00241 -0.00123 -0.00050
O15 -0.00015 -0.00002 -0.00009
O16 0.00006 0.00026 0.00032
Na1 0.03614 0.08893 0.00084
Na2 0.00002 0.00000 -0.00036
Na3 -0.00239 -0.00237 -0.00462
Na4 -0.00011 0.00015 0.00015
Na5 -0.01269 0.00388 0.00020
Na6 -0.00001 0.00015 0.00018
Na7 -0.00005 0.00006 -0.00043
Na8 0.00175 -0.00027 -0.00176
Cu1 0.00207 0.00039 0.00256
Cu2 -0.00025 0.00003 -0.00003
Cu3 0.00083 -0.01192 0.00148
Cu4 0.00008 0.00005 0.00023
Cu5 -0.00286 -0.00219 0.00692
Cu6 0.00083 -0.01403 -0.00204
Cu7 -0.00010 0.00019 0.00013
Cu8 0.00026 -0.00007 0.00005
Ag1 0.00065 0.00006 -0.00159
Ag2 0.00000 0.00007 -0.00004
Ag3 -0.00134 -0.00132 0.00490
Ag4 0.00003 -0.00019 0.00009
Ag5 0.00004 -0.00030 -0.00023
Ag6 -0.00112 -0.00063 -0.00471
Ag7 -0.00006 0.00011 -0.00015
Ag8 0.00082 -0.00025 0.00174
Au1 0.00004 0.00002 -0.00009
Au2 -0.00005 0.00020 -0.00012
Au3 -0.00001 -0.00008 0.00015
Au4 0.00003 -0.00007 -0.00006
Au5 0.00004 0.00022 -0.00018
Au6 -0.00001 -0.00007 0.00025
Au7 -0.00010 -0.00020 0.00006
Au8 -0.00005 -0.00010 0.00027

Na1 moved by 0.00000 0.00015 0.01500; energy -240124.308883
O1 -0.00486 0.00369 0.00300
O2 0.00434 -0.00190 -0.00019
O3 0.00007 -0.00033 -0.00014
O4 0.00009 -0.00013 0.00023
O5 -0.00289 -0.00184 0.00305
O6 -0.00346 0.00325 0.03413
O7 0.00015 -0.00007 -0.00044
O8 0.00007 0.00023 0.00017
O9 0.00474 0.00371 0.00296
O10 -0.00440 -0.00196 -0.00056
O11 -0.00004 -0.00046 -0.00031
O12 -0.00007 0.00000 0.00013
O13 0.00312 -0.00194 0.00286
O14 0.00357 0.00268 -0.00235
O15 -0.00019 0.00011 -0.00048
O16 0.00002 0.00021 0.00023
Na1 0.00001 -0.00316 -0.06914
Na2 0.00002 0.00000 -0.00032
Na3 0.00295 0.00287 0.00430
Na4 -0.00010 0.00019 0.00037
Na5 0.00007 -0.00004 -0.00557
Na6 -0.00001 0.00015 0.00028
Na7 -0.00005 0.00005 -0.00038
Na8 -0.00281 0.00305 0.00414
Cu1 0.00414 -0.00382 0.00618
Cu2 -0.00028 0.00003 0.00004
Cu3 0.00000 -0.00068 -0.00146
Cu4 0.00006 0.00000 0.00071
Cu5 -0.00452 -0.00486 0.00547
Cu6 0.00005 0.00143 -0.00154
Cu7 -0.00004 0.00022 0.00045
Cu8 0.00029 -0.00007 0.00009
Ag1 -0.00206 0.00177 0.00371
Ag2 -0.00001 0.00005 -0.00006
Ag3 -0.00177 -0.00187 0.00296
Ag4 -0.00002 -0.00018 0.00017
Ag5 0.00000 -0.00030 -0.00027
Ag6 0.00194 0.00173 0.00355
Ag7 -0.00002 0.00018 -0.00010
Ag8 0.00184 -0.00195 0.00299
Au1 0.00008 -0.00003 -0.00012
Au2 -0.00004 0.00019 0.00017
Au3 -0.00001 0.00008 0.00055
Au4 0.00005 -0.00013 -0.00050
Au5 -0.00001 0.00025 0.00017
Au6 0.00005 -0.00002 0.00056
Au7 -0.00009 -0.00021 0.00012
Au8 -0.00002 -0.00021 0.00016

Na1 moved by 0.00000 -0.00015 -0.01500; energy -240124.308921
O1 0.00472 -0.00409 -0.00356
O2 -0.00254 0.00279 0.00008
O3 -0.00017 -0.00015 0.00068
O4 0.00005 -0.00037 0.00034
O5 0.00317 0.00188 -0.00332
O6 0.00253 -0.00352 -0.03835
O7 0.00007 0.00004 0.00059
O8 0.00008 0.00038 0.00037
O9 -0.00473 -0.00392 -0.00380
O10 0.00210 0.00330 0.00020
O11 0.00024 -0.00012 0.00077
O12 -0.00005 -0.00023 0.00020
O13 -0.00338 0.00194 -0.00344
O14 -0.00256 -0.00335 0.00192
O15 -0.00008 -0.00014 0.00026
O16 0.00006 0.00044 0.00034
Na1 -0.00018 0.00272 0.07309
Na2 0.00003 0.00000 -0.00043
Na3 -0.00291 -0.00352 -0.00407
Na4 -0.00011 0.00020 -0.00008
Na5 -0.00001 0.00022 0.00580
Na6 -0.00001 0.00024 -0.00007
Na7 -0.00006 0.00005 -0.00049
Na8 0.00277 -0.00300 -0.00380
Cu1 -0.00414 0.00438 -0.00586
Cu2 -0.00024 0.00005 -0.00010
Cu3 0.00007 0.00074 0.00117
Cu4 0.00007 -0.00008 -0.00046
Cu5 0.00495 0.00441 -0.00581
Cu6 0.00003 -0.00169 0.00145
Cu7 -0.00012 0.00003 -0.00025
Cu8 0.00024 -0.00006 -0.00002
Ag1 0.00191 -0.00157 -0.00363
Ag2 0.00000 0.00001 0.00004
Ag3 0.00170 0.00192 -0.00285
Ag4 0.00007 -0.00017 -0.00018
Ag5 0.00003 -0.00024 -0.00013
Ag6 -0.00176 -0.00164 -0.00344
Ag7 -0.00004 0.00003 -0.00013
Ag8 -0.00174 0.00190 -0.00299
Au1 0.00004 0.00019 0.00004
Au2 -0.00004 0.00018 -0.00028
Au3 0.00000 -0.00008 -0.00015
Au4 0.00002 -0.00011 0.00051
Au5 0.00004 0.00020 -0.00027
Au6 -0.00001 0.00001 -0.00011
Au7 -0.00012 -0.00018 -0.00015
Au8 -0.00004 -0.00005 0.00040

Na2 moved by 0.01500 0.00004 0.00000; energy -240124.308776
O1 -0.00001 -0.00022 -0.00026
O2 0.00092 0.00038 -0.00001
O3 0.00259 -0.00026 -0.00029
O4 0.01343 -0.01297 -0.00031
O5 0.00009 0.00000 -0.00013
O6 -0.00050 -0.00036 -0.00049
O7 0.00021 0.00013 0.00008
O8 0.01544 -0.01375 -0.00250
O9 -0.00005 -0.00010 -0.00041
O10 -0.00117 0.00071 -0.00029
O11 -0.00397 -0.00042 0.00052
O12 0.01410 0.01225 0.00021
O13 -0.00008 -0.00004 -0.00030
O14 0.00052 -0.00025 -0.00020
O15 0.00006 0.00014 -0.00012
O16 0.01445 0.01362 0.00256
Na1 -0.00006 0.00004 0.00013
Na2 -0.08838 -0.00014 -0.00014
Na3 0.00005 -0.00030 0.00017
Na4 0.00051 -0.00176 -0.00277
Na5 0.00003 0.00009 0.00014
Na6 0.00070 0.00241 0.00337
Na7 0.02963 0.00010 -0.00042
Na8 -0.00005 0.00005 0.00022
Cu1 0.00001 0.00024 0.00023
Cu2 -0.00222 0.00022 -0.00007
Cu3 0.00003 0.00001 -0.00014
Cu4 0.00108 -0.00234 0.00521
Cu5 0.00022 -0.00027 -0.00010
Cu6 0.00004 -0.00009 0.00000
Cu7 0.00098 0.00241 -0.00524
Cu8 -0.00143 0.00004 -0.00011
Ag1 -0.00009 0.00008 0.00003
Ag2 0.00063 -0.00086 -0.00368
Ag3 0.00000 0.00005 0.00003
Ag4 0.00010 -0.00019 -0.00003
Ag5 0.00075 0.00120 -0.00403
Ag6 0.00011 0.00000 0.00004
Ag7 0.00058 0.00099 0.00371
Ag8 0.00001 0.00001 -0.00002
Au1 0.00081 -0.00080 0.00490
Au2 -0.00010 0.00020 -0.00008
Au3 0.00002 -0.00004 0.00031
Au4 0.00007 -0.00019 -0.00007
Au5 0.00010 0.00023 -0.00008
Au6 0.00000 0.00003 0.00015
Au7 -0.00012 -0.00023 -0.00003
Au8 -0.00005 -0.00008 0.00034

Na2 moved by -0.01500 -0.00004 0.00000; energy -240124.308769
O1 -0.00013 -0.00022 -0.00023
O2 0.00096 0.00042 -0.00010
O3 -0.00273 -0.00018 0.00063
O4 -0.01387 0.01336 0.00069
O5 0.00011 0.00001 -0.00011
O6 -0.00054 -0.00015 -0.00039
O7 -0.00004 -0.00020 0.00011
O8 -0.01465 0.01340 0.00275
O9 0.00006 -0.00015 -0.00036
O10 -0.00120 0.00055 -0.00008
O11 0.00421 -0.00005 -0.00015
O12 -0.01359 -0.01156 -0.00003
O13 -0.00009 -0.00001 -0.00024
O14 0.00056 -0.00033 -0.00023
O15 -0.00029 -0.00022 -0.00008
O16 -0.01501 -0.01392 -0.00227
Na1 -0.00006 0.00004 0.00014
Na2 0.08840 0.00020 0.00067
Na3 0.00005 -0.00030 0.00011
Na4 -0.00069 0.00218 0.00307
Na5 0.00003 0.00009 0.00012
Na6 -0.00076 -0.00200 -0.00317
Na7 -0.02974 0.00000 -0.00046
Na8 -0.00005 0.00005 0.00016
Cu1 0.00006 0.00025 0.00020
Cu2 0.00170 -0.00004 0.00001
Cu3 0.00003 0.00001 -0.00012
Cu4 -0.00101 0.00220 -0.00498
Cu5 0.00013 -0.00025 -0.00011
Cu6 0.00004 -0.00010 -0.00005
Cu7 -0.00108 -0.00222 0.00547
Cu8 0.00196 -0.00026 0.00015
Ag1 0.00001 0.00005 -0.00003
Ag2 -0.00065 0.00091 0.00363
Ag3 -0.00002 0.00006 0.00003
Ag4 -0.00004 -0.00015 0.00002
Ag5 -0.00073 -0.00173 0.00360
Ag6 0.00001 0.00003 0.00000
Ag7 -0.00063 -0.00079 -0.00397
Ag8 0.00003 0.00001 -0.00004
Au1 -0.00068 0.00096 -0.00501
Au2 0.00003 0.00017 -0.00002
Au3 -0.00002 0.00003 0.00008
Au4 0.00001 -0.00005 0.00009
Au5 -0.00007 0.00023 -0.00003
Au6 0.00003 -0.00003 0.00028
Au7 -0.00008 -0.00016 0.00000
Au8 -0.00002 -0.00018 0.00023

Na2 moved by 0.00637 0.01358 -0.00006; energy -240124.308704
O1 -0.00005 -0.00017 -0.00023
O2 0.00098 0.00039 -0.00008
O3 0.00125 0.00224 -0.00193
O4 -0.00673 0.00926 0.00015
O5 0.00009 -0.00006 -0.00014
O6 -0.00052 -0.00022 -0.00032
O7 0.00013 -0.00068 0.00115
O8 -0.00669 0.01008 0.00223
O9 -0.00002 -0.00008 -0.00041
O10 -0.00122 0.00067 -0.00028
O11 -0.00169 0.00069 0.00051
O12 0.01896 0.02060 0.00003
O13 -0.00008 -0.00007 -0.00030
O14 0.00054 -0.00019 -0.00007
O15 -0.00013 -0.00130 -0.00019
O16 0.01831 0.02046 0.00403
Na1 -0.00006 0.00003 0.00013
Na2 -0.03748 -0.09099 -0.00102
Na3 0.00005 -0.00025 0.00006
Na4 -0.00179 0.00048 0.00205
Na5 0.00003 0.00008 0.00013
Na6 0.00248 0.00231 0.00493
Na7 0.01264 -0.00379 -0.00049
Na8 -0.00005 0.00009 0.00018
Cu1 0.00002 0.00016 0.00008
Cu2 -0.00096 0.01429 0.00190
Cu3 0.00002 0.00002 -0.00014
Cu4 -0.00197 -0.00020 -0.00224
Cu5 0.00020 -0.00033 -0.00015
Cu6 0.00004 -0.00008 -0.00002
Cu7 0.00294 0.00205 -0.00688
Cu8 -0.00065 0.01201 -0.00145
Ag1 -0.00004 0.00000 0.00002
Ag2 -0.00072 0.00011 0.00159
Ag3 -0.00004 0.00010 0.00006
Ag4 0.00004 -0.00008 -0.00005
Ag5 0.00162 0.00120 -0.00557
Ag6 0.00007 0.00000 0.00004
Ag7 0.00117 0.00090 0.00459
Ag8 0.00004 0.00006 0.00000
Au1 -0.00068 0.00018 -0.00262
Au2 -0.00002 0.00014 -0.00003
Au3 -0.00002 0.00002 0.00010
Au4 0.00007 -0.00014 0.00009
Au5 0.00003 0.00022 0.00001
Au6 0.00003 0.00004 0.00011
Au7 -0.00010 -0.00015 0.00001
Au8 -0.00007 -0.00012 0.00041

Na2 moved by -0.00637 -0.01358 0.00006; energy -240124.308693
O1 -0.00010 -0.00027 -0.00026
O2 0.00090 0.00041 -0.00004
O3 -0.00137 -0.00264 0.00231
O4 0.00659 -0.00961 0.00035
O5 0.00010 0.00006 -0.00010
O6 -0.00053 -0.00029 -0.00056
O7 0.00005 0.00062 -0.00100
O8 0.00710 -0.00960 -0.00177
O9 0.00003 -0.00017 -0.00036
O10 -0.00115 0.00060 -0.00010
O11 0.00192 -0.00123 -0.00002
O12 -0.01725 -0.01879 -0.00004
O13 -0.00009 0.00003 -0.00024
O14 0.00055 -0.00039 -0.00036
O15 -0.00010 0.00121 -0.00001
O16 -0.02004 -0.02176 -0.00411
Na1 -0.00006 0.00004 0.00014
Na2 0.03753 0.09090 0.00176
Na3 0.00005 -0.00034 0.00022
Na4 0.00157 -0.00012 -0.00179
Na5 0.00003 0.00009 0.00013
Na6 -0.00247 -0.00192 -0.00468
Na7 -0.01275 0.00390 -0.00037
Na8 -0.00005 0.00001 0.00020
Cu1 0.00005 0.00033 0.00035
Cu2 0.00044 -0.01457 -0.00204
Cu3 0.00004 0.00000 -0.00013
Cu4 0.00209 0.00015 0.00239
Cu5 0.00016 -0.00020 -0.00007
Cu6 0.00004 -0.00011 -0.00003
Cu7 -0.00313 -0.00180 0.00716
Cu8 0.00118 -0.01187 0.00143
Ag1 -0.00004 0.00014 -0.00002
Ag2 0.00070 -0.00003 -0.00158
Ag3 0.00002 0.00001 0.00000
Ag4 0.00002 -0.00026 0.00004
Ag5 -0.00155 -0.00172 0.00510
Ag6 0.00005 0.00003 0.00000
Ag7 -0.00125 -0.00069 -0.00488
Ag8 0.00000 -0.00005 -0.00006
Au1 0.00081 -0.00004 0.00257
Au2 -0.00006 0.00023 -0.00007
Au3 0.00001 -0.00002 0.00030
Au4 0.00000 -0.00009 -0.00007
Au5 0.00001 0.00023 -0.00012
Au6 0.00001 -0.00005 0.00033
Au7 -0.00011 -0.00024 -0.00004
Au8 0.00000 -0.00014 0.00016

Na2 moved by 0.00000 0.00015 0.01500; energy -240124.308898
O1 -0.00008 -0.00028 -0.00035
O2 0.00092 0.00049 -0.00039
O3 -0.00331 0.00322 0.03783
O4 0.00381 -0.00252 0.00316
O5 0.00011 0.00009 -0.00017
O6 -0.00043 -0.00030 -0.00080
O7 -0.00330 -0.00286 -0.00039
O8 -0.00487 0.00393 0.00370
O9 0.00001 -0.00021 -0.00044
O10 -0.00118 0.00053 -0.00065
O11 0.00335 0.00295 -0.00199
O12 -0.00289 -0.00145 0.00340
O13 -0.00009 0.00007 -0.00031
O14 0.00044 -0.00042 -0.00071
O15 0.00349 -0.00260 -0.00032
O16 0.00489 0.00391 0.00379
Na1 -0.00007 0.00003 0.00019
Na2 -0.00034 -0.00242 -0.07253
Na3 0.00005 -0.00034 0.00027
Na4 -0.00273 0.00301 0.00408
Na5 0.00003 0.00008 0.00019
Na6 0.00299 0.00349 0.00443
Na7 -0.00007 -0.00009 -0.00598
Na8 -0.00004 0.00005 0.00037
Cu1 0.00003 0.00028 0.00075
Cu2 -0.00008 0.00154 -0.00155
Cu3 0.00004 0.00000 -0.00008
Cu4 0.00423 -0.00413 0.00626
Cu5 0.00021 -0.00017 0.00020
Cu6 0.00003 -0.00010 0.00004
Cu7 -0.00484 -0.00453 0.00578
Cu8 0.00009 -0.00081 -0.00121
Ag1 -0.00006 0.00011 0.00000
Ag2 -0.00191 0.00183 0.00315
Ag3 0.00000 0.00004 -0.00003
Ag4 0.00010 -0.00028 0.00045
Ag5 -0.00207 -0.00248 0.00270
Ag6 0.00007 0.00004 0.00005
Ag7 0.00183 0.00198 0.00306
Ag8 0.00001 -0.00005 -0.00008
Au1 0.00173 -0.00168 0.00284
Au2 -0.00014 0.00021 -0.00033
Au3 0.00003 -0.00002 0.00030
Au4 0.00002 -0.00005 0.00020
Au5 0.00012 0.00018 -0.00008
Au6 -0.00001 -0.00004 0.00034
Au7 -0.00015 -0.00015 0.00039
Au8 -0.00001 -0.00010 0.00045

Na2 moved by 0.00000 -0.00015 -0.01500; energy -240124.308917
O1 -0.00006 -0.00016 -0.00014
O2 0.00099 0.00028 0.00029
O3 0.00304 -0.00388 -0.03394
O4 -0.00360 0.00204 -0.00252
O5 0.00008 -0.00008 -0.00007
O6 -0.00064 -0.00016 -0.00005
O7 0.00341 0.00271 0.00056
O8 0.00501 -0.00339 -0.00308
O9 0.00000 -0.00005 -0.00033
O10 -0.00122 0.00069 0.00031
O11 -0.00304 -0.00340 0.00248
O12 0.00269 0.00121 -0.00305
O13 -0.00008 -0.00011 -0.00024
O14 0.00068 -0.00012 0.00031
O15 -0.00364 0.00244 0.00011
O16 -0.00480 -0.00333 -0.00313
Na1 -0.00006 0.00004 0.00008
Na2 0.00047 0.00288 0.06813
Na3 0.00005 -0.00025 -0.00002
Na4 0.00246 -0.00257 -0.00376
Na5 0.00002 0.00009 0.00008
Na6 -0.00296 -0.00305 -0.00420
Na7 -0.00004 0.00019 0.00515
Na8 -0.00006 0.00006 -0.00001
Cu1 0.00003 0.00020 -0.00037
Cu2 -0.00043 -0.00140 0.00154
Cu3 0.00002 0.00001 -0.00018
Cu4 -0.00404 0.00397 -0.00595
Cu5 0.00014 -0.00036 -0.00045
Cu6 0.00005 -0.00009 -0.00009
Cu7 0.00461 0.00470 -0.00548
Cu8 0.00043 0.00063 0.00133
Ag1 -0.00001 0.00003 0.00000
Ag2 0.00196 -0.00183 -0.00327
Ag3 -0.00002 0.00007 0.00009
Ag4 -0.00005 -0.00006 -0.00047
Ag5 0.00216 0.00200 -0.00317
Ag6 0.00004 -0.00001 -0.00001
Ag7 -0.00195 -0.00182 -0.00339
Ag8 0.00003 0.00006 0.00002
Au1 -0.00167 0.00191 -0.00300
Au2 0.00007 0.00017 0.00023
Au3 -0.00004 0.00002 0.00009
Au4 0.00005 -0.00019 -0.00018
Au5 -0.00009 0.00028 -0.00003
Au6 0.00005 0.00003 0.00009
Au7 -0.00005 -0.00024 -0.00043
Au8 -0.00006 -0.00016 0.00011

Na3 moved by 0.01500 0.00004 0.00000; energy -240124.308837
O1 -0.00001 -0.00022 -0.00025
O2 0.01442 -0.01170 -0.00099
O3 -0.00001 -0.00028 0.00032
O4 0.00007 -0.00025 0.00033
O5 0.00298 0.00002 -0.00012
O6 0.01050 0.00845 0.00108
O7 0.00366 -0.00006 0.00007
O8 0.00008 0.00032 0.00027
O9 0.00005 -0.00012 -0.00040
O10 0.01130 0.01157 0.00067
O11 0.00029 -0.00036 0.00028
O12 -0.00005 -0.00009 0.00012
O13 -0.00183 -0.00002 -0.00026
O14 0.01162 -0.00911 -0.00181
O15 -0.00279 -0.00002 -0.00029
O16 0.00004 0.00030 0.00028
Na1 0.00065 0.00241 0.00306
Na2 0.00003 0.00000 -0.00037
Na3 -0.07999 0.00124 0.00061
Na4 0.00045 -0.00168 -0.00254
Na5 0.00071 -0.00222 -0.00272
Na6 0.00044 0.00181 0.00240
Na7 -0.00006 0.00005 -0.00043
Na8 0.02933 0.00013 0.00019
Cu1 -0.00251 0.00023 0.00026
Cu2 -0.00026 0.00004 -0.00001
Cu3 0.00048 -0.00126 0.00288
Cu4 0.00080 0.00175 -0.00426
Cu5 -0.00182 -0.00031 -0.00015
Cu6 0.00047 0.00115 -0.00298
Cu7 0.00061 -0.00161 0.00450
Cu8 0.00028 -0.00006 0.00005
Ag1 -0.00005 0.00007 0.00000
Ag2 -0.00001 0.00003 -0.00001
Ag3 0.00007 0.00006 0.00003
Ag4 0.00003 -0.00017 0.00000
Ag5 0.00002 -0.00027 -0.00019
Ag6 0.00007 0.00002 0.00002
Ag7 -0.00003 0.00011 -0.00012
Ag8 -0.00002 0.00001 -0.00003
Au1 0.00006 0.00007 -0.00005
Au2 -0.00004 0.00019 -0.00005
Au3 0.00000 -0.00001 0.00022
Au4 0.00004 -0.00010 0.00003
Au5 0.00002 0.00023 -0.00005
Au6 0.00002 0.00001 0.00020
Au7 -0.00011 -0.00020 -0.00002
Au8 -0.00003 -0.00015 0.00027

Na3 moved by -0.01500 -0.00004 0.00000; energy -240124.308833
O1 -0.00013 -0.00023 -0.00025
O2 -0.01194 0.01165 0.00085
O3 -0.00015 -0.00015 0.00027
O4 0.00007 -0.00024 0.00024
O5 -0.00279 -0.00001 -0.00009
O6 -0.01098 -0.00818 -0.00192
O7 -0.00349 -0.00001 0.00018
O8 0.00007 0.00028 0.00027
O9 -0.00003 -0.00014 -0.00037
O10 -0.01423 -0.01113 -0.00107
O11 -0.00004 -0.00016 0.00022
O12 -0.00006 -0.00013 0.00021
O13 0.00166 0.00001 -0.00037
O14 -0.01109 0.00933 0.00143
O15 0.00256 -0.00010 0.00019
O16 0.00003 0.00035 0.00029
Na1 -0.00080 -0.00231 -0.00276
Na2 0.00002 0.00000 -0.00036
Na3 0.08008 -0.00170 -0.00046
Na4 -0.00070 0.00205 0.00279
Na5 -0.00062 0.00241 0.00301
Na6 -0.00044 -0.00144 -0.00225
Na7 -0.00005 0.00006 -0.00043
Na8 -0.02945 -0.00004 0.00019
Cu1 0.00257 0.00016 0.00016
Cu2 -0.00026 0.00004 -0.00004
Cu3 -0.00045 0.00125 -0.00312
Cu4 -0.00072 -0.00181 0.00440
Cu5 0.00218 -0.00014 -0.00005
Cu6 -0.00036 -0.00136 0.00296
Cu7 -0.00072 0.00188 -0.00436
Cu8 0.00026 -0.00007 0.00001
Ag1 -0.00003 0.00007 0.00000
Ag2 -0.00001 0.00003 -0.00001
Ag3 -0.00009 0.00005 0.00002
Ag4 0.00003 -0.00017 0.00000
Ag5 0.00002 -0.00027 -0.00020
Ag6 0.00005 0.00001 0.00001
Ag7 -0.00003 0.00010 -0.00012
Ag8 0.00006 0.00001 -0.00001
Au1 0.00007 0.00008 -0.00002
Au2 -0.00004 0.00019 -0.00005
Au3 0.00000 0.00001 0.00018
Au4 0.00003 -0.00013 0.00000
Au5 0.00001 0.00023 -0.00006
Au6 0.00002 -0.00002 0.00024
Au7 -0.00010 -0.00019 -0.00002
Au8 -0.00004 -0.00011 0.00030

Na3 moved by 0.00637 0.01358 -0.00006; energy -240124.308781
O1 -0.00004 -0.00080 -0.00044
O2 -0.00742 0.00916 0.00066
O3 -0.00010 -0.00072 0.00094
O4 0.00007 -0.00026 0.00029
O5 0.00133 0.00251 0.00030
O6 0.01406 0.01429 0.00161
O7 0.00141 0.00279 0.00021
O8 0.00007 0.00035 0.00035
O9 0.00002 -0.00055 0.00000
O10 0.01706 0.01801 0.00131
O11 0.00028 -0.00101 0.00049
O12 -0.00005 -0.00011 0.00012
O13 -0.00084 0.00052 -0.00018
O14 -0.00492 0.00708 0.00063
O15 -0.00115 0.00061 -0.00001
O16 0.00005 0.00035 0.00037
Na1 0.00220 0.00219 0.00427
Na2 0.00003 0.00004 -0.00041
Na3 -0.03239 -0.08150 -0.00469
Na4 -0.00154 0.00036 0.00164
Na5 -0.00159 0.00021 0.00173
Na6 0.00162 0.00179 0.00342
Na7 -0.00006 0.00009 -0.00044
Na8 0.01251 -0.00369 0.00018
Cu1 -0.00100 0.01346 0.00050
Cu2 -0.00026 0.00000 -0.00015
Cu3 -0.00098 -0.00007 -0.00151
Cu4 0.00222 0.00128 -0.00552
Cu5 -0.00071 0.01288 -0.00004
Cu6 0.00141 0.00090 -0.00388
Cu7 -0.00162 -0.00004 -0.00190
Cu8 0.00027 -0.00010 0.00002
Ag1 -0.00005 0.00006 0.00008
Ag2 -0.00001 0.00003 -0.00002
Ag3 0.00003 0.00010 -0.00010
Ag4 0.00003 -0.00017 -0.00002
Ag5 0.00002 -0.00027 -0.00019
Ag6 0.00006 0.00004 -0.00008
Ag7 -0.00003 0.00011 -0.00013
Ag8 0.00000 0.00001 -0.00005
Au1 0.00006 0.00008 -0.00004
Au2 -0.00004 0.00018 -0.00006
Au3 -0.00001 0.00000 0.00020
Au4 0.00004 -0.00011 0.00006
Au5 0.00002 0.00023 -0.00005
Au6 0.00002 0.00000 0.00020
Au7 -0.00011 -0.00019 -0.00002
Au8 -0.00004 -0.00013 0.00032

Na3 moved by -0.00637 -0.01358 0.00006; energy -240124.308778
O1 -0.00010 0.00035 -0.00008
O2 0.00965 -0.00860 -0.00079
O3 -0.00003 0.00029 -0.00033
O4 0.00008 -0.00023 0.00028
O5 -0.00114 -0.00252 -0.00051
O6 -0.01363 -0.01312 -0.00240
O7 -0.00124 -0.00287 0.00004
O8 0.00008 0.00026 0.00018
O9 -0.00001 0.00029 -0.00079
O10 -0.02114 -0.01876 -0.00177
O11 -0.00005 0.00050 0.00002
O12 -0.00006 -0.00011 0.00020
O13 0.00066 -0.00056 -0.00038
O14 0.00578 -0.00744 -0.00105
O15 0.00092 -0.00068 -0.00017
O16 0.00003 0.00030 0.00019
Na1 -0.00230 -0.00211 -0.00393
Na2 0.00002 -0.00005 -0.00033
Na3 0.03261 0.08128 0.00487
Na4 0.00133 0.00006 -0.00137
Na5 0.00165 -0.00006 -0.00147
Na6 -0.00167 -0.00140 -0.00331
Na7 -0.00005 0.00002 -0.00042
Na8 -0.01262 0.00380 0.00020
Cu1 0.00103 -0.01264 -0.00008
Cu2 -0.00026 0.00008 0.00010
Cu3 0.00104 0.00011 0.00124
Cu4 -0.00208 -0.00139 0.00560
Cu5 0.00109 -0.01373 -0.00016
Cu6 -0.00134 -0.00107 0.00390
Cu7 0.00147 0.00024 0.00208
Cu8 0.00026 -0.00004 0.00006
Ag1 -0.00003 0.00007 -0.00008
Ag2 -0.00001 0.00003 0.00000
Ag3 -0.00004 0.00000 0.00016
Ag4 0.00003 -0.00017 0.00001
Ag5 0.00002 -0.00027 -0.00020
Ag6 0.00005 -0.00001 0.00012
Ag7 -0.00003 0.00011 -0.00011
Ag8 0.00004 0.00001 -0.00001
Au1 0.00007 0.00007 -0.00004
Au2 -0.00004 0.00019 -0.00004
Au3 0.00000 0.00000 0.00020
Au4 0.00003 -0.00013 -0.00004
Au5 0.00001 0.00023 -0.00005
Au6 0.00002 -0.00001 0.00023
Au7 -0.00010 -0.00020 -0.00001
Au8 -0.00003 -0.00013 0.00024

Na3 moved by 0.00000 0.00015 0.01500; energy -240124.309176
O1 -0.00009 -0.00226 0.00009
O2 0.00032 0.00074 0.00152
O3 0.00267 -0.00242 0.00022
O4 0.00012 -0.00012 0.00005
O5 0.00011 0.00441 -0.00699
O6 0.00012 -0.00017 0.00124
O7 0.00208 0.00512 0.00834
O8 0.00011 0.00013 -0.00010
O9 0.00004 -0.00139 -0.00018
O10 -0.00032 0.00137 0.00150
O11 -0.00282 -0.00191 0.00059
O12 -0.00012 0.00008 -0.00018
O13 -0.00009 0.00247 -0.00166
O14 -0.00034 0.00002 0.00152
O15 -0.00266 0.00223 -0.00177
O16 -0.00001 0.00013 -0.00015
Na1 0.00324 0.00379 0.00434
Na2 0.00005 -0.00011 -0.00021
Na3 0.00061 -0.00696 -0.02973
Na4 -0.00279 0.00321 0.00400
Na5 -0.00325 0.00382 0.00436
Na6 0.00229 0.00280 0.00354
Na7 -0.00008 0.00003 -0.00021
Na8 -0.00004 -0.00002 -0.00601
Cu1 0.00003 0.00003 -0.00068
Cu2 -0.00026 0.00015 0.00081
Cu3 0.00315 -0.00353 0.00270
Cu4 -0.00372 -0.00387 0.00417
Cu5 0.00015 -0.00019 -0.00028
Cu6 -0.00305 -0.00363 0.00281
Cu7 0.00425 -0.00400 0.00449
Cu8 0.00027 0.00001 0.00035
Ag1 -0.00004 0.00008 -0.00013
Ag2 0.00000 0.00004 -0.00001
Ag3 -0.00002 0.00017 0.00168
Ag4 0.00003 -0.00017 0.00010
Ag5 0.00001 -0.00030 -0.00019
Ag6 0.00006 0.00004 -0.00010
Ag7 -0.00004 0.00013 -0.00010
Ag8 0.00003 0.00001 0.00008
Au1 0.00008 0.00003 -0.00003
Au2 -0.00004 0.00020 -0.00006
Au3 -0.00001 -0.00001 0.00013
Au4 0.00003 -0.00010 -0.00011
Au5 0.00002 0.00021 -0.00007
Au6 0.00003 0.00000 0.00013
Au7 -0.00010 -0.00020 0.00002
Au8 -0.00004 -0.00012 0.00017

Na3 moved by 0.00000 -0.00015 -0.01500; energy -240124.309236
O1 -0.00005 0.00174 -0.00056
O2 0.00152 0.00012 -0.00163
O3 -0.00287 0.00205 0.00037
O4 0.00003 -0.00036 0.00050
O5 0.00009 -0.00432 0.00715
O6 -0.00135 -0.00035 -0.00214
O7 -0.00196 -0.00517 -0.00965
O8 0.00004 0.00046 0.00061
O9 -0.00003 0.00107 -0.00056
O10 -0.00202 -0.00005 -0.00185
O11 0.00312 0.00144 -0.00010
O12 0.00001 -0.00029 0.00048
O13 -0.00008 -0.00244 0.00112
O14 0.00162 -0.00062 -0.00198
O15 0.00249 -0.00237 0.00158
O16 0.00009 0.00050 0.00070
Na1 -0.00331 -0.00365 -0.00401
Na2 -0.00001 0.00010 -0.00050
Na3 -0.00052 0.00615 0.03123
Na4 0.00262 -0.00287 -0.00379
Na5 0.00324 -0.00358 -0.00404
Na6 -0.00236 -0.00246 -0.00342
Na7 -0.00003 0.00008 -0.00063
Na8 -0.00005 0.00013 0.00639
Cu1 0.00003 0.00040 0.00111
Cu2 -0.00026 -0.00007 -0.00083
Cu3 -0.00303 0.00348 -0.00289
Cu4 0.00391 0.00384 -0.00408
Cu5 0.00020 -0.00029 0.00005
Cu6 0.00307 0.00338 -0.00280
Cu7 -0.00449 0.00431 -0.00443
Cu8 0.00026 -0.00014 -0.00025
Ag1 -0.00004 0.00007 0.00009
Ag2 -0.00001 0.00001 -0.00001
Ag3 0.00000 -0.00007 -0.00165
Ag4 0.00003 -0.00018 -0.00011
Ag5 0.00002 -0.00025 -0.00020
Ag6 0.00006 -0.00001 0.00011
Ag7 -0.00002 0.00008 -0.00013
Ag8 0.00001 0.00000 -0.00017
Au1 0.00005 0.00013 -0.00004
Au2 -0.00004 0.00017 -0.00004
Au3 0.00000 0.00000 0.00027
Au4 0.00004 -0.00013 0.00013
Au5 0.00002 0.00025 -0.00004
Au6 0.00001 -0.00001 0.00031
Au7 -0.00010 -0.00019 -0.00005
Au8 -0.00003 -0.00014 0.00040

Na4 moved by 0.01500 0.00004 0.00000; energy -240124.308838
O1 -0.00006 -0.00025 -0.00025
O2 0.00451 0.00040 -0.00009
O3 0.01233 -0.01089 -0.00167
O4 0.00213 -0.00024 0.00030
O5 0.00010 -0.00001 -0.00007
O6 -0.00033 -0.00016 -0.00047
O7 0.01250 -0.01060 -0.00034
O8 0.00013 0.00030 0.00027
O9 0.00001 -0.00011 -0.00037
O10 -0.00416 0.00059 0.00000
O11 0.01163 0.00925 0.00221
O12 -0.00189 -0.00012 0.00016
O13 -0.00008 0.00000 -0.00032
O14 0.00057 -0.00020 -0.00025
O15 0.01242 0.01056 0.00043
O16 0.00005 0.00032 0.00029
Na1 -0.00007 0.00004 0.00014
Na2 0.00061 -0.00216 -0.00295
Na3 0.00064 -0.00216 -0.00253
Na4 -0.07967 0.00114 -0.00007
Na5 0.00003 0.00009 0.00014
Na6 0.02934 0.00026 0.00010
Na7 0.00051 0.00214 0.00208
Na8 0.00058 0.00195 0.00304
Cu1 0.00085 -0.00176 0.00478
Cu2 0.00013 -0.00110 0.00279
Cu3 0.00003 0.00000 -0.00015
Cu4 -0.00240 0.00001 0.00009
Cu5 0.00095 0.00166 -0.00468
Cu6 0.00005 -0.00010 -0.00004
Cu7 -0.00223 0.00015 0.00003
Cu8 0.00066 0.00108 -0.00283
Ag1 -0.00004 0.00007 0.00000
Ag2 0.00001 0.00003 -0.00001
Ag3 -0.00001 0.00005 0.00002
Ag4 0.00003 -0.00018 0.00001
Ag5 0.00000 -0.00028 -0.00020
Ag6 0.00006 0.00001 0.00002
Ag7 -0.00004 0.00011 -0.00012
Ag8 0.00002 0.00001 -0.00002
Au1 0.00018 0.00006 -0.00004
Au2 -0.00003 0.00016 -0.00008
Au3 0.00000 0.00000 0.00019
Au4 0.00004 -0.00012 0.00001
Au5 0.00002 0.00026 -0.00003
Au6 0.00001 -0.00001 0.00022
Au7 -0.00010 -0.00018 -0.00004
Au8 -0.00004 -0.00013 0.00028

Na4 moved by -0.01500 -0.00004 0.00000; energy -240124.308839
O1 -0.00008 -0.00019 -0.00025
O2 -0.00264 0.00039 -0.00011
O3 -0.01191 0.00967 0.00219
O4 -0.00199 -0.00026 0.00022
O5 0.00009 0.00001 -0.00017
O6 -0.00070 -0.00036 -0.00042
O7 -0.01291 0.01141 0.00053
O8 0.00002 0.00031 0.00027
O9 0.00000 -0.00014 -0.00040
O10 0.00180 0.00074 -0.00047
O11 -0.01193 -0.01056 -0.00178
O12 0.00178 -0.00013 0.00026
O13 -0.00009 -0.00005 -0.00022
O14 0.00051 -0.00038 -0.00018
O15 -0.01204 -0.00977 -0.00062
O16 0.00003 0.00033 0.00028
Na1 -0.00006 0.00003 0.00013
Na2 -0.00059 0.00213 0.00218
Na3 -0.00051 0.00158 0.00283
Na4 0.07945 -0.00086 0.00059
Na5 0.00002 0.00009 0.00012
Na6 -0.02937 0.00011 0.00005
Na7 -0.00059 -0.00206 -0.00296
Na8 -0.00070 -0.00183 -0.00263
Cu1 -0.00083 0.00222 -0.00431
Cu2 -0.00062 0.00120 -0.00287
Cu3 0.00003 0.00001 -0.00012
Cu4 0.00252 -0.00020 0.00007
Cu5 -0.00054 -0.00221 0.00450
Cu6 0.00002 -0.00009 -0.00001
Cu7 0.00207 0.00015 0.00016
Cu8 -0.00016 -0.00120 0.00288
Ag1 -0.00004 0.00007 0.00000
Ag2 -0.00002 0.00003 -0.00001
Ag3 -0.00001 0.00005 0.00004
Ag4 0.00003 -0.00016 -0.00002
Ag5 0.00004 -0.00027 -0.00021
Ag6 0.00006 0.00002 0.00002
Ag7 -0.00002 0.00011 -0.00012
Ag8 0.00002 0.00001 -0.00003
Au1 -0.00006 0.00009 -0.00002
Au2 -0.00005 0.00021 -0.00003
Au3 -0.00001 0.00000 0.00020
Au4 0.00003 -0.00012 0.00001
Au5 0.00001 0.00020 -0.00008
Au6 0.00002 0.00000 0.00022
Au7 -0.00011 -0.00021 0.00001
Au8 -0.00003 -0.00013 0.00028

Na4 moved by 0.00637 0.01358 -0.00006; energy -240124.308781
O1 -0.00006 -0.00021 -0.00015
O2 0.00262 0.00323 -0.00011
O3 -0.00762 0.00769 0.00142
O4 0.00095 0.00162 0.00036
O5 0.00009 0.00001 -0.00011
O6 -0.00057 -0.00110 -0.00035
O7 -0.00627 0.00831 0.00054
O8 0.00010 -0.00007 0.00078
O9 0.00000 -0.00009 -0.00028
O10 -0.00256 0.00128 0.00013
O11 0.01678 0.01503 0.00308
O12 -0.00084 0.00042 0.00028
O13 -0.00008 0.00000 -0.00032
O14 0.00063 -0.00075 0.00032
O15 0.01681 0.01722 0.00078
O16 0.00004 -0.00018 0.00022
Na1 -0.00006 0.00008 0.00013
Na2 -0.00149 0.00023 0.00104
Na3 -0.00138 -0.00017 0.00172
Na4 -0.03286 -0.08127 -0.00441
Na5 0.00003 0.00014 0.00010
Na6 0.01254 -0.00354 0.00009
Na7 0.00190 0.00206 0.00306
Na8 0.00194 0.00171 0.00422
Cu1 -0.00170 0.00022 -0.00180
Cu2 -0.00115 -0.00021 -0.00132
Cu3 0.00003 -0.00004 -0.00030
Cu4 -0.00096 0.01340 0.00001
Cu5 0.00257 0.00143 -0.00607
Cu6 0.00005 -0.00013 -0.00007
Cu7 -0.00104 0.01296 0.00062
Cu8 0.00151 0.00067 -0.00373
Ag1 -0.00004 0.00007 -0.00002
Ag2 0.00000 0.00006 -0.00012
Ag3 -0.00001 0.00005 0.00003
Ag4 0.00003 -0.00017 0.00000
Ag5 0.00001 -0.00027 -0.00020
Ag6 0.00006 0.00002 0.00000
Ag7 -0.00004 0.00011 -0.00005
Ag8 0.00003 0.00001 -0.00002
Au1 0.00010 0.00017 -0.00014
Au2 -0.00005 0.00018 -0.00002
Au3 0.00000 0.00000 0.00019
Au4 0.00004 -0.00012 0.00002
Au5 0.00003 0.00024 0.00001
Au6 0.00002 0.00000 0.00021
Au7 -0.00009 -0.00018 -0.00005
Au8 -0.00004 -0.00014 0.00028

Na4 moved by -0.00637 -0.01358 0.00006; energy -240124.308774
O1 -0.00009 -0.00024 -0.00034
O2 -0.00074 -0.00243 -0.00008
O3 0.00781 -0.00835 -0.00086
O4 -0.00080 -0.00211 0.00018
O5 0.00010 0.00000 -0.00012
O6 -0.00046 0.00057 -0.00054
O7 0.00621 -0.00817 -0.00035
O8 0.00005 0.00068 -0.00023
O9 0.00001 -0.00016 -0.00049
O10 0.00019 0.00000 -0.00052
O11 -0.01814 -0.01746 -0.00276
O12 0.00072 -0.00064 0.00006
O13 -0.00009 -0.00004 -0.00022
O14 0.00045 0.00017 -0.00077
O15 -0.01542 -0.01547 -0.00097
O16 0.00003 0.00084 0.00036
Na1 -0.00006 -0.00001 0.00014
Na2 0.00154 -0.00021 -0.00177
Na3 0.00148 -0.00045 -0.00145
Na4 0.03258 0.08173 0.00499
Na5 0.00003 0.00004 0.00016
Na6 -0.01257 0.00393 0.00008
Na7 -0.00203 -0.00196 -0.00398
Na8 -0.00202 -0.00160 -0.00377
Cu1 0.00175 0.00031 0.00221
Cu2 0.00064 0.00026 0.00127
Cu3 0.00004 0.00006 0.00003
Cu4 0.00104 -0.01316 0.00013
Cu5 -0.00223 -0.00194 0.00595
Cu6 0.00003 -0.00006 0.00001
Cu7 0.00090 -0.01303 -0.00045
Cu8 -0.00097 -0.00081 0.00374
Ag1 -0.00004 0.00007 0.00002
Ag2 -0.00001 0.00000 0.00009
Ag3 0.00000 0.00005 0.00003
Ag4 0.00003 -0.00017 0.00000
Ag5 0.00002 -0.00028 -0.00020
Ag6 0.00006 0.00001 0.00003
Ag7 -0.00003 0.00010 -0.00020
Ag8 0.00002 0.00001 -0.00003
Au1 0.00003 -0.00002 0.00008
Au2 -0.00003 0.00019 -0.00009
Au3 0.00000 -0.00001 0.00021
Au4 0.00003 -0.00011 0.00000
Au5 0.00000 0.00021 -0.00011
Au6 0.00002 -0.00001 0.00022
Au7 -0.00012 -0.00021 0.00001
Au8 -0.00003 -0.00012 0.00029

Na4 moved by 0.00000 0.00015 0.01500; energy -240124.309206
O1 -0.00010 -0.00036 -0.00065
O2 -0.00125 0.00524 0.01216
O3 -0.00123 0.00050 0.00192
O4 0.00005 0.00343 -0.00924
O5 0.00015 0.00013 -0.00046
O6 0.00253 -0.00212 -0.00012
O7 0.00060 0.00024 0.00166
O8 0.00010 -0.00100 0.00051
O9 0.00004 -0.00024 -0.00085
O10 0.00146 0.00314 -0.00203
O11 0.00143 0.00056 0.00210
O12 -0.00010 0.00248 -0.00147
O13 -0.00014 0.00001 -0.00057
O14 -0.00232 -0.00271 -0.00028
O15 -0.00070 -0.00004 0.00151
O16 0.00003 -0.00177 0.00083
Na1 -0.00003 0.00001 0.00035
Na2 -0.00290 0.00350 0.00352
Na3 -0.00267 0.00267 0.00406
Na4 -0.00041 -0.00575 -0.03176
Na5 0.00000 -0.00002 0.00027
Na6 0.00000 0.00012 -0.00601
Na7 0.00280 0.00352 0.00342
Na8 0.00279 0.00315 0.00430
Cu1 0.00395 -0.00386 0.00457
Cu2 0.00253 -0.00318 0.00283
Cu3 0.00006 0.00011 0.00066
Cu4 0.00005 -0.00024 -0.00096
Cu5 -0.00416 -0.00469 0.00450
Cu6 0.00002 -0.00002 0.00028
Cu7 -0.00014 0.00026 0.00019
Cu8 -0.00252 -0.00329 0.00283
Ag1 -0.00006 0.00011 0.00007
Ag2 -0.00001 0.00007 -0.00035
Ag3 0.00002 0.00002 0.00007
Ag4 0.00001 -0.00016 -0.00008
Ag5 0.00002 -0.00031 -0.00021
Ag6 0.00008 0.00001 0.00008
Ag7 -0.00004 0.00014 -0.00050
Ag8 -0.00001 -0.00002 0.00002
Au1 0.00010 0.00037 0.00256
Au2 -0.00006 0.00021 -0.00017
Au3 0.00001 0.00000 0.00033
Au4 0.00005 -0.00018 -0.00008
Au5 0.00003 0.00025 -0.00017
Au6 0.00000 -0.00001 0.00024
Au7 -0.00009 -0.00020 -0.00008
Au8 -0.00004 -0.00010 0.00019

Na4 moved by 0.00000 -0.00015 -0.01500; energy -240124.309198
O1 -0.00004 -0.00008 0.00018
O2 0.00306 -0.00451 -0.01063
O3 0.00107 -0.00089 -0.00132
O4 0.00009 -0.00399 0.00969
O5 0.00004 -0.00014 0.00025
O6 -0.00351 0.00154 -0.00076
O7 -0.00021 -0.00035 -0.00150
O8 0.00005 0.00163 0.00002
O9 -0.00003 0.00000 0.00010
O10 -0.00377 -0.00179 0.00165
O11 -0.00117 -0.00107 -0.00157
O12 -0.00001 -0.00275 0.00180
O13 -0.00003 -0.00006 0.00005
O14 0.00335 0.00206 -0.00016
O15 0.00027 -0.00007 -0.00171
O16 0.00005 0.00246 -0.00027
Na1 -0.00009 0.00007 -0.00011
Na2 0.00300 -0.00356 -0.00430
Na3 0.00271 -0.00322 -0.00372
Na4 0.00020 0.00638 0.03033
Na5 0.00006 0.00019 -0.00004
Na6 -0.00002 0.00027 0.00621
Na7 -0.00296 -0.00347 -0.00434
Na8 -0.00284 -0.00299 -0.00386
Cu1 -0.00383 0.00429 -0.00404
Cu2 -0.00310 0.00333 -0.00294
Cu3 0.00001 -0.00011 -0.00096
Cu4 0.00008 0.00009 0.00115
Cu5 0.00444 0.00410 -0.00460
Cu6 0.00006 -0.00017 -0.00035
Cu7 -0.00002 0.00003 0.00001
Cu8 0.00311 0.00323 -0.00281
Ag1 -0.00002 0.00003 -0.00007
Ag2 -0.00001 -0.00001 0.00034
Ag3 -0.00004 0.00009 -0.00001
Ag4 0.00005 -0.00018 0.00008
Ag5 0.00001 -0.00024 -0.00018
Ag6 0.00004 0.00002 -0.00005
Ag7 -0.00003 0.00008 0.00027
Ag8 0.00005 0.00004 -0.00008
Au1 0.00002 -0.00022 -0.00264
Au2 -0.00002 0.00017 0.00006
Au3 -0.00002 -0.00001 0.00006
Au4 0.00002 -0.00005 0.00011
Au5 0.00001 0.00020 0.00006
Au6 0.00003 0.00000 0.00019
Au7 -0.00012 -0.00019 0.00005
Au8 -0.00003 -0.00016 0.00038

Na5 moved by 0.01500 0.00004 0.00000; energy -240124.308776
O1 0.01432 0.01297 0.00218
O2 0.00104 0.00023 -0.00006
O3 -0.00008 -0.00011 0.00035
O4 0.00008 -0.00025 0.00032
O5 0.01472 -0.01311 0.00003
O6 -0.00438 -0.00015 -0.00069
O7 0.00007 -0.00012 0.00019
O8 0.00003 0.00030 0.00029
O9 0.01450 -0.01326 -0.00286
O10 -0.00098 0.00044 -0.00018
O11 0.00015 -0.00031 0.00024
O12 -0.00005 -0.00011 0.00015
O13 0.01326 0.01176 -0.00036
O14 0.00312 -0.00025 0.00020
O15 -0.00009 -0.00002 -0.00014
O16 0.00009 0.00032 0.00030
Na1 0.02972 0.00009 0.00018
Na2 0.00002 0.00000 -0.00036
Na3 0.00069 -0.00243 -0.00309
Na4 -0.00010 0.00020 0.00010
Na5 -0.08796 0.00157 -0.00037
Na6 -0.00001 0.00019 0.00006
Na7 -0.00005 0.00005 -0.00043
Na8 0.00056 0.00212 0.00322
Cu1 0.00102 0.00245 -0.00473
Cu2 -0.00025 0.00004 -0.00005
Cu3 -0.00179 0.00001 -0.00005
Cu4 0.00010 -0.00004 0.00008
Cu5 0.00119 -0.00248 0.00511
Cu6 -0.00188 -0.00007 0.00000
Cu7 -0.00012 0.00012 0.00007
Cu8 0.00026 -0.00006 0.00005
Ag1 0.00065 0.00090 0.00395
Ag2 0.00003 0.00001 -0.00002
Ag3 0.00067 -0.00131 0.00374
Ag4 0.00004 -0.00019 0.00007
Ag5 0.00004 -0.00026 -0.00020
Ag6 0.00073 -0.00081 -0.00386
Ag7 -0.00008 0.00010 -0.00012
Ag8 0.00067 0.00133 -0.00372
Au1 0.00001 0.00011 -0.00006
Au2 -0.00004 0.00022 0.00001
Au3 0.00006 0.00000 0.00020
Au4 0.00012 -0.00012 0.00000
Au5 0.00005 0.00019 -0.00014
Au6 0.00002 0.00000 0.00024
Au7 -0.00011 -0.00016 -0.00008
Au8 -0.00008 -0.00015 0.00027

Na5 moved by -0.01500 -0.00004 0.00000; energy -240124.308776
O1 -0.01383 -0.01251 -0.00241
O2 0.00083 0.00056 -0.00006
O3 -0.00005 -0.00032 0.00024
O4 0.00006 -0.00024 0.00025
O5 -0.01390 0.01219 -0.00011
O6 0.00334 -0.00042 -0.00007
O7 0.00012 0.00005 -0.00001
O8 0.00013 0.00030 0.00025
O9 -0.01511 0.01393 0.00237
O10 -0.00139 0.00084 -0.00019
O11 0.00009 -0.00023 0.00026
O12 -0.00006 -0.00011 0.00017
O13 -0.01404 -0.01271 -0.00003
O14 -0.00203 -0.00033 -0.00038
O15 -0.00014 -0.00005 -0.00005
O16 -0.00001 0.00033 0.00027
Na1 -0.02985 -0.00002 0.00010
Na2 0.00003 0.00000 -0.00037
Na3 -0.00063 0.00181 0.00334
Na4 -0.00011 0.00020 0.00017
Na5 0.08799 -0.00138 -0.00060
Na6 -0.00001 0.00019 0.00011
Na7 -0.00006 0.00005 -0.00043
Na8 -0.00063 -0.00204 -0.00286
Cu1 -0.00101 -0.00192 0.00512
Cu2 -0.00027 0.00004 0.00000
Cu3 0.00185 -0.00009 -0.00020
Cu4 0.00003 -0.00005 0.00009
Cu5 -0.00077 0.00200 -0.00537
Cu6 0.00196 -0.00004 -0.00002
Cu7 -0.00004 0.00012 0.00010
Cu8 0.00027 -0.00007 0.00003
Ag1 -0.00073 -0.00075 -0.00393
Ag2 -0.00005 0.00004 0.00000
Ag3 -0.00069 0.00140 -0.00366
Ag4 0.00002 -0.00015 -0.00007
Ag5 0.00000 -0.00028 -0.00019
Ag6 -0.00060 0.00085 0.00392
Ag7 0.00001 0.00011 -0.00011
Ag8 -0.00062 -0.00133 0.00369
Au1 0.00012 0.00004 -0.00002
Au2 -0.00004 0.00015 -0.00011
Au3 -0.00007 0.00000 0.00019
Au4 -0.00005 -0.00011 0.00002
Au5 -0.00001 0.00026 0.00003
Au6 0.00002 0.00000 0.00020
Au7 -0.00010 -0.00023 0.00004
Au8 0.00001 -0.00011 0.00030

Na5 moved by 0.00637 0.01358 -0.00006; energy -240124.308717
O1 0.01882 0.02100 0.00376
O2 0.00096 -0.00040 0.00107
O3 -0.00013 -0.00009 0.00047
O4 0.00007 -0.00033 0.00024
O5 -0.00616 0.00951 -0.00059
O6 -0.00208 0.00076 -0.00042
O7 0.00006 -0.00008 0.00010
O8 0.00005 0.00037 0.00024
O9 -0.00666 0.00986 0.00158
O10 -0.00099 -0.00066 -0.00025
O11 0.00018 -0.00020 0.00040
O12 -0.00005 -0.00018 0.00012
O13 0.01672 0.01868 -0.00070
O14 0.00142 0.00202 -0.00214
O15 -0.00007 -0.00004 -0.00015
O16 0.00006 0.00039 0.00027
Na1 0.01267 -0.00376 0.00009
Na2 0.00002 -0.00001 -0.00037
Na3 -0.00175 -0.00006 0.00210
Na4 -0.00010 0.00025 0.00002
Na5 -0.03580 -0.08943 -0.00203
Na6 -0.00002 0.00023 0.00004
Na7 -0.00005 0.00005 -0.00043
Na8 0.00222 0.00216 0.00469
Cu1 0.00285 0.00195 -0.00629
Cu2 -0.00027 0.00005 -0.00004
Cu3 -0.00071 0.01443 0.00197
Cu4 0.00008 -0.00010 0.00003
Cu5 -0.00191 -0.00035 -0.00256
Cu6 -0.00079 0.01158 -0.00147
Cu7 -0.00009 0.00003 -0.00005
Cu8 0.00027 -0.00006 0.00004
Ag1 0.00127 0.00078 0.00495
Ag2 0.00002 0.00000 0.00002
Ag3 -0.00082 0.00035 -0.00179
Ag4 0.00004 -0.00017 -0.00004
Ag5 0.00001 -0.00022 -0.00016
Ag6 -0.00066 0.00001 0.00161
Ag7 -0.00005 0.00006 -0.00009
Ag8 0.00136 0.00141 -0.00496
Au1 0.00005 0.00014 0.00000
Au2 -0.00004 0.00020 0.00006
Au3 0.00003 0.00008 0.00015
Au4 0.00010 -0.00015 0.00004
Au5 0.00003 0.00021 0.00000
Au6 0.00000 0.00007 0.00028
Au7 -0.00011 -0.00017 -0.00012
Au8 -0.00007 -0.00019 0.00032

Na5 moved by -0.00637 -0.01358 0.00006; energy -240124.308709
O1 -0.01722 -0.01955 -0.00364
O2 0.00094 0.00119 -0.00116
O3 -0.00001 -0.00034 0.00011
O4 0.00007 -0.00016 0.00033
O5 0.00665 -0.00967 0.00041
O6 0.00103 -0.00127 -0.00045
O7 0.00013 0.00001 0.00008
O8 0.00010 0.00023 0.00029
O9 0.00642 -0.00999 -0.00227
O10 -0.00139 0.00195 -0.00011
O11 0.00005 -0.00034 0.00009
O12 -0.00006 -0.00004 0.00020
O13 -0.01870 -0.02073 0.00052
O14 -0.00035 -0.00263 0.00193
O15 -0.00016 -0.00003 -0.00004
O16 0.00002 0.00026 0.00029
Na1 -0.01279 0.00384 0.00017
Na2 0.00002 0.00000 -0.00037
Na3 0.00185 -0.00050 -0.00180
Na4 -0.00011 0.00015 0.00024
Na5 0.03588 0.08976 0.00079
Na6 -0.00001 0.00015 0.00013
Na7 -0.00005 0.00006 -0.00043
Na8 -0.00234 -0.00207 -0.00438
Cu1 -0.00276 -0.00147 0.00663
Cu2 -0.00025 0.00003 -0.00001
Cu3 0.00077 -0.01406 -0.00214
Cu4 0.00005 0.00001 0.00015
Cu5 0.00228 -0.00022 0.00237
Cu6 0.00087 -0.01205 0.00151
Cu7 -0.00007 0.00021 0.00023
Cu8 0.00026 -0.00008 0.00004
Ag1 -0.00133 -0.00064 -0.00490
Ag2 -0.00004 0.00006 -0.00004
Ag3 0.00080 -0.00022 0.00184
Ag4 0.00002 -0.00018 0.00003
Ag5 0.00002 -0.00032 -0.00023
Ag6 0.00078 0.00000 -0.00160
Ag7 -0.00001 0.00015 -0.00014
Ag8 -0.00135 -0.00141 0.00497
Au1 0.00008 0.00002 -0.00008
Au2 -0.00003 0.00018 -0.00017
Au3 -0.00004 -0.00009 0.00025
Au4 -0.00003 -0.00009 -0.00002
Au5 0.00001 0.00025 -0.00011
Au6 0.00003 -0.00007 0.00016
Au7 -0.00010 -0.00023 0.00009
Au8 0.00000 -0.00008 0.00024

Na5 moved by 0.00000 0.00015 0.01500; energy -240124.308871
O1 0.00446 0.00350 0.00292
O2 0.00413 -0.00219 -0.00057
O3 0.00005 -0.00032 -0.00011
O4 0.00010 -0.00013 0.00023
O5 0.00311 -0.00195 0.00295
O6 -0.00355 0.00252 -0.00259
O7 0.00019 -0.00006 -0.00043
O8 0.00007 0.00019 0.00022
O9 -0.00486 0.00394 0.00285
O10 -0.00457 -0.00157 -0.00016
O11 -0.00001 -0.00045 -0.00029
O12 -0.00007 0.00001 0.00013
O13 -0.00307 -0.00177 0.00285
O14 0.00339 0.00301 0.03625
O15 -0.00024 0.00011 -0.00048
O16 0.00003 0.00024 0.00017
Na1 -0.00009 -0.00009 -0.00556
Na2 0.00003 0.00000 -0.00031
Na3 -0.00282 0.00283 0.00432
Na4 -0.00010 0.00016 0.00030
Na5 0.00019 -0.00309 -0.07087
Na6 -0.00001 0.00018 0.00034
Na7 -0.00006 0.00005 -0.00038
Na8 0.00264 0.00300 0.00411
Cu1 -0.00382 -0.00365 0.00602
Cu2 -0.00025 0.00003 0.00004
Cu3 0.00000 0.00141 -0.00169
Cu4 0.00006 0.00002 0.00055
Cu5 0.00472 -0.00470 0.00545
Cu6 0.00008 -0.00076 -0.00134
Cu7 -0.00004 0.00019 0.00059
Cu8 0.00027 -0.00007 0.00010
Ag1 0.00202 0.00181 0.00371
Ag2 -0.00001 0.00008 -0.00001
Ag3 0.00180 -0.00197 0.00307
Ag4 0.00003 -0.00018 0.00018
Ag5 0.00005 -0.00035 -0.00029
Ag6 -0.00199 0.00186 0.00376
Ag7 -0.00003 0.00016 -0.00016
Ag8 -0.00176 -0.00200 0.00300
Au1 0.00002 0.00002 -0.00011
Au2 0.00003 0.00020 0.00016
Au3 -0.00001 -0.00002 0.00057
Au4 0.00004 -0.00018 -0.00013
Au5 -0.00007 0.00027 0.00020
Au6 0.00004 0.00010 0.00055
Au7 -0.00009 -0.00021 0.00010
Au8 -0.00004 -0.00019 -0.00023

Na5 moved by 0.00000 -0.00015 -0.01500; energy -240124.308906
O1 -0.00461 -0.00390 -0.00348
O2 -0.00232 0.00307 0.00046
O3 -0.00014 -0.00016 0.00066
O4 0.00004 -0.00036 0.00035
O5 -0.00300 0.00200 -0.00323
O6 0.00257 -0.00312 0.00171
O7 0.00004 0.00004 0.00059
O8 0.00008 0.00041 0.00032
O9 0.00488 -0.00415 -0.00370
O10 0.00228 0.00293 -0.00020
O11 0.00020 -0.00013 0.00075
O12 -0.00005 -0.00024 0.00019
O13 0.00298 0.00177 -0.00343
O14 -0.00242 -0.00333 -0.04013
O15 -0.00003 -0.00014 0.00026
O16 0.00005 0.00041 0.00039
Na1 -0.00003 0.00017 0.00581
Na2 0.00002 0.00000 -0.00043
Na3 0.00298 -0.00348 -0.00409
Na4 -0.00012 0.00023 -0.00001
Na5 -0.00008 0.00274 0.07495
Na6 -0.00001 0.00021 -0.00014
Na7 -0.00005 0.00005 -0.00048
Na8 -0.00279 -0.00295 -0.00377
Cu1 0.00394 0.00421 -0.00571
Cu2 -0.00027 0.00005 -0.00010
Cu3 0.00006 -0.00146 0.00138
Cu4 0.00007 -0.00011 -0.00034
Cu5 -0.00443 0.00424 -0.00579
Cu6 0.00000 0.00062 0.00125
Cu7 -0.00012 0.00007 -0.00035
Cu8 0.00027 -0.00006 -0.00002
Ag1 -0.00204 -0.00160 -0.00364
Ag2 -0.00001 -0.00002 -0.00001
Ag3 -0.00176 0.00201 -0.00295
Ag4 0.00003 -0.00016 -0.00018
Ag5 -0.00001 -0.00020 -0.00011
Ag6 0.00204 -0.00176 -0.00365
Ag7 -0.00003 0.00005 -0.00008
Ag8 0.00175 0.00195 -0.00300
Au1 0.00011 0.00014 0.00003
Au2 -0.00010 0.00017 -0.00027
Au3 0.00001 0.00001 -0.00017
Au4 0.00003 -0.00005 0.00015
Au5 0.00011 0.00019 -0.00030
Au6 -0.00001 -0.00011 -0.00011
Au7 -0.00012 -0.00018 -0.00014
Au8 -0.00003 -0.00007 0.00079

Na6 moved by 0.01500 0.00004 0.00000; energy -240124.308829
O1 -0.00007 -0.00020 -0.00025
O2 -0.00163 0.00048 -0.00034
O3 0.01031 0.00756 0.00171
O4 -0.00126 -0.00027 0.00036
O5 0.00010 0.00002 -0.00017
O6 -0.00044 -0.00032 -0.00042
O7 0.01317 0.01166 0.00106
O8 0.00014 0.00030 0.00027
O9 0.00001 -0.00015 -0.00040
O10 0.00239 0.00063 -0.00028
O11 0.01160 -0.00960 -0.00130
O12 0.00305 -0.00010 0.00014
O13 -0.00009 -0.00004 -0.00023
O14 0.00070 -0.00040 -0.00019
O15 0.01285 -0.01135 -0.00111
O16 0.00010 0.00034 0.00028
Na1 -0.00006 0.00004 0.00013
Na2 0.00077 0.00240 0.00258
Na3 0.00048 0.00134 0.00246
Na4 0.02925 0.00028 0.00016
Na5 0.00003 0.00008 0.00013
Na6 -0.08058 0.00137 0.00051
Na7 0.00061 -0.00233 -0.00337
Na8 0.00046 -0.00159 -0.00226
Cu1 0.00078 0.00196 -0.00399
Cu2 0.00017 0.00135 -0.00307
Cu3 0.00004 0.00001 -0.00011
Cu4 -0.00246 0.00003 0.00013
Cu5 0.00080 -0.00196 0.00421
Cu6 0.00004 -0.00009 -0.00001
Cu7 -0.00206 0.00002 0.00004
Cu8 0.00076 -0.00136 0.00309
Ag1 -0.00004 0.00007 0.00000
Ag2 -0.00002 0.00003 -0.00001
Ag3 -0.00001 0.00006 0.00004
Ag4 0.00003 -0.00016 -0.00002
Ag5 0.00008 -0.00026 -0.00019
Ag6 0.00006 0.00002 0.00002
Ag7 -0.00002 0.00011 -0.00012
Ag8 0.00002 0.00001 -0.00003
Au1 0.00002 0.00008 -0.00006
Au2 -0.00004 0.00021 -0.00003
Au3 -0.00001 0.00000 0.00020
Au4 0.00003 -0.00012 0.00001
Au5 0.00002 0.00020 -0.00008
Au6 0.00002 0.00000 0.00022
Au7 -0.00011 -0.00021 0.00001
Au8 -0.00003 -0.00013 0.00028

Na6 moved by -0.01500 -0.00004 0.00000; energy -240124.308832
O1 -0.00007 -0.00024 -0.00024
O2 0.00351 0.00038 0.00013
O3 -0.01101 -0.00876 -0.00116
O4 0.00140 -0.00024 0.00030
O5 0.00010 -0.00001 -0.00007
O6 -0.00059 -0.00019 -0.00047
O7 -0.01241 -0.01090 -0.00084
O8 0.00001 0.00030 0.00027
O9 0.00000 -0.00011 -0.00037
O10 -0.00475 0.00064 -0.00016
O11 -0.01080 0.00827 0.00176
O12 -0.00316 -0.00012 0.00017
O13 -0.00009 0.00000 -0.00031
O14 0.00038 -0.00020 -0.00025
O15 -0.01367 0.01214 0.00095
O16 -0.00003 0.00032 0.00029
Na1 -0.00006 0.00004 0.00014
Na2 -0.00069 -0.00243 -0.00335
Na3 -0.00040 -0.00192 -0.00216
Na4 -0.02946 0.00012 0.00014
Na5 0.00003 0.00009 0.00013
Na6 0.08056 -0.00114 -0.00025
Na7 -0.00075 0.00241 0.00248
Na8 -0.00054 0.00172 0.00267
Cu1 -0.00068 -0.00149 0.00447
Cu2 -0.00072 -0.00125 0.00299
Cu3 0.00002 0.00000 -0.00015
Cu4 0.00259 -0.00002 0.00006
Cu5 -0.00049 0.00141 -0.00439
Cu6 0.00004 -0.00010 -0.00004
Cu7 0.00190 0.00015 0.00011
Cu8 -0.00020 0.00125 -0.00304
Ag1 -0.00004 0.00007 0.00000
Ag2 0.00001 0.00003 -0.00001
Ag3 -0.00001 0.00005 0.00002
Ag4 0.00003 -0.00018 0.00001
Ag5 -0.00005 -0.00028 -0.00020
Ag6 0.00006 0.00001 0.00002
Ag7 -0.00004 0.00011 -0.00012
Ag8 0.00002 0.00001 -0.00002
Au1 0.00011 0.00007 -0.00004
Au2 -0.00004 0.00016 -0.00007
Au3 0.00000 0.00000 0.00020
Au4 0.00004 -0.00012 0.00001
Au5 0.00002 0.00025 -0.00003
Au6 0.00001 -0.00001 0.00022
Au7 -0.00010 -0.00018 -0.00004
Au8 -0.00004 -0.00013 0.00028

Na6 moved by 0.00637 0.01358 -0.00006; energy -240124.308778
O1 -0.00008 -0.00018 -0.00016
O2 -0.00006 0.00102 0.00002
O3 0.01290 0.01249 0.00216
O4 -0.00050 0.00017 0.00032
O5 0.00010 0.00001 -0.00015
O6 -0.00057 -0.00073 0.00017
O7 0.02003 0.01926 0.00179
O8 0.00010 -0.00026 0.00007
O9 0.00002 -0.00010 -0.00030
O10 0.00015 0.00344 -0.00007
O11 -0.00495 0.00675 0.00103
O12 0.00127 0.00253 0.00055
O13 -0.00009 -0.00003 -0.00027
O14 0.00072 -0.00103 0.00002
O15 -0.00886 0.00903 0.00072
O16 0.00007 -0.00009 0.00069
Na1 -0.00006 0.00008 0.00009
Na2 0.00230 0.00220 0.00378
Na3 0.00170 0.00130 0.00351
Na4 0.01245 -0.00354 0.00013
Na5 0.00003 0.00012 0.00012
Na6 -0.03300 -0.08127 -0.00468
Na7 -0.00171 0.00020 0.00121
Na8 -0.00134 0.00016 0.00158
Cu1 0.00212 0.00155 -0.00518
Cu2 0.00117 0.00107 -0.00406
Cu3 0.00003 -0.00002 -0.00015
Cu4 -0.00094 0.01282 0.00031
Cu5 -0.00133 -0.00037 -0.00207
Cu6 0.00004 -0.00014 -0.00015
Cu7 -0.00099 0.01371 0.00020
Cu8 -0.00078 -0.00015 -0.00140
Ag1 -0.00004 0.00007 -0.00001
Ag2 -0.00001 0.00002 0.00009
Ag3 -0.00001 0.00006 0.00004
Ag4 0.00003 -0.00017 -0.00002
Ag5 0.00005 -0.00021 -0.00031
Ag6 0.00006 0.00002 0.00000
Ag7 -0.00003 0.00013 -0.00021
Ag8 0.00002 0.00001 -0.00003
Au1 0.00004 0.00009 -0.00002
Au2 -0.00003 0.00020 -0.00001
Au3 -0.00001 0.00000 0.00020
Au4 0.00003 -0.00013 0.00001
Au5 0.00001 0.00022 -0.00002
Au6 0.00002 0.00000 0.00021
Au7 -0.00011 -0.00020 -0.00002
Au8 -0.00003 -0.00013 0.00029

Na6 moved by -0.00637 -0.01358 0.00006; energy -240124.308780
O1 -0.00006 -0.00026 -0.00033
O2 0.00193 -0.00022 -0.00015
O3 -0.01451 -0.01459 -0.00166
O4 0.00065 -0.00066 0.00026
O5 0.00010 0.00000 -0.00009
O6 -0.00048 0.00023 -0.00108
O7 -0.01813 -0.01733 -0.00151
O8 0.00005 0.00088 0.00049
O9 0.00000 -0.00015 -0.00047
O10 -0.00251 -0.00217 -0.00036
O11 0.00541 -0.00750 -0.00054
O12 -0.00138 -0.00275 -0.00024
O13 -0.00009 -0.00001 -0.00027
O14 0.00037 0.00043 -0.00047
O15 0.00829 -0.00886 -0.00091
O16 0.00002 0.00074 -0.00010
Na1 -0.00006 -0.00001 0.00018
Na2 -0.00227 -0.00220 -0.00459
Na3 -0.00159 -0.00189 -0.00317
Na4 -0.01265 0.00393 0.00014
Na5 0.00003 0.00005 0.00014
Na6 0.03284 0.08127 0.00491
Na7 0.00160 -0.00007 -0.00207
Na8 0.00124 -0.00007 -0.00120
Cu1 -0.00207 -0.00104 0.00571
Cu2 -0.00168 -0.00101 0.00394
Cu3 0.00003 0.00004 -0.00011
Cu4 0.00110 -0.01324 -0.00012
Cu5 0.00167 -0.00012 0.00184
Cu6 0.00004 -0.00005 0.00009
Cu7 0.00080 -0.01314 -0.00004
Cu8 0.00132 -0.00001 0.00148
Ag1 -0.00004 0.00007 0.00001
Ag2 0.00000 0.00004 -0.00012
Ag3 -0.00001 0.00005 0.00003
Ag4 0.00003 -0.00018 0.00001
Ag5 -0.00002 -0.00034 -0.00008
Ag6 0.00006 0.00001 0.00003
Ag7 -0.00004 0.00008 -0.00003
Ag8 0.00002 0.00001 -0.00003
Au1 0.00009 0.00006 -0.00006
Au2 -0.00005 0.00017 -0.00010
Au3 0.00000 -0.00001 0.00020
Au4 0.00003 -0.00011 0.00001
Au5 0.00003 0.00024 -0.00008
Au6 0.00002 -0.00001 0.00023
Au7 -0.00010 -0.00019 -0.00001
Au8 -0.00003 -0.00013 0.00028

Na6 moved by 0.00000 0.00015 0.01500; energy -240124.309205
O1 -0.00003 -0.00037 -0.00065
O2 -0.00160 0.00265 -0.00171
O3 0.00053 -0.00002 0.00189
O4 0.00009 0.00260 -0.00064
O5 0.00004 0.00015 -0.00047
O6 0.00222 -0.00248 -0.00051
O7 0.00082 0.00054 0.00169
O8 0.00008 -0.00212 0.00084
O9 -0.00004 -0.00027 -0.00083
O10 0.00082 0.00576 0.00864
O11 -0.00069 0.00014 0.00191
O12 -0.00005 0.00485 -0.00595
O13 -0.00003 0.00003 -0.00056
O14 -0.00241 -0.00192 0.00012
O15 -0.00072 0.00026 0.00137
O16 0.00004 -0.00137 0.00081
Na1 -0.00003 -0.00008 0.00030
Na2 0.00327 0.00378 0.00392
Na3 0.00240 0.00238 0.00365
Na4 -0.00008 0.00012 -0.00597
Na5 0.00000 0.00005 0.00036
Na6 0.00039 -0.00621 -0.03124
Na7 -0.00328 0.00380 0.00387
Na8 -0.00256 0.00287 0.00393
Cu1 -0.00377 -0.00354 0.00430
Cu2 -0.00331 -0.00358 0.00292
Cu3 0.00005 0.00009 0.00018
Cu4 0.00007 -0.00024 -0.00069
Cu5 0.00451 -0.00437 0.00427
Cu6 0.00002 0.00003 0.00080
Cu7 -0.00011 0.00019 0.00000
Cu8 0.00337 -0.00371 0.00297
Ag1 -0.00003 0.00009 0.00005
Ag2 -0.00001 0.00008 -0.00049
Ag3 -0.00002 0.00004 0.00008
Ag4 0.00003 -0.00017 -0.00002
Ag5 -0.00001 -0.00024 0.00119
Ag6 0.00004 0.00002 0.00007
Ag7 -0.00002 0.00018 -0.00059
Ag8 0.00004 -0.00002 0.00001
Au1 0.00007 0.00002 -0.00026
Au2 -0.00005 0.00020 -0.00007
Au3 0.00000 0.00000 0.00019
Au4 0.00002 -0.00010 -0.00005
Au5 0.00002 0.00024 -0.00009
Au6 0.00002 0.00001 0.00030
Au7 -0.00010 -0.00018 -0.00006
Au8 -0.00003 -0.00019 0.00023

Na6 moved by 0.00000 -0.00015 -0.01500; energy -240124.309202
O1 -0.00011 -0.00007 0.00018
O2 0.00342 -0.00177 0.00158
O3 -0.00049 -0.00040 -0.00130
O4 0.00005 -0.00314 0.00122
O5 0.00016 -0.00015 0.00026
O6 -0.00321 0.00191 -0.00039
O7 -0.00067 -0.00067 -0.00154
O8 0.00007 0.00277 -0.00031
O9 0.00005 0.00003 0.00008
O10 -0.00312 -0.00450 -0.00760
O11 0.00073 -0.00065 -0.00140
O12 -0.00006 -0.00512 0.00577
O13 -0.00014 -0.00009 0.00004
O14 0.00343 0.00127 -0.00055
O15 0.00054 -0.00040 -0.00159
O16 0.00005 0.00205 -0.00025
Na1 -0.00009 0.00015 -0.00005
Na2 -0.00328 -0.00385 -0.00471
Na3 -0.00226 -0.00293 -0.00331
Na4 -0.00013 0.00027 0.00625
Na5 0.00005 0.00012 -0.00012
Na6 -0.00042 0.00680 0.03043
Na7 0.00323 -0.00376 -0.00479
Na8 0.00241 -0.00271 -0.00349
Cu1 0.00377 0.00397 -0.00377
Cu2 0.00285 0.00374 -0.00303
Cu3 0.00001 -0.00008 -0.00047
Cu4 0.00006 0.00021 0.00088
Cu5 -0.00408 0.00379 -0.00438
Cu6 0.00006 -0.00022 -0.00089
Cu7 -0.00005 0.00000 0.00019
Cu8 -0.00289 0.00365 -0.00296
Ag1 -0.00005 0.00005 -0.00005
Ag2 0.00000 -0.00003 0.00048
Ag3 0.00000 0.00007 -0.00002
Ag4 0.00002 -0.00017 0.00002
Ag5 0.00004 -0.00031 -0.00158
Ag6 0.00008 0.00001 -0.00003
Ag7 -0.00004 0.00003 0.00037
Ag8 0.00001 0.00003 -0.00007
Au1 0.00006 0.00013 0.00019
Au2 -0.00003 0.00018 -0.00004
Au3 0.00000 -0.00001 0.00021
Au4 0.00005 -0.00013 0.00007
Au5 0.00001 0.00022 -0.00002
Au6 0.00002 -0.00002 0.00014
Au7 -0.00010 -0.00022 0.00002
Au8 -0.00004 -0.00007 0.00034

Na7 moved by 0.01500 0.00004 0.00000; energy -240124.308761
O1 -0.00013 -0.00022 -0.00023
O2 0.00097 0.00042 -0.00010
O3 -0.00392 -0.00001 -0.00012
O4 0.01383 0.01311 0.00090
O5 0.00010 0.00001 -0.00011
O6 -0.00054 -0.00015 -0.00039
O7 0.00028 -0.00024 0.00010
O8 0.01436 0.01313 0.00250
O9 0.00006 -0.00015 -0.00036
O10 -0.00121 0.00055 -0.00008
O11 0.00272 -0.00024 0.00053
O12 0.01428 -0.01230 -0.00004
O13 -0.00009 -0.00001 -0.00024
O14 0.00058 -0.00033 -0.00023
O15 0.00001 -0.00018 -0.00008
O16 0.01576 -0.01468 -0.00233
Na1 -0.00006 0.00004 0.00014
Na2 0.02971 0.00008 -0.00039
Na3 0.00005 -0.00030 0.00011
Na4 0.00043 0.00213 0.00302
Na5 0.00003 0.00009 0.00012
Na6 0.00068 -0.00195 -0.00312
Na7 -0.08936 0.00218 0.00075
Na8 -0.00005 0.00005 0.00016
Cu1 0.00007 0.00025 0.00022
Cu2 -0.00199 -0.00012 0.00003
Cu3 0.00003 0.00001 -0.00012
Cu4 0.00110 0.00211 -0.00481
Cu5 0.00014 -0.00026 -0.00012
Cu6 0.00004 -0.00010 -0.00005
Cu7 0.00086 -0.00214 0.00534
Cu8 -0.00171 -0.00010 0.00013
Ag1 0.00001 0.00006 -0.00003
Ag2 0.00065 0.00094 0.00370
Ag3 -0.00001 0.00006 0.00003
Ag4 0.00003 -0.00016 0.00004
Ag5 0.00078 -0.00180 0.00371
Ag6 0.00001 0.00003 0.00000
Ag7 0.00063 -0.00085 -0.00410
Ag8 0.00003 0.00001 -0.00004
Au1 0.00075 0.00098 -0.00504
Au2 0.00005 0.00017 -0.00002
Au3 -0.00001 0.00003 0.00008
Au4 0.00001 -0.00005 0.00010
Au5 -0.00004 0.00022 -0.00003
Au6 0.00004 -0.00003 0.00027
Au7 0.00001 -0.00014 -0.00002
Au8 -0.00001 -0.00018 0.00023

Na7 moved by -0.01500 -0.00004 0.00000; energy -240124.308770
O1 -0.00001 -0.00022 -0.00026
O2 0.00092 0.00039 -0.00002
O3 0.00377 -0.00035 0.00058
O4 -0.01309 -0.01272 -0.00050
O5 0.00009 -0.00001 -0.00013
O6 -0.00051 -0.00035 -0.00049
O7 -0.00010 0.00015 0.00008
O8 -0.01486 -0.01347 -0.00223
O9 -0.00005 -0.00010 -0.00041
O10 -0.00117 0.00071 -0.00029
O11 -0.00248 -0.00030 -0.00029
O12 -0.01502 0.01302 0.00022
O13 -0.00008 -0.00004 -0.00030
O14 0.00052 -0.00025 -0.00021
O15 -0.00023 0.00011 -0.00011
O16 -0.01503 0.01435 0.00262
Na1 -0.00006 0.00004 0.00013
Na2 -0.02966 -0.00009 -0.00035
Na3 0.00005 -0.00030 0.00017
Na4 -0.00068 -0.00172 -0.00272
Na5 0.00003 0.00009 0.00014
Na6 -0.00067 0.00237 0.00333
Na7 0.08929 -0.00203 -0.00038
Na8 -0.00005 0.00005 0.00022
Cu1 0.00000 0.00024 0.00023
Cu2 0.00147 0.00012 -0.00011
Cu3 0.00003 0.00000 -0.00014
Cu4 -0.00092 -0.00224 0.00504
Cu5 0.00021 -0.00026 -0.00010
Cu6 0.00004 -0.00009 0.00000
Cu7 -0.00108 0.00234 -0.00512
Cu8 0.00224 0.00006 -0.00006
Ag1 -0.00009 0.00008 0.00003
Ag2 -0.00066 -0.00090 -0.00375
Ag3 0.00000 0.00005 0.00003
Ag4 0.00003 -0.00018 -0.00005
Ag5 -0.00073 0.00127 -0.00414
Ag6 0.00011 0.00000 0.00004
Ag7 -0.00070 0.00105 0.00384
Ag8 0.00002 0.00000 -0.00002
Au1 -0.00063 -0.00081 0.00493
Au2 -0.00013 0.00020 -0.00009
Au3 0.00001 -0.00004 0.00031
Au4 0.00006 -0.00019 -0.00008
Au5 0.00007 0.00024 -0.00007
Au6 -0.00001 0.00003 0.00016
Au7 -0.00021 -0.00024 -0.00002
Au8 -0.00006 -0.00008 0.00034

Na7 moved by 0.00637 0.01358 -0.00006; energy -240124.308703
O1 -0.00010 -0.00019 -0.00022
O2 0.00098 0.00040 -0.00012
O3 -0.00166 0.00086 0.00025
O4 0.01888 0.02096 0.00068
O5 0.00010 -0.00003 -0.00012
O6 -0.00058 -0.00013 -0.00027
O7 0.00026 -0.00141 0.00000
O8 0.01829 0.02031 0.00381
O9 0.00004 -0.00011 -0.00036
O10 -0.00122 0.00060 -0.00019
O11 0.00106 0.00216 -0.00180
O12 -0.00699 0.00999 0.00006
O13 -0.00009 -0.00006 -0.00025
O14 0.00061 -0.00023 -0.00007
O15 -0.00006 -0.00082 0.00095
O16 -0.00690 0.01007 0.00233
Na1 -0.00006 0.00003 0.00013
Na2 0.01269 -0.00383 -0.00044
Na3 0.00005 -0.00026 0.00010
Na4 0.00202 0.00214 0.00452
Na5 0.00003 0.00008 0.00012
Na6 -0.00186 0.00040 0.00210
Na7 -0.03585 -0.09098 -0.00059
Na8 -0.00005 0.00010 0.00008
Cu1 0.00004 0.00020 0.00017
Cu2 -0.00081 0.01205 -0.00143
Cu3 0.00003 0.00002 -0.00013
Cu4 0.00285 0.00166 -0.00631
Cu5 0.00017 -0.00035 -0.00025
Cu6 0.00004 -0.00008 -0.00004
Cu7 -0.00217 0.00010 -0.00235
Cu8 -0.00070 0.01419 0.00194
Ag1 0.00001 0.00003 -0.00002
Ag2 0.00128 0.00088 0.00475
Ag3 -0.00005 0.00012 0.00006
Ag4 0.00002 -0.00007 0.00011
Ag5 -0.00096 -0.00004 -0.00235
Ag6 0.00002 -0.00002 0.00001
Ag7 -0.00078 0.00015 0.00144
Ag8 0.00005 0.00005 -0.00002
Au1 0.00135 0.00098 -0.00687
Au2 0.00004 0.00018 -0.00002
Au3 -0.00002 0.00004 0.00001
Au4 0.00004 -0.00007 0.00016
Au5 -0.00004 0.00016 0.00001
Au6 0.00004 0.00001 0.00015
Au7 -0.00003 -0.00010 -0.00007
Au8 -0.00004 -0.00015 0.00036

Na7 moved by -0.00637 -0.01358 0.00006; energy -240124.308704
O1 -0.00004 -0.00025 -0.00027
O2 0.00090 0.00040 0.00000
O3 0.00153 -0.00129 0.00033
O4 -0.01699 -0.01950 -0.00053
O5 0.00009 0.00004 -0.00011
O6 -0.00047 -0.00037 -0.00061
O7 -0.00006 0.00131 0.00018
O8 -0.01996 -0.02168 -0.00389
O9 -0.00002 -0.00015 -0.00041
O10 -0.00115 0.00067 -0.00019
O11 -0.00081 -0.00267 0.00208
O12 0.00658 -0.01004 0.00022
O13 -0.00008 0.00001 -0.00028
O14 0.00048 -0.00036 -0.00035
O15 -0.00019 0.00077 -0.00117
O16 0.00725 -0.00954 -0.00184
Na1 -0.00006 0.00004 0.00013
Na2 -0.01264 0.00383 -0.00029
Na3 0.00005 -0.00034 0.00018
Na4 -0.00222 -0.00174 -0.00418
Na5 0.00003 0.00009 0.00014
Na6 0.00183 -0.00005 -0.00194
Na7 0.03584 0.09107 0.00130
Na8 -0.00005 0.00001 0.00030
Cu1 0.00002 0.00030 0.00027
Cu2 0.00029 -0.01170 0.00128
Cu3 0.00003 -0.00001 -0.00014
Cu4 -0.00275 -0.00174 0.00659
Cu5 0.00019 -0.00017 0.00003
Cu6 0.00004 -0.00010 -0.00001
Cu7 0.00200 0.00018 0.00250
Cu8 0.00124 -0.01469 -0.00196
Ag1 -0.00009 0.00011 0.00002
Ag2 -0.00132 -0.00083 -0.00483
Ag3 0.00003 -0.00001 0.00001
Ag4 0.00004 -0.00027 -0.00011
Ag5 0.00100 -0.00053 0.00197
Ag6 0.00010 0.00005 0.00003
Ag7 0.00071 0.00008 -0.00165
Ag8 -0.00001 -0.00004 -0.00004
Au1 -0.00119 -0.00080 0.00670
Au2 -0.00012 0.00020 -0.00009
Au3 0.00001 -0.00004 0.00039
Au4 0.00003 -0.00016 -0.00014
Au5 0.00008 0.00030 -0.00012
Au6 0.00000 -0.00001 0.00029
Au7 -0.00018 -0.00029 0.00003
Au8 -0.00003 -0.00011 0.00021

Na7 moved by 0.00000 0.00015 0.01500; energy -240124.308886
O1 -0.00009 -0.00032 -0.00029
O2 0.00087 0.00049 -0.00038
O3 -0.00329 0.00281 -0.00194
O4 -0.00355 -0.00245 0.00311
O5 0.00010 0.00011 -0.00015
O6 -0.00047 -0.00029 -0.00078
O7 -0.00350 -0.00252 0.00001
O8 0.00472 0.00376 0.00360
O9 0.00001 -0.00019 -0.00048
O10 -0.00114 0.00054 -0.00065
O11 0.00327 0.00295 0.03947
O12 0.00283 -0.00159 0.00327
O13 -0.00009 0.00008 -0.00030
O14 0.00048 -0.00042 -0.00069
O15 0.00327 -0.00288 -0.00068
O16 -0.00490 0.00416 0.00367
Na1 -0.00006 0.00003 0.00019
Na2 0.00004 -0.00014 -0.00592
Na3 0.00005 -0.00031 0.00034
Na4 0.00245 0.00296 0.00404
Na5 0.00002 0.00008 0.00018
Na6 -0.00300 0.00345 0.00446
Na7 0.00049 -0.00234 -0.07417
Na8 -0.00004 0.00002 0.00030
Cu1 0.00003 0.00031 0.00061
Cu2 -0.00009 -0.00067 -0.00123
Cu3 0.00001 0.00000 -0.00008
Cu4 -0.00385 -0.00397 0.00610
Cu5 0.00021 -0.00021 0.00031
Cu6 0.00006 -0.00010 0.00004
Cu7 0.00449 -0.00438 0.00576
Cu8 0.00008 0.00134 -0.00156
Ag1 -0.00004 0.00011 0.00004
Ag2 0.00194 0.00189 0.00320
Ag3 0.00003 0.00000 -0.00005
Ag4 0.00008 -0.00010 0.00039
Ag5 0.00219 -0.00258 0.00292
Ag6 0.00006 0.00004 -0.00001
Ag7 -0.00203 0.00211 0.00330
Ag8 -0.00002 -0.00001 -0.00009
Au1 -0.00149 -0.00160 0.00280
Au2 -0.00014 0.00017 -0.00008
Au3 -0.00001 -0.00005 0.00031
Au4 0.00006 -0.00005 0.00018
Au5 0.00011 0.00020 -0.00034
Au6 0.00002 -0.00005 0.00036
Au7 -0.00021 -0.00031 0.00045
Au8 -0.00006 -0.00011 0.00048

Na7 moved by 0.00000 -0.00015 -0.01500; energy -240124.308906
O1 -0.00005 -0.00012 -0.00021
O2 0.00105 0.00028 0.00029
O3 0.00308 -0.00315 0.00251
O4 0.00362 0.00196 -0.00246
O5 0.00009 -0.00010 -0.00009
O6 -0.00063 -0.00017 -0.00007
O7 0.00360 0.00235 0.00016
O8 -0.00456 -0.00321 -0.00298
O9 0.00000 -0.00006 -0.00029
O10 -0.00127 0.00069 0.00030
O11 -0.00291 -0.00375 -0.03558
O12 -0.00284 0.00134 -0.00291
O13 -0.00009 -0.00012 -0.00025
O14 0.00065 -0.00012 0.00029
O15 -0.00342 0.00273 0.00048
O16 0.00496 -0.00357 -0.00300
Na1 -0.00007 0.00004 0.00008
Na2 0.00001 0.00014 0.00521
Na3 0.00005 -0.00028 -0.00008
Na4 -0.00262 -0.00252 -0.00373
Na5 0.00003 0.00009 0.00008
Na6 0.00292 -0.00300 -0.00422
Na7 -0.00068 0.00292 0.06955
Na8 -0.00006 0.00009 0.00006
Cu1 0.00003 0.00018 -0.00021
Cu2 -0.00043 0.00070 0.00121
Cu3 0.00005 0.00001 -0.00018
Cu4 0.00392 0.00382 -0.00579
Cu5 0.00015 -0.00033 -0.00059
Cu6 0.00001 -0.00009 -0.00009
Cu7 -0.00458 0.00456 -0.00546
Cu8 0.00045 -0.00141 0.00168
Ag1 -0.00004 0.00003 -0.00004
Ag2 -0.00202 -0.00189 -0.00331
Ag3 -0.00004 0.00011 0.00012
Ag4 -0.00002 -0.00025 -0.00040
Ag5 -0.00222 0.00211 -0.00339
Ag6 0.00005 -0.00001 0.00005
Ag7 0.00203 -0.00196 -0.00364
Ag8 0.00007 0.00002 0.00003
Au1 0.00168 0.00182 -0.00297
Au2 0.00006 0.00020 -0.00002
Au3 0.00000 0.00004 0.00008
Au4 0.00001 -0.00019 -0.00016
Au5 -0.00008 0.00025 0.00024
Au6 0.00002 0.00005 0.00007
Au7 0.00001 -0.00007 -0.00049
Au8 -0.00001 -0.00015 0.00008

Na8 moved by 0.01500 0.00004 0.00000; energy -240124.308832
O1 -0.00001 -0.00023 -0.00024
O2 0.01275 0.00996 0.00073
O3 0.00009 -0.00012 0.00027
O4 0.00007 -0.00024 0.00023
O5 -0.00167 0.00002 -0.00024
O6 0.01113 -0.00988 -0.00204
O7 -0.00267 -0.00012 0.00035
O8 0.00008 0.00028 0.00027
O9 0.00004 -0.00013 -0.00038
O10 0.01169 -0.01068 -0.00093
O11 0.00015 -0.00019 0.00021
O12 -0.00006 -0.00013 0.00021
O13 0.00275 -0.00002 -0.00022
O14 0.01249 0.00985 0.00153
O15 0.00350 -0.00001 -0.00002
O16 0.00005 0.00035 0.00029
Na1 0.00061 -0.00226 -0.00261
Na2 0.00002 0.00000 -0.00036
Na3 0.02945 -0.00021 0.00014
Na4 0.00055 0.00209 0.00292
Na5 0.00061 0.00235 0.00285
Na6 0.00048 -0.00149 -0.00238
Na7 -0.00005 0.00005 -0.00042
Na8 -0.08014 0.00083 -0.00035
Cu1 -0.00241 0.00042 0.00025
Cu2 -0.00025 0.00004 -0.00004
Cu3 0.00052 0.00124 -0.00322
Cu4 0.00083 -0.00182 0.00426
Cu5 -0.00193 -0.00030 -0.00020
Cu6 0.00045 -0.00136 0.00308
Cu7 0.00055 0.00187 -0.00419
Cu8 0.00027 -0.00007 0.00003
Ag1 -0.00003 0.00007 0.00000
Ag2 -0.00001 0.00003 -0.00001
Ag3 -0.00005 0.00005 0.00005
Ag4 0.00002 -0.00017 0.00000
Ag5 0.00002 -0.00027 -0.00020
Ag6 0.00005 0.00001 0.00001
Ag7 -0.00003 0.00010 -0.00012
Ag8 0.00010 0.00001 -0.00004
Au1 0.00007 0.00008 -0.00002
Au2 -0.00004 0.00019 -0.00005
Au3 0.00000 0.00001 0.00017
Au4 0.00004 -0.00013 0.00000
Au5 0.00002 0.00023 -0.00006
Au6 0.00002 -0.00002 0.00024
Au7 -0.00010 -0.00019 -0.00002
Au8 -0.00003 -0.00011 0.00030

Na8 moved by -0.01500 -0.00004 0.00000; energy -240124.308837
O1 -0.00013 -0.00022 -0.00026
O2 -0.01147 -0.01001 -0.00087
O3 -0.00025 -0.00030 0.00032
O4 0.00007 -0.00026 0.00034
O5 0.00187 0.00001 -0.00010
O6 -0.01273 0.01016 0.00121
O7 0.00285 -0.00001 -0.00007
O8 0.00007 0.00032 0.00027
O9 -0.00003 -0.00012 -0.00039
O10 -0.01346 0.01108 0.00053
O11 0.00010 -0.00035 0.00029
O12 -0.00006 -0.00009 0.00012
O13 -0.00292 -0.00002 -0.00029
O14 -0.01086 -0.00967 -0.00191
O15 -0.00372 -0.00006 -0.00012
O16 0.00003 0.00030 0.00028
Na1 -0.00070 0.00236 0.00291
Na2 0.00003 0.00000 -0.00038
Na3 -0.02933 -0.00037 0.00014
Na4 -0.00073 -0.00172 -0.00268
Na5 -0.00058 -0.00216 -0.00256
Na6 -0.00053 0.00186 0.00254
Na7 -0.00006 0.00005 -0.00044
Na8 0.08005 -0.00061 0.00060
Cu1 0.00248 0.00018 0.00020
Cu2 -0.00027 0.00004 -0.00002
Cu3 -0.00042 -0.00125 0.00299
Cu4 -0.00066 0.00175 -0.00412
Cu5 0.00229 -0.00029 -0.00003
Cu6 -0.00040 0.00115 -0.00310
Cu7 -0.00076 -0.00160 0.00433
Cu8 0.00027 -0.00006 0.00005
Ag1 -0.00005 0.00007 0.00000
Ag2 -0.00001 0.00003 -0.00001
Ag3 0.00003 0.00006 0.00003
Ag4 0.00003 -0.00017 0.00000
Ag5 0.00002 -0.00027 -0.00019
Ag6 0.00007 0.00001 0.00002
Ag7 -0.00003 0.00011 -0.00012
Ag8 -0.00005 0.00001 -0.00002
Au1 0.00006 0.00007 -0.00005
Au2 -0.00004 0.00019 -0.00005
Au3 0.00000 -0.00001 0.00022
Au4 0.00003 -0.00010 0.00003
Au5 0.00002 0.00023 -0.00005
Au6 0.00002 0.00001 0.00019
Au7 -0.00011 -0.00019 -0.00002
Au8 -0.00004 -0.00015 0.00027

Na8 moved by 0.00637 0.01358 -0.00006; energy -240124.308776
O1 -0.00004 -0.00060 0.00027
O2 0.01602 0.01561 0.00116
O3 -0.00012 -0.00101 0.00039
O4 0.00007 -0.00024 0.00025
O5 -0.00066 0.00055 -0.00004
O6 -0.00823 0.00771 0.00051
O7 -0.00119 0.00058 0.00040
O8 0.00009 0.00032 0.00035
O9 0.00002 -0.00065 -0.00045
O10 -0.00721 0.00872 0.00042
O11 0.00019 -0.00072 0.00075
O12 -0.00006 -0.00011 0.00016
O13 0.00111 0.00246 -0.00005
O14 0.01861 0.01669 0.00236
O15 0.00158 0.00282 0.00018
O16 0.00003 0.00036 0.00038
Na1 -0.00170 0.00028 0.00167
Na2 0.00002 0.00004 -0.00037
Na3 0.01263 -0.00405 0.00013
Na4 0.00185 0.00186 0.00405
Na5 0.00216 0.00228 0.00397
Na6 -0.00129 0.00031 0.00155
Na7 -0.00005 0.00010 -0.00046
Na8 -0.03321 -0.08166 -0.00523
Cu1 -0.00095 0.01350 0.00040
Cu2 -0.00026 0.00001 -0.00006
Cu3 0.00139 0.00087 -0.00414
Cu4 -0.00150 -0.00009 -0.00176
Cu5 -0.00079 0.01285 0.00022
Cu6 -0.00094 -0.00029 -0.00143
Cu7 0.00209 0.00163 -0.00553
Cu8 0.00027 -0.00011 -0.00013
Ag1 -0.00004 0.00010 -0.00013
Ag2 -0.00001 0.00003 -0.00002
Ag3 -0.00002 0.00005 0.00002
Ag4 0.00003 -0.00017 -0.00001
Ag5 0.00001 -0.00027 -0.00019
Ag6 0.00005 0.00001 0.00007
Ag7 -0.00003 0.00010 -0.00013
Ag8 0.00005 0.00006 -0.00013
Au1 0.00007 0.00008 -0.00002
Au2 -0.00004 0.00019 -0.00006
Au3 0.00000 0.00000 0.00018
Au4 0.00003 -0.00012 0.00005
Au5 0.00002 0.00022 -0.00007
Au6 0.00001 -0.00001 0.00022
Au7 -0.00010 -0.00019 -0.00003
Au8 -0.00003 -0.00012 0.00034

Na8 moved by -0.00637 -0.01358 0.00006; energy -240124.308774
O1 -0.00010 0.00016 -0.00079
O2 -0.01575 -0.01662 -0.00133
O3 -0.00003 0.00060 0.00021
O4 0.00007 -0.00025 0.00032
O5 0.00085 -0.00055 -0.00021
O6 0.00685 -0.00798 -0.00138
O7 0.00136 -0.00066 -0.00020
O8 0.00006 0.00028 0.00018
O9 0.00000 0.00039 -0.00033
O10 0.00508 -0.00766 -0.00080
O11 0.00006 0.00018 -0.00023
O12 -0.00005 -0.00011 0.00016
O13 -0.00128 -0.00251 -0.00046
O14 -0.01593 -0.01539 -0.00266
O15 -0.00180 -0.00288 -0.00032
O16 0.00005 0.00029 0.00019
Na1 0.00158 -0.00023 -0.00140
Na2 0.00003 -0.00004 -0.00036
Na3 -0.01252 0.00345 0.00015
Na4 -0.00208 -0.00147 -0.00384
Na5 -0.00208 -0.00210 -0.00365
Na6 0.00126 0.00010 -0.00136
Na7 -0.00006 0.00001 -0.00040
Na8 0.03318 0.08169 0.00543
Cu1 0.00105 -0.01335 0.00005
Cu2 -0.00026 0.00007 0.00001
Cu3 -0.00134 -0.00084 0.00395
Cu4 0.00163 -0.00003 0.00195
Cu5 0.00113 -0.01305 -0.00044
Cu6 0.00101 0.00013 0.00137
Cu7 -0.00224 -0.00141 0.00561
Cu8 0.00027 -0.00002 0.00021
Ag1 -0.00004 0.00003 0.00013
Ag2 -0.00001 0.00003 0.00000
Ag3 0.00001 0.00006 0.00005
Ag4 0.00003 -0.00018 0.00000
Ag5 0.00002 -0.00027 -0.00020
Ag6 0.00006 0.00002 -0.00003
Ag7 -0.00003 0.00011 -0.00011
Ag8 -0.00001 -0.00004 0.00007
Au1 0.00006 0.00007 -0.00005
Au2 -0.00004 0.00019 -0.00005
Au3 -0.00001 -0.00001 0.00022
Au4 0.00004 -0.00011 -0.00003
Au5 0.00002 0.00023 -0.00004
Au6 0.00002 0.00000 0.00022
Au7 -0.00010 -0.00020 -0.00001
Au8 -0.00004 -0.00015 0.00023

Na8 moved by 0.00000 0.00015 0.01500; energy -240124.309189
O1 -0.00008 -0.00141 -0.00010
O2 0.00090 0.00070 0.00164
O3 0.00287 -0.00197 0.00060
O4 0.00003 -0.00014 0.00003
O5 0.00008 0.00246 -0.00157
O6 -0.00130 0.00001 0.00113
O7 0.00264 0.00237 -0.00171
O8 0.00003 0.00014 -0.00009
O9 0.00002 -0.00208 0.00006
O10 -0.00136 0.00135 0.00148
O11 -0.00266 -0.00261 0.00021
O12 0.00002 0.00006 -0.00017
O13 -0.00010 0.00417 -0.00735
O14 0.00153 0.00012 0.00155
O15 -0.00217 0.00515 0.00694
O16 0.00010 0.00016 -0.00015
Na1 -0.00323 0.00372 0.00413
Na2 0.00006 -0.00003 -0.00017
Na3 0.00004 -0.00038 -0.00606
Na4 0.00271 0.00328 0.00418
Na5 0.00311 0.00373 0.00410
Na6 -0.00247 0.00289 0.00377
Na7 -0.00009 -0.00005 -0.00030
Na8 -0.00050 -0.00671 -0.02804
Cu1 0.00001 0.00030 -0.00087
Cu2 -0.00026 0.00011 0.00027
Cu3 -0.00317 -0.00355 0.00278
Cu4 0.00370 -0.00389 0.00406
Cu5 0.00012 -0.00034 -0.00006
Cu6 0.00326 -0.00366 0.00296
Cu7 -0.00412 -0.00401 0.00430
Cu8 0.00027 0.00005 0.00090
Ag1 -0.00003 0.00006 -0.00011
Ag2 -0.00002 0.00005 0.00000
Ag3 -0.00002 0.00006 0.00015
Ag4 0.00002 -0.00017 0.00004
Ag5 0.00004 -0.00031 -0.00019
Ag6 0.00005 0.00006 -0.00012
Ag7 -0.00002 0.00014 -0.00010
Ag8 0.00004 0.00013 0.00161
Au1 0.00004 0.00001 -0.00001
Au2 -0.00003 0.00014 -0.00005
Au3 -0.00001 -0.00001 0.00013
Au4 0.00002 -0.00011 -0.00012
Au5 0.00001 0.00026 -0.00006
Au6 0.00002 0.00000 0.00012
Au7 -0.00009 -0.00018 0.00008
Au8 -0.00002 -0.00012 0.00018

Na8 moved by 0.00000 -0.00015 -0.01500; energy -240124.309249
O1 -0.00006 0.00090 -0.00037
O2 0.00118 0.00013 -0.00175
O3 -0.00307 0.00161 -0.00001
O4 0.00011 -0.00034 0.00052
O5 0.00012 -0.00238 0.00134
O6 0.00028 -0.00056 -0.00204
O7 -0.00252 -0.00251 0.00189
O8 0.00012 0.00045 0.00061
O9 -0.00001 0.00175 -0.00080
O10 -0.00122 -0.00004 -0.00183
O11 0.00295 0.00213 0.00029
O12 -0.00013 -0.00027 0.00047
O13 -0.00008 -0.00412 0.00717
O14 -0.00046 -0.00073 -0.00202
O15 0.00201 -0.00518 -0.00852
O16 -0.00002 0.00048 0.00070
Na1 0.00304 -0.00359 -0.00380
Na2 -0.00001 0.00002 -0.00055
Na3 0.00005 -0.00022 0.00634
Na4 -0.00298 -0.00295 -0.00397
Na5 -0.00299 -0.00350 -0.00378
Na6 0.00250 -0.00255 -0.00365
Na7 -0.00002 0.00015 -0.00054
Na8 0.00041 0.00665 0.02957
Cu1 0.00005 0.00026 0.00131
Cu2 -0.00026 -0.00003 -0.00030
Cu3 0.00317 0.00350 -0.00298
Cu4 -0.00363 0.00386 -0.00397
Cu5 0.00024 -0.00023 -0.00017
Cu6 -0.00312 0.00341 -0.00294
Cu7 0.00403 0.00431 -0.00423
Cu8 0.00026 -0.00017 -0.00078
Ag1 -0.00005 0.00009 0.00008
Ag2 0.00001 0.00000 -0.00002
Ag3 0.00000 0.00004 -0.00012
Ag4 0.00004 -0.00017 -0.00005
Ag5 0.00000 -0.00024 -0.00020
Ag6 0.00006 -0.00003 0.00013
Ag7 -0.00004 0.00007 -0.00014
Ag8 0.00000 -0.00012 -0.00170
Au1 0.00009 0.00014 -0.00006
Au2 -0.00005 0.00023 -0.00006
Au3 0.00000 0.00000 0.00027
Au4 0.00005 -0.00013 0.00014
Au5 0.00003 0.00020 -0.00005
Au6 0.00001 -0.00001 0.00032
Au7 -0.00012 -0.00021 -0.00011
Au8 -0.00005 -0.00014 0.00039

Cu1 moved by 0.01500 0.00004 0.00000; energy -240124.306562
O1 0.00189 -0.00026 -0.00030
O2 0.07142 -0.05070 0.00278
O3 0.00339 -0.00035 0.00002
O4 0.00007 -0.00027 0.00017
O5 0.00006 0.00006 -0.00017
O6 0.07347 -0.05436 0.00737
O7 0.00009 -0.00005 0.00024
O8 0.00008 0.00031 0.00033
O9 -0.00187 -0.00019 -0.00046
O10 0.07455 0.05683 -0.00469
O11 -0.00300 -0.00028 0.00018
O12 -0.00006 -0.00011 0.00030
O13 -0.00016 0.00004 -0.00035
O14 0.07021 0.05008 -0.00865
O15 -0.00016 0.00001 0.00004
O16 0.00004 0.00033 0.00022
Na1 0.00097 -0.00270 0.00436
Na2 0.00000 -0.00001 -0.00037
Na3 -0.00249 -0.00017 0.00014
Na4 0.00075 -0.00207 0.00397
Na5 0.00105 0.00269 -0.00371
Na6 0.00071 0.00216 -0.00378
Na7 -0.00002 0.00005 -0.00044
Na8 -0.00250 0.00012 0.00017
Cu1 -0.38326 -0.00111 0.00246
Cu2 -0.00024 0.00005 -0.00004
Cu3 0.00040 -0.00171 -0.00463
Cu4 0.00066 -0.00265 -0.00602
Cu5 0.09266 0.00017 0.00028
Cu6 0.00038 0.00159 0.00447
Cu7 0.00062 0.00267 0.00579
Cu8 0.00024 -0.00006 0.00003
Ag1 0.00003 0.00007 0.00001
Ag2 -0.00001 0.00004 -0.00001
Ag3 -0.00003 0.00005 0.00004
Ag4 0.00002 -0.00017 0.00000
Ag5 0.00002 -0.00028 -0.00021
Ag6 0.00004 0.00001 0.00003
Ag7 -0.00003 0.00010 -0.00011
Ag8 0.00003 0.00001 -0.00002
Au1 0.00007 0.00009 -0.00001
Au2 -0.00003 0.00019 -0.00005
Au3 0.00000 -0.00001 0.00018
Au4 0.00004 -0.00013 0.00002
Au5 0.00001 0.00023 -0.00005
Au6 0.00002 0.00001 0.00023
Au7 -0.00010 -0.00020 -0.00001
Au8 -0.00004 -0.00011 0.00027

Cu1 moved by -0.01500 -0.00004 0.00000; energy -240124.306559
O1 -0.00203 -0.00023 -0.00020
O2 -0.07448 0.05609 -0.00301
O3 -0.00361 -0.00002 0.00056
O4 0.00007 -0.00023 0.00040
O5 0.00014 0.00001 -0.00018
O6 -0.06961 0.04934 -0.00770
O7 0.00002 -0.00013 0.00004
O8 0.00007 0.00030 0.00021
O9 0.00189 -0.00013 -0.00043
O10 -0.07192 -0.05093 0.00405
O11 0.00331 -0.00013 0.00044
O12 -0.00006 -0.00012 0.00003
O13 -0.00001 0.00000 -0.00030
O14 -0.07405 -0.05523 0.00890
O15 0.00001 -0.00018 -0.00012
O16 0.00004 0.00032 0.00036
Na1 -0.00112 0.00275 -0.00394
Na2 0.00005 0.00000 -0.00037
Na3 0.00259 -0.00039 0.00014
Na4 -0.00094 0.00249 -0.00384
Na5 -0.00097 -0.00254 0.00412
Na6 -0.00075 -0.00176 0.00383
Na7 -0.00009 0.00006 -0.00043
Na8 0.00240 -0.00005 0.00021
Cu1 0.38329 0.00147 -0.00285
Cu2 -0.00028 0.00003 -0.00002
Cu3 -0.00031 0.00173 0.00449
Cu4 -0.00057 0.00254 0.00606
Cu5 -0.09230 -0.00068 -0.00056
Cu6 -0.00033 -0.00177 -0.00440
Cu7 -0.00073 -0.00244 -0.00576
Cu8 0.00029 -0.00007 0.00004
Ag1 -0.00010 0.00007 -0.00001
Ag2 -0.00001 0.00002 -0.00001
Ag3 0.00001 0.00006 0.00004
Ag4 0.00003 -0.00017 0.00000
Ag5 0.00002 -0.00027 -0.00019
Ag6 0.00008 0.00002 0.00003
Ag7 -0.00003 0.00012 -0.00013
Ag8 0.00002 0.00001 -0.00002
Au1 0.00006 0.00007 -0.00007
Au2 -0.00005 0.00019 -0.00005
Au3 -0.00001 0.00001 0.00021
Au4 0.00003 -0.00010 0.00000
Au5 0.00003 0.00023 -0.00005
Au6 0.00001 -0.00001 0.00020
Au7 -0.00011 -0.00020 -0.00002
Au8 -0.00003 -0.00015 0.00029

Cu1 moved by 0.00637 0.01358 -0.00006; energy -240124.306707
O1 0.00076 0.00118 -0.00087
O2 -0.01438 0.05774 -0.00246
O3 0.00166 0.00104 -0.00123
O4 0.00009 -0.00020 0.00024
O5 0.00006 -0.00162 0.00050
O6 -0.01483 0.05501 -0.00495
O7 0.00045 -0.00110 -0.00163
O8 0.00012 0.00021 0.00014
O9 -0.00079 0.00093 -0.00057
O10 0.08057 0.10747 -0.00686
O11 -0.00161 0.00110 -0.00052
O12 -0.00008 -0.00005 0.00026
O13 -0.00010 -0.00134 -0.00142
O14 0.07241 0.09712 -0.01214
O15 -0.00063 -0.00195 0.00011
O16 -0.00001 0.00023 0.00009
Na1 -0.00171 -0.00029 -0.00195
Na2 0.00001 -0.00009 -0.00033
Na3 -0.00096 0.01264 -0.00014
Na4 -0.00157 0.00001 -0.00182
Na5 0.00244 0.00199 -0.00515
Na6 0.00188 0.00158 -0.00492
Na7 -0.00004 0.00000 -0.00037
Na8 -0.00108 0.01361 0.00008
Cu1 -0.16332 -0.32507 0.02479
Cu2 -0.00025 0.00013 0.00014
Cu3 -0.00118 0.00010 0.00177
Cu4 -0.00200 0.00039 0.00283
Cu5 0.03954 -0.02489 0.00238
Cu6 0.00152 0.00143 0.00561
Cu7 0.00271 0.00282 0.00786
Cu8 0.00026 -0.00002 0.00000
Ag1 -0.00001 0.00003 0.00022
Ag2 0.00000 0.00003 0.00000
Ag3 -0.00002 0.00006 -0.00009
Ag4 0.00003 -0.00018 0.00001
Ag5 0.00002 -0.00028 -0.00021
Ag6 0.00005 0.00001 0.00003
Ag7 -0.00003 0.00011 -0.00010
Ag8 0.00002 0.00005 0.00019
Au1 0.00007 0.00007 -0.00003
Au2 -0.00003 0.00019 -0.00004
Au3 0.00000 -0.00001 0.00021
Au4 0.00004 -0.00013 -0.00006
Au5 0.00001 0.00023 -0.00004
Au6 0.00002 0.00000 0.00024
Au7 -0.00010 -0.00019 -0.00001
Au8 -0.00004 -0.00013 0.00020

Cu1 moved by -0.00637 -0.01358 0.00006; energy -240124.306708
O1 -0.00091 -0.00152 0.00058
O2 0.01491 -0.05527 0.00234
O3 -0.00168 -0.00167 0.00159
O4 0.00006 -0.00028 0.00032
O5 0.00010 0.00154 -0.00060
O6 0.01513 -0.05712 0.00427
O7 -0.00018 0.00119 0.00171
O8 0.00003 0.00038 0.00038
O9 0.00080 -0.00109 -0.00009
O10 -0.07424 -0.09855 0.00593
O11 0.00173 -0.00177 0.00091
O12 -0.00004 -0.00016 0.00006
O13 -0.00004 0.00119 0.00103
O14 -0.07989 -0.10522 0.01282
O15 0.00032 0.00198 -0.00042
O16 0.00009 0.00041 0.00046
Na1 0.00158 0.00040 0.00200
Na2 0.00004 0.00008 -0.00040
Na3 0.00120 -0.01351 0.00044
Na4 0.00136 0.00034 0.00228
Na5 -0.00242 -0.00180 0.00534
Na6 -0.00189 -0.00121 0.00514
Na7 -0.00007 0.00011 -0.00048
Na8 0.00085 -0.01320 0.00031
Cu1 0.16328 0.32539 -0.02501
Cu2 -0.00027 -0.00005 -0.00019
Cu3 0.00125 -0.00011 -0.00225
Cu4 0.00211 -0.00043 -0.00244
Cu5 -0.03916 0.02435 -0.00258
Cu6 -0.00144 -0.00163 -0.00572
Cu7 -0.00288 -0.00256 -0.00769
Cu8 0.00027 -0.00012 0.00010
Ag1 -0.00007 0.00011 -0.00025
Ag2 -0.00001 0.00003 -0.00002
Ag3 0.00000 0.00005 0.00013
Ag4 0.00003 -0.00017 -0.00002
Ag5 0.00002 -0.00027 -0.00018
Ag6 0.00007 0.00002 -0.00001
Ag7 -0.00003 0.00010 -0.00014
Ag8 0.00002 -0.00004 -0.00027
Au1 0.00006 0.00008 -0.00005
Au2 -0.00005 0.00019 -0.00007
Au3 -0.00001 0.00000 0.00019
Au4 0.00003 -0.00010 0.00009
Au5 0.00003 0.00022 -0.00007
Au6 0.00002 -0.00001 0.00020
Au7 -0.00011 -0.00020 -0.00003
Au8 -0.00003 -0.00013 0.00037

Cu1 moved by 0.00000 0.00015 0.01500; energy -240124.308705
O1 -0.00009 -0.00523 -0.00973
O2 0.00392 -0.00327 0.02039
O3 0.00186 -0.01004 -0.00766
O4 -0.00004 0.00023 0.00001
O5 0.00010 0.00269 0.00033
O6 0.00080 -0.00317 0.01987
O7 0.00323 0.00139 0.00019
O8 0.00021 -0.00028 -0.00015
O9 0.00004 -0.00228 -0.00059
O10 -0.00550 -0.00404 0.02044
O11 -0.00276 -0.00177 0.00066
O12 0.00009 0.00051 -0.00018
O13 -0.00011 0.00063 0.00013
O14 -0.00185 -0.00434 0.02043
O15 -0.00341 0.00233 0.00111
O16 -0.00010 -0.00030 -0.00021
Na1 0.00509 -0.00495 0.00613
Na2 0.00004 -0.00016 0.00021
Na3 0.00010 0.00019 -0.00076
Na4 0.00438 -0.00409 0.00447
Na5 -0.00492 -0.00476 0.00597
Na6 -0.00417 -0.00377 0.00415
Na7 -0.00006 0.00000 0.00000
Na8 -0.00002 0.00031 -0.00091
Cu1 0.00260 0.02268 -0.09416
Cu2 -0.00026 0.00022 0.00001
Cu3 -0.00363 0.00398 0.00206
Cu4 -0.00592 0.00563 0.00287
Cu5 -0.00016 0.00203 -0.00258
Cu6 0.00360 0.00381 0.00202
Cu7 0.00662 0.00640 0.00311
Cu8 0.00027 -0.00007 0.00006
Ag1 -0.00003 -0.00042 0.00239
Ag2 -0.00001 0.00002 0.00001
Ag3 0.00000 0.00007 -0.00012
Ag4 0.00003 -0.00018 -0.00001
Ag5 0.00003 -0.00027 -0.00019
Ag6 0.00005 0.00007 -0.00002
Ag7 -0.00003 0.00012 -0.00009
Ag8 0.00002 0.00012 -0.00014
Au1 0.00001 0.00008 -0.00001
Au2 -0.00002 0.00016 0.00006
Au3 0.00003 -0.00002 0.00011
Au4 0.00008 -0.00015 -0.00004
Au5 0.00001 0.00022 -0.00001
Au6 -0.00002 -0.00002 0.00012
Au7 -0.00010 -0.00016 0.00001
Au8 -0.00007 -0.00017 0.00023

Cu1 moved by 0.00000 -0.00015 -0.01500; energy -240124.308753
O1 -0.00005 0.00472 0.00915
O2 -0.00209 0.00404 -0.02033
O3 -0.00198 0.00972 0.00809
O4 0.00018 -0.00071 0.00054
O5 0.00009 -0.00270 -0.00039
O6 -0.00176 0.00267 -0.02076
O7 -0.00305 -0.00145 -0.00015
O8 -0.00007 0.00087 0.00066
O9 -0.00003 0.00204 -0.00001
O10 0.00318 0.00527 -0.02059
O11 0.00300 0.00119 -0.00031
O12 -0.00021 -0.00071 0.00047
O13 -0.00007 -0.00072 -0.00048
O14 0.00282 0.00375 -0.02090
O15 0.00320 -0.00237 -0.00145
O16 0.00019 0.00093 0.00075
Na1 -0.00509 0.00492 -0.00592
Na2 0.00001 0.00015 -0.00092
Na3 0.00000 -0.00067 0.00104
Na4 -0.00470 0.00457 -0.00415
Na5 0.00486 0.00483 -0.00578
Na6 0.00424 0.00424 -0.00392
Na7 -0.00005 0.00010 -0.00083
Na8 -0.00008 -0.00032 0.00128
Cu1 -0.00253 -0.02198 0.09446
Cu2 -0.00026 -0.00014 -0.00002
Cu3 0.00361 -0.00389 -0.00245
Cu4 0.00618 -0.00582 -0.00259
Cu5 0.00052 -0.00255 0.00244
Cu6 -0.00345 -0.00393 -0.00219
Cu7 -0.00695 -0.00628 -0.00285
Cu8 0.00026 -0.00006 0.00006
Ag1 -0.00005 0.00055 -0.00236
Ag2 -0.00001 0.00003 -0.00003
Ag3 -0.00001 0.00004 0.00013
Ag4 0.00003 -0.00016 -0.00001
Ag5 0.00000 -0.00027 -0.00020
Ag6 0.00007 -0.00003 0.00001
Ag7 -0.00003 0.00009 -0.00015
Ag8 0.00002 -0.00010 0.00003
Au1 0.00011 0.00008 -0.00007
Au2 -0.00005 0.00021 -0.00017
Au3 -0.00003 0.00001 0.00029
Au4 -0.00001 -0.00008 0.00007
Au5 0.00003 0.00024 -0.00010
Au6 0.00005 0.00001 0.00032
Au7 -0.00011 -0.00023 -0.00004
Au8 0.00000 -0.00010 0.00034

Cu2 moved by 0.01500 0.00004 0.00000; energy -240124.306835
O1 -0.00010 -0.00027 -0.00017
O2 0.00094 0.00040 -0.00014
O3 -0.00005 -0.00038 0.00026
O4 0.06394 -0.04083 0.00836
O5 0.00022 0.00003 -0.00009
O6 -0.00052 -0.00024 -0.00051
O7 0.00284 0.00019 0.00005
O8 0.06931 0.04371 0.00004
O9 0.00005 -0.00024 -0.00023
O10 -0.00117 0.00063 -0.00007
O11 0.00021 -0.00043 0.00021
O12 0.06293 0.04071 -0.00800
O13 -0.00022 0.00006 -0.00020
O14 0.00055 -0.00028 -0.00014
O15 -0.00225 0.00009 0.00002
O16 0.06689 -0.04280 0.00038
Na1 -0.00007 0.00003 0.00012
Na2 -0.00194 0.00016 -0.00022
Na3 0.00005 -0.00030 0.00014
Na4 0.00026 -0.00096 0.00294
Na5 0.00004 0.00008 0.00014
Na6 0.00044 0.00154 -0.00304
Na7 -0.00179 0.00032 -0.00028
Na8 -0.00004 0.00005 0.00018
Cu1 0.00005 0.00025 0.00021
Cu2 -0.34419 -0.00137 0.00436
Cu3 0.00005 0.00004 -0.00012
Cu4 0.00045 0.00145 0.00381
Cu5 0.00015 -0.00026 -0.00011
Cu6 0.00001 -0.00008 -0.00005
Cu7 0.00031 -0.00147 -0.00364
Cu8 0.07934 0.00003 0.00055
Ag1 -0.00004 0.00004 -0.00006
Ag2 0.00054 0.00267 -0.01063
Ag3 -0.00022 0.00013 0.00000
Ag4 -0.00017 -0.00017 0.00011
Ag5 0.00109 0.00336 0.01067
Ag6 0.00003 0.00006 -0.00005
Ag7 0.00051 -0.00231 0.00971
Ag8 0.00027 -0.00003 -0.00011
Au1 0.00104 -0.00356 -0.01527
Au2 0.00003 0.00012 0.00018
Au3 -0.00005 -0.00016 -0.00013
Au4 -0.00001 0.00002 -0.00012
Au5 0.00001 0.00020 0.00008
Au6 0.00005 0.00016 0.00036
Au7 0.00017 -0.00011 0.00003
Au8 0.00000 -0.00029 0.00049

Cu2 moved by -0.01500 -0.00004 0.00000; energy -240124.306876
O1 -0.00005 -0.00016 -0.00034
O2 0.00095 0.00039 0.00003
O3 -0.00004 -0.00011 0.00037
O4 -0.05960 0.03583 -0.00839
O5 -0.00002 -0.00004 -0.00015
O6 -0.00053 -0.00025 -0.00036
O7 -0.00261 -0.00015 0.00030
O8 -0.06464 -0.03841 -0.00053
O9 -0.00003 0.00001 -0.00055
O10 -0.00121 0.00064 -0.00030
O11 -0.00002 -0.00015 0.00033
O12 -0.06740 -0.04569 0.00831
O13 0.00005 -0.00011 -0.00034
O14 0.00055 -0.00029 -0.00028
O15 0.00197 -0.00013 -0.00019
O16 -0.07133 0.04828 -0.00088
Na1 -0.00005 0.00004 0.00015
Na2 0.00199 -0.00022 -0.00057
Na3 0.00005 -0.00030 0.00013
Na4 -0.00049 0.00135 -0.00270
Na5 0.00002 0.00010 0.00012
Na6 -0.00045 -0.00116 0.00318
Na7 0.00167 -0.00015 -0.00062
Na8 -0.00006 0.00005 0.00019
Cu1 0.00001 0.00024 0.00021
Cu2 0.34389 0.00115 -0.00231
Cu3 0.00001 -0.00004 -0.00015
Cu4 -0.00036 -0.00156 -0.00367
Cu5 0.00021 -0.00026 -0.00011
Cu6 0.00007 -0.00012 -0.00001
Cu7 -0.00042 0.00169 0.00379
Cu8 -0.07887 -0.00012 -0.00040
Ag1 -0.00005 0.00011 0.00007
Ag2 -0.00055 -0.00258 0.01073
Ag3 0.00021 -0.00002 0.00007
Ag4 0.00023 -0.00017 -0.00011
Ag5 -0.00106 -0.00394 -0.01098
Ag6 0.00010 -0.00004 0.00009
Ag7 -0.00058 0.00254 -0.00982
Ag8 -0.00023 0.00004 0.00005
Au1 -0.00089 0.00367 0.01533
Au2 -0.00011 0.00025 -0.00032
Au3 0.00004 0.00015 0.00054
Au4 0.00007 -0.00025 0.00017
Au5 0.00003 0.00026 -0.00022
Au6 -0.00002 -0.00017 0.00010
Au7 -0.00038 -0.00028 -0.00008
Au8 -0.00007 0.00003 0.00009

Cu2 moved by 0.00637 0.01358 -0.00006; energy -240124.307210
O1 -0.00007 -0.00036 -0.00026
O2 0.00090 0.00043 -0.00007
O3 -0.00019 -0.00153 -0.00105
O4 -0.01071 0.03965 -0.00486
O5 0.00014 0.00015 -0.00004
O6 -0.00053 -0.00033 -0.00062
O7 0.00135 0.00181 -0.00116
O8 0.07329 0.08251 -0.00218
O9 0.00000 -0.00030 -0.00030
O10 -0.00115 0.00065 -0.00010
O11 0.00040 -0.00243 0.00047
O12 0.06353 0.07614 -0.01159
O13 -0.00013 0.00015 -0.00019
O14 0.00056 -0.00038 -0.00033
O15 -0.00097 0.00131 -0.00044
O16 -0.01452 0.04426 -0.00185
Na1 -0.00007 0.00004 0.00012
Na2 -0.00077 0.01461 0.00094
Na3 0.00005 -0.00034 0.00024
Na4 -0.00100 -0.00004 -0.00162
Na5 0.00003 0.00009 0.00013
Na6 0.00136 0.00125 -0.00451
Na7 -0.00089 0.01196 -0.00107
Na8 -0.00005 0.00002 0.00026
Cu1 0.00005 0.00033 0.00038
Cu2 -0.14700 -0.25757 0.01731
Cu3 0.00006 -0.00002 -0.00012
Cu4 0.00174 0.00147 0.00529
Cu5 0.00016 -0.00020 -0.00012
Cu6 0.00002 -0.00012 -0.00002
Cu7 -0.00167 0.00030 0.00231
Cu8 0.03412 -0.02062 0.00157
Ag1 -0.00010 0.00021 -0.00005
Ag2 0.00182 0.00276 -0.01325
Ag3 -0.00001 -0.00010 -0.00005
Ag4 -0.00002 -0.00041 0.00002
Ag5 0.00288 0.00292 0.01449
Ag6 0.00007 0.00017 -0.00003
Ag7 -0.00135 0.00063 -0.00458
Ag8 0.00007 -0.00018 -0.00011
Au1 -0.00140 0.00063 0.00650
Au2 -0.00011 0.00042 -0.00019
Au3 0.00003 -0.00013 0.00049
Au4 -0.00003 -0.00006 -0.00041
Au5 0.00009 0.00055 -0.00001
Au6 -0.00003 0.00000 0.00053
Au7 -0.00004 -0.00018 0.00010
Au8 0.00005 -0.00017 0.00001

Cu2 moved by -0.00637 -0.01358 0.00006; energy -240124.307225
O1 -0.00007 -0.00009 -0.00024
O2 0.00098 0.00037 -0.00005
O3 0.00005 0.00113 0.00157
O4 0.01195 -0.04088 0.00534
O5 0.00006 -0.00015 -0.00020
O6 -0.00052 -0.00017 -0.00027
O7 -0.00120 -0.00188 0.00140
O8 -0.06547 -0.07550 0.00150
O9 0.00001 0.00004 -0.00047
O10 -0.00123 0.00061 -0.00028
O11 -0.00016 0.00196 -0.00003
O12 -0.07137 -0.08299 0.01225
O13 -0.00004 -0.00019 -0.00035
O14 0.00053 -0.00020 -0.00010
O15 0.00077 -0.00142 0.00019
O16 0.01354 -0.04302 0.00216
Na1 -0.00006 0.00003 0.00015
Na2 0.00074 -0.01429 -0.00161
Na3 0.00005 -0.00026 0.00004
Na4 0.00078 0.00044 0.00190
Na5 0.00002 0.00008 0.00013
Na6 -0.00139 -0.00086 0.00479
Na7 0.00086 -0.01211 0.00024
Na8 -0.00005 0.00009 0.00013
Cu1 0.00002 0.00016 0.00006
Cu2 0.14658 0.25795 -0.01578
Cu3 0.00001 0.00003 -0.00014
Cu4 -0.00162 -0.00157 -0.00502
Cu5 0.00020 -0.00032 -0.00010
Cu6 0.00006 -0.00007 -0.00003
Cu7 0.00153 -0.00009 -0.00214
Cu8 -0.03360 0.02047 -0.00145
Ag1 0.00002 -0.00008 0.00005
Ag2 -0.00177 -0.00265 0.01300
Ag3 -0.00001 0.00021 0.00012
Ag4 0.00008 0.00006 -0.00001
Ag5 -0.00293 -0.00354 -0.01520
Ag6 0.00005 -0.00014 0.00007
Ag7 0.00126 -0.00042 0.00431
Ag8 -0.00002 0.00020 0.00006
Au1 0.00155 -0.00047 -0.00662
Au2 0.00003 -0.00005 0.00010
Au3 -0.00004 0.00013 -0.00010
Au4 0.00010 -0.00018 0.00042
Au5 -0.00005 -0.00009 -0.00009
Au6 0.00006 -0.00001 -0.00010
Au7 -0.00017 -0.00021 -0.00013
Au8 -0.00012 -0.00010 0.00055

Cu2 moved by 0.00000 0.00015 0.01500; energy -240124.308916
O1 -0.00011 -0.00035 -0.00018
O2 0.00053 0.00090 -0.00031
O3 -0.00332 0.00181 0.00007
O4 0.00327 -0.00077 0.01279
O5 0.00012 0.00017 -0.00012
O6 -0.00055 -0.00078 -0.00069
O7 -0.00200 -0.00981 -0.01163
O8 -0.00185 -0.00537 0.01474
O9 0.00003 -0.00032 -0.00042
O10 -0.00079 0.00097 -0.00057
O11 0.00360 0.00185 0.00078
O12 -0.00474 -0.00196 0.01617
O13 -0.00010 0.00013 -0.00032
O14 0.00057 -0.00090 -0.00061
O15 0.00283 -0.00191 0.00008
O16 0.00042 -0.00457 0.01275
Na1 -0.00004 0.00003 0.00020
Na2 -0.00002 0.00232 -0.00194
Na3 0.00006 -0.00044 0.00096
Na4 0.00275 -0.00259 0.00302
Na5 0.00000 0.00008 0.00020
Na6 -0.00306 -0.00282 0.00306
Na7 0.00001 -0.00134 -0.00166
Na8 -0.00006 0.00002 0.00047
Cu1 0.00002 0.00044 0.00022
Cu2 0.00297 0.01368 -0.07019
Cu3 0.00004 0.00001 -0.00009
Cu4 0.00467 0.00433 0.00228
Cu5 0.00021 -0.00027 -0.00022
Cu6 0.00004 -0.00008 0.00006
Cu7 -0.00567 0.00510 0.00195
Cu8 -0.00020 0.00109 -0.00839
Ag1 -0.00005 0.00000 -0.00009
Ag2 -0.00275 -0.00350 0.00603
Ag3 -0.00001 0.00003 0.00002
Ag4 0.00003 -0.00019 0.00076
Ag5 0.00356 0.00373 0.00583
Ag6 0.00007 0.00020 -0.00003
Ag7 0.00253 -0.00294 0.00593
Ag8 0.00001 -0.00008 -0.00014
Au1 -0.00291 0.00395 0.00677
Au2 -0.00012 0.00026 -0.00002
Au3 0.00007 -0.00002 0.00032
Au4 0.00019 -0.00009 0.00028
Au5 0.00009 0.00023 0.00030
Au6 -0.00006 -0.00003 0.00035
Au7 -0.00018 -0.00020 0.00079
Au8 -0.00015 -0.00006 0.00045

Cu2 moved by 0.00000 -0.00015 -0.01500; energy -240124.308898
O1 -0.00003 -0.00008 -0.00033
O2 0.00137 -0.00012 0.00021
O3 0.00309 -0.00216 0.00056
O4 -0.00282 0.00046 -0.01254
O5 0.00007 -0.00017 -0.00013
O6 -0.00053 0.00030 -0.00017
O7 0.00212 0.00950 0.01162
O8 0.00236 0.00586 -0.01424
O9 -0.00001 0.00007 -0.00037
O10 -0.00160 0.00027 0.00021
O11 -0.00326 -0.00234 -0.00024
O12 0.00437 0.00198 -0.01607
O13 -0.00007 -0.00018 -0.00024
O14 0.00056 0.00034 0.00020
O15 -0.00298 0.00177 -0.00022
O16 -0.00067 0.00504 -0.01236
Na1 -0.00009 0.00004 0.00007
Na2 0.00007 -0.00237 0.00117
Na3 0.00004 -0.00016 -0.00068
Na4 -0.00291 0.00292 -0.00274
Na5 0.00005 0.00009 0.00006
Na6 0.00297 0.00314 -0.00287
Na7 -0.00013 0.00149 0.00077
Na8 -0.00004 0.00009 -0.00010
Cu1 0.00004 0.00006 0.00019
Cu2 -0.00357 -0.01354 0.07096
Cu3 0.00002 0.00000 -0.00017
Cu4 -0.00443 -0.00432 -0.00212
Cu5 0.00015 -0.00026 -0.00003
Cu6 0.00004 -0.00011 -0.00010
Cu7 0.00537 -0.00475 -0.00181
Cu8 0.00077 -0.00125 0.00829
Ag1 -0.00003 0.00014 0.00010
Ag2 0.00278 0.00361 -0.00597
Ag3 0.00000 0.00008 0.00005
Ag4 0.00003 -0.00016 -0.00076
Ag5 -0.00363 -0.00436 -0.00619
Ag6 0.00004 -0.00018 0.00007
Ag7 -0.00263 0.00319 -0.00608
Ag8 0.00003 0.00009 0.00009
Au1 0.00312 -0.00385 -0.00676
Au2 0.00004 0.00013 -0.00009
Au3 -0.00008 0.00001 0.00008
Au4 -0.00013 -0.00015 -0.00026
Au5 -0.00005 0.00022 -0.00042
Au6 0.00010 0.00002 0.00009
Au7 -0.00003 -0.00019 -0.00084
Au8 0.00009 -0.00020 0.00012

Cu3 moved by 0.01500 0.00004 0.00000; energy -240124.306827
O1 0.06969 -0.04414 0.00117
O2 0.00387 0.00026 -0.00033
O3 -0.00005 -0.00024 0.00034
O4 0.00026 -0.00025 0.00027
O5 0.06405 -0.03958 0.00699
O6 -0.00034 -0.00021 -0.00043
O7 0.00010 -0.00001 -0.00004
O8 0.00011 0.00028 0.00029
O9 0.06493 0.03924 -0.00063
O10 -0.00329 0.00059 -0.00029
O11 0.00011 -0.00029 0.00016
O12 -0.00016 -0.00009 0.00013
O13 0.06756 0.04411 -0.00689
O14 0.00045 -0.00025 -0.00020
O15 -0.00012 -0.00003 -0.00001
O16 0.00003 0.00031 0.00027
Na1 -0.00197 0.00006 0.00012
Na2 0.00002 -0.00001 -0.00035
Na3 0.00052 -0.00162 0.00324
Na4 -0.00011 0.00019 0.00016
Na5 -0.00180 0.00020 0.00013
Na6 0.00000 0.00019 0.00011
Na7 -0.00005 0.00005 -0.00045
Na8 0.00041 0.00133 -0.00299
Cu1 0.00036 -0.00127 -0.00336
Cu2 -0.00024 0.00006 -0.00001
Cu3 -0.34808 -0.00028 -0.00107
Cu4 0.00004 -0.00004 0.00010
Cu5 0.00062 0.00139 0.00368
Cu6 0.07959 0.00009 -0.00018
Cu7 -0.00006 0.00013 0.00010
Cu8 0.00024 -0.00006 0.00003
Ag1 0.00040 -0.00254 0.00958
Ag2 0.00003 0.00005 -0.00001
Ag3 0.00122 -0.00355 -0.01133
Ag4 0.00003 -0.00028 -0.00014
Ag5 0.00019 -0.00032 -0.00020
Ag6 0.00050 0.00263 -0.00978
Ag7 -0.00009 0.00013 -0.00013
Ag8 0.00120 0.00364 0.01120
Au1 -0.00031 0.00008 -0.00003
Au2 -0.00001 0.00003 0.00006
Au3 -0.00023 -0.00006 0.00021
Au4 0.00004 -0.00014 0.00000
Au5 0.00007 0.00034 -0.00021
Au6 0.00027 -0.00003 0.00027
Au7 -0.00007 0.00002 0.00014
Au8 0.00001 -0.00011 0.00028

Cu3 moved by -0.01500 -0.00004 0.00000; energy -240124.306820
O1 -0.06534 0.03906 -0.00060
O2 -0.00196 0.00044 0.00005
O3 -0.00009 -0.00020 0.00023
O4 -0.00012 -0.00023 0.00032
O5 -0.06826 0.04426 -0.00703
O6 -0.00075 -0.00026 -0.00048
O7 0.00009 -0.00006 0.00021
O8 0.00004 0.00031 0.00025
O9 -0.06938 -0.04415 0.00095
O10 0.00088 0.00066 -0.00009
O11 0.00012 -0.00026 0.00033
O12 0.00005 -0.00012 0.00019
O13 -0.06332 -0.03948 0.00658
O14 0.00068 -0.00028 -0.00027
O15 -0.00011 -0.00004 -0.00019
O16 0.00005 0.00033 0.00031
Na1 0.00184 -0.00005 0.00019
Na2 0.00002 0.00001 -0.00038
Na3 -0.00041 0.00102 -0.00294
Na4 -0.00010 0.00020 0.00011
Na5 0.00185 0.00003 0.00017
Na6 -0.00002 0.00020 0.00007
Na7 -0.00005 0.00006 -0.00041
Na8 -0.00053 -0.00122 0.00339
Cu1 -0.00034 0.00178 0.00382
Cu2 -0.00028 0.00002 -0.00004
Cu3 0.34811 0.00021 -0.00135
Cu4 0.00009 -0.00005 0.00008
Cu5 -0.00022 -0.00189 -0.00389
Cu6 -0.07952 -0.00028 0.00007
Cu7 -0.00010 0.00012 0.00008
Cu8 0.00029 -0.00007 0.00005
Ag1 -0.00048 0.00267 -0.00969
Ag2 -0.00004 0.00001 -0.00001
Ag3 -0.00124 0.00370 0.01134
Ag4 0.00003 -0.00006 0.00012
Ag5 -0.00016 -0.00023 -0.00020
Ag6 -0.00039 -0.00262 0.00971
Ag7 0.00003 0.00008 -0.00012
Ag8 -0.00115 -0.00358 -0.01132
Au1 0.00044 0.00007 -0.00006
Au2 -0.00007 0.00034 -0.00019
Au3 0.00022 0.00005 0.00019
Au4 0.00003 -0.00010 0.00006
Au5 -0.00004 0.00011 0.00008
Au6 -0.00024 0.00002 0.00018
Au7 -0.00014 -0.00041 -0.00018
Au8 -0.00008 -0.00014 0.00031

Cu3 moved by 0.00637 0.01358 -0.00006; energy -240124.307210
O1 -0.01192 0.04214 -0.00228
O2 0.00221 0.00222 -0.00159
O3 0.00003 -0.00033 0.00016
O4 0.00015 -0.00004 0.00044
O5 -0.01152 0.04359 -0.00442
O6 -0.00064 -0.00235 -0.00012
O7 0.00014 0.00001 0.00007
O8 0.00009 0.00013 0.00037
O9 0.06540 0.07468 -0.00251
O10 -0.00220 0.00193 -0.00051
O11 0.00002 -0.00038 0.00006
O12 -0.00010 0.00007 0.00024
O13 0.07062 0.08209 -0.01016
O14 0.00057 -0.00161 -0.00153
O15 -0.00017 0.00001 -0.00002
O16 0.00004 0.00017 0.00030
Na1 -0.00090 0.01196 -0.00066
Na2 0.00002 0.00001 -0.00036
Na3 -0.00090 -0.00043 -0.00173
Na4 -0.00011 0.00015 0.00024
Na5 -0.00070 0.01418 0.00126
Na6 0.00000 0.00016 0.00017
Na7 -0.00005 0.00006 -0.00044
Na8 0.00129 0.00091 -0.00442
Cu1 -0.00137 0.00044 0.00223
Cu2 -0.00022 0.00001 -0.00001
Cu3 -0.14758 -0.25731 0.01583
Cu4 0.00005 0.00000 0.00009
Cu5 0.00213 0.00136 0.00526
Cu6 0.03404 -0.02034 0.00121
Cu7 -0.00007 0.00021 0.00024
Cu8 0.00022 -0.00010 0.00004
Ag1 -0.00128 0.00075 -0.00417
Ag2 -0.00003 0.00019 -0.00008
Ag3 -0.00167 -0.00016 0.00492
Ag4 0.00003 -0.00026 0.00016
Ag5 0.00013 -0.00043 -0.00027
Ag6 0.00169 0.00292 -0.01243
Ag7 -0.00007 0.00020 -0.00020
Ag8 0.00270 0.00295 0.01449
Au1 -0.00009 -0.00012 -0.00013
Au2 -0.00005 0.00015 -0.00030
Au3 -0.00012 -0.00028 0.00031
Au4 -0.00003 0.00017 -0.00003
Au5 0.00007 0.00032 -0.00041
Au6 0.00016 -0.00005 0.00032
Au7 -0.00008 -0.00012 0.00035
Au8 0.00002 0.00014 0.00003

Cu3 moved by -0.00637 -0.01358 0.00006; energy -240124.307229
O1 0.01289 -0.04325 0.00207
O2 -0.00034 -0.00143 0.00140
O3 -0.00017 -0.00011 0.00042
O4 0.00000 -0.00045 0.00013
O5 0.01053 -0.04274 0.00425
O6 -0.00038 0.00180 -0.00071
O7 0.00004 -0.00008 0.00012
O8 0.00006 0.00047 0.00017
O9 -0.07309 -0.08133 0.00311
O10 -0.00016 -0.00062 0.00018
O11 0.00021 -0.00016 0.00044
O12 -0.00002 -0.00029 0.00009
O13 -0.06303 -0.07551 0.00954
O14 0.00048 0.00101 0.00115
O15 -0.00006 -0.00008 -0.00017
O16 0.00003 0.00047 0.00027
Na1 0.00070 -0.01162 0.00089
Na2 0.00003 -0.00001 -0.00037
Na3 0.00100 -0.00018 0.00201
Na4 -0.00010 0.00025 0.00003
Na5 0.00084 -0.01433 -0.00105
Na6 -0.00002 0.00023 0.00001
Na7 -0.00006 0.00004 -0.00042
Na8 -0.00138 -0.00081 0.00470
Cu1 0.00141 0.00007 -0.00180
Cu2 -0.00030 0.00007 -0.00004
Cu3 0.14758 0.25706 -0.01801
Cu4 0.00007 -0.00010 0.00008
Cu5 -0.00176 -0.00187 -0.00557
Cu6 -0.03394 0.02012 -0.00127
Cu7 -0.00009 0.00003 -0.00007
Cu8 0.00031 -0.00003 0.00003
Ag1 0.00123 -0.00062 0.00418
Ag2 0.00001 -0.00013 0.00006
Ag3 0.00164 0.00026 -0.00484
Ag4 0.00002 -0.00009 -0.00016
Ag5 -0.00009 -0.00012 -0.00013
Ag6 -0.00162 -0.00295 0.01266
Ag7 0.00001 0.00002 -0.00004
Ag8 -0.00257 -0.00287 -0.01426
Au1 0.00022 0.00027 0.00005
Au2 -0.00003 0.00023 0.00020
Au3 0.00012 0.00028 0.00007
Au4 0.00009 -0.00041 0.00005
Au5 -0.00004 0.00014 0.00031
Au6 -0.00012 0.00004 0.00010
Au7 -0.00012 -0.00027 -0.00038
Au8 -0.00009 -0.00040 0.00052

Cu3 moved by 0.00000 0.00015 0.01500; energy -240124.308854
O1 0.00042 -0.00526 0.01386
O2 0.00291 -0.00912 -0.01163
O3 0.00049 -0.00083 -0.00007
O4 0.00011 -0.00003 0.00037
O5 0.00560 -0.00252 0.01549
O6 -0.00379 0.00160 0.00007
O7 0.00015 0.00040 -0.00034
O8 0.00010 0.00006 0.00033
O9 -0.00024 -0.00504 0.01356
O10 -0.00396 -0.00096 0.00015
O11 -0.00047 -0.00096 -0.00026
O12 -0.00009 0.00009 0.00016
O13 -0.00565 -0.00241 0.01515
O14 0.00359 0.00151 -0.00037
O15 -0.00020 0.00054 -0.00037
O16 0.00000 0.00016 0.00038
Na1 -0.00012 -0.00156 -0.00115
Na2 0.00001 0.00000 -0.00032
Na3 0.00301 -0.00318 0.00292
Na4 -0.00012 0.00003 0.00095
Na5 0.00009 0.00249 -0.00140
Na6 0.00001 0.00016 0.00042
Na7 -0.00004 0.00005 -0.00038
Na8 -0.00310 -0.00291 0.00306
Cu1 -0.00450 0.00458 0.00247
Cu2 -0.00024 0.00004 0.00001
Cu3 0.00012 0.01553 -0.07345
Cu4 0.00005 -0.00010 0.00015
Cu5 0.00555 0.00471 0.00170
Cu6 0.00017 0.00110 -0.00852
Cu7 -0.00002 0.00032 0.00007
Cu8 0.00026 -0.00006 0.00007
Ag1 0.00249 -0.00312 0.00576
Ag2 -0.00004 0.00022 -0.00013
Ag3 -0.00322 0.00403 0.00656
Ag4 0.00007 -0.00018 0.00016
Ag5 0.00003 -0.00036 -0.00034
Ag6 -0.00250 -0.00315 0.00600
Ag7 -0.00003 0.00007 -0.00028
Ag8 0.00315 0.00395 0.00636
Au1 0.00007 0.00002 -0.00012
Au2 -0.00011 0.00018 0.00019
Au3 -0.00003 0.00005 0.00103
Au4 0.00001 -0.00015 0.00030
Au5 0.00006 0.00026 0.00020
Au6 0.00006 0.00005 0.00092
Au7 -0.00011 -0.00020 0.00011
Au8 -0.00002 -0.00010 0.00022

Cu3 moved by 0.00000 -0.00015 -0.01500; energy -240124.308926
O1 -0.00006 0.00492 -0.01421
O2 -0.00110 0.01015 0.01166
O3 -0.00061 0.00037 0.00063
O4 0.00004 -0.00045 0.00023
O5 -0.00578 0.00229 -0.01541
O6 0.00285 -0.00215 -0.00099
O7 0.00006 -0.00044 0.00050
O8 0.00006 0.00053 0.00023
O9 -0.00025 0.00489 -0.01418
O10 0.00167 0.00230 -0.00056
O11 0.00069 0.00040 0.00074
O12 -0.00003 -0.00030 0.00018
O13 0.00586 0.00212 -0.01536
O14 -0.00259 -0.00217 -0.00011
O15 -0.00006 -0.00058 0.00016
O16 0.00008 0.00048 0.00021
Na1 0.00000 0.00160 0.00146
Na2 0.00004 0.00000 -0.00042
Na3 -0.00298 0.00265 -0.00266
Na4 -0.00009 0.00037 -0.00068
Na5 -0.00004 -0.00229 0.00169
Na6 -0.00003 0.00023 -0.00023
Na7 -0.00007 0.00006 -0.00048
Na8 0.00307 0.00309 -0.00269
Cu1 0.00467 -0.00419 -0.00203
Cu2 -0.00028 0.00003 -0.00007
Cu3 -0.00005 -0.01550 0.07213
Cu4 0.00007 0.00001 0.00006
Cu5 -0.00534 -0.00535 -0.00189
Cu6 -0.00009 -0.00125 0.00865
Cu7 -0.00014 -0.00008 0.00013
Cu8 0.00027 -0.00008 0.00000
Ag1 -0.00253 0.00324 -0.00585
Ag2 0.00003 -0.00016 0.00010
Ag3 0.00313 -0.00383 -0.00652
Ag4 0.00000 -0.00017 -0.00018
Ag5 0.00000 -0.00019 -0.00006
Ag6 0.00258 0.00316 -0.00605
Ag7 -0.00003 0.00015 0.00003
Ag8 -0.00303 -0.00385 -0.00645
Au1 0.00006 0.00013 0.00003
Au2 0.00003 0.00019 -0.00030
Au3 0.00003 -0.00005 -0.00062
Au4 0.00006 -0.00008 -0.00026
Au5 -0.00002 0.00020 -0.00031
Au6 -0.00002 -0.00006 -0.00046
Au7 -0.00011 -0.00019 -0.00014
Au8 -0.00004 -0.00016 0.00036

Cu4 moved by 0.01500 0.00004 0.00000; energy -240124.306574
O1 -0.00007 -0.00023 -0.00019
O2 0.00082 0.00054 -0.00003
O3 0.06825 -0.04891 0.00745
O4 0.00001 -0.00027 0.00032
O5 0.00010 0.00001 0.00001
O6 0.00301 -0.00044 -0.00067
O7 0.07069 0.05148 -0.00397
O8 0.00211 0.00032 0.00020
O9 0.00001 -0.00013 -0.00045
O10 -0.00111 0.00074 -0.00014
O11 0.07397 0.05389 -0.00858
O12 -0.00017 -0.00013 0.00021
O13 -0.00009 -0.00003 -0.00038
O14 -0.00265 -0.00043 -0.00039
O15 0.07557 -0.05596 0.00333
O16 -0.00193 0.00034 0.00033
Na1 -0.00009 0.00003 0.00013
Na2 0.00108 -0.00270 0.00371
Na3 0.00082 0.00170 -0.00364
Na4 -0.00257 0.00030 0.00012
Na5 0.00006 0.00008 0.00013
Na6 -0.00254 0.00028 0.00009
Na7 0.00094 0.00267 -0.00442
Na8 0.00068 -0.00202 0.00393
Cu1 0.00066 -0.00233 -0.00572
Cu2 0.00016 0.00173 0.00445
Cu3 0.00001 0.00001 -0.00014
Cu4 -0.38142 -0.00133 0.00263
Cu5 0.00083 0.00231 0.00576
Cu6 0.00006 -0.00009 -0.00003
Cu7 0.09204 0.00046 0.00040
Cu8 0.00066 -0.00179 -0.00466
Ag1 -0.00004 0.00008 -0.00001
Ag2 0.00007 0.00004 0.00000
Ag3 -0.00001 0.00005 0.00001
Ag4 0.00003 -0.00017 0.00000
Ag5 0.00000 -0.00028 -0.00020
Ag6 0.00006 0.00001 0.00003
Ag7 -0.00005 0.00012 -0.00013
Ag8 0.00002 0.00001 -0.00002
Au1 0.00007 0.00007 -0.00004
Au2 -0.00004 0.00016 -0.00004
Au3 0.00000 -0.00001 0.00020
Au4 0.00004 -0.00011 0.00001
Au5 0.00001 0.00025 -0.00006
Au6 0.00001 -0.00001 0.00022
Au7 -0.00010 -0.00020 -0.00004
Au8 -0.00004 -0.00013 0.00028

Cu4 moved by -0.01500 -0.00004 0.00000; energy -240124.306575
O1 -0.00007 -0.00022 -0.00032
O2 0.00098 0.00036 -0.00020
O3 -0.07327 0.05295 -0.00741
O4 0.00013 -0.00030 0.00035
O5 0.00009 0.00000 -0.00026
O6 -0.00398 -0.00012 -0.00022
O7 -0.07546 -0.05618 0.00440
O8 -0.00196 0.00034 0.00034
O9 0.00001 -0.00012 -0.00033
O10 -0.00119 0.00064 -0.00034
O11 -0.06883 -0.04990 0.00841
O12 0.00005 -0.00017 0.00023
O13 -0.00008 -0.00001 -0.00017
O14 0.00366 -0.00028 -0.00016
O15 -0.07089 0.05129 -0.00336
O16 0.00201 0.00039 0.00036
Na1 -0.00003 0.00004 0.00014
Na2 -0.00101 0.00272 -0.00459
Na3 -0.00070 -0.00231 0.00405
Na4 0.00235 0.00012 0.00015
Na5 -0.00001 0.00009 0.00014
Na6 0.00251 0.00007 0.00008
Na7 -0.00107 -0.00254 0.00341
Na8 -0.00080 0.00211 -0.00342
Cu1 -0.00056 0.00284 0.00629
Cu2 -0.00065 -0.00166 -0.00464
Cu3 0.00006 0.00001 -0.00012
Cu4 0.38156 0.00145 -0.00167
Cu5 -0.00052 -0.00282 -0.00583
Cu6 0.00002 -0.00010 -0.00001
Cu7 -0.09219 -0.00024 -0.00016
Cu8 -0.00015 0.00165 0.00461
Ag1 -0.00004 0.00006 0.00001
Ag2 -0.00008 0.00002 -0.00002
Ag3 -0.00001 0.00006 0.00005
Ag4 0.00003 -0.00017 -0.00001
Ag5 0.00004 -0.00027 -0.00021
Ag6 0.00006 0.00002 0.00001
Ag7 -0.00001 0.00010 -0.00012
Ag8 0.00002 0.00000 -0.00004
Au1 0.00005 0.00008 -0.00005
Au2 -0.00004 0.00021 -0.00006
Au3 -0.00001 0.00000 0.00020
Au4 0.00003 -0.00012 0.00000
Au5 0.00002 0.00021 -0.00004
Au6 0.00002 0.00000 0.00021
Au7 -0.00011 -0.00019 0.00001
Au8 -0.00003 -0.00013 0.00028

Cu4 moved by 0.00637 0.01358 -0.00006; energy -240124.306720
O1 -0.00003 -0.00029 -0.00036
O2 0.00055 -0.00163 0.00030
O3 -0.01540 0.05621 -0.00442
O4 0.00002 -0.00115 -0.00089
O5 0.00008 0.00004 -0.00003
O6 0.00106 0.00122 -0.00169
O7 0.07268 0.09883 -0.00589
O8 0.00095 0.00159 -0.00062
O9 -0.00003 -0.00020 -0.00056
O10 -0.00094 -0.00061 -0.00179
O11 0.07972 0.10351 -0.01253
O12 -0.00009 -0.00167 0.00058
O13 -0.00007 0.00001 -0.00028
O14 -0.00104 0.00123 -0.00084
O15 -0.01391 0.05553 -0.00272
O16 -0.00079 0.00127 -0.00004
Na1 -0.00008 -0.00005 0.00016
Na2 -0.00161 -0.00038 -0.00219
Na3 0.00199 0.00114 -0.00503
Na4 -0.00102 0.01332 -0.00015
Na5 0.00005 0.00003 0.00018
Na6 -0.00116 0.01340 -0.00025
Na7 0.00238 0.00194 -0.00561
Na8 -0.00137 -0.00008 -0.00187
Cu1 -0.00202 0.00063 0.00271
Cu2 0.00125 0.00165 0.00582
Cu3 0.00002 0.00005 -0.00019
Cu4 -0.16249 -0.32334 0.02510
Cu5 0.00298 0.00241 0.00764
Cu6 0.00005 -0.00001 0.00013
Cu7 0.03917 -0.02456 0.00249
Cu8 -0.00094 0.00011 0.00221
Ag1 -0.00004 0.00007 0.00002
Ag2 0.00003 0.00001 0.00022
Ag3 0.00000 0.00005 0.00002
Ag4 0.00003 -0.00017 0.00001
Ag5 0.00001 -0.00028 -0.00033
Ag6 0.00006 0.00001 0.00005
Ag7 -0.00004 0.00009 -0.00013
Ag8 0.00002 0.00001 -0.00002
Au1 0.00008 0.00010 0.00027
Au2 -0.00004 0.00017 -0.00014
Au3 0.00000 -0.00001 0.00021
Au4 0.00004 -0.00011 0.00002
Au5 0.00002 0.00024 -0.00015
Au6 0.00001 -0.00001 0.00023
Au7 -0.00010 -0.00020 0.00000
Au8 -0.00004 -0.00012 0.00029

Cu4 moved by -0.00637 -0.01358 0.00006; energy -240124.306721
O1 -0.00011 -0.00014 -0.00012
O2 0.00142 0.00233 -0.00030
O3 0.01393 -0.05505 0.00479
O4 0.00010 0.00077 0.00133
O5 0.00011 -0.00005 -0.00020
O6 -0.00223 -0.00153 0.00103
O7 -0.08118 -0.10658 0.00659
O8 -0.00079 -0.00111 0.00095
O9 0.00005 -0.00004 -0.00020
O10 -0.00151 0.00172 0.00152
O11 -0.07098 -0.09661 0.01192
O12 0.00001 0.00155 -0.00040
O13 -0.00010 -0.00006 -0.00025
O14 0.00224 -0.00168 0.00052
O15 0.01504 -0.05729 0.00254
O16 0.00088 -0.00073 0.00049
Na1 -0.00005 0.00013 0.00010
Na2 0.00166 0.00034 0.00168
Na3 -0.00191 -0.00173 0.00526
Na4 0.00095 -0.01323 0.00041
Na5 0.00001 0.00014 0.00007
Na6 0.00100 -0.01273 0.00041
Na7 -0.00245 -0.00184 0.00483
Na8 0.00126 0.00022 0.00207
Cu1 0.00210 -0.00019 -0.00249
Cu2 -0.00177 -0.00155 -0.00582
Cu3 0.00004 -0.00004 -0.00008
Cu4 0.16276 0.32356 -0.02427
Cu5 -0.00262 -0.00295 -0.00787
Cu6 0.00003 -0.00019 -0.00019
Cu7 -0.03936 0.02483 -0.00234
Cu8 0.00146 -0.00021 -0.00192
Ag1 -0.00004 0.00006 -0.00003
Ag2 -0.00005 0.00004 -0.00023
Ag3 -0.00001 0.00006 0.00004
Ag4 0.00003 -0.00018 -0.00001
Ag5 0.00003 -0.00027 -0.00006
Ag6 0.00006 0.00002 -0.00001
Ag7 -0.00002 0.00013 -0.00011
Ag8 0.00003 0.00001 -0.00004
Au1 0.00005 0.00006 -0.00033
Au2 -0.00004 0.00021 0.00003
Au3 -0.00001 0.00000 0.00018
Au4 0.00003 -0.00012 0.00000
Au5 0.00001 0.00022 0.00003
Au6 0.00002 0.00000 0.00021
Au7 -0.00010 -0.00019 -0.00004
Au8 -0.00003 -0.00014 0.00027

Cu4 moved by 0.00000 0.00015 0.01500; energy -240124.308734
O1 0.00007 -0.00077 -0.00069
O2 -0.00235 0.00268 0.00125
O3 0.00127 -0.00321 0.02061
O4 0.00009 0.00112 0.00101
O5 0.00025 0.00057 -0.00044
O6 0.00144 -0.01019 -0.00819
O7 -0.00420 -0.00470 0.02024
O8 0.00007 -0.00517 -0.00925
O9 -0.00014 -0.00069 -0.00090
O10 0.00196 0.00202 0.00000
O11 -0.00189 -0.00405 0.02076
O12 -0.00007 0.00313 0.00054
O13 -0.00024 0.00045 -0.00057
O14 -0.00233 -0.00175 0.00032
O15 0.00328 -0.00415 0.01998
O16 0.00002 -0.00236 0.00028
Na1 -0.00005 -0.00012 0.00071
Na2 0.00505 -0.00486 0.00578
Na3 -0.00430 -0.00443 0.00424
Na4 -0.00009 0.00032 -0.00092
Na5 0.00002 0.00003 0.00056
Na6 0.00002 0.00049 -0.00070
Na7 -0.00489 -0.00468 0.00556
Na8 0.00418 -0.00398 0.00418
Cu1 -0.00612 0.00608 0.00290
Cu2 0.00344 0.00397 0.00224
Cu3 0.00004 0.00000 -0.00011
Cu4 0.00213 0.02219 -0.09347
Cu5 0.00707 0.00615 0.00290
Cu6 0.00003 0.00009 -0.00001
Cu7 -0.00031 0.00245 -0.00240
Cu8 -0.00352 0.00393 0.00239
Ag1 -0.00004 0.00006 0.00006
Ag2 0.00001 -0.00032 0.00212
Ag3 -0.00001 0.00007 0.00008
Ag4 -0.00001 -0.00017 -0.00003
Ag5 0.00004 -0.00034 -0.00064
Ag6 0.00006 0.00000 0.00009
Ag7 -0.00004 0.00020 -0.00047
Ag8 0.00002 0.00002 0.00002
Au1 0.00003 -0.00002 -0.00057
Au2 0.00000 0.00016 -0.00006
Au3 -0.00001 0.00003 0.00017
Au4 0.00005 -0.00012 0.00007
Au5 -0.00002 0.00021 -0.00004
Au6 0.00003 -0.00001 0.00019
Au7 -0.00006 -0.00022 -0.00007
Au8 -0.00005 -0.00015 0.00029

Cu4 moved by 0.00000 -0.00015 -0.01500; energy -240124.308734
O1 -0.00020 0.00034 0.00023
O2 0.00420 -0.00190 -0.00123
O3 -0.00152 0.00278 -0.02002
O4 0.00005 -0.00155 -0.00060
O5 -0.00005 -0.00058 0.00024
O6 -0.00249 0.00957 0.00746
O7 0.00433 0.00467 -0.02030
O8 0.00008 0.00581 0.00990
O9 0.00015 0.00045 0.00017
O10 -0.00432 -0.00076 -0.00023
O11 0.00225 0.00353 -0.02025
O12 -0.00004 -0.00329 -0.00039
O13 0.00007 -0.00051 0.00006
O14 0.00341 0.00119 -0.00060
O15 -0.00346 0.00411 -0.02037
O16 0.00006 0.00296 0.00014
Na1 -0.00008 0.00020 -0.00047
Na2 -0.00512 0.00497 -0.00645
Na3 0.00430 0.00375 -0.00401
Na4 -0.00012 0.00019 0.00119
Na5 0.00003 0.00015 -0.00033
Na6 -0.00005 -0.00022 0.00089
Na7 0.00489 0.00489 -0.00635
Na8 -0.00419 0.00400 -0.00386
Cu1 0.00605 -0.00548 -0.00257
Cu2 -0.00405 -0.00396 -0.00217
Cu3 0.00002 0.00000 -0.00020
Cu4 -0.00200 -0.02251 0.09380
Cu5 -0.00655 -0.00655 -0.00320
Cu6 0.00005 -0.00028 -0.00009
Cu7 0.00014 -0.00221 0.00251
Cu8 0.00414 -0.00413 -0.00218
Ag1 -0.00004 0.00009 -0.00007
Ag2 -0.00003 0.00038 -0.00220
Ag3 -0.00001 0.00004 -0.00002
Ag4 0.00006 -0.00017 0.00002
Ag5 0.00000 -0.00021 0.00027
Ag6 0.00006 0.00003 -0.00006
Ag7 -0.00003 0.00001 0.00026
Ag8 0.00002 0.00000 -0.00009
Au1 0.00010 0.00018 0.00053
Au2 -0.00008 0.00021 -0.00005
Au3 0.00000 -0.00004 0.00023
Au4 0.00002 -0.00011 -0.00005
Au5 0.00005 0.00024 -0.00007
Au6 0.00001 0.00000 0.00025
Au7 -0.00015 -0.00017 0.00004
Au8 -0.00001 -0.00011 0.00027

Cu5 moved by 0.01500 0.00004 0.00000; energy -240124.305861
O1 -0.00227 -0.00024 -0.00027
O2 0.09873 0.06345 -0.00396
O3 -0.00396 -0.00003 0.00052
O4 0.00007 -0.00020 0.00041
O5 -0.00007 0.00003 -0.00020
O6 0.09005 0.05657 -0.00796
O7 -0.00013 -0.00027 0.00000
O8 0.00007 0.00028 0.00018
O9 0.00232 -0.00013 -0.00036
O10 0.09320 -0.05826 0.00563
O11 0.00413 -0.00006 0.00049
O12 -0.00005 -0.00010 -0.00002
O13 -0.00006 -0.00001 -0.00031
O14 0.10045 -0.06388 0.00964
O15 -0.00010 -0.00011 -0.00033
O16 0.00004 0.00031 0.00035
Na1 0.00097 0.00290 -0.00458
Na2 0.00007 0.00000 -0.00034
Na3 -0.00195 -0.00035 0.00012
Na4 0.00063 0.00249 -0.00426
Na5 0.00101 -0.00268 0.00479
Na6 0.00064 -0.00174 0.00434
Na7 -0.00009 0.00006 -0.00040
Na8 -0.00216 0.00007 0.00013
Cu1 0.09252 0.00024 -0.00015
Cu2 -0.00029 0.00003 0.00000
Cu3 0.00044 0.00199 0.00536
Cu4 0.00076 0.00276 0.00683
Cu5 -0.47631 0.00175 -0.00423
Cu6 0.00044 -0.00204 -0.00529
Cu7 0.00054 -0.00264 -0.00644
Cu8 0.00029 -0.00007 0.00008
Ag1 -0.00008 0.00007 0.00000
Ag2 -0.00001 0.00002 -0.00001
Ag3 0.00000 0.00006 0.00005
Ag4 0.00004 -0.00017 0.00000
Ag5 0.00002 -0.00027 -0.00018
Ag6 0.00013 0.00002 0.00002
Ag7 -0.00003 0.00012 -0.00013
Ag8 0.00000 0.00001 -0.00002
Au1 0.00006 0.00007 -0.00008
Au2 -0.00005 0.00019 -0.00005
Au3 -0.00001 0.00001 0.00022
Au4 0.00003 -0.00010 -0.00001
Au5 0.00003 0.00023 -0.00005
Au6 0.00002 -0.00002 0.00019
Au7 -0.00011 -0.00019 -0.00001
Au8 -0.00003 -0.00015 0.00029

Cu5 moved by -0.01500 -0.00004 0.00000; energy -240124.305860
O1 0.00213 -0.00026 -0.00035
O2 -0.08995 -0.05716 0.00365
O3 0.00376 -0.00027 0.00019
O4 0.00007 -0.00029 0.00017
O5 0.00027 0.00001 -0.00011
O6 -0.09798 -0.06255 0.00765
O7 0.00026 0.00008 0.00027
O8 0.00008 0.00033 0.00036
O9 -0.00230 -0.00016 -0.00041
O10 -0.10268 0.06512 -0.00640
O11 -0.00382 -0.00044 -0.00001
O12 -0.00006 -0.00013 0.00036
O13 -0.00012 0.00004 -0.00033
O14 -0.09235 0.05776 -0.00933
O15 -0.00007 -0.00001 0.00022
O16 0.00004 0.00035 0.00023
Na1 -0.00109 -0.00285 0.00498
Na2 -0.00002 -0.00001 -0.00040
Na3 0.00205 -0.00032 0.00017
Na4 -0.00086 -0.00208 0.00441
Na5 -0.00095 0.00283 -0.00440
Na6 -0.00065 0.00214 -0.00427
Na7 -0.00002 0.00005 -0.00047
Na8 0.00206 0.00012 0.00025
Cu1 -0.09246 0.00025 0.00052
Cu2 -0.00023 0.00004 -0.00006
Cu3 -0.00040 -0.00197 -0.00552
Cu4 -0.00060 -0.00287 -0.00676
Cu5 0.47675 -0.00232 0.00330
Cu6 -0.00034 0.00186 0.00534
Cu7 -0.00075 0.00287 0.00650
Cu8 0.00024 -0.00006 -0.00001
Ag1 0.00000 0.00007 0.00002
Ag2 -0.00001 0.00004 -0.00001
Ag3 -0.00002 0.00005 0.00003
Ag4 0.00002 -0.00017 0.00000
Ag5 0.00002 -0.00028 -0.00022
Ag6 -0.00002 0.00001 0.00002
Ag7 -0.00003 0.00010 -0.00011
Ag8 0.00005 0.00001 -0.00002
Au1 0.00007 0.00008 0.00000
Au2 -0.00003 0.00019 -0.00005
Au3 0.00000 -0.00001 0.00018
Au4 0.00004 -0.00014 0.00002
Au5 0.00001 0.00023 -0.00006
Au6 0.00002 0.00001 0.00024
Au7 -0.00010 -0.00020 -0.00002
Au8 -0.00004 -0.00011 0.00027

Cu5 moved by 0.00637 0.01358 -0.00006; energy -240124.305799
O1 -0.00102 0.00106 -0.00050
O2 0.10814 0.13887 -0.00755
O3 -0.00142 0.00180 -0.00045
O4 0.00007 -0.00016 0.00035
O5 0.00005 -0.00161 -0.00128
O6 0.09619 0.12749 -0.01255
O7 0.00042 -0.00227 -0.00001
O8 0.00004 0.00019 0.00006
O9 0.00099 0.00150 -0.00104
O10 -0.02459 0.08475 -0.00475
O11 0.00168 0.00147 -0.00108
O12 -0.00004 -0.00004 0.00011
O13 -0.00009 -0.00176 0.00012
O14 -0.02091 0.08097 -0.00682
O15 -0.00042 -0.00168 -0.00176
O16 0.00007 0.00020 0.00013
Na1 0.00248 0.00219 -0.00605
Na2 0.00004 -0.00006 -0.00027
Na3 -0.00099 0.01316 0.00005
Na4 0.00199 0.00203 -0.00577
Na5 -0.00161 -0.00019 -0.00200
Na6 -0.00128 -0.00005 -0.00179
Na7 -0.00007 -0.00004 -0.00037
Na8 -0.00091 0.01288 -0.00001
Cu1 0.03977 -0.02457 0.00236
Cu2 -0.00027 0.00009 -0.00002
Cu3 0.00167 0.00177 0.00678
Cu4 0.00264 0.00273 0.00860
Cu5 -0.19944 -0.44122 0.02950
Cu6 -0.00122 -0.00004 0.00203
Cu7 -0.00229 0.00063 0.00320
Cu8 0.00028 0.00002 0.00024
Ag1 -0.00006 0.00005 0.00002
Ag2 -0.00001 0.00002 0.00001
Ag3 -0.00001 0.00010 0.00026
Ag4 0.00003 -0.00018 0.00001
Ag5 0.00002 -0.00027 -0.00020
Ag6 0.00009 -0.00002 0.00025
Ag7 -0.00003 0.00011 -0.00011
Ag8 0.00002 0.00002 -0.00011
Au1 0.00006 0.00007 -0.00007
Au2 -0.00004 0.00019 -0.00003
Au3 -0.00001 0.00000 0.00022
Au4 0.00003 -0.00011 -0.00008
Au5 0.00002 0.00024 -0.00003
Au6 0.00002 -0.00001 0.00022
Au7 -0.00011 -0.00020 0.00000
Au8 -0.00003 -0.00015 0.00020

Cu5 moved by -0.00637 -0.01358 0.00006; energy -240124.305811
O1 0.00088 -0.00153 -0.00006
O2 -0.09583 -0.12839 0.00683
O3 0.00128 -0.00218 0.00112
O4 0.00008 -0.00033 0.00023
O5 0.00018 0.00162 0.00102
O6 -0.10763 -0.13757 0.01279
O7 -0.00020 0.00213 0.00023
O8 0.00011 0.00041 0.00048
O9 -0.00098 -0.00175 0.00033
O10 0.02052 -0.08168 0.00425
O11 -0.00142 -0.00202 0.00151
O12 -0.00008 -0.00018 0.00021
O13 -0.00011 0.00175 -0.00070
O14 0.02369 -0.08336 0.00671
O15 0.00016 0.00162 0.00161
O16 0.00001 0.00045 0.00044
Na1 -0.00264 -0.00212 0.00646
Na2 0.00001 0.00006 -0.00047
Na3 0.00094 -0.01351 0.00024
Na4 -0.00218 -0.00164 0.00591
Na5 0.00166 0.00038 0.00224
Na6 0.00126 0.00042 0.00198
Na7 -0.00004 0.00014 -0.00050
Na8 0.00096 -0.01300 0.00039
Cu1 -0.03972 0.02505 -0.00200
Cu2 -0.00025 -0.00002 -0.00004
Cu3 -0.00161 -0.00176 -0.00691
Cu4 -0.00252 -0.00284 -0.00860
Cu5 0.19978 0.44062 -0.03035
Cu6 0.00131 -0.00016 -0.00213
Cu7 0.00209 -0.00037 -0.00298
Cu8 0.00026 -0.00015 -0.00017
Ag1 -0.00002 0.00008 -0.00001
Ag2 0.00000 0.00004 -0.00003
Ag3 0.00000 0.00001 -0.00019
Ag4 0.00003 -0.00017 -0.00002
Ag5 0.00001 -0.00027 -0.00019
Ag6 0.00003 0.00005 -0.00022
Ag7 -0.00004 0.00010 -0.00013
Ag8 0.00003 0.00000 0.00006
Au1 0.00007 0.00009 -0.00001
Au2 -0.00004 0.00018 -0.00007
Au3 0.00000 -0.00001 0.00017
Au4 0.00004 -0.00012 0.00010
Au5 0.00002 0.00022 -0.00008
Au6 0.00002 0.00000 0.00021
Au7 -0.00010 -0.00019 -0.00003
Au8 -0.00004 -0.00011 0.00036

Cu5 moved by 0.00000 0.00015 0.01500; energy -240124.308506
O1 -0.00008 -0.00208 -0.00012
O2 -0.00428 -0.00405 0.02608
O3 0.00268 -0.00192 0.00048
O4 0.00017 0.00017 0.00012
O5 0.00010 0.00006 0.00105
O6 -0.00203 -0.00550 0.02510
O7 0.00325 0.00260 0.00147
O8 -0.00006 -0.00021 -0.00007
O9 0.00004 -0.00487 -0.00928
O10 0.00600 -0.00506 0.02613
O11 -0.00167 -0.00990 -0.00723
O12 -0.00018 0.00043 -0.00007
O13 -0.00007 0.00234 0.00108
O14 0.00364 -0.00697 0.02572
O15 -0.00320 0.00110 0.00013
O16 0.00017 -0.00022 -0.00013
Na1 -0.00546 -0.00529 0.00583
Na2 0.00003 -0.00005 -0.00003
Na3 0.00000 -0.00012 -0.00003
Na4 -0.00462 -0.00422 0.00464
Na5 0.00532 -0.00512 0.00581
Na6 0.00424 -0.00392 0.00438
Na7 -0.00007 -0.00009 0.00003
Na8 -0.00014 0.00066 0.00024
Cu1 0.00045 0.00252 -0.00227
Cu2 -0.00026 0.00003 -0.00011
Cu3 0.00386 0.00428 0.00169
Cu4 0.00581 0.00578 0.00312
Cu5 -0.00367 0.02935 -0.12091
Cu6 -0.00375 0.00410 0.00171
Cu7 -0.00652 0.00657 0.00342
Cu8 0.00027 0.00009 -0.00001
Ag1 -0.00004 0.00012 -0.00008
Ag2 -0.00001 0.00002 0.00001
Ag3 -0.00002 0.00017 -0.00017
Ag4 0.00002 -0.00014 0.00002
Ag5 0.00000 -0.00027 -0.00020
Ag6 0.00006 -0.00045 0.00241
Ag7 -0.00002 0.00011 -0.00009
Ag8 0.00004 0.00001 -0.00031
Au1 0.00011 0.00008 -0.00003
Au2 -0.00003 0.00019 0.00000
Au3 -0.00003 -0.00001 0.00011
Au4 0.00000 -0.00015 0.00000
Au5 0.00000 0.00023 0.00004
Au6 0.00005 -0.00001 0.00011
Au7 -0.00010 -0.00022 -0.00005
Au8 0.00000 -0.00017 0.00026

Cu5 moved by 0.00000 -0.00015 -0.01500; energy -240124.308558
O1 -0.00007 0.00157 -0.00036
O2 0.00631 0.00443 -0.02599
O3 -0.00294 0.00160 0.00011
O4 -0.00003 -0.00065 0.00044
O5 0.00009 -0.00001 -0.00127
O6 0.00079 0.00538 -0.02602
O7 -0.00320 -0.00278 -0.00129
O8 0.00022 0.00080 0.00059
O9 -0.00002 0.00447 0.00833
O10 -0.00851 0.00589 -0.02624
O11 0.00201 0.00960 0.00773
O12 0.00007 -0.00065 0.00037
O13 -0.00010 -0.00231 -0.00161
O14 -0.00235 0.00677 -0.02624
O15 0.00310 -0.00128 -0.00033
O16 -0.00010 0.00087 0.00068
Na1 0.00522 0.00525 -0.00546
Na2 0.00002 0.00004 -0.00068
Na3 0.00010 -0.00060 0.00030
Na4 0.00450 0.00470 -0.00446
Na5 -0.00515 0.00519 -0.00545
Na6 -0.00435 0.00439 -0.00428
Na7 -0.00004 0.00020 -0.00088
Na8 0.00004 -0.00042 0.00013
Cu1 -0.00039 -0.00202 0.00276
Cu2 -0.00026 0.00005 0.00008
Cu3 -0.00372 -0.00419 -0.00192
Cu4 -0.00580 -0.00599 -0.00299
Cu5 0.00401 -0.02968 0.12044
Cu6 0.00375 -0.00421 -0.00173
Cu7 0.00651 -0.00645 -0.00331
Cu8 0.00026 -0.00023 0.00011
Ag1 -0.00004 0.00002 0.00006
Ag2 0.00000 0.00004 -0.00003
Ag3 0.00001 -0.00006 0.00021
Ag4 0.00003 -0.00020 -0.00003
Ag5 0.00003 -0.00028 -0.00019
Ag6 0.00006 0.00046 -0.00232
Ag7 -0.00004 0.00010 -0.00015
Ag8 0.00001 0.00001 0.00023
Au1 0.00002 0.00008 -0.00004
Au2 -0.00005 0.00019 -0.00011
Au3 0.00002 0.00000 0.00028
Au4 0.00007 -0.00008 0.00002
Au5 0.00004 0.00023 -0.00014
Au6 -0.00001 0.00000 0.00032
Au7 -0.00010 -0.00017 0.00002
Au8 -0.00007 -0.00010 0.00030

Cu6 moved by 0.01500 0.00004 0.00000; energy -240124.306796
O1 0.06505 0.03916 -0.00026
O2 -0.00121 0.00043 0.00006
O3 -0.00008 -0.00020 0.00023
O4 -0.00014 -0.00026 0.00026
O5 0.06787 0.04392 -0.00729
O6 -0.00066 -0.00024 -0.00050
O7 0.00009 -0.00006 0.00021
O8 0.00005 0.00033 0.00022
O9 0.07152 -0.04541 0.00086
O10 0.00153 0.00068 -0.00009
O11 0.00013 -0.00025 0.00033
O12 0.00004 -0.00014 0.00016
O13 0.06502 -0.04023 0.00695
O14 0.00077 -0.00032 -0.00025
O15 -0.00010 -0.00004 -0.00019
O16 0.00006 0.00035 0.00029
Na1 -0.00184 0.00006 0.00017
Na2 0.00002 0.00000 -0.00037
Na3 0.00046 0.00101 -0.00293
Na4 -0.00009 0.00020 0.00012
Na5 -0.00189 0.00007 0.00019
Na6 -0.00001 0.00020 0.00007
Na7 -0.00005 0.00005 -0.00040
Na8 0.00038 -0.00121 0.00339
Cu1 0.00040 0.00174 0.00375
Cu2 -0.00028 0.00003 -0.00002
Cu3 0.07959 0.00016 -0.00004
Cu4 0.00008 -0.00005 0.00008
Cu5 0.00055 -0.00185 -0.00383
Cu6 -0.35105 0.00187 -0.00148
Cu7 -0.00011 0.00012 0.00008
Cu8 0.00030 -0.00006 0.00007
Ag1 0.00032 0.00273 -0.00975
Ag2 -0.00005 0.00001 0.00000
Ag3 0.00124 0.00375 0.01139
Ag4 0.00003 -0.00006 0.00011
Ag5 -0.00015 -0.00022 -0.00018
Ag6 0.00054 -0.00265 0.00975
Ag7 0.00002 0.00007 -0.00010
Ag8 0.00124 -0.00364 -0.01146
Au1 0.00047 0.00010 -0.00004
Au2 -0.00008 0.00034 -0.00023
Au3 0.00028 0.00003 0.00018
Au4 0.00005 -0.00009 0.00008
Au5 -0.00003 0.00011 0.00004
Au6 -0.00016 0.00003 0.00020
Au7 -0.00015 -0.00041 -0.00015
Au8 -0.00004 -0.00013 0.00034

Cu6 moved by -0.01500 -0.00004 0.00000; energy -240124.306805
O1 -0.06966 -0.04427 0.00080
O2 0.00313 0.00035 -0.00018
O3 -0.00006 -0.00024 0.00035
O4 0.00028 -0.00022 0.00032
O5 -0.06329 -0.03924 0.00721
O6 -0.00043 -0.00022 -0.00042
O7 0.00010 -0.00001 -0.00003
O8 0.00010 0.00026 0.00032
O9 -0.06698 0.04043 -0.00055
O10 -0.00394 0.00049 -0.00043
O11 0.00010 -0.00029 0.00016
O12 -0.00015 -0.00007 0.00017
O13 -0.06968 0.04492 -0.00730
O14 0.00036 -0.00023 -0.00022
O15 -0.00014 -0.00002 0.00000
O16 0.00002 0.00029 0.00029
Na1 0.00171 0.00007 0.00014
Na2 0.00002 -0.00001 -0.00036
Na3 -0.00038 -0.00160 0.00324
Na4 -0.00012 0.00019 0.00015
Na5 0.00195 0.00004 0.00011
Na6 -0.00001 0.00019 0.00011
Na7 -0.00005 0.00005 -0.00046
Na8 -0.00047 0.00132 -0.00299
Cu1 -0.00031 -0.00124 -0.00329
Cu2 -0.00023 0.00005 -0.00003
Cu3 -0.07952 -0.00014 -0.00030
Cu4 0.00004 -0.00004 0.00010
Cu5 -0.00023 0.00135 0.00362
Cu6 0.35116 -0.00209 -0.00059
Cu7 -0.00005 0.00012 0.00010
Cu8 0.00023 -0.00007 0.00002
Ag1 -0.00041 -0.00260 0.00964
Ag2 0.00003 0.00005 -0.00003
Ag3 -0.00125 -0.00359 -0.01138
Ag4 0.00003 -0.00028 -0.00013
Ag5 0.00018 -0.00032 -0.00022
Ag6 -0.00041 0.00266 -0.00982
Ag7 -0.00008 0.00015 -0.00014
Ag8 -0.00120 0.00370 0.01135
Au1 -0.00034 0.00005 -0.00005
Au2 0.00000 0.00003 0.00011
Au3 -0.00029 -0.00004 0.00022
Au4 0.00002 -0.00014 -0.00003
Au5 0.00007 0.00035 -0.00017
Au6 0.00019 -0.00005 0.00024
Au7 -0.00006 0.00002 0.00011
Au8 -0.00003 -0.00013 0.00025

Cu6 moved by 0.00637 0.01358 -0.00006; energy -240124.307198
O1 0.06557 0.07511 -0.00199
O2 0.00013 0.00180 -0.00032
O3 -0.00008 -0.00030 0.00012
O4 -0.00002 -0.00004 0.00041
O5 0.07068 0.08203 -0.01091
O6 -0.00066 -0.00153 -0.00173
O7 0.00013 -0.00001 0.00017
O8 0.00006 0.00015 0.00031
O9 -0.01195 0.04273 -0.00228
O10 -0.00002 0.00239 -0.00150
O11 0.00013 -0.00036 0.00013
O12 -0.00001 0.00005 0.00027
O13 -0.01234 0.04423 -0.00449
O14 0.00085 -0.00247 0.00006
O15 -0.00015 0.00000 -0.00010
O16 0.00006 0.00018 0.00034
Na1 -0.00082 0.01398 0.00139
Na2 0.00003 0.00001 -0.00037
Na3 0.00138 0.00070 -0.00440
Na4 -0.00010 0.00016 0.00019
Na5 -0.00087 0.01205 -0.00061
Na6 -0.00001 0.00015 0.00019
Na7 -0.00006 0.00006 -0.00042
Na8 -0.00102 -0.00017 -0.00167
Cu1 0.00169 0.00170 0.00515
Cu2 -0.00025 0.00000 -0.00001
Cu3 0.03406 -0.02025 0.00122
Cu4 0.00007 0.00004 0.00025
Cu5 -0.00141 -0.00005 0.00205
Cu6 -0.14680 -0.25892 0.01586
Cu7 -0.00009 0.00018 0.00008
Cu8 0.00027 -0.00010 0.00006
Ag1 0.00154 0.00301 -0.01245
Ag2 -0.00006 0.00015 -0.00009
Ag3 0.00275 0.00301 0.01476
Ag4 0.00000 -0.00016 0.00027
Ag5 -0.00001 -0.00038 -0.00026
Ag6 -0.00119 0.00072 -0.00428
Ag7 -0.00002 0.00020 -0.00017
Ag8 -0.00162 -0.00019 0.00477
Au1 0.00022 -0.00012 -0.00014
Au2 -0.00006 0.00027 -0.00042
Au3 0.00010 -0.00007 0.00033
Au4 -0.00002 0.00015 -0.00029
Au5 0.00001 0.00022 -0.00030
Au6 -0.00001 -0.00021 0.00027
Au7 -0.00008 -0.00030 0.00022
Au8 0.00000 0.00019 0.00035

Cu6 moved by -0.00637 -0.01358 0.00006; energy -240124.307225
O1 -0.07348 -0.08202 0.00281
O2 0.00174 -0.00095 0.00026
O3 -0.00006 -0.00013 0.00047
O4 0.00017 -0.00045 0.00016
O5 -0.06271 -0.07539 0.01050
O6 -0.00039 0.00101 0.00090
O7 0.00006 -0.00006 0.00002
O8 0.00009 0.00045 0.00022
O9 0.01311 -0.04367 0.00181
O10 -0.00232 -0.00114 0.00106
O11 0.00010 -0.00018 0.00037
O12 -0.00011 -0.00027 0.00005
O13 0.01095 -0.04345 0.00401
O14 0.00025 0.00183 -0.00045
O15 -0.00008 -0.00006 -0.00009
O16 0.00002 0.00047 0.00022
Na1 0.00078 -0.01423 -0.00118
Na2 0.00002 -0.00001 -0.00036
Na3 -0.00127 -0.00130 0.00459
Na4 -0.00011 0.00023 0.00007
Na5 0.00085 -0.01161 0.00083
Na6 -0.00001 0.00023 -0.00001
Na7 -0.00005 0.00004 -0.00044
Na8 0.00092 0.00026 0.00204
Cu1 -0.00162 -0.00120 -0.00480
Cu2 -0.00027 0.00008 -0.00004
Cu3 -0.03398 0.02024 -0.00149
Cu4 0.00005 -0.00013 -0.00008
Cu5 0.00174 -0.00045 -0.00226
Cu6 0.14687 0.25855 -0.01768
Cu7 -0.00007 0.00006 0.00009
Cu8 0.00027 -0.00004 0.00002
Ag1 -0.00167 -0.00294 0.01264
Ag2 0.00004 -0.00009 0.00007
Ag3 -0.00269 -0.00284 -0.01440
Ag4 0.00006 -0.00019 -0.00028
Ag5 0.00004 -0.00017 -0.00014
Ag6 0.00133 -0.00069 0.00432
Ag7 -0.00004 0.00002 -0.00006
Ag8 0.00165 0.00019 -0.00482
Au1 -0.00009 0.00027 0.00007
Au2 -0.00002 0.00010 0.00032
Au3 -0.00010 0.00006 0.00006
Au4 0.00009 -0.00038 0.00030
Au5 0.00003 0.00023 0.00020
Au6 0.00005 0.00020 0.00015
Au7 -0.00012 -0.00008 -0.00025
Au8 -0.00007 -0.00046 0.00021

Cu6 moved by 0.00000 0.00015 0.01500; energy -240124.308846
O1 -0.00070 -0.00507 0.01412
O2 0.00361 -0.00117 0.00016
O3 -0.00004 -0.00077 0.00000
O4 0.00009 -0.00009 0.00020
O5 -0.00513 -0.00265 0.01586
O6 -0.00345 0.00142 -0.00057
O7 0.00051 0.00035 -0.00033
O8 0.00008 0.00017 0.00034
O9 0.00079 -0.00519 0.01383
O10 -0.00304 -0.00853 -0.01139
O11 0.00009 -0.00091 -0.00018
O12 -0.00007 0.00006 0.00014
O13 0.00529 -0.00251 0.01554
O14 0.00369 0.00157 0.00038
O15 -0.00055 0.00049 -0.00038
O16 0.00002 0.00012 0.00028
Na1 -0.00009 0.00249 -0.00135
Na2 0.00005 -0.00001 -0.00031
Na3 -0.00287 -0.00315 0.00293
Na4 -0.00012 0.00016 0.00046
Na5 0.00004 -0.00146 -0.00113
Na6 0.00001 0.00005 0.00093
Na7 -0.00008 0.00005 -0.00037
Na8 0.00301 -0.00289 0.00313
Cu1 0.00442 0.00440 0.00233
Cu2 -0.00028 0.00006 0.00005
Cu3 -0.00009 0.00120 -0.00861
Cu4 0.00005 0.00014 0.00014
Cu5 -0.00510 0.00450 0.00162
Cu6 -0.00044 0.01549 -0.07482
Cu7 -0.00004 0.00012 0.00003
Cu8 0.00030 -0.00005 0.00008
Ag1 -0.00254 -0.00320 0.00574
Ag2 -0.00003 -0.00005 -0.00016
Ag3 0.00319 0.00407 0.00642
Ag4 -0.00004 -0.00018 0.00017
Ag5 0.00001 -0.00029 -0.00021
Ag6 0.00260 -0.00310 0.00589
Ag7 -0.00003 0.00028 -0.00020
Ag8 -0.00318 0.00398 0.00634
Au1 0.00010 -0.00004 -0.00015
Au2 0.00006 0.00016 0.00020
Au3 -0.00001 0.00003 0.00099
Au4 0.00002 -0.00006 -0.00008
Au5 -0.00015 0.00026 0.00016
Au6 0.00008 0.00003 0.00104
Au7 -0.00009 -0.00016 0.00012
Au8 0.00005 -0.00015 0.00062

Cu6 moved by 0.00000 -0.00015 -0.01500; energy -240124.308910
O1 0.00004 0.00471 -0.01449
O2 -0.00181 0.00204 -0.00032
O3 -0.00006 0.00031 0.00056
O4 0.00006 -0.00041 0.00039
O5 0.00573 0.00245 -0.01580
O6 0.00248 -0.00200 -0.00036
O7 -0.00031 -0.00040 0.00049
O8 0.00007 0.00043 0.00021
O9 -0.00027 0.00503 -0.01445
O10 0.00074 0.01003 0.01120
O11 0.00012 0.00035 0.00066
O12 -0.00004 -0.00028 0.00019
O13 -0.00585 0.00224 -0.01576
O14 -0.00270 -0.00219 -0.00085
O15 0.00030 -0.00054 0.00017
O16 0.00006 0.00052 0.00029
Na1 -0.00003 -0.00238 0.00165
Na2 0.00000 0.00000 -0.00043
Na3 0.00303 0.00262 -0.00266
Na4 -0.00009 0.00023 -0.00018
Na5 0.00002 0.00160 0.00144
Na6 -0.00003 0.00033 -0.00076
Na7 -0.00003 0.00006 -0.00050
Na8 -0.00317 0.00307 -0.00276
Cu1 -0.00446 -0.00400 -0.00188
Cu2 -0.00024 0.00002 -0.00011
Cu3 0.00016 -0.00114 0.00856
Cu4 0.00008 -0.00023 0.00006
Cu5 0.00560 -0.00513 -0.00181
Cu6 0.00051 -0.01569 0.07374
Cu7 -0.00012 0.00012 0.00017
Cu8 0.00023 -0.00008 -0.00001
Ag1 0.00243 0.00332 -0.00584
Ag2 0.00001 0.00011 0.00013
Ag3 -0.00312 -0.00388 -0.00639
Ag4 0.00009 -0.00017 -0.00018
Ag5 0.00002 -0.00025 -0.00018
Ag6 -0.00244 0.00310 -0.00595
Ag7 -0.00004 -0.00008 -0.00004
Ag8 0.00314 -0.00389 -0.00644
Au1 0.00003 0.00020 0.00007
Au2 -0.00014 0.00022 -0.00032
Au3 0.00000 -0.00004 -0.00057
Au4 0.00005 -0.00018 0.00011
Au5 0.00018 0.00020 -0.00028
Au6 -0.00004 -0.00003 -0.00060
Au7 -0.00011 -0.00023 -0.00015
Au8 -0.00011 -0.00010 -0.00004

Cu7 moved by 0.01500 0.00004 0.00000; energy -240124.305873
O1 -0.00007 -0.00024 -0.00036
O2 0.00091 0.00038 -0.00038
O3 0.09741 0.06207 -0.00788
O4 0.00011 -0.00031 0.00037
O5 0.00010 0.00001 -0.00032
O6 -0.00436 -0.00020 -0.00036
O7 0.10057 -0.06342 0.00611
O8 -0.00222 0.00036 0.00038
O9 0.00001 -0.00014 -0.00035
O10 -0.00137 0.00053 -0.00037
O11 0.09341 -0.05858 0.00924
O12 -0.00015 -0.00014 0.00019
O13 -0.00009 0.00001 -0.00017
O14 0.00447 -0.00013 -0.00001
O15 0.09047 0.05677 -0.00441
O16 0.00250 0.00037 0.00034
Na1 -0.00001 0.00004 0.00018
Na2 0.00105 0.00286 -0.00520
Na3 0.00071 -0.00230 0.00457
Na4 -0.00226 0.00013 0.00008
Na5 -0.00001 0.00009 0.00017
Na6 -0.00200 0.00022 0.00005
Na7 0.00092 -0.00267 0.00405
Na8 0.00061 0.00212 -0.00386
Cu1 0.00069 0.00306 0.00704
Cu2 0.00009 -0.00193 -0.00556
Cu3 0.00006 0.00001 -0.00007
Cu4 0.09218 0.00002 -0.00010
Cu5 0.00085 -0.00300 -0.00652
Cu6 0.00001 -0.00009 0.00001
Cu7 -0.47529 0.00232 -0.00262
Cu8 0.00066 0.00191 0.00551
Ag1 -0.00004 0.00006 0.00001
Ag2 -0.00004 0.00002 -0.00002
Ag3 -0.00001 0.00006 0.00006
Ag4 0.00003 -0.00018 -0.00001
Ag5 0.00002 -0.00027 -0.00020
Ag6 0.00006 0.00002 0.00001
Ag7 0.00005 0.00010 -0.00012
Ag8 0.00002 0.00001 -0.00004
Au1 0.00001 0.00008 -0.00006
Au2 -0.00004 0.00022 -0.00006
Au3 -0.00001 0.00000 0.00020
Au4 0.00002 -0.00012 0.00000
Au5 0.00002 0.00020 -0.00004
Au6 0.00003 0.00000 0.00022
Au7 -0.00011 -0.00019 0.00001
Au8 -0.00002 -0.00014 0.00027

Cu7 moved by -0.01500 -0.00004 0.00000; energy -240124.305869
O1 -0.00007 -0.00021 -0.00014
O2 0.00090 0.00048 0.00018
O3 -0.09070 -0.05704 0.00789
O4 0.00003 -0.00026 0.00029
O5 0.00009 0.00000 0.00007
O6 0.00337 -0.00042 -0.00064
O7 -0.09330 0.05782 -0.00556
O8 0.00237 0.00032 0.00027
O9 0.00000 -0.00012 -0.00043
O10 -0.00094 0.00086 -0.00008
O11 -0.10015 0.06358 -0.00946
O12 0.00004 -0.00013 0.00021
O13 -0.00008 -0.00005 -0.00038
O14 -0.00345 -0.00049 -0.00041
O15 -0.09760 -0.06230 0.00448
O16 -0.00242 0.00033 0.00022
Na1 -0.00011 0.00004 0.00010
Na2 -0.00100 -0.00284 0.00433
Na3 -0.00062 0.00169 -0.00418
Na4 0.00205 0.00018 0.00019
Na5 0.00006 0.00009 0.00009
Na6 0.00197 0.00024 0.00011
Na7 -0.00102 0.00280 -0.00504
Na8 -0.00070 -0.00203 0.00436
Cu1 -0.00066 -0.00255 -0.00650
Cu2 -0.00064 0.00200 0.00541
Cu3 0.00001 0.00000 -0.00018
Cu4 -0.09206 -0.00011 0.00034
Cu5 -0.00044 0.00250 0.00642
Cu6 0.00007 -0.00009 -0.00006
Cu7 0.47507 -0.00212 0.00345
Cu8 -0.00011 -0.00205 -0.00554
Ag1 -0.00004 0.00008 -0.00001
Ag2 0.00003 0.00004 -0.00001
Ag3 -0.00001 0.00005 0.00000
Ag4 0.00003 -0.00017 0.00001
Ag5 0.00001 -0.00028 -0.00020
Ag6 0.00006 0.00000 0.00002
Ag7 -0.00011 0.00011 -0.00011
Ag8 0.00002 0.00001 -0.00002
Au1 0.00012 0.00007 -0.00004
Au2 -0.00004 0.00015 -0.00004
Au3 0.00000 -0.00001 0.00019
Au4 0.00005 -0.00011 0.00001
Au5 0.00002 0.00025 -0.00006
Au6 0.00001 -0.00001 0.00022
Au7 -0.00010 -0.00020 -0.00005
Au8 -0.00005 -0.00013 0.00029

Cu7 moved by 0.00637 0.01358 -0.00006; energy -240124.305819
O1 -0.00010 -0.00033 -0.00047
O2 0.00068 -0.00122 -0.00176
O3 0.10658 0.13711 -0.01303
O4 0.00010 -0.00163 0.00085
O5 0.00011 0.00006 -0.00018
O6 -0.00187 0.00170 -0.00128
O7 -0.02138 0.08170 -0.00425
O8 -0.00091 0.00161 0.00010
O9 0.00004 -0.00023 -0.00055
O10 -0.00090 -0.00152 -0.00036
O11 -0.02259 0.08281 -0.00667
O12 -0.00010 -0.00176 -0.00102
O13 -0.00010 0.00005 -0.00020
O14 0.00207 0.00142 -0.00150
O15 0.09622 0.12768 -0.00779
O16 0.00108 0.00197 -0.00038
Na1 -0.00005 -0.00003 0.00024
Na2 0.00259 0.00216 -0.00667
Na3 -0.00127 -0.00054 -0.00179
Na4 -0.00113 0.01329 0.00009
Na5 0.00002 -0.00001 0.00020
Na6 -0.00088 0.01352 0.00003
Na7 -0.00169 -0.00021 -0.00256
Na8 0.00181 0.00171 -0.00528
Cu1 0.00260 0.00305 0.00889
Cu2 -0.00153 0.00008 0.00210
Cu3 0.00004 0.00010 0.00008
Cu4 0.03959 -0.02486 0.00239
Cu5 -0.00199 0.00023 0.00297
Cu6 0.00002 -0.00003 -0.00001
Cu7 -0.19897 -0.43937 0.03052
Cu8 0.00187 0.00167 0.00692
Ag1 -0.00004 0.00006 0.00003
Ag2 -0.00002 0.00002 -0.00004
Ag3 0.00000 0.00006 0.00004
Ag4 0.00003 -0.00018 0.00001
Ag5 0.00001 -0.00025 -0.00002
Ag6 0.00006 0.00001 0.00004
Ag7 0.00000 0.00008 0.00008
Ag8 0.00002 0.00001 -0.00004
Au1 0.00005 0.00004 -0.00026
Au2 -0.00004 0.00020 -0.00013
Au3 -0.00001 -0.00001 0.00021
Au4 0.00002 -0.00011 0.00001
Au5 0.00002 0.00021 -0.00013
Au6 0.00002 -0.00001 0.00023
Au7 -0.00012 -0.00020 0.00003
Au8 -0.00002 -0.00013 0.00029

Cu7 moved by -0.00637 -0.01358 0.00006; energy -240124.305816
O1 -0.00004 -0.00012 -0.00003
O2 0.00123 0.00202 0.00159
O3 -0.09635 -0.12792 0.01248
O4 0.00007 0.00110 -0.00024
O5 0.00008 -0.00005 -0.00006
O6 0.00083 -0.00226 0.00032
O7 0.02326 -0.08354 0.00456
O8 0.00106 -0.00098 0.00050
O9 -0.00003 -0.00002 -0.00022
O10 -0.00150 0.00285 -0.00006
O11 0.02114 -0.08150 0.00684
O12 -0.00005 0.00153 0.00137
O13 -0.00007 -0.00010 -0.00035
O14 -0.00101 -0.00198 0.00114
O15 -0.10683 -0.13733 0.00830
O16 -0.00100 -0.00132 0.00088
Na1 -0.00008 0.00010 0.00003
Na2 -0.00251 -0.00215 0.00579
Na3 0.00136 -0.00004 0.00205
Na4 0.00077 -0.01268 0.00018
Na5 0.00004 0.00018 0.00006
Na6 0.00100 -0.01338 0.00014
Na7 0.00158 0.00030 0.00172
Na8 -0.00193 -0.00161 0.00578
Cu1 -0.00254 -0.00255 -0.00828
Cu2 0.00099 0.00001 -0.00211
Cu3 0.00002 -0.00009 -0.00033
Cu4 -0.03944 0.02478 -0.00214
Cu5 0.00239 -0.00077 -0.00324
Cu6 0.00005 -0.00016 -0.00004
Cu7 0.19877 0.43951 -0.02979
Cu8 -0.00134 -0.00180 -0.00697
Ag1 -0.00004 0.00008 -0.00003
Ag2 0.00001 0.00004 0.00001
Ag3 -0.00001 0.00005 0.00003
Ag4 0.00002 -0.00017 -0.00002
Ag5 0.00003 -0.00030 -0.00038
Ag6 0.00006 0.00001 0.00000
Ag7 -0.00006 0.00013 -0.00031
Ag8 0.00003 0.00001 -0.00002
Au1 0.00007 0.00011 0.00017
Au2 -0.00004 0.00018 0.00002
Au3 0.00000 0.00000 0.00019
Au4 0.00005 -0.00012 0.00000
Au5 0.00002 0.00024 0.00002
Au6 0.00001 0.00000 0.00020
Au7 -0.00009 -0.00019 -0.00006
Au8 -0.00005 -0.00013 0.00027

Cu7 moved by 0.00000 0.00015 0.01500; energy -240124.308538
O1 -0.00020 -0.00071 -0.00060
O2 -0.00224 0.00163 0.00016
O3 -0.00184 -0.00598 0.02587
O4 0.00010 0.00237 0.00188
O5 -0.00003 0.00050 -0.00036
O6 0.00232 -0.00204 -0.00026
O7 0.00705 -0.00522 0.02620
O8 0.00011 -0.00191 0.00066
O9 0.00015 -0.00063 -0.00081
O10 0.00206 0.00333 0.00119
O11 0.00303 -0.00713 0.02612
O12 -0.00008 0.00020 0.00145
O13 0.00004 0.00038 -0.00047
O14 -0.00137 -0.01015 -0.00768
O15 -0.00571 -0.00454 0.02596
O16 0.00006 -0.00491 -0.00852
Na1 -0.00005 -0.00002 0.00048
Na2 -0.00523 -0.00516 0.00522
Na3 0.00452 -0.00460 0.00465
Na4 -0.00017 0.00089 0.00023
Na5 0.00001 -0.00006 0.00059
Na6 -0.00005 0.00055 0.00000
Na7 0.00511 -0.00500 0.00513
Na8 -0.00432 -0.00412 0.00450
Cu1 0.00588 0.00622 0.00323
Cu2 -0.00396 0.00422 0.00184
Cu3 0.00004 0.00018 -0.00018
Cu4 0.00034 0.00221 -0.00239
Cu5 -0.00641 0.00630 0.00329
Cu6 0.00003 -0.00009 -0.00011
Cu7 -0.00318 0.02948 -0.12021
Cu8 0.00400 0.00418 0.00192
Ag1 -0.00004 0.00005 0.00005
Ag2 -0.00001 0.00010 -0.00037
Ag3 -0.00004 0.00008 0.00007
Ag4 0.00004 -0.00018 -0.00003
Ag5 0.00002 -0.00021 -0.00067
Ag6 0.00005 0.00000 0.00008
Ag7 -0.00004 -0.00022 0.00205
Ag8 0.00005 0.00003 0.00000
Au1 0.00006 0.00004 -0.00078
Au2 -0.00007 0.00016 -0.00002
Au3 -0.00001 -0.00001 0.00012
Au4 0.00005 -0.00013 0.00003
Au5 0.00005 0.00019 -0.00001
Au6 0.00002 0.00004 0.00023
Au7 -0.00013 -0.00021 -0.00008
Au8 -0.00005 -0.00015 0.00034

Cu7 moved by 0.00000 -0.00015 -0.01500; energy -240124.308531
O1 0.00006 0.00027 0.00012
O2 0.00400 -0.00071 -0.00028
O3 0.00190 0.00515 -0.02524
O4 0.00004 -0.00294 -0.00132
O5 0.00022 -0.00049 0.00014
O6 -0.00324 0.00142 -0.00063
O7 -0.00671 0.00558 -0.02628
O8 0.00003 0.00257 -0.00014
O9 -0.00013 0.00038 0.00005
O10 -0.00429 -0.00195 -0.00156
O11 -0.00300 0.00620 -0.02554
O12 -0.00003 -0.00046 -0.00114
O13 -0.00020 -0.00043 -0.00005
O14 0.00235 0.00931 0.00723
O15 0.00531 0.00489 -0.02636
O16 0.00002 0.00570 0.00928
Na1 -0.00007 0.00009 -0.00023
Na2 0.00540 0.00527 -0.00605
Na3 -0.00433 0.00391 -0.00428
Na4 -0.00004 -0.00063 0.00005
Na5 0.00004 0.00023 -0.00035
Na6 0.00002 -0.00003 0.00019
Na7 -0.00533 0.00522 -0.00609
Na8 0.00414 0.00414 -0.00404
Cu1 -0.00570 -0.00561 -0.00274
Cu2 0.00352 -0.00422 -0.00193
Cu3 0.00002 -0.00016 -0.00011
Cu4 -0.00022 -0.00231 0.00252
Cu5 0.00661 -0.00669 -0.00344
Cu6 0.00005 -0.00010 0.00003
Cu7 0.00303 -0.02941 0.12063
Cu8 -0.00354 -0.00439 -0.00188
Ag1 -0.00004 0.00009 -0.00006
Ag2 0.00000 -0.00004 0.00036
Ag3 0.00002 0.00003 0.00000
Ag4 0.00001 -0.00017 0.00002
Ag5 0.00002 -0.00033 0.00029
Ag6 0.00007 0.00003 -0.00004
Ag7 -0.00002 0.00044 -0.00235
Ag8 -0.00001 -0.00001 -0.00006
Au1 0.00007 0.00012 0.00072
Au2 -0.00001 0.00022 -0.00008
Au3 0.00000 0.00000 0.00028
Au4 0.00002 -0.00011 -0.00001
Au5 -0.00001 0.00026 -0.00010
Au6 0.00001 -0.00004 0.00021
Au7 -0.00008 -0.00018 0.00005
Au8 -0.00002 -0.00011 0.00022

Cu8 moved by 0.01500 0.00004 0.00000; energy -240124.306882
O1 -0.00003 -0.00014 -0.00035
O2 0.00095 0.00039 0.00003
O3 0.00008 -0.00012 0.00038
O4 0.05817 0.03476 -0.00794
O5 -0.00004 -0.00005 -0.00018
O6 -0.00053 -0.00025 -0.00036
O7 -0.00197 -0.00014 0.00001
O8 0.06558 -0.03837 -0.00008
O9 -0.00004 0.00001 -0.00057
O10 -0.00119 0.00063 -0.00030
O11 0.00009 -0.00015 0.00033
O12 0.06870 -0.04625 0.00790
O13 0.00005 -0.00012 -0.00035
O14 0.00057 -0.00028 -0.00028
O15 0.00269 -0.00015 0.00012
O16 0.06952 0.04674 -0.00111
Na1 -0.00006 0.00004 0.00016
Na2 -0.00167 -0.00015 -0.00056
Na3 0.00006 -0.00030 0.00014
Na4 0.00031 0.00136 -0.00272
Na5 0.00002 0.00010 0.00013
Na6 0.00046 -0.00117 0.00320
Na7 -0.00203 -0.00008 -0.00063
Na8 -0.00005 0.00005 0.00019
Cu1 0.00001 0.00025 0.00022
Cu2 0.07888 0.00028 -0.00049
Cu3 0.00000 -0.00003 -0.00013
Cu4 0.00048 -0.00159 -0.00374
Cu5 0.00020 -0.00026 -0.00011
Cu6 0.00007 -0.00011 0.00000
Cu7 0.00029 0.00173 0.00384
Cu8 -0.34307 0.00363 -0.00249
Ag1 -0.00004 0.00008 0.00008
Ag2 0.00066 -0.00255 0.01067
Ag3 0.00019 0.00000 0.00008
Ag4 0.00027 -0.00016 -0.00013
Ag5 0.00120 -0.00387 -0.01085
Ag6 0.00008 -0.00003 0.00009
Ag7 0.00052 0.00255 -0.00976
Ag8 -0.00018 0.00004 0.00005
Au1 0.00104 0.00367 0.01522
Au2 -0.00006 0.00024 -0.00026
Au3 0.00003 0.00016 0.00057
Au4 0.00006 -0.00026 0.00013
Au5 0.00006 0.00030 -0.00023
Au6 -0.00002 -0.00017 0.00011
Au7 -0.00029 -0.00030 -0.00007
Au8 -0.00006 0.00003 0.00005

Cu8 moved by -0.01500 -0.00004 0.00000; energy -240124.306841
O1 -0.00012 -0.00029 -0.00015
O2 0.00093 0.00041 -0.00014
O3 -0.00017 -0.00036 0.00024
O4 -0.06213 -0.03970 0.00787
O5 0.00024 0.00005 -0.00005
O6 -0.00052 -0.00025 -0.00051
O7 0.00220 0.00010 0.00019
O8 -0.06997 0.04368 -0.00045
O9 0.00006 -0.00025 -0.00021
O10 -0.00118 0.00063 -0.00006
O11 0.00010 -0.00044 0.00022
O12 -0.06443 0.04122 -0.00763
O13 -0.00023 0.00006 -0.00019
O14 0.00053 -0.00029 -0.00014
O15 -0.00297 0.00018 -0.00015
O16 -0.06500 -0.04133 0.00058
Na1 -0.00007 0.00003 0.00011
Na2 0.00172 0.00021 -0.00022
Na3 0.00004 -0.00030 0.00013
Na4 -0.00051 -0.00097 0.00296
Na5 0.00003 0.00008 0.00013
Na6 -0.00050 0.00156 -0.00306
Na7 0.00192 0.00013 -0.00027
Na8 -0.00005 0.00005 0.00018
Cu1 0.00005 0.00024 0.00021
Cu2 -0.07934 -0.00016 0.00048
Cu3 0.00006 0.00004 -0.00013
Cu4 -0.00032 0.00148 0.00388
Cu5 0.00016 -0.00026 -0.00012
Cu6 0.00001 -0.00008 -0.00006
Cu7 -0.00049 -0.00150 -0.00369
Cu8 0.34337 -0.00400 0.00482
Ag1 -0.00004 0.00006 -0.00008
Ag2 -0.00067 0.00263 -0.01056
Ag3 -0.00020 0.00011 -0.00002
Ag4 -0.00021 -0.00018 0.00011
Ag5 -0.00118 0.00329 0.01055
Ag6 0.00004 0.00006 -0.00006
Ag7 -0.00058 -0.00233 0.00966
Ag8 0.00022 -0.00003 -0.00011
Au1 -0.00092 -0.00356 -0.01515
Au2 -0.00002 0.00014 0.00011
Au3 -0.00003 -0.00017 -0.00016
Au4 0.00001 0.00003 -0.00009
Au5 -0.00002 0.00016 0.00009
Au6 0.00005 0.00016 0.00034
Au7 0.00008 -0.00009 0.00004
Au8 -0.00001 -0.00028 0.00054

Cu8 moved by 0.00637 0.01358 -0.00006; energy -240124.307256
O1 -0.00003 -0.00031 -0.00032
O2 0.00089 0.00043 0.00001
O3 -0.00027 -0.00224 0.00060
O4 0.05823 0.06852 -0.01168
O5 0.00002 0.00012 -0.00010
O6 -0.00044 -0.00034 -0.00055
O7 -0.00084 0.00118 -0.00031
O8 -0.01296 0.04501 -0.00220
O9 -0.00004 -0.00018 -0.00046
O10 -0.00114 0.00066 -0.00020
O11 0.00026 -0.00152 -0.00110
O12 -0.01161 0.04290 -0.00469
O13 -0.00001 0.00007 -0.00024
O14 0.00047 -0.00038 -0.00040
O15 0.00099 0.00177 -0.00125
O16 0.07451 0.08447 -0.00317
Na1 -0.00007 0.00005 0.00014
Na2 -0.00056 0.01169 -0.00118
Na3 0.00006 -0.00033 0.00021
Na4 0.00110 0.00095 -0.00399
Na5 0.00003 0.00010 0.00012
Na6 -0.00101 0.00010 -0.00192
Na7 -0.00104 0.01465 0.00063
Na8 -0.00005 0.00001 0.00029
Cu1 0.00003 0.00029 0.00022
Cu2 0.03345 -0.02045 0.00107
Cu3 0.00002 -0.00005 -0.00012
Cu4 -0.00129 0.00018 0.00210
Cu5 0.00018 -0.00017 0.00004
Cu6 0.00006 -0.00013 0.00000
Cu7 0.00184 0.00169 0.00560
Cu8 -0.14183 -0.25553 0.01494
Ag1 -0.00011 0.00025 0.00002
Ag2 -0.00133 0.00051 -0.00400
Ag3 0.00015 -0.00016 -0.00002
Ag4 0.00016 -0.00027 -0.00007
Ag5 -0.00200 -0.00020 0.00535
Ag6 0.00010 0.00011 0.00001
Ag7 0.00178 0.00277 -0.01296
Ag8 -0.00010 -0.00015 -0.00003
Au1 0.00259 0.00370 0.01939
Au2 -0.00014 0.00052 -0.00004
Au3 0.00005 0.00001 0.00079
Au4 -0.00004 -0.00019 -0.00030
Au5 0.00010 0.00052 -0.00049
Au6 -0.00003 -0.00014 0.00042
Au7 -0.00023 -0.00046 0.00006
Au8 0.00004 -0.00003 -0.00019

Cu8 moved by -0.00637 -0.01358 0.00006; energy -240124.307244
O1 -0.00011 -0.00013 -0.00018
O2 0.00099 0.00037 -0.00013
O3 0.00010 0.00186 -0.00007
O4 -0.06533 -0.07526 0.01196
O5 0.00017 -0.00011 -0.00014
O6 -0.00061 -0.00016 -0.00033
O7 0.00101 -0.00129 0.00044
O8 0.01203 -0.04377 0.00248
O9 0.00005 -0.00007 -0.00031
O10 -0.00123 0.00060 -0.00018
O11 0.00001 0.00100 0.00154
O12 0.01265 -0.04392 0.00497
O13 -0.00016 -0.00011 -0.00029
O14 0.00062 -0.00020 -0.00004
O15 -0.00120 -0.00182 0.00113
O16 -0.06665 -0.07733 0.00242
Na1 -0.00006 0.00003 0.00013
Na2 0.00068 -0.01192 0.00048
Na3 0.00004 -0.00027 0.00007
Na4 -0.00132 -0.00055 0.00434
Na5 0.00003 0.00007 0.00014
Na6 0.00097 0.00030 0.00210
Na7 0.00086 -0.01420 -0.00144
Na8 -0.00005 0.00010 0.00009
Cu1 0.00004 0.00020 0.00022
Cu2 -0.03400 0.02051 -0.00111
Cu3 0.00004 0.00006 -0.00014
Cu4 0.00144 -0.00029 -0.00192
Cu5 0.00017 -0.00035 -0.00025
Cu6 0.00002 -0.00006 -0.00005
Cu7 -0.00201 -0.00146 -0.00532
Cu8 0.14182 0.25521 -0.01261
Ag1 0.00003 -0.00012 -0.00003
Ag2 0.00128 -0.00045 0.00396
Ag3 -0.00016 0.00027 0.00008
Ag4 -0.00010 -0.00008 0.00007
Ag5 0.00206 -0.00033 -0.00576
Ag6 0.00002 -0.00008 0.00002
Ag7 -0.00179 -0.00250 0.01251
Ag8 0.00015 0.00017 -0.00003
Au1 -0.00255 -0.00362 -0.01980
Au2 0.00007 -0.00014 -0.00006
Au3 -0.00006 -0.00002 -0.00040
Au4 0.00010 -0.00004 0.00031
Au5 -0.00007 -0.00007 0.00039
Au6 0.00007 0.00013 0.00002
Au7 0.00002 0.00007 -0.00008
Au8 -0.00010 -0.00023 0.00075

Cu8 moved by 0.00000 0.00015 0.01500; energy -240124.308907
O1 -0.00010 -0.00040 -0.00026
O2 0.00091 0.00093 -0.00029
O3 -0.00363 0.00185 0.00079
O4 -0.00312 -0.00063 0.01268
O5 0.00011 0.00014 -0.00013
O6 0.00001 -0.00082 -0.00076
O7 -0.00293 -0.00191 0.00042
O8 0.00221 -0.00570 0.01493
O9 0.00003 -0.00020 -0.00038
O10 -0.00118 0.00101 -0.00057
O11 0.00348 0.00186 0.00002
O12 0.00457 -0.00174 0.01614
O13 -0.00010 0.00009 -0.00032
O14 -0.00002 -0.00095 -0.00068
O15 0.00207 -0.01005 -0.01219
O16 -0.00013 -0.00457 0.01287
Na1 -0.00007 0.00003 0.00020
Na2 -0.00010 -0.00139 -0.00165
Na3 0.00007 -0.00033 0.00043
Na4 -0.00297 -0.00261 0.00295
Na5 0.00004 0.00008 0.00019
Na6 0.00309 -0.00286 0.00306
Na7 0.00003 0.00230 -0.00207
Na8 -0.00006 -0.00013 0.00104
Cu1 0.00003 0.00019 0.00020
Cu2 0.00020 0.00122 -0.00844
Cu3 0.00002 0.00002 -0.00009
Cu4 -0.00466 0.00449 0.00236
Cu5 0.00023 -0.00005 -0.00018
Cu6 0.00006 -0.00009 0.00002
Cu7 0.00552 0.00528 0.00197
Cu8 -0.00335 0.01378 -0.07033
Ag1 -0.00006 0.00025 -0.00006
Ag2 0.00288 -0.00346 0.00610
Ag3 0.00002 -0.00002 -0.00009
Ag4 0.00009 -0.00018 0.00075
Ag5 -0.00357 0.00365 0.00580
Ag6 0.00004 -0.00007 -0.00009
Ag7 -0.00269 -0.00300 0.00606
Ag8 0.00001 0.00000 0.00002
Au1 0.00304 0.00390 0.00693
Au2 -0.00012 0.00024 0.00027
Au3 0.00003 0.00001 0.00032
Au4 0.00003 -0.00009 0.00023
Au5 0.00013 0.00026 0.00002
Au6 0.00000 -0.00002 0.00033
Au7 -0.00012 -0.00024 0.00108
Au8 -0.00002 -0.00008 0.00040

Cu8 moved by 0.00000 -0.00015 -0.01500; energy -240124.308901
O1 -0.00005 -0.00004 -0.00025
O2 0.00101 -0.00015 0.00019
O3 0.00338 -0.00223 -0.00016
O4 0.00292 0.00030 -0.01243
O5 0.00008 -0.00013 -0.00012
O6 -0.00108 0.00035 -0.00011
O7 0.00302 0.00177 -0.00020
O8 -0.00245 0.00620 -0.01445
O9 -0.00001 -0.00005 -0.00040
O10 -0.00123 0.00023 0.00021
O11 -0.00315 -0.00232 0.00053
O12 -0.00442 0.00175 -0.01606
O13 -0.00008 -0.00014 -0.00024
O14 0.00112 0.00039 0.00027
O15 -0.00224 0.00974 0.01181
O16 0.00058 0.00507 -0.01248
Na1 -0.00005 0.00004 0.00008
Na2 0.00015 0.00143 0.00088
Na3 0.00003 -0.00026 -0.00017
Na4 0.00269 0.00294 -0.00267
Na5 0.00002 0.00009 0.00007
Na6 -0.00304 0.00318 -0.00287
Na7 -0.00014 -0.00223 0.00118
Na8 -0.00004 0.00023 -0.00065
Cu1 0.00004 0.00030 0.00020
Cu2 -0.00076 -0.00116 0.00823
Cu3 0.00004 0.00000 -0.00016
Cu4 0.00467 -0.00448 -0.00220
Cu5 0.00013 -0.00047 -0.00006
Cu6 0.00001 -0.00010 -0.00006
Cu7 -0.00553 -0.00492 -0.00182
Cu8 0.00397 -0.01389 0.07124
Ag1 -0.00002 -0.00010 0.00006
Ag2 -0.00294 0.00357 -0.00604
Ag3 -0.00003 0.00013 0.00015
Ag4 -0.00003 -0.00017 -0.00078
Ag5 0.00370 -0.00427 -0.00615
Ag6 0.00008 0.00009 0.00014
Ag7 0.00267 0.00324 -0.00621
Ag8 0.00003 0.00001 -0.00008
Au1 -0.00298 -0.00380 -0.00692
Au2 0.00004 0.00012 -0.00040
Au3 -0.00003 -0.00002 0.00009
Au4 0.00004 -0.00014 -0.00020
Au5 -0.00009 0.00021 -0.00013
Au6 0.00003 0.00001 0.00011
Au7 -0.00009 -0.00015 -0.00112
Au8 -0.00005 -0.00018 0.00017

Ag1 moved by 0.01500 0.00004 0.00000; energy -240124.308881
O1 -0.00271 -0.00019 0.00005
O2 0.00100 0.00040 0.00003
O3 -0.00006 -0.00022 0.00029
O4 -0.00001 0.00016 0.00065
O5 0.00024 0.00000 -0.00006
O6 -0.00053 -0.00025 -0.00043
O7 0.00010 -0.00003 0.00009
O8 0.00002 0.00064 0.00009
O9 0.00170 -0.00006 -0.00047
O10 -0.00114 0.00061 -0.00029
O11 0.00011 -0.00027 0.00025
O12 -0.00001 -0.00028 0.00009
O13 -0.00015 -0.00002 -0.00038
O14 0.00055 -0.00028 -0.00022
O15 -0.00012 -0.00003 -0.00010
O16 0.00004 0.00002 0.00041
Na1 0.00059 -0.00105 -0.00185
Na2 -0.00002 0.00002 -0.00039
Na3 0.00004 -0.00030 0.00014
Na4 -0.00011 0.00020 0.00011
Na5 0.00073 0.00121 0.00214
Na6 -0.00001 0.00019 0.00010
Na7 0.00000 0.00008 -0.00043
Na8 -0.00004 0.00005 0.00020
Cu1 0.00010 0.00025 0.00023
Cu2 -0.00025 -0.00003 -0.00004
Cu3 0.00051 -0.00158 0.00238
Cu4 0.00006 -0.00004 0.00009
Cu5 0.00014 -0.00026 -0.00011
Cu6 0.00036 0.00150 -0.00254
Cu7 -0.00008 0.00012 0.00009
Cu8 0.00027 -0.00015 0.00002
Ag1 -0.07419 0.00040 -0.00130
Ag2 0.00010 -0.00063 -0.00014
Ag3 -0.00114 0.00020 0.00001
Ag4 0.00001 -0.00016 -0.00010
Ag5 -0.00016 0.00025 -0.00035
Ag6 0.05642 0.00019 -0.00001
Ag7 -0.00002 0.00074 0.00003
Ag8 -0.00086 0.00001 0.00003
Au1 0.00036 -0.00086 -0.00002
Au2 -0.00088 0.00014 0.00014
Au3 0.00443 -0.00851 -0.00890
Au4 0.00524 -0.00834 0.01157
Au5 0.00081 0.00025 0.00002
Au6 0.00444 0.00850 0.00907
Au7 -0.00091 -0.00018 0.00026
Au8 0.00501 0.00755 -0.01044

Ag1 moved by -0.01500 -0.00004 0.00000; energy -240124.308878
O1 0.00257 -0.00032 0.00015
O2 0.00088 0.00039 -0.00015
O3 -0.00007 -0.00021 0.00029
O4 0.00016 -0.00066 -0.00009
O5 -0.00004 0.00000 -0.00015
O6 -0.00052 -0.00025 -0.00045
O7 0.00009 -0.00004 0.00009
O8 0.00013 -0.00003 0.00043
O9 -0.00169 -0.00021 -0.00038
O10 -0.00123 0.00065 -0.00009
O11 0.00012 -0.00027 0.00024
O12 -0.00011 0.00005 0.00023
O13 -0.00002 -0.00002 -0.00015
O14 0.00054 -0.00030 -0.00021
O15 -0.00011 -0.00004 -0.00010
O16 0.00004 0.00063 0.00015
Na1 -0.00074 0.00112 0.00209
Na2 0.00007 -0.00003 -0.00034
Na3 0.00006 -0.00030 0.00014
Na4 -0.00011 0.00020 0.00015
Na5 -0.00065 -0.00104 -0.00191
Na6 -0.00001 0.00019 0.00008
Na7 -0.00011 0.00002 -0.00043
Na8 -0.00006 0.00005 0.00018
Cu1 -0.00003 0.00024 0.00022
Cu2 -0.00027 0.00010 -0.00001
Cu3 -0.00036 0.00158 -0.00265
Cu4 0.00006 -0.00005 0.00009
Cu5 0.00022 -0.00026 -0.00011
Cu6 -0.00038 -0.00170 0.00248
Cu7 -0.00008 0.00012 0.00008
Cu8 0.00027 0.00001 0.00006
Ag1 0.07413 -0.00021 -0.00076
Ag2 -0.00011 0.00069 0.00013
Ag3 0.00112 -0.00001 0.00005
Ag4 0.00005 -0.00017 0.00010
Ag5 0.00020 -0.00080 -0.00004
Ag6 -0.05631 -0.00014 0.00002
Ag7 -0.00005 -0.00052 -0.00027
Ag8 0.00091 -0.00002 -0.00010
Au1 -0.00024 0.00101 -0.00005
Au2 0.00080 0.00023 -0.00027
Au3 -0.00452 0.00881 0.00963
Au4 -0.00501 0.00780 -0.01112
Au5 -0.00078 0.00020 -0.00008
Au6 -0.00431 -0.00821 -0.00829
Au7 0.00071 -0.00023 -0.00028
Au8 -0.00524 -0.00812 0.01141

Ag1 moved by 0.00637 0.01358 -0.00006; energy -240124.309035
O1 -0.00134 -0.00252 -0.01593
O2 0.00093 0.00049 0.00012
O3 -0.00011 -0.00017 0.00031
O4 -0.00004 -0.00043 -0.00015
O5 0.00024 0.00134 0.00195
O6 -0.00054 -0.00026 -0.00033
O7 0.00007 -0.00009 0.00008
O8 0.00008 0.00049 0.00011
O9 0.00083 -0.00123 -0.00047
O10 -0.00113 0.00071 -0.00011
O11 0.00015 -0.00022 0.00025
O12 0.00010 -0.00039 -0.00024
O13 -0.00016 0.00169 -0.00108
O14 0.00057 -0.00030 -0.00011
O15 -0.00008 -0.00007 -0.00008
O16 0.00005 0.00031 0.00024
Na1 -0.00049 -0.00009 0.00080
Na2 0.00002 -0.00007 -0.00034
Na3 0.00004 -0.00030 0.00014
Na4 -0.00010 0.00020 0.00016
Na5 0.00105 0.00092 0.00249
Na6 -0.00001 0.00019 0.00011
Na7 -0.00004 0.00003 -0.00040
Na8 -0.00004 0.00009 0.00018
Cu1 0.00006 0.00021 -0.00022
Cu2 -0.00029 0.00017 -0.00009
Cu3 -0.00215 0.00112 -0.00197
Cu4 0.00007 -0.00004 0.00008
Cu5 0.00016 -0.00027 -0.00007
Cu6 0.00263 0.00244 -0.00411
Cu7 -0.00009 0.00011 0.00007
Cu8 0.00027 0.00008 0.00019
Ag1 -0.03111 -0.04455 0.01672
Ag2 -0.00041 0.00000 0.00015
Ag3 -0.00043 0.01537 0.00172
Ag4 0.00017 0.00011 -0.00168
Ag5 0.00011 -0.00014 -0.00008
Ag6 0.02423 -0.00449 0.00027
Ag7 0.00036 0.00053 0.00017
Ag8 -0.00044 0.00667 -0.00067
Au1 -0.00023 -0.00034 0.00041
Au2 -0.00043 -0.00085 0.00017
Au3 -0.00611 0.00226 0.00579
Au4 -0.00634 0.00265 -0.00587
Au5 0.00039 -0.00002 0.00011
Au6 0.00961 0.00954 0.01346
Au7 -0.00029 -0.00010 0.00191
Au8 0.01020 0.00921 -0.01417

Ag1 moved by -0.00637 -0.01358 0.00006; energy -240124.309024
O1 0.00106 0.00173 0.01588
O2 0.00095 0.00030 -0.00024
O3 -0.00003 -0.00027 0.00027
O4 0.00019 -0.00006 0.00072
O5 -0.00004 -0.00135 -0.00221
O6 -0.00051 -0.00024 -0.00056
O7 0.00012 0.00002 0.00010
O8 0.00007 0.00011 0.00042
O9 -0.00080 0.00098 -0.00028
O10 -0.00125 0.00056 -0.00027
O11 0.00008 -0.00032 0.00024
O12 -0.00022 0.00017 0.00056
O13 -0.00003 -0.00172 0.00048
O14 0.00052 -0.00028 -0.00032
O15 -0.00015 0.00001 -0.00012
O16 0.00003 0.00034 0.00033
Na1 0.00034 0.00019 -0.00052
Na2 0.00003 0.00006 -0.00039
Na3 0.00006 -0.00029 0.00014
Na4 -0.00011 0.00020 0.00011
Na5 -0.00099 -0.00074 -0.00228
Na6 -0.00001 0.00019 0.00007
Na7 -0.00007 0.00008 -0.00047
Na8 -0.00006 0.00002 0.00020
Cu1 0.00000 0.00029 0.00068
Cu2 -0.00023 -0.00009 0.00004
Cu3 0.00228 -0.00117 0.00173
Cu4 0.00005 -0.00005 0.00010
Cu5 0.00020 -0.00025 -0.00015
Cu6 -0.00257 -0.00265 0.00401
Cu7 -0.00007 0.00013 0.00011
Cu8 0.00026 -0.00022 -0.00011
Ag1 0.03109 0.04584 -0.01878
Ag2 0.00040 0.00007 -0.00017
Ag3 0.00050 -0.01640 -0.00172
Ag4 -0.00011 -0.00044 0.00168
Ag5 -0.00006 -0.00040 -0.00032
Ag6 -0.02407 0.00452 -0.00026
Ag7 -0.00043 -0.00032 -0.00041
Ag8 0.00045 -0.00619 0.00058
Au1 0.00032 0.00049 -0.00049
Au2 0.00036 0.00122 -0.00029
Au3 0.00601 -0.00230 -0.00534
Au4 0.00656 -0.00288 0.00595
Au5 -0.00036 0.00047 -0.00022
Au6 -0.00912 -0.00915 -0.01222
Au7 0.00010 -0.00030 -0.00189
Au8 -0.01081 -0.00995 0.01562

Ag1 moved by 0.00000 0.00015 0.01500; energy -240124.308385
O1 0.00008 -0.00160 0.08093
O2 0.00080 0.00029 -0.00082
O3 -0.00005 -0.00028 0.00017
O4 0.00009 -0.00061 -0.00032
O5 0.00001 -0.00377 0.00003
O6 -0.00044 -0.00024 -0.00113
O7 0.00012 -0.00001 0.00003
O8 0.00013 0.00060 -0.00005
O9 -0.00010 0.00406 0.00074
O10 -0.00107 0.00051 -0.00090
O11 0.00010 -0.00031 0.00016
O12 -0.00008 -0.00035 -0.00004
O13 0.00001 -0.00181 -0.00021
O14 0.00044 -0.00027 -0.00091
O15 -0.00014 -0.00001 -0.00016
O16 -0.00003 0.00061 -0.00018
Na1 -0.00388 0.00355 0.00376
Na2 0.00005 0.00000 -0.00037
Na3 0.00005 -0.00022 0.00007
Na4 -0.00011 0.00018 0.00021
Na5 0.00391 0.00364 0.00376
Na6 -0.00001 0.00018 0.00014
Na7 -0.00009 0.00005 -0.00039
Na8 -0.00005 -0.00009 0.00013
Cu1 0.00004 0.00052 0.00261
Cu2 -0.00033 0.00002 -0.00012
Cu3 0.00956 -0.00897 0.00567
Cu4 0.00006 -0.00002 0.00016
Cu5 0.00017 -0.00024 -0.00015
Cu6 -0.00950 -0.00924 0.00576
Cu7 -0.00007 0.00015 0.00014
Cu8 0.00034 -0.00007 -0.00002
Ag1 -0.00038 0.01801 -0.15117
Ag2 -0.00005 0.00003 0.00017
Ag3 0.00000 -0.00047 -0.00235
Ag4 0.00001 -0.00042 0.00007
Ag5 -0.00008 -0.00036 -0.00015
Ag6 0.00001 0.00049 -0.00633
Ag7 0.00001 0.00028 0.00022
Ag8 0.00006 -0.00018 -0.00168
Au1 0.00019 0.00016 0.00015
Au2 0.00014 0.00037 0.00349
Au3 -0.01195 0.01363 0.01220
Au4 0.01567 -0.01615 0.01717
Au5 -0.00019 0.00049 0.00115
Au6 0.01166 0.01349 0.01206
Au7 -0.00016 0.00017 -0.00020
Au8 -0.01499 -0.01582 0.01647

Ag1 moved by 0.00000 -0.00015 -0.01500; energy -240124.308182
O1 -0.00024 0.00214 -0.08876
O2 0.00113 0.00044 0.00063
O3 -0.00008 -0.00016 0.00040
O4 0.00005 0.00011 0.00089
O5 0.00020 0.00409 -0.00015
O6 -0.00066 -0.00020 0.00020
O7 0.00008 -0.00006 0.00014
O8 0.00002 0.00001 0.00058
O9 0.00013 -0.00461 -0.00143
O10 -0.00135 0.00068 0.00046
O11 0.00013 -0.00023 0.00033
O12 -0.00003 0.00013 0.00036
O13 -0.00020 0.00201 -0.00022
O14 0.00070 -0.00024 0.00042
O15 -0.00009 -0.00005 -0.00005
O16 0.00011 0.00004 0.00074
Na1 0.00386 -0.00359 -0.00354
Na2 0.00000 -0.00001 -0.00036
Na3 0.00005 -0.00039 0.00029
Na4 -0.00010 0.00021 0.00007
Na5 -0.00396 -0.00359 -0.00356
Na6 -0.00001 0.00021 0.00004
Na7 -0.00002 0.00006 -0.00047
Na8 -0.00005 0.00019 0.00032
Cu1 0.00003 -0.00002 -0.00214
Cu2 -0.00019 0.00006 0.00007
Cu3 -0.00971 0.00923 -0.00607
Cu4 0.00007 -0.00008 0.00003
Cu5 0.00018 -0.00027 -0.00002
Cu6 0.00979 0.00930 -0.00595
Cu7 -0.00009 0.00009 0.00004
Cu8 0.00019 -0.00006 0.00010
Ag1 0.00027 -0.01916 0.15665
Ag2 0.00004 0.00003 -0.00019
Ag3 -0.00001 0.00064 0.00222
Ag4 0.00004 0.00009 -0.00007
Ag5 0.00013 -0.00018 -0.00023
Ag6 0.00011 -0.00044 0.00619
Ag7 -0.00008 -0.00007 -0.00045
Ag8 -0.00001 0.00015 0.00143
Au1 -0.00008 0.00000 -0.00022
Au2 -0.00023 0.00000 -0.00362
Au3 0.01137 -0.01300 -0.01128
Au4 -0.01483 0.01515 -0.01641
Au5 0.00022 -0.00004 -0.00127
Au6 -0.01106 -0.01288 -0.01111
Au7 -0.00006 -0.00058 0.00017
Au8 0.01422 0.01483 -0.01522

Ag2 moved by 0.01500 0.00004 0.00000; energy -240124.308875
O1 -0.00012 0.00009 -0.00048
O2 0.00094 0.00041 -0.00006
O3 -0.00006 -0.00023 0.00030
O4 0.00011 -0.00014 0.00029
O5 0.00013 -0.00023 -0.00023
O6 -0.00052 -0.00026 -0.00044
O7 0.00015 -0.00004 -0.00002
O8 -0.00277 0.00088 -0.00021
O9 0.00005 -0.00030 -0.00032
O10 -0.00118 0.00064 -0.00018
O11 0.00012 -0.00027 0.00025
O12 0.00007 -0.00009 0.00019
O13 -0.00012 0.00015 -0.00015
O14 0.00054 -0.00029 -0.00021
O15 -0.00007 -0.00002 0.00000
O16 0.00147 0.00040 0.00026
Na1 -0.00010 0.00005 0.00013
Na2 0.00068 -0.00110 -0.00227
Na3 0.00005 -0.00030 0.00014
Na4 -0.00010 0.00020 0.00013
Na5 0.00007 0.00010 0.00013
Na6 -0.00002 0.00019 0.00008
Na7 0.00059 0.00119 0.00156
Na8 -0.00005 0.00005 0.00017
Cu1 0.00003 0.00025 0.00022
Cu2 0.00034 0.00176 -0.00281
Cu3 0.00007 -0.00003 -0.00016
Cu4 0.00014 -0.00004 0.00010
Cu5 0.00018 -0.00026 -0.00011
Cu6 0.00000 -0.00013 -0.00005
Cu7 -0.00012 0.00012 0.00009
Cu8 0.00088 -0.00180 0.00296
Ag1 0.00006 -0.00043 -0.00004
Ag2 -0.07453 -0.00078 0.00200
Ag3 -0.00012 0.00058 -0.00005
Ag4 0.00467 0.00725 0.00849
Ag5 -0.00101 -0.00040 -0.00016
Ag6 0.00002 0.00054 0.00009
Ag7 0.05626 0.00076 0.00024
Ag8 0.00024 -0.00060 0.00008
Au1 -0.00052 -0.00044 0.00015
Au2 0.00420 -0.00692 0.01065
Au3 -0.00059 -0.00001 0.00039
Au4 -0.00068 -0.00008 -0.00008
Au5 0.00478 0.00850 -0.01143
Au6 -0.00010 -0.00003 0.00032
Au7 0.00524 -0.00885 -0.01017
Au8 0.00072 -0.00006 0.00026

Ag2 moved by -0.01500 -0.00004 0.00000; energy -240124.308878
O1 -0.00002 -0.00054 0.00000
O2 0.00095 0.00039 -0.00006
O3 -0.00008 -0.00020 0.00029
O4 0.00003 -0.00036 0.00027
O5 0.00007 0.00025 0.00000
O6 -0.00053 -0.00024 -0.00044
O7 0.00004 -0.00003 0.00021
O8 0.00293 -0.00024 0.00008
O9 -0.00003 0.00004 -0.00043
O10 -0.00119 0.00063 -0.00019
O11 0.00012 -0.00027 0.00025
O12 -0.00019 -0.00012 0.00011
O13 -0.00005 -0.00019 -0.00039
O14 0.00055 -0.00029 -0.00022
O15 -0.00016 -0.00005 -0.00019
O16 -0.00138 0.00027 0.00039
Na1 -0.00002 0.00003 0.00014
Na2 -0.00060 0.00110 0.00156
Na3 0.00005 -0.00030 0.00014
Na4 -0.00012 0.00020 0.00014
Na5 -0.00001 0.00007 0.00013
Na6 0.00000 0.00019 0.00009
Na7 -0.00072 -0.00108 -0.00239
Na8 -0.00005 0.00005 0.00021
Cu1 0.00003 0.00024 0.00022
Cu2 -0.00076 -0.00168 0.00277
Cu3 0.00000 0.00005 -0.00010
Cu4 -0.00001 -0.00006 0.00006
Cu5 0.00018 -0.00026 -0.00010
Cu6 0.00008 -0.00006 -0.00001
Cu7 -0.00004 0.00012 0.00009
Cu8 -0.00045 0.00167 -0.00287
Ag1 -0.00015 0.00057 0.00003
Ag2 0.07444 0.00074 -0.00002
Ag3 0.00010 -0.00048 0.00011
Ag4 -0.00470 -0.00785 -0.00879
Ag5 0.00105 -0.00021 -0.00023
Ag6 0.00011 -0.00050 -0.00006
Ag7 -0.05629 -0.00055 -0.00046
Ag8 -0.00019 0.00061 -0.00014
Au1 0.00064 0.00062 -0.00021
Au2 -0.00441 0.00760 -0.01116
Au3 0.00059 0.00002 -0.00001
Au4 0.00074 -0.00016 0.00012
Au5 -0.00461 -0.00773 0.01091
Au6 0.00014 0.00001 0.00011
Au7 -0.00532 0.00815 0.00977
Au8 -0.00079 -0.00020 0.00028

Ag2 moved by 0.00637 0.01358 -0.00006; energy -240124.309037
O1 0.00007 -0.00029 -0.00017
O2 0.00095 0.00038 -0.00005
O3 -0.00012 -0.00018 0.00033
O4 0.00006 0.00145 -0.00157
O5 0.00013 -0.00011 -0.00026
O6 -0.00054 -0.00022 -0.00043
O7 0.00012 -0.00001 0.00010
O8 -0.00061 -0.00134 -0.01475
O9 -0.00014 -0.00024 -0.00018
O10 -0.00119 0.00061 -0.00020
O11 0.00018 -0.00023 0.00029
O12 0.00004 0.00080 0.00176
O13 -0.00011 -0.00008 -0.00044
O14 0.00056 -0.00026 -0.00021
O15 -0.00009 0.00001 0.00003
O16 0.00073 -0.00047 -0.00005
Na1 -0.00006 -0.00001 0.00015
Na2 -0.00048 -0.00004 0.00045
Na3 0.00005 -0.00030 0.00016
Na4 -0.00010 0.00022 0.00017
Na5 0.00003 0.00007 0.00017
Na6 -0.00002 0.00018 0.00014
Na7 0.00104 0.00099 0.00212
Na8 -0.00005 0.00005 0.00021
Cu1 0.00004 0.00025 0.00021
Cu2 0.00240 0.00240 -0.00444
Cu3 0.00006 0.00015 0.00003
Cu4 0.00010 -0.00006 -0.00024
Cu5 0.00017 -0.00027 -0.00012
Cu6 0.00000 0.00002 -0.00011
Cu7 -0.00011 0.00011 0.00015
Cu8 -0.00188 0.00084 -0.00195
Ag1 -0.00060 0.00010 -0.00002
Ag2 -0.03226 -0.04392 0.01885
Ag3 0.00014 0.00027 -0.00002
Ag4 0.00892 0.00830 0.01250
Ag5 -0.00055 0.01422 0.00178
Ag6 0.00066 0.00020 0.00007
Ag7 0.02359 -0.00420 0.00061
Ag8 -0.00012 -0.00009 0.00006
Au1 0.00024 0.00673 0.00010
Au2 -0.00672 0.00361 -0.00636
Au3 -0.00024 0.00008 0.00204
Au4 -0.00015 -0.00117 -0.00013
Au5 0.01058 0.00999 -0.01560
Au6 -0.00001 0.00040 -0.00194
Au7 -0.00481 0.00151 0.00615
Au8 0.00008 -0.00044 0.00062

Ag2 moved by -0.00637 -0.01358 0.00006; energy -240124.309037
O1 -0.00021 -0.00014 -0.00034
O2 0.00094 0.00041 -0.00007
O3 -0.00002 -0.00025 0.00026
O4 0.00010 -0.00193 0.00224
O5 0.00007 0.00011 0.00002
O6 -0.00051 -0.00027 -0.00045
O7 0.00007 -0.00006 0.00009
O8 0.00087 0.00220 0.01486
O9 0.00015 -0.00001 -0.00058
O10 -0.00118 0.00066 -0.00017
O11 0.00006 -0.00031 0.00021
O12 -0.00016 -0.00098 -0.00141
O13 -0.00006 0.00004 -0.00010
O14 0.00054 -0.00031 -0.00022
O15 -0.00014 -0.00008 -0.00022
O16 -0.00066 0.00109 0.00061
Na1 -0.00006 0.00008 0.00012
Na2 0.00055 0.00001 -0.00119
Na3 0.00005 -0.00030 0.00013
Na4 -0.00011 0.00017 0.00010
Na5 0.00003 0.00010 0.00009
Na6 -0.00001 0.00020 0.00004
Na7 -0.00115 -0.00089 -0.00293
Na8 -0.00005 0.00005 0.00017
Cu1 0.00002 0.00024 0.00022
Cu2 -0.00289 -0.00229 0.00445
Cu3 0.00000 -0.00013 -0.00029
Cu4 0.00003 -0.00003 0.00039
Cu5 0.00019 -0.00026 -0.00010
Cu6 0.00008 -0.00021 0.00006
Cu7 -0.00005 0.00013 0.00003
Cu8 0.00234 -0.00090 0.00201
Ag1 0.00051 0.00003 0.00001
Ag2 0.03217 0.04306 -0.01695
Ag3 -0.00017 -0.00016 0.00009
Ag4 -0.00928 -0.00901 -0.01323
Ag5 0.00050 -0.01376 -0.00213
Ag6 -0.00053 -0.00017 -0.00004
Ag7 -0.02365 0.00442 -0.00084
Ag8 0.00018 0.00010 -0.00011
Au1 -0.00008 -0.00712 -0.00019
Au2 0.00650 -0.00324 0.00619
Au3 0.00023 -0.00008 -0.00169
Au4 0.00021 0.00093 0.00018
Au5 -0.01003 -0.00906 0.01461
Au6 0.00004 -0.00041 0.00237
Au7 0.00468 -0.00187 -0.00625
Au8 -0.00014 0.00019 -0.00005

Ag2 moved by 0.00000 0.00015 0.01500; energy -240124.308258
O1 -0.00013 -0.00012 -0.00048
O2 0.00092 0.00042 -0.00005
O3 0.00027 -0.00054 -0.00006
O4 0.00000 -0.00408 -0.00094
O5 0.00021 -0.00003 -0.00012
O6 -0.00051 -0.00030 -0.00051
O7 0.00052 0.00019 -0.00028
O8 -0.00002 0.00113 0.08907
O9 0.00006 0.00008 -0.00062
O10 -0.00117 0.00066 -0.00017
O11 -0.00024 -0.00060 -0.00010
O12 -0.00003 -0.00546 0.00002
O13 -0.00019 -0.00013 -0.00033
O14 0.00053 -0.00032 -0.00023
O15 -0.00056 0.00021 -0.00049
O16 0.00009 0.00639 0.00044
Na1 -0.00005 0.00007 0.00009
Na2 -0.00370 0.00354 0.00287
Na3 0.00005 -0.00031 0.00014
Na4 -0.00011 0.00008 -0.00021
Na5 0.00002 0.00012 0.00013
Na6 -0.00001 0.00031 -0.00040
Na7 0.00373 0.00368 0.00285
Na8 -0.00005 0.00004 0.00020
Cu1 0.00003 0.00026 0.00024
Cu2 -0.01101 -0.00954 0.00612
Cu3 0.00003 -0.00007 -0.00024
Cu4 0.00007 0.00021 0.00225
Cu5 0.00018 -0.00024 -0.00009
Cu6 0.00005 -0.00019 -0.00017
Cu7 -0.00009 0.00009 -0.00028
Cu8 0.01100 -0.00954 0.00626
Ag1 -0.00019 0.00031 0.00017
Ag2 0.00090 0.01874 -0.15663
Ag3 -0.00007 -0.00006 -0.00013
Ag4 0.01024 0.01125 0.01073
Ag5 0.00001 -0.00102 -0.00108
Ag6 0.00024 -0.00005 0.00017
Ag7 -0.00047 0.00053 -0.00528
Ag8 0.00004 -0.00006 -0.00012
Au1 0.00023 0.00001 -0.00042
Au2 0.01398 -0.01407 0.01519
Au3 0.00004 0.00035 0.00016
Au4 0.00016 0.00027 0.00336
Au5 -0.01375 -0.01460 0.01505
Au6 -0.00007 -0.00059 0.00001
Au7 -0.01109 0.01274 0.01230
Au8 -0.00013 0.00021 0.00162

Ag2 moved by 0.00000 -0.00015 -0.01500; energy -240124.308318
O1 -0.00001 -0.00033 -0.00002
O2 0.00096 0.00038 -0.00007
O3 -0.00040 0.00009 0.00064
O4 0.00013 0.00356 0.00149
O5 -0.00002 0.00004 -0.00012
O6 -0.00054 -0.00020 -0.00037
O7 -0.00032 -0.00025 0.00048
O8 0.00016 -0.00150 -0.08095
O9 -0.00004 -0.00033 -0.00015
O10 -0.00121 0.00060 -0.00020
O11 0.00046 0.00005 0.00060
O12 -0.00007 0.00515 0.00028
O13 0.00002 0.00008 -0.00021
O14 0.00056 -0.00026 -0.00019
O15 0.00032 -0.00026 0.00030
O16 0.00000 -0.00566 0.00020
Na1 -0.00007 0.00001 0.00018
Na2 0.00365 -0.00344 -0.00352
Na3 0.00005 -0.00029 0.00014
Na4 -0.00011 0.00032 0.00047
Na5 0.00004 0.00005 0.00013
Na6 -0.00001 0.00008 0.00056
Na7 -0.00373 -0.00346 -0.00363
Na8 -0.00005 0.00006 0.00018
Cu1 0.00003 0.00023 0.00020
Cu2 0.01025 0.00937 -0.00600
Cu3 0.00003 0.00008 -0.00002
Cu4 0.00006 -0.00030 -0.00206
Cu5 0.00018 -0.00028 -0.00013
Cu6 0.00003 0.00000 0.00012
Cu7 -0.00007 0.00014 0.00044
Cu8 -0.01023 0.00916 -0.00601
Ag1 0.00010 -0.00018 -0.00018
Ag2 -0.00099 -0.01759 0.15079
Ag3 0.00005 0.00017 0.00019
Ag4 -0.01069 -0.01215 -0.01118
Ag5 0.00003 0.00040 0.00072
Ag6 -0.00012 0.00008 -0.00013
Ag7 0.00041 -0.00031 0.00504
Ag8 0.00001 0.00008 0.00006
Au1 -0.00011 0.00016 0.00038
Au2 -0.01479 0.01519 -0.01598
Au3 -0.00004 -0.00035 0.00021
Au4 -0.00009 -0.00050 -0.00334
Au5 0.01448 0.01579 -0.01581
Au6 0.00011 0.00057 0.00041
Au7 0.01147 -0.01379 -0.01289
Au8 0.00007 -0.00047 -0.00106

Ag3 moved by 0.01500 0.00004 0.00000; energy -240124.308905
O1 0.00025 -0.00032 -0.00020
O2 0.00097 0.00035 -0.00006
O3 -0.00009 -0.00020 0.00029
O4 0.00003 -0.00048 -0.00048
O5 -0.00131 0.00016 0.00042
O6 -0.00050 -0.00023 -0.00042
O7 0.00010 -0.00006 0.00009
O8 0.00013 0.00046 -0.00009
O9 -0.00017 -0.00018 -0.00019
O10 -0.00115 0.00070 -0.00016
O11 0.00014 -0.00025 0.00025
O12 -0.00006 -0.00029 0.00023
O13 0.00189 0.00012 -0.00019
O14 0.00054 -0.00032 -0.00022
O15 -0.00012 -0.00006 -0.00011
O16 0.00000 0.00050 0.00050
Na1 0.00055 0.00120 -0.00163
Na2 0.00003 -0.00004 -0.00036
Na3 0.00013 -0.00030 0.00014
Na4 -0.00011 0.00019 0.00017
Na5 0.00072 -0.00111 0.00190
Na6 -0.00001 0.00019 0.00008
Na7 -0.00006 0.00001 -0.00039
Na8 -0.00009 0.00005 0.00018
Cu1 0.00001 0.00024 0.00022
Cu2 -0.00048 0.00014 -0.00003
Cu3 0.00121 -0.00242 -0.00330
Cu4 0.00006 -0.00004 0.00009
Cu5 0.00019 -0.00027 -0.00013
Cu6 0.00133 0.00233 0.00309
Cu7 -0.00008 0.00013 0.00006
Cu8 0.00046 0.00001 0.00007
Ag1 -0.00117 0.00010 -0.00001
Ag2 -0.00011 0.00025 -0.00007
Ag3 -0.07071 0.00060 -0.00071
Ag4 -0.00054 -0.00013 -0.00005
Ag5 -0.00020 0.00012 0.00015
Ag6 -0.00088 0.00001 -0.00013
Ag7 0.00011 -0.00028 0.00010
Ag8 0.05507 0.00030 -0.00011
Au1 0.00040 -0.00039 0.00005
Au2 -0.00028 0.00010 0.00002
Au3 0.00379 -0.00717 0.00860
Au4 0.00305 0.00584 0.00769
Au5 -0.00054 0.00017 -0.00035
Au6 0.00341 0.00652 -0.00725
Au7 0.00079 -0.00016 0.00003
Au8 0.00324 -0.00614 -0.00779

Ag3 moved by -0.01500 -0.00004 0.00000; energy -240124.308907
O1 -0.00039 -0.00013 -0.00027
O2 0.00092 0.00044 -0.00006
O3 -0.00005 -0.00023 0.00029
O4 0.00011 -0.00002 0.00104
O5 0.00151 -0.00015 -0.00021
O6 -0.00055 -0.00026 -0.00046
O7 0.00008 -0.00001 0.00009
O8 0.00002 0.00015 0.00062
O9 0.00018 -0.00007 -0.00056
O10 -0.00123 0.00056 -0.00022
O11 0.00010 -0.00029 0.00024
O12 -0.00006 0.00006 0.00008
O13 -0.00206 -0.00016 -0.00042
O14 0.00055 -0.00025 -0.00021
O15 -0.00011 -0.00001 -0.00009
O16 0.00009 0.00015 0.00006
Na1 -0.00069 -0.00112 0.00187
Na2 0.00002 0.00004 -0.00038
Na3 -0.00003 -0.00030 0.00016
Na4 -0.00011 0.00020 0.00010
Na5 -0.00064 0.00130 -0.00167
Na6 -0.00001 0.00019 0.00010
Na7 -0.00005 0.00009 -0.00047
Na8 -0.00001 0.00005 0.00020
Cu1 0.00005 0.00025 0.00021
Cu2 -0.00004 -0.00006 -0.00002
Cu3 -0.00124 0.00242 0.00298
Cu4 0.00006 -0.00005 0.00009
Cu5 0.00017 -0.00025 -0.00009
Cu6 -0.00117 -0.00254 -0.00319
Cu7 -0.00008 0.00011 0.00012
Cu8 0.00007 -0.00015 0.00001
Ag1 0.00109 -0.00003 -0.00001
Ag2 0.00011 -0.00019 0.00006
Ag3 0.07060 -0.00042 -0.00070
Ag4 0.00060 -0.00022 0.00002
Ag5 0.00023 -0.00067 -0.00054
Ag6 0.00100 0.00005 0.00015
Ag7 -0.00018 0.00050 -0.00033
Ag8 -0.05495 -0.00027 0.00003
Au1 -0.00027 0.00054 -0.00012
Au2 0.00020 0.00025 -0.00011
Au3 -0.00371 0.00692 -0.00789
Au4 -0.00289 -0.00586 -0.00737
Au5 0.00057 0.00030 0.00026
Au6 -0.00346 -0.00676 0.00799
Au7 -0.00099 -0.00023 -0.00004
Au8 -0.00340 0.00610 0.00868

Ag3 moved by 0.00637 0.01358 -0.00006; energy -240124.309088
O1 0.00013 0.00086 -0.00184
O2 0.00104 0.00031 -0.00018
O3 -0.00005 -0.00026 0.00029
O4 0.00030 -0.00019 0.00044
O5 -0.00046 -0.00120 0.00631
O6 -0.00056 -0.00017 -0.00049
O7 0.00011 -0.00002 0.00008
O8 -0.00015 0.00038 0.00005
O9 -0.00004 0.00164 0.00054
O10 -0.00125 0.00060 -0.00027
O11 0.00010 -0.00030 0.00022
O12 -0.00013 -0.00003 0.00042
O13 0.00078 -0.00077 -0.00016
O14 0.00059 -0.00021 -0.00027
O15 -0.00014 0.00000 -0.00011
O16 0.00025 0.00037 0.00021
Na1 0.00139 0.00136 -0.00238
Na2 0.00002 0.00003 -0.00038
Na3 0.00008 -0.00025 0.00024
Na4 -0.00011 0.00019 0.00012
Na5 -0.00092 0.00042 -0.00093
Na6 -0.00001 0.00019 0.00007
Na7 -0.00005 0.00010 -0.00047
Na8 -0.00007 0.00005 0.00020
Cu1 0.00002 0.00025 0.00023
Cu2 -0.00028 -0.00010 -0.00005
Cu3 -0.00270 0.00032 0.00205
Cu4 0.00006 -0.00005 0.00010
Cu5 0.00019 -0.00022 -0.00001
Cu6 0.00382 0.00229 0.00480
Cu7 -0.00008 0.00013 0.00010
Cu8 0.00030 -0.00023 -0.00002
Ag1 -0.00051 0.01650 -0.00062
Ag2 0.00043 0.00011 -0.00014
Ag3 -0.02943 -0.03925 -0.00782
Ag4 -0.00019 -0.00074 -0.00002
Ag5 0.00020 -0.00012 -0.00015
Ag6 -0.00038 0.00727 -0.00018
Ag7 -0.00051 0.00002 -0.00007
Ag8 0.02357 -0.00367 -0.00016
Au1 -0.00052 0.00002 -0.00027
Au2 0.00020 0.00026 0.00212
Au3 -0.00472 0.00092 -0.00387
Au4 0.00687 0.00582 0.01002
Au5 -0.00010 0.00033 -0.00185
Au6 0.00724 0.00652 -0.00994
Au7 0.00025 -0.00013 0.00003
Au8 -0.00464 0.00060 0.00397

Ag3 moved by -0.00637 -0.01358 0.00006; energy -240124.309067
O1 -0.00027 -0.00130 0.00132
O2 0.00086 0.00047 0.00005
O3 -0.00009 -0.00018 0.00029
O4 -0.00015 -0.00030 0.00013
O5 0.00073 0.00129 -0.00614
O6 -0.00049 -0.00033 -0.00040
O7 0.00007 -0.00005 0.00010
O8 0.00030 0.00023 0.00047
O9 0.00007 -0.00191 -0.00135
O10 -0.00113 0.00066 -0.00010
O11 0.00013 -0.00024 0.00027
O12 0.00002 -0.00019 -0.00010
O13 -0.00096 0.00071 -0.00037
O14 0.00050 -0.00035 -0.00016
O15 -0.00009 -0.00007 -0.00009
O16 -0.00017 0.00028 0.00035
Na1 -0.00150 -0.00129 0.00258
Na2 0.00003 -0.00004 -0.00036
Na3 0.00001 -0.00035 0.00005
Na4 -0.00011 0.00020 0.00015
Na5 0.00099 -0.00028 0.00119
Na6 -0.00001 0.00019 0.00011
Na7 -0.00005 0.00001 -0.00039
Na8 -0.00003 0.00005 0.00018
Cu1 0.00004 0.00024 0.00020
Cu2 -0.00024 0.00018 -0.00001
Cu3 0.00272 -0.00023 -0.00231
Cu4 0.00007 -0.00005 0.00007
Cu5 0.00017 -0.00030 -0.00021
Cu6 -0.00378 -0.00246 -0.00498
Cu7 -0.00008 0.00011 0.00007
Cu8 0.00023 0.00009 0.00010
Ag1 0.00034 -0.01521 0.00066
Ag2 -0.00044 -0.00006 0.00012
Ag3 0.02945 0.03862 0.00631
Ag4 0.00024 0.00039 0.00000
Ag5 -0.00017 -0.00042 -0.00024
Ag6 0.00054 -0.00777 0.00024
Ag7 0.00044 0.00020 -0.00017
Ag8 -0.02352 0.00369 0.00009
Au1 0.00065 0.00012 0.00020
Au2 -0.00029 0.00011 -0.00221
Au3 0.00479 -0.00091 0.00430
Au4 -0.00648 -0.00578 -0.00940
Au5 0.00013 0.00014 0.00178
Au6 -0.00755 -0.00682 0.01103
Au7 -0.00046 -0.00026 -0.00009
Au8 0.00450 -0.00087 -0.00337

Ag3 moved by 0.00000 0.00015 0.01500; energy -240124.308628
O1 0.00003 0.00368 -0.00083
O2 0.00189 -0.00066 -0.00069
O3 -0.00002 -0.00028 0.00024
O4 0.00035 0.00014 0.00042
O5 0.00017 -0.00839 0.05495
O6 -0.00056 0.00072 -0.00089
O7 0.00012 0.00003 -0.00005
O8 0.00021 0.00014 0.00032
O9 -0.00009 0.00254 -0.00033
O10 -0.00211 -0.00038 -0.00076
O11 0.00007 -0.00033 0.00017
O12 -0.00022 0.00012 0.00035
O13 -0.00004 -0.00499 0.00078
O14 0.00056 0.00073 -0.00067
O15 -0.00015 0.00003 -0.00013
O16 -0.00012 0.00012 0.00035
Na1 -0.00361 -0.00354 0.00305
Na2 0.00002 0.00003 -0.00043
Na3 0.00005 -0.00044 0.00184
Na4 -0.00011 0.00020 0.00018
Na5 0.00368 -0.00358 0.00315
Na6 -0.00001 0.00019 0.00014
Na7 -0.00005 0.00008 -0.00051
Na8 -0.00004 0.00003 0.00037
Cu1 0.00003 0.00014 0.00013
Cu2 -0.00029 -0.00003 -0.00004
Cu3 -0.01122 0.01064 0.00627
Cu4 0.00004 -0.00005 0.00014
Cu5 0.00018 -0.00001 -0.00027
Cu6 0.01129 0.01059 0.00624
Cu7 -0.00005 0.00011 0.00013
Cu8 0.00031 -0.00015 -0.00008
Ag1 -0.00006 0.00213 -0.00243
Ag2 -0.00008 0.00001 -0.00017
Ag3 0.00004 -0.00838 -0.11809
Ag4 -0.00008 -0.00032 0.00248
Ag5 0.00027 -0.00039 -0.00056
Ag6 0.00004 -0.00045 -0.00165
Ag7 0.00005 0.00026 -0.00032
Ag8 0.00015 -0.00016 -0.00537
Au1 -0.00039 -0.00015 -0.00051
Au2 0.00005 0.00088 0.00009
Au3 0.01150 -0.01209 0.01278
Au4 0.01141 0.01151 0.01269
Au5 -0.00006 -0.00012 0.00035
Au6 -0.01094 -0.01177 0.01252
Au7 -0.00004 -0.00033 0.00073
Au8 -0.01220 0.01195 0.01391

Ag3 moved by 0.00000 -0.00015 -0.01500; energy -240124.308447
O1 -0.00020 -0.00446 0.00053
O2 0.00005 0.00137 0.00049
O3 -0.00011 -0.00016 0.00033
O4 -0.00021 -0.00062 0.00016
O5 0.00003 0.00836 -0.06077
O6 -0.00056 -0.00115 -0.00006
O7 0.00007 -0.00010 0.00022
O8 -0.00006 0.00045 0.00022
O9 0.00013 -0.00309 -0.00028
O10 -0.00032 0.00156 0.00031
O11 0.00016 -0.00022 0.00032
O12 0.00011 -0.00034 -0.00003
O13 -0.00016 0.00529 -0.00129
O14 0.00060 -0.00123 0.00017
O15 -0.00009 -0.00009 -0.00008
O16 0.00020 0.00052 0.00023
Na1 0.00357 0.00370 -0.00279
Na2 0.00003 -0.00004 -0.00031
Na3 0.00004 -0.00016 -0.00150
Na4 -0.00010 0.00019 0.00010
Na5 -0.00371 0.00386 -0.00290
Na6 -0.00002 0.00019 0.00005
Na7 -0.00006 0.00003 -0.00034
Na8 -0.00006 0.00007 0.00009
Cu1 0.00003 0.00037 0.00038
Cu2 -0.00023 0.00012 -0.00001
Cu3 0.01158 -0.01091 -0.00669
Cu4 0.00008 -0.00004 0.00004
Cu5 0.00017 -0.00050 0.00011
Cu6 -0.01150 -0.01106 -0.00645
Cu7 -0.00011 0.00013 0.00005
Cu8 0.00022 0.00002 0.00016
Ag1 -0.00002 -0.00202 0.00219
Ag2 0.00007 0.00005 0.00015
Ag3 0.00000 0.00922 0.12190
Ag4 0.00014 -0.00002 -0.00249
Ag5 -0.00024 -0.00015 0.00017
Ag6 0.00008 0.00050 0.00146
Ag7 -0.00011 -0.00005 0.00007
Ag8 -0.00011 0.00015 0.00511
Au1 0.00052 0.00030 0.00043
Au2 -0.00014 -0.00052 -0.00023
Au3 -0.01093 0.01147 -0.01179
Au4 -0.01076 -0.01115 -0.01202
Au5 0.00009 0.00058 -0.00047
Au6 0.01042 0.01117 -0.01150
Au7 -0.00017 -0.00005 -0.00078
Au8 0.01151 -0.01158 -0.01266

Ag4 moved by 0.01500 0.00004 0.00000; energy -240124.308679
O1 -0.00003 -0.00029 -0.00027
O2 0.00094 0.00040 -0.00006
O3 -0.00008 -0.00022 0.00030
O4 0.00044 -0.00115 0.00022
O5 0.00021 0.00004 -0.00011
O6 -0.00052 -0.00025 -0.00043
O7 0.00009 -0.00004 0.00010
O8 0.00028 0.00077 0.00041
O9 0.00004 -0.00016 -0.00031
O10 -0.00119 0.00065 -0.00017
O11 0.00012 -0.00027 0.00026
O12 0.00018 -0.00003 0.00002
O13 -0.00024 0.00005 -0.00019
O14 0.00054 -0.00030 -0.00021
O15 -0.00011 -0.00004 -0.00010
O16 0.00031 0.00016 -0.00021
Na1 -0.00007 0.00004 0.00009
Na2 0.00010 -0.00003 -0.00029
Na3 0.00005 -0.00030 0.00014
Na4 -0.00011 0.00019 0.00011
Na5 0.00004 0.00009 0.00013
Na6 -0.00001 0.00019 0.00009
Na7 -0.00005 0.00004 -0.00038
Na8 -0.00005 0.00005 0.00018
Cu1 0.00003 0.00024 0.00022
Cu2 -0.00046 0.00008 -0.00002
Cu3 0.00003 0.00001 -0.00010
Cu4 0.00006 -0.00005 0.00005
Cu5 0.00019 -0.00026 -0.00011
Cu6 0.00004 -0.00013 -0.00009
Cu7 -0.00008 0.00012 0.00010
Cu8 0.00051 -0.00004 0.00010
Ag1 -0.00006 0.00023 -0.00003
Ag2 0.00471 0.00810 0.01058
Ag3 -0.00058 0.00008 -0.00007
Ag4 -0.10327 0.00061 -0.00146
Ag5 0.00296 0.00490 -0.00829
Ag6 -0.00028 -0.00011 -0.00009
Ag7 0.00450 -0.00756 -0.01007
Ag8 0.00066 -0.00002 -0.00011
Au1 0.00364 -0.00614 0.01095
Au2 0.00083 -0.00024 0.00001
Au3 0.00435 -0.00846 -0.01041
Au4 0.00402 0.00848 -0.01006
Au5 -0.00051 -0.00032 -0.00031
Au6 0.00429 0.00845 0.01043
Au7 0.06920 0.00092 -0.00059
Au8 0.00434 -0.00854 0.01008

Ag4 moved by -0.01500 -0.00004 0.00000; energy -240124.308640
O1 -0.00011 -0.00015 -0.00023
O2 0.00095 0.00040 -0.00005
O3 -0.00006 -0.00021 0.00028
O4 -0.00029 0.00065 0.00034
O5 -0.00001 -0.00004 -0.00013
O6 -0.00053 -0.00025 -0.00045
O7 0.00010 -0.00003 0.00009
O8 -0.00012 -0.00016 0.00011
O9 -0.00002 -0.00010 -0.00047
O10 -0.00119 0.00062 -0.00020
O11 0.00011 -0.00027 0.00024
O12 -0.00030 -0.00020 0.00029
O13 0.00007 -0.00010 -0.00034
O14 0.00055 -0.00028 -0.00022
O15 -0.00013 -0.00003 -0.00009
O16 -0.00023 0.00049 0.00077
Na1 -0.00006 0.00003 0.00018
Na2 -0.00005 0.00002 -0.00044
Na3 0.00005 -0.00030 0.00014
Na4 -0.00011 0.00020 0.00015
Na5 0.00002 0.00008 0.00013
Na6 -0.00001 0.00019 0.00008
Na7 -0.00006 0.00006 -0.00048
Na8 -0.00005 0.00005 0.00020
Cu1 0.00004 0.00025 0.00022
Cu2 -0.00006 0.00000 -0.00003
Cu3 0.00003 0.00000 -0.00016
Cu4 0.00006 -0.00005 0.00012
Cu5 0.00017 -0.00026 -0.00010
Cu6 0.00004 -0.00006 0.00004
Cu7 -0.00008 0.00012 0.00007
Cu8 0.00003 -0.00010 -0.00001
Ag1 -0.00002 -0.00010 0.00000
Ag2 -0.00465 -0.00776 -0.01025
Ag3 0.00056 0.00003 0.00014
Ag4 0.10342 -0.00111 0.00151
Ag5 -0.00298 -0.00566 0.00819
Ag6 0.00039 0.00015 0.00011
Ag7 -0.00464 0.00807 0.01019
Ag8 -0.00061 0.00004 0.00006
Au1 -0.00345 0.00600 -0.01066
Au2 -0.00092 0.00056 -0.00012
Au3 -0.00429 0.00820 0.01046
Au4 -0.00389 -0.00845 0.00976
Au5 0.00054 0.00087 0.00021
Au6 -0.00429 -0.00871 -0.01035
Au7 -0.06950 -0.00131 0.00057
Au8 -0.00447 0.00855 -0.00987

Ag4 moved by 0.00637 0.01358 -0.00006; energy -240124.308878
O1 -0.00005 -0.00042 -0.00013
O2 0.00096 0.00040 -0.00006
O3 -0.00006 -0.00022 0.00029
O4 -0.00056 -0.00007 0.00024
O5 0.00013 0.00013 -0.00008
O6 -0.00053 -0.00025 -0.00045
O7 0.00010 -0.00001 0.00010
O8 0.00063 0.00091 0.00030
O9 0.00003 -0.00018 -0.00054
O10 -0.00120 0.00064 -0.00018
O11 0.00011 -0.00028 0.00026
O12 0.00036 0.00017 0.00024
O13 -0.00014 0.00007 -0.00015
O14 0.00055 -0.00029 -0.00023
O15 -0.00012 -0.00004 -0.00010
O16 -0.00029 0.00059 0.00016
Na1 -0.00004 0.00005 0.00011
Na2 0.00004 0.00008 -0.00043
Na3 0.00005 -0.00030 0.00014
Na4 -0.00012 0.00020 0.00013
Na5 0.00001 0.00010 0.00012
Na6 0.00000 0.00020 0.00009
Na7 -0.00004 0.00014 -0.00034
Na8 -0.00005 0.00006 0.00019
Cu1 0.00003 0.00024 0.00021
Cu2 -0.00034 -0.00018 -0.00004
Cu3 -0.00007 -0.00003 -0.00012
Cu4 0.00007 -0.00004 0.00007
Cu5 0.00018 -0.00026 -0.00009
Cu6 0.00014 -0.00014 -0.00006
Cu7 -0.00008 0.00012 0.00009
Cu8 0.00038 -0.00015 0.00005
Ag1 -0.00005 0.00041 -0.00025
Ag2 0.00899 0.00904 0.01529
Ag3 -0.00021 -0.00052 -0.00015
Ag4 -0.04300 -0.06282 -0.00430
Ag5 0.00636 0.00535 -0.01167
Ag6 -0.00017 0.00027 0.00019
Ag7 -0.00500 0.00229 0.00619
Ag8 0.00027 -0.00011 -0.00020
Au1 -0.00417 0.00141 -0.00589
Au2 -0.00031 0.01198 0.00082
Au3 -0.00560 0.00065 0.00562
Au4 0.00969 0.00862 -0.01411
Au5 0.00045 0.01996 -0.00026
Au6 0.00938 0.00787 0.01415
Au7 0.02922 -0.00675 -0.00005
Au8 -0.00592 0.00109 -0.00520

Ag4 moved by -0.00637 -0.01358 0.00006; energy -240124.308866
O1 -0.00009 -0.00001 -0.00036
O2 0.00093 0.00040 -0.00006
O3 -0.00007 -0.00022 0.00029
O4 0.00071 -0.00041 0.00034
O5 0.00006 -0.00013 -0.00016
O6 -0.00052 -0.00025 -0.00043
O7 0.00009 -0.00006 0.00009
O8 -0.00047 -0.00029 0.00023
O9 -0.00001 -0.00007 -0.00024
O10 -0.00117 0.00063 -0.00020
O11 0.00012 -0.00026 0.00024
O12 -0.00048 -0.00040 0.00007
O13 -0.00003 -0.00012 -0.00039
O14 0.00054 -0.00029 -0.00020
O15 -0.00011 -0.00003 -0.00010
O16 0.00037 0.00006 0.00040
Na1 -0.00008 0.00002 0.00016
Na2 0.00001 -0.00009 -0.00030
Na3 0.00005 -0.00030 0.00014
Na4 -0.00010 0.00020 0.00014
Na5 0.00004 0.00007 0.00014
Na6 -0.00002 0.00019 0.00009
Na7 -0.00007 -0.00004 -0.00051
Na8 -0.00005 0.00005 0.00019
Cu1 0.00003 0.00025 0.00022
Cu2 -0.00018 0.00026 -0.00001
Cu3 0.00013 0.00004 -0.00014
Cu4 0.00006 -0.00005 0.00010
Cu5 0.00017 -0.00026 -0.00013
Cu6 -0.00006 -0.00005 0.00001
Cu7 -0.00008 0.00012 0.00008
Cu8 0.00015 0.00002 0.00002
Ag1 -0.00003 -0.00029 0.00024
Ag2 -0.00854 -0.00860 -0.01452
Ag3 0.00019 0.00063 0.00023
Ag4 0.04289 0.06278 0.00434
Ag5 -0.00663 -0.00613 0.01185
Ag6 0.00029 -0.00022 -0.00016
Ag7 0.00483 -0.00211 -0.00635
Ag8 -0.00023 0.00012 0.00014
Au1 0.00440 -0.00123 0.00587
Au2 0.00014 -0.01089 -0.00093
Au3 0.00565 -0.00059 -0.00525
Au4 -0.00920 -0.00852 0.01341
Au5 -0.00029 -0.02078 0.00015
Au6 -0.00973 -0.00815 -0.01442
Au7 -0.02943 0.00636 0.00001
Au8 0.00577 -0.00140 0.00570

Ag4 moved by 0.00000 0.00015 0.01500; energy -240124.308769
O1 -0.00001 0.00061 -0.00013
O2 0.00101 0.00031 -0.00013
O3 -0.00003 -0.00027 0.00031
O4 0.00103 -0.00051 0.00236
O5 0.00007 -0.00067 -0.00110
O6 -0.00058 -0.00018 -0.00048
O7 0.00010 -0.00003 0.00003
O8 0.00066 0.00039 0.00129
O9 -0.00002 -0.00030 -0.00083
O10 -0.00126 0.00055 -0.00025
O11 0.00008 -0.00032 0.00026
O12 -0.00056 -0.00029 0.00074
O13 -0.00010 -0.00036 -0.00050
O14 0.00060 -0.00021 -0.00025
O15 -0.00013 0.00001 -0.00009
O16 -0.00055 0.00045 0.00140
Na1 -0.00013 -0.00003 0.00031
Na2 0.00000 -0.00004 0.00009
Na3 0.00005 -0.00031 0.00024
Na4 -0.00009 0.00019 0.00005
Na5 0.00010 0.00001 0.00031
Na6 -0.00003 0.00019 0.00007
Na7 -0.00001 0.00016 -0.00003
Na8 -0.00005 0.00005 0.00023
Cu1 0.00003 0.00026 0.00022
Cu2 -0.00015 0.00000 0.00074
Cu3 -0.00010 0.00025 0.00003
Cu4 0.00007 -0.00004 0.00006
Cu5 0.00018 -0.00024 -0.00009
Cu6 0.00016 0.00016 0.00015
Cu7 -0.00009 0.00014 0.00006
Cu8 0.00014 -0.00009 0.00082
Ag1 -0.00013 -0.00174 0.00008
Ag2 0.00892 0.01058 0.01118
Ag3 -0.00004 0.00006 0.00250
Ag4 -0.00148 -0.00539 -0.08575
Ag5 -0.00712 -0.00718 0.00952
Ag6 0.00015 0.00147 0.00042
Ag7 -0.00904 0.01030 0.01101
Ag8 0.00006 -0.00012 0.00081
Au1 0.00762 -0.00802 0.01106
Au2 0.00008 -0.00117 -0.00337
Au3 -0.01049 0.01089 0.01229
Au4 -0.00990 -0.01093 0.01140
Au5 -0.00027 0.00110 -0.00466
Au6 0.01057 0.01116 0.01238
Au7 0.00042 0.00001 -0.00664
Au8 0.01021 -0.01085 0.01189

Ag4 moved by 0.00000 -0.00015 -0.01500; energy -240124.308809
O1 -0.00013 -0.00107 -0.00034
O2 0.00087 0.00049 0.00001
O3 -0.00011 -0.00016 0.00026
O4 -0.00089 0.00001 -0.00178
O5 0.00012 0.00068 0.00087
O6 -0.00047 -0.00032 -0.00040
O7 0.00008 -0.00004 0.00016
O8 -0.00051 0.00023 -0.00077
O9 0.00004 0.00004 0.00009
O10 -0.00112 0.00071 -0.00013
O11 0.00015 -0.00022 0.00023
O12 0.00045 0.00005 -0.00041
O13 -0.00008 0.00033 -0.00003
O14 0.00049 -0.00037 -0.00017
O15 -0.00010 -0.00008 -0.00010
O16 0.00062 0.00022 -0.00084
Na1 0.00001 0.00011 -0.00004
Na2 0.00005 0.00003 -0.00082
Na3 0.00005 -0.00028 0.00004
Na4 -0.00012 0.00020 0.00022
Na5 -0.00004 0.00016 -0.00005
Na6 0.00000 0.00020 0.00011
Na7 -0.00010 -0.00005 -0.00082
Na8 -0.00005 0.00006 0.00015
Cu1 0.00003 0.00023 0.00022
Cu2 -0.00037 0.00007 -0.00078
Cu3 0.00016 -0.00023 -0.00030
Cu4 0.00006 -0.00005 0.00011
Cu5 0.00018 -0.00028 -0.00013
Cu6 -0.00008 -0.00034 -0.00020
Cu7 -0.00007 0.00010 0.00011
Cu8 0.00039 -0.00005 -0.00072
Ag1 0.00006 0.00187 -0.00010
Ag2 -0.00845 -0.00996 -0.01076
Ag3 0.00002 0.00005 -0.00247
Ag4 0.00145 0.00493 0.08615
Ag5 0.00674 0.00620 -0.00949
Ag6 -0.00004 -0.00143 -0.00040
Ag7 0.00850 -0.00953 -0.01081
Ag8 -0.00002 0.00014 -0.00087
Au1 -0.00697 0.00759 -0.01063
Au2 -0.00016 0.00155 0.00327
Au3 0.01106 -0.01147 -0.01250
Au4 0.01050 0.01126 -0.01191
Au5 0.00030 -0.00060 0.00459
Au6 -0.01111 -0.01175 -0.01256
Au7 -0.00062 -0.00040 0.00663
Au8 -0.01082 0.01115 -0.01189

Ag5 moved by 0.01500 0.00004 0.00000; energy -240124.308833
O1 -0.00002 -0.00019 -0.00050
O2 0.00092 0.00040 -0.00006
O3 -0.00005 -0.00023 0.00031
O4 0.00223 -0.00006 0.00053
O5 0.00015 -0.00004 0.00001
O6 -0.00052 -0.00025 -0.00044
O7 0.00015 0.00003 0.00009
O8 0.00019 0.00018 0.00029
O9 -0.00006 -0.00020 -0.00001
O10 -0.00117 0.00063 -0.00018
O11 0.00012 -0.00029 0.00022
O12 -0.00095 0.00048 0.00037
O13 -0.00015 0.00000 -0.00048
O14 0.00054 -0.00029 -0.00022
O15 -0.00009 -0.00005 -0.00008
O16 0.00007 0.00028 0.00039
Na1 -0.00008 0.00003 0.00012
Na2 0.00078 0.00139 -0.00248
Na3 0.00005 -0.00030 0.00014
Na4 -0.00013 0.00020 0.00014
Na5 0.00005 0.00007 0.00016
Na6 0.00005 0.00020 0.00006
Na7 0.00069 -0.00138 0.00180
Na8 -0.00005 0.00005 0.00021
Cu1 0.00003 0.00025 0.00023
Cu2 0.00078 0.00277 0.00358
Cu3 0.00020 0.00004 -0.00012
Cu4 0.00004 -0.00005 0.00011
Cu5 0.00018 -0.00026 -0.00012
Cu6 -0.00013 -0.00005 -0.00003
Cu7 -0.00007 0.00011 0.00009
Cu8 0.00150 -0.00287 -0.00353
Ag1 -0.00022 0.00025 -0.00011
Ag2 -0.00104 0.00001 -0.00002
Ag3 -0.00022 0.00036 0.00028
Ag4 0.00303 0.00569 -0.00713
Ag5 -0.07946 -0.00110 -0.00069
Ag6 0.00030 -0.00015 0.00014
Ag7 -0.00053 -0.00034 -0.00040
Ag8 0.00021 -0.00040 -0.00020
Au1 0.06527 0.00094 -0.00062
Au2 0.00250 0.00638 0.00839
Au3 0.00069 0.00001 0.00009
Au4 -0.00003 -0.00009 -0.00007
Au5 0.00239 -0.00547 -0.00869
Au6 -0.00062 0.00004 0.00021
Au7 0.00304 -0.00668 0.00811
Au8 -0.00061 -0.00009 0.00012

Ag5 moved by -0.01500 -0.00004 0.00000; energy -240124.308846
O1 -0.00012 -0.00025 0.00001
O2 0.00096 0.00040 -0.00006
O3 -0.00009 -0.00022 0.00027
O4 -0.00209 -0.00044 0.00019
O5 0.00005 0.00005 -0.00024
O6 -0.00053 -0.00025 -0.00043
O7 0.00005 -0.00009 0.00009
O8 -0.00004 0.00042 0.00021
O9 0.00007 -0.00006 -0.00075
O10 -0.00121 0.00064 -0.00019
O11 0.00011 -0.00026 0.00028
O12 0.00083 -0.00071 -0.00045
O13 -0.00002 -0.00004 -0.00005
O14 0.00055 -0.00029 -0.00021
O15 -0.00015 -0.00001 -0.00011
O16 0.00002 0.00038 0.00016
Na1 -0.00004 0.00005 0.00015
Na2 -0.00071 -0.00141 0.00179
Na3 0.00005 -0.00030 0.00014
Na4 -0.00009 0.00019 0.00013
Na5 0.00001 0.00010 0.00010
Na6 -0.00008 0.00018 0.00010
Na7 -0.00082 0.00147 -0.00263
Na8 -0.00005 0.00006 0.00017
Cu1 0.00003 0.00025 0.00020
Cu2 -0.00138 -0.00267 -0.00358
Cu3 -0.00014 -0.00003 -0.00014
Cu4 0.00008 -0.00004 0.00007
Cu5 0.00018 -0.00027 -0.00009
Cu6 0.00020 -0.00014 -0.00002
Cu7 -0.00009 0.00013 0.00009
Cu8 -0.00088 0.00276 0.00366
Ag1 0.00013 -0.00011 0.00010
Ag2 0.00102 0.00012 0.00001
Ag3 0.00021 -0.00026 -0.00022
Ag4 -0.00291 -0.00584 0.00687
Ag5 0.07960 0.00062 0.00168
Ag6 -0.00018 0.00018 -0.00011
Ag7 0.00047 0.00051 0.00018
Ag8 -0.00016 0.00041 0.00013
Au1 -0.06521 -0.00087 0.00042
Au2 -0.00268 -0.00623 -0.00880
Au3 -0.00070 -0.00001 0.00028
Au4 0.00010 -0.00013 0.00009
Au5 -0.00227 0.00570 0.00828
Au6 0.00066 -0.00004 0.00026
Au7 -0.00334 0.00652 -0.00846
Au8 0.00054 -0.00019 0.00044

Ag5 moved by 0.00637 0.01358 -0.00006; energy -240124.309076
O1 -0.00031 -0.00016 -0.00042
O2 0.00092 0.00043 -0.00005
O3 -0.00007 -0.00019 0.00031
O4 0.00096 -0.00117 0.00026
O5 0.00005 0.00011 0.00010
O6 -0.00050 -0.00028 -0.00042
O7 0.00009 0.00000 0.00007
O8 0.00011 0.00106 -0.00114
O9 0.00023 -0.00021 -0.00034
O10 -0.00116 0.00066 -0.00017
O11 0.00013 -0.00025 0.00024
O12 -0.00012 -0.00084 0.00758
O13 -0.00004 0.00013 -0.00006
O14 0.00052 -0.00032 -0.00022
O15 -0.00008 -0.00004 -0.00012
O16 0.00008 0.00208 0.00127
Na1 -0.00008 0.00006 0.00010
Na2 0.00167 0.00144 -0.00329
Na3 0.00005 -0.00030 0.00011
Na4 -0.00012 0.00020 0.00010
Na5 0.00004 0.00013 0.00007
Na6 0.00002 0.00026 0.00009
Na7 -0.00115 0.00037 -0.00163
Na8 -0.00005 0.00005 0.00017
Cu1 0.00003 0.00024 0.00022
Cu2 0.00346 0.00284 0.00517
Cu3 0.00006 -0.00012 -0.00020
Cu4 0.00005 -0.00005 0.00004
Cu5 0.00018 -0.00026 -0.00011
Cu6 0.00002 -0.00020 -0.00004
Cu7 -0.00007 0.00014 0.00015
Cu8 -0.00239 0.00025 0.00205
Ag1 0.00036 0.00005 -0.00013
Ag2 -0.00053 0.01351 -0.00081
Ag3 0.00026 0.00017 0.00003
Ag4 0.00623 0.00590 -0.00936
Ag5 -0.03441 -0.03703 -0.00926
Ag6 -0.00028 0.00010 0.00003
Ag7 0.00006 0.00756 -0.00056
Ag8 -0.00027 -0.00014 -0.00023
Au1 0.02756 -0.00370 -0.00071
Au2 0.00655 0.00607 0.01010
Au3 0.00023 0.00003 0.00009
Au4 -0.00002 0.00020 0.00174
Au5 -0.00467 0.00174 0.00342
Au6 -0.00024 -0.00094 0.00029
Au7 -0.00323 0.00041 -0.00318
Au8 -0.00018 -0.00001 -0.00139

Ag5 moved by -0.00637 -0.01358 0.00006; energy -240124.309074
O1 0.00017 -0.00029 -0.00007
O2 0.00097 0.00037 -0.00007
O3 -0.00007 -0.00025 0.00027
O4 -0.00082 0.00069 0.00029
O5 0.00015 -0.00009 -0.00033
O6 -0.00055 -0.00022 -0.00045
O7 0.00011 -0.00006 0.00011
O8 0.00004 -0.00047 0.00169
O9 -0.00022 -0.00004 -0.00043
O10 -0.00121 0.00061 -0.00020
O11 0.00011 -0.00030 0.00025
O12 -0.00006 0.00053 -0.00758
O13 -0.00014 -0.00017 -0.00048
O14 0.00057 -0.00026 -0.00021
O15 -0.00017 -0.00002 -0.00007
O16 -0.00002 -0.00142 -0.00067
Na1 -0.00004 0.00001 0.00017
Na2 -0.00163 -0.00144 0.00262
Na3 0.00005 -0.00030 0.00017
Na4 -0.00009 0.00019 0.00016
Na5 0.00001 0.00005 0.00019
Na6 -0.00005 0.00013 0.00006
Na7 0.00102 -0.00023 0.00077
Na8 -0.00005 0.00005 0.00022
Cu1 0.00003 0.00025 0.00021
Cu2 -0.00396 -0.00277 -0.00510
Cu3 0.00000 0.00013 -0.00006
Cu4 0.00008 -0.00004 0.00014
Cu5 0.00018 -0.00026 -0.00011
Cu6 0.00006 0.00001 -0.00001
Cu7 -0.00009 0.00010 0.00003
Cu8 0.00298 -0.00047 -0.00198
Ag1 -0.00045 0.00009 0.00012
Ag2 0.00059 -0.01447 0.00075
Ag3 -0.00027 -0.00006 0.00003
Ag4 -0.00590 -0.00601 0.00884
Ag5 0.03449 0.03716 0.01021
Ag6 0.00040 -0.00007 0.00000
Ag7 -0.00016 -0.00681 0.00029
Ag8 0.00031 0.00015 0.00017
Au1 -0.02750 0.00384 0.00062
Au2 -0.00694 -0.00597 -0.01079
Au3 -0.00024 -0.00004 0.00031
Au4 0.00009 -0.00043 -0.00173
Au5 0.00480 -0.00127 -0.00356
Au6 0.00028 0.00094 0.00017
Au7 0.00297 -0.00082 0.00311
Au8 0.00011 -0.00026 0.00192

Ag5 moved by 0.00000 0.00015 0.01500; energy -240124.308558
O1 -0.00011 -0.00029 -0.00034
O2 0.00091 0.00045 -0.00003
O3 0.00011 0.00053 0.00014
O4 -0.00017 -0.00674 0.00067
O5 0.00010 0.00017 0.00001
O6 -0.00049 -0.00030 -0.00043
O7 -0.00060 -0.00079 -0.00016
O8 0.00007 0.00546 -0.00107
O9 0.00003 -0.00008 -0.00042
O10 -0.00116 0.00069 -0.00028
O11 -0.00008 0.00050 0.00011
O12 0.00005 -0.00873 0.05709
O13 -0.00008 0.00011 -0.00019
O14 0.00051 -0.00034 -0.00023
O15 0.00060 -0.00082 -0.00036
O16 0.00011 0.00432 -0.00050
Na1 -0.00006 0.00007 0.00007
Na2 -0.00381 -0.00415 0.00262
Na3 0.00005 -0.00029 0.00014
Na4 -0.00010 0.00020 0.00011
Na5 0.00003 0.00012 0.00004
Na6 -0.00001 0.00007 0.00148
Na7 0.00392 -0.00422 0.00278
Na8 -0.00005 0.00006 0.00020
Cu1 0.00002 0.00023 0.00022
Cu2 0.01071 0.01157 0.00601
Cu3 0.00003 -0.00008 -0.00027
Cu4 0.00007 -0.00020 -0.00037
Cu5 0.00020 -0.00028 -0.00011
Cu6 0.00006 -0.00017 -0.00004
Cu7 -0.00008 0.00032 -0.00040
Cu8 -0.01064 0.01130 0.00604
Ag1 -0.00019 0.00027 0.00004
Ag2 0.00002 0.00234 -0.00091
Ag3 0.00034 -0.00006 -0.00033
Ag4 -0.00792 -0.00900 0.00931
Ag5 -0.00112 -0.01175 -0.11476
Ag6 0.00020 -0.00014 -0.00004
Ag7 -0.00014 -0.00032 -0.00056
Ag8 -0.00032 -0.00004 -0.00033
Au1 0.00075 -0.00048 -0.00438
Au2 0.01000 0.01097 0.01173
Au3 0.00009 -0.00038 0.00121
Au4 -0.00006 0.00072 0.00021
Au5 -0.01011 0.01036 0.01197
Au6 -0.00012 -0.00038 0.00315
Au7 0.00834 -0.01035 0.01076
Au8 0.00006 -0.00049 0.00041

Ag5 moved by 0.00000 -0.00015 -0.01500; energy -240124.308633
O1 -0.00004 -0.00014 -0.00017
O2 0.00097 0.00034 -0.00009
O3 -0.00023 -0.00097 0.00044
O4 0.00030 0.00615 -0.00005
O5 0.00009 -0.00017 -0.00025
O6 -0.00056 -0.00020 -0.00044
O7 0.00079 0.00073 0.00035
O8 0.00007 -0.00478 0.00156
O9 -0.00001 -0.00016 -0.00036
O10 -0.00121 0.00057 -0.00009
O11 0.00030 -0.00105 0.00039
O12 -0.00016 0.00886 -0.05142
O13 -0.00010 -0.00016 -0.00036
O14 0.00058 -0.00024 -0.00020
O15 -0.00084 0.00076 0.00018
O16 -0.00002 -0.00364 0.00105
Na1 -0.00006 0.00001 0.00020
Na2 0.00377 0.00402 -0.00329
Na3 0.00005 -0.00030 0.00014
Na4 -0.00011 0.00020 0.00015
Na5 0.00003 0.00005 0.00022
Na6 -0.00002 0.00032 -0.00130
Na7 -0.00393 0.00421 -0.00357
Na8 -0.00005 0.00005 0.00018
Cu1 0.00004 0.00026 0.00021
Cu2 -0.01095 -0.01118 -0.00588
Cu3 0.00003 0.00009 0.00001
Cu4 0.00006 0.00010 0.00053
Cu5 0.00016 -0.00025 -0.00011
Cu6 0.00002 -0.00002 -0.00001
Cu7 -0.00008 -0.00008 0.00056
Cu8 0.01089 -0.01113 -0.00578
Ag1 0.00011 -0.00013 -0.00003
Ag2 -0.00003 -0.00224 0.00095
Ag3 -0.00035 0.00017 0.00039
Ag4 0.00841 0.00911 -0.00974
Ag5 0.00122 0.01053 0.11057
Ag6 -0.00008 0.00017 0.00008
Ag7 0.00008 0.00054 0.00037
Ag8 0.00037 0.00005 0.00028
Au1 -0.00063 0.00064 0.00433
Au2 -0.01066 -0.01116 -0.01242
Au3 -0.00009 0.00036 -0.00083
Au4 0.00013 -0.00094 -0.00018
Au5 0.01074 -0.01048 -0.01269
Au6 0.00016 0.00037 -0.00273
Au7 -0.00906 0.01051 -0.01134
Au8 -0.00012 0.00022 0.00015

Ag6 moved by 0.01500 0.00004 0.00000; energy -240124.308882
O1 0.00159 -0.00025 -0.00017
O2 0.00097 0.00041 -0.00015
O3 -0.00008 -0.00021 0.00029
O4 0.00011 -0.00070 -0.00013
O5 0.00001 0.00009 -0.00010
O6 -0.00051 -0.00026 -0.00044
O7 0.00009 -0.00003 0.00009
O8 0.00013 0.00004 0.00034
O9 -0.00289 -0.00019 0.00044
O10 -0.00114 0.00065 -0.00009
O11 0.00013 -0.00027 0.00025
O12 -0.00010 0.00004 0.00030
O13 0.00001 0.00005 -0.00017
O14 0.00054 -0.00030 -0.00020
O15 -0.00012 -0.00004 -0.00010
O16 0.00002 0.00066 0.00012
Na1 0.00058 0.00106 0.00196
Na2 0.00007 -0.00001 -0.00035
Na3 0.00006 -0.00030 0.00014
Na4 -0.00011 0.00020 0.00015
Na5 0.00068 -0.00103 -0.00189
Na6 -0.00001 0.00019 0.00007
Na7 -0.00011 0.00004 -0.00042
Na8 -0.00006 0.00005 0.00018
Cu1 0.00001 0.00024 0.00020
Cu2 -0.00030 0.00007 -0.00001
Cu3 0.00043 0.00161 -0.00270
Cu4 0.00006 -0.00005 0.00009
Cu5 0.00025 -0.00026 -0.00010
Cu6 0.00056 -0.00170 0.00249
Cu7 -0.00008 0.00012 0.00008
Cu8 0.00029 -0.00003 0.00002
Ag1 0.05633 0.00028 -0.00008
Ag2 -0.00006 0.00071 0.00016
Ag3 -0.00095 0.00000 0.00000
Ag4 -0.00031 -0.00028 0.00011
Ag5 0.00025 -0.00076 -0.00005
Ag6 -0.07453 -0.00038 -0.00126
Ag7 0.00003 -0.00053 -0.00022
Ag8 -0.00099 0.00005 -0.00009
Au1 -0.00006 0.00103 -0.00006
Au2 0.00073 0.00031 -0.00020
Au3 0.00564 0.00914 0.01053
Au4 0.00446 0.00736 -0.01018
Au5 -0.00077 0.00026 -0.00013
Au6 0.00526 -0.00871 -0.00958
Au7 -0.00017 -0.00026 -0.00017
Au8 0.00401 -0.00813 0.01101

Ag6 moved by -0.01500 -0.00004 0.00000; energy -240124.308872
O1 -0.00173 -0.00021 -0.00041
O2 0.00092 0.00039 0.00002
O3 -0.00006 -0.00022 0.00029
O4 0.00004 0.00021 0.00070
O5 0.00019 -0.00007 -0.00013
O6 -0.00054 -0.00024 -0.00044
O7 0.00009 -0.00003 0.00009
O8 0.00002 0.00057 0.00019
O9 0.00291 -0.00013 -0.00051
O10 -0.00124 0.00061 -0.00029
O11 0.00011 -0.00027 0.00025
O12 -0.00001 -0.00027 0.00001
O13 -0.00019 -0.00009 -0.00034
O14 0.00056 -0.00028 -0.00023
O15 -0.00011 -0.00003 -0.00010
O16 0.00006 -0.00001 0.00044
Na1 -0.00068 -0.00100 -0.00172
Na2 -0.00003 0.00001 -0.00038
Na3 0.00004 -0.00030 0.00014
Na4 -0.00011 0.00020 0.00012
Na5 -0.00065 0.00120 0.00212
Na6 -0.00001 0.00019 0.00011
Na7 0.00000 0.00007 -0.00044
Na8 -0.00004 0.00005 0.00020
Cu1 0.00005 0.00025 0.00023
Cu2 -0.00022 0.00001 -0.00004
Cu3 -0.00046 -0.00161 0.00243
Cu4 0.00006 -0.00005 0.00009
Cu5 0.00010 -0.00026 -0.00010
Cu6 -0.00039 0.00150 -0.00256
Cu7 -0.00008 0.00012 0.00009
Cu8 0.00025 -0.00010 0.00006
Ag1 -0.05640 -0.00018 0.00003
Ag2 0.00004 -0.00065 -0.00018
Ag3 0.00093 0.00008 0.00005
Ag4 0.00036 -0.00008 -0.00010
Ag5 -0.00022 0.00022 -0.00034
Ag6 0.07462 0.00049 -0.00078
Ag7 -0.00008 0.00075 -0.00001
Ag8 0.00104 0.00003 0.00003
Au1 0.00019 -0.00088 -0.00001
Au2 -0.00080 0.00006 0.00013
Au3 -0.00553 -0.00882 -0.00976
Au4 -0.00451 -0.00790 0.01060
Au5 0.00082 0.00019 0.00000
Au6 -0.00534 0.00901 0.01039
Au7 -0.00004 -0.00011 0.00014
Au8 -0.00396 0.00756 -0.01005

Ag6 moved by 0.00637 0.01358 -0.00006; energy -240124.309020
O1 0.00068 -0.00112 -0.00054
O2 0.00084 0.00044 0.00001
O3 -0.00007 -0.00020 0.00030
O4 0.00012 -0.00037 0.00028
O5 0.00003 0.00150 -0.00124
O6 -0.00035 -0.00022 -0.00035
O7 0.00009 -0.00003 0.00012
O8 0.00007 -0.00001 0.00062
O9 -0.00127 -0.00302 -0.01504
O10 -0.00105 0.00068 -0.00004
O11 0.00012 -0.00025 0.00028
O12 -0.00019 -0.00002 0.00019
O13 0.00001 0.00109 0.00141
O14 0.00037 -0.00027 -0.00012
O15 -0.00012 -0.00005 -0.00010
O16 0.00005 0.00020 0.00056
Na1 0.00088 0.00080 0.00240
Na2 0.00003 -0.00001 -0.00033
Na3 0.00005 -0.00027 0.00016
Na4 -0.00011 0.00020 0.00014
Na5 -0.00043 -0.00003 0.00091
Na6 -0.00001 0.00020 0.00009
Na7 -0.00007 0.00000 -0.00041
Na8 -0.00005 0.00005 0.00023
Cu1 0.00002 0.00024 0.00026
Cu2 -0.00023 0.00019 0.00015
Cu3 0.00262 0.00252 -0.00414
Cu4 0.00005 -0.00005 0.00008
Cu5 0.00021 -0.00030 -0.00052
Cu6 -0.00217 0.00105 -0.00179
Cu7 -0.00007 0.00012 0.00007
Cu8 0.00023 0.00006 -0.00004
Ag1 0.02404 -0.00442 0.00046
Ag2 0.00044 0.00028 0.00000
Ag3 -0.00047 0.00783 -0.00049
Ag4 -0.00024 0.00009 0.00137
Ag5 -0.00004 -0.00032 -0.00028
Ag6 -0.03187 -0.04423 0.01397
Ag7 -0.00036 -0.00008 -0.00025
Ag8 -0.00032 0.01397 0.00188
Au1 0.00044 0.00077 -0.00039
Au2 0.00017 0.00002 0.00000
Au3 0.01119 0.01046 0.01534
Au4 0.00968 0.00843 -0.01367
Au5 -0.00027 -0.00062 -0.00012
Au6 -0.00600 0.00253 0.00645
Au7 -0.00040 -0.00023 -0.00256
Au8 -0.00633 0.00241 -0.00529

Ag6 moved by -0.00637 -0.01358 0.00006; energy -240124.309039
O1 -0.00081 0.00070 0.00005
O2 0.00106 0.00035 -0.00013
O3 -0.00007 -0.00023 0.00028
O4 0.00002 -0.00011 0.00030
O5 0.00015 -0.00149 0.00094
O6 -0.00071 -0.00027 -0.00053
O7 0.00010 -0.00003 0.00006
O8 0.00009 0.00061 -0.00009
O9 0.00115 0.00245 0.01476
O10 -0.00133 0.00058 -0.00034
O11 0.00011 -0.00029 0.00022
O12 0.00007 -0.00020 0.00014
O13 -0.00017 -0.00115 -0.00198
O14 0.00073 -0.00031 -0.00031
O15 -0.00012 -0.00001 -0.00009
O16 0.00002 0.00043 0.00002
Na1 -0.00100 -0.00071 -0.00218
Na2 0.00002 0.00001 -0.00040
Na3 0.00004 -0.00033 0.00012
Na4 -0.00011 0.00019 0.00013
Na5 0.00047 0.00023 -0.00063
Na6 -0.00001 0.00019 0.00009
Na7 -0.00004 0.00010 -0.00045
Na8 -0.00004 0.00006 0.00015
Cu1 0.00004 0.00025 0.00018
Cu2 -0.00029 -0.00011 -0.00020
Cu3 -0.00258 -0.00253 0.00383
Cu4 0.00007 -0.00004 0.00010
Cu5 0.00014 -0.00022 0.00032
Cu6 0.00232 -0.00130 0.00176
Cu7 -0.00009 0.00012 0.00010
Cu8 0.00030 -0.00019 0.00012
Ag1 -0.02414 0.00454 -0.00048
Ag2 -0.00046 -0.00022 -0.00003
Ag3 0.00040 -0.00719 0.00052
Ag4 0.00029 -0.00044 -0.00133
Ag5 0.00006 -0.00022 -0.00012
Ag6 0.03203 0.04521 -0.01608
Ag7 0.00031 0.00031 0.00001
Ag8 0.00045 -0.01502 -0.00199
Au1 -0.00030 -0.00062 0.00030
Au2 -0.00026 0.00035 -0.00011
Au3 -0.01068 -0.01002 -0.01407
Au4 -0.01013 -0.00911 0.01457
Au5 0.00031 0.00108 0.00000
Au6 0.00595 -0.00256 -0.00597
Au7 0.00018 -0.00015 0.00251
Au8 0.00641 -0.00267 0.00593

Ag6 moved by 0.00000 0.00015 0.01500; energy -240124.308363
O1 0.00008 0.00421 0.00088
O2 0.00181 0.00026 -0.00087
O3 -0.00003 -0.00027 0.00022
O4 0.00023 -0.00035 -0.00014
O5 0.00000 -0.00200 -0.00007
O6 -0.00137 -0.00022 -0.00117
O7 0.00013 -0.00001 0.00002
O8 0.00007 0.00047 0.00002
O9 0.00005 -0.00065 0.08222
O10 -0.00203 0.00048 -0.00094
O11 0.00008 -0.00036 0.00011
O12 -0.00013 -0.00027 0.00008
O13 -0.00003 -0.00382 -0.00035
O14 0.00141 -0.00024 -0.00096
O15 -0.00015 0.00002 -0.00014
O16 -0.00001 0.00053 0.00000
Na1 0.00364 0.00349 0.00359
Na2 0.00004 0.00001 -0.00034
Na3 0.00005 -0.00042 0.00008
Na4 -0.00011 0.00018 0.00021
Na5 -0.00383 0.00365 0.00379
Na6 -0.00001 0.00018 0.00014
Na7 -0.00007 0.00005 -0.00046
Na8 -0.00005 0.00011 0.00011
Cu1 0.00003 0.00028 0.00023
Cu2 -0.00032 0.00002 -0.00007
Cu3 -0.00955 -0.00912 0.00589
Cu4 0.00007 -0.00002 0.00016
Cu5 0.00018 0.00002 0.00226
Cu6 0.00972 -0.00928 0.00589
Cu7 -0.00008 0.00015 0.00015
Cu8 0.00034 -0.00011 -0.00007
Ag1 -0.00006 0.00030 -0.00634
Ag2 0.00007 0.00005 0.00014
Ag3 -0.00014 -0.00006 -0.00163
Ag4 -0.00008 0.00007 0.00042
Ag5 0.00014 -0.00031 -0.00026
Ag6 -0.00022 0.01487 -0.15306
Ag7 0.00002 0.00023 -0.00002
Ag8 0.00016 -0.00051 -0.00219
Au1 -0.00018 -0.00003 0.00010
Au2 0.00001 0.00012 0.00122
Au3 0.01294 0.01472 0.01340
Au4 -0.01443 -0.01521 0.01542
Au5 -0.00020 0.00039 0.00350
Au6 -0.01276 0.01463 0.01364
Au7 -0.00003 -0.00073 -0.00066
Au8 0.01457 -0.01555 0.01582

Ag6 moved by 0.00000 -0.00015 -0.01500; energy -240124.308174
O1 -0.00025 -0.00495 -0.00131
O2 0.00012 0.00046 0.00068
O3 -0.00010 -0.00018 0.00035
O4 -0.00009 -0.00014 0.00072
O5 0.00021 0.00225 -0.00006
O6 0.00028 -0.00021 0.00023
O7 0.00006 -0.00006 0.00015
O8 0.00008 0.00013 0.00052
O9 -0.00003 0.00132 -0.09043
O10 -0.00039 0.00071 0.00050
O11 0.00015 -0.00019 0.00037
O12 0.00002 0.00005 0.00023
O13 -0.00016 0.00409 -0.00007
O14 -0.00027 -0.00026 0.00047
O15 -0.00008 -0.00009 -0.00006
O16 0.00009 0.00011 0.00057
Na1 -0.00387 -0.00353 -0.00337
Na2 0.00001 -0.00002 -0.00039
Na3 0.00005 -0.00018 0.00028
Na4 -0.00011 0.00021 0.00007
Na5 0.00399 -0.00360 -0.00358
Na6 -0.00001 0.00021 0.00004
Na7 -0.00003 0.00006 -0.00040
Na8 -0.00005 -0.00001 0.00035
Cu1 0.00003 0.00023 0.00027
Cu2 -0.00019 0.00006 0.00002
Cu3 0.00983 0.00938 -0.00628
Cu4 0.00005 -0.00007 0.00002
Cu5 0.00018 -0.00053 -0.00246
Cu6 -0.00986 0.00934 -0.00608
Cu7 -0.00008 0.00009 0.00003
Cu8 0.00019 -0.00003 0.00016
Ag1 -0.00003 -0.00015 0.00617
Ag2 -0.00009 0.00000 -0.00016
Ag3 0.00014 0.00012 0.00149
Ag4 0.00013 -0.00043 -0.00042
Ag5 -0.00011 -0.00023 -0.00013
Ag6 0.00036 -0.01623 0.15869
Ag7 -0.00007 -0.00003 -0.00022
Ag8 -0.00013 0.00058 0.00195
Au1 0.00031 0.00019 -0.00018
Au2 -0.00010 0.00024 -0.00135
Au3 -0.01232 -0.01405 -0.01245
Au4 0.01381 0.01427 -0.01473
Au5 0.00024 0.00006 -0.00362
Au6 0.01218 -0.01396 -0.01262
Au7 -0.00018 0.00036 0.00062
Au8 -0.01394 0.01457 -0.01459

Ag7 moved by 0.01500 0.00004 0.00000; energy -240124.308871
O1 -0.00006 -0.00044 -0.00007
O2 0.00095 0.00039 -0.00006
O3 -0.00007 -0.00020 0.00029
O4 0.00031 -0.00020 0.00042
O5 0.00005 0.00025 0.00003
O6 -0.00053 -0.00025 -0.00044
O7 0.00014 -0.00004 0.00019
O8 0.00149 0.00032 0.00039
O9 -0.00002 0.00006 -0.00055
O10 -0.00119 0.00063 -0.00018
O11 0.00011 -0.00027 0.00025
O12 -0.00022 -0.00010 0.00005
O13 -0.00003 -0.00024 -0.00036
O14 0.00055 -0.00029 -0.00022
O15 -0.00008 -0.00005 -0.00018
O16 -0.00311 -0.00027 0.00055
Na1 -0.00002 0.00005 0.00014
Na2 0.00062 0.00107 0.00153
Na3 0.00005 -0.00030 0.00013
Na4 -0.00012 0.00020 0.00013
Na5 -0.00002 0.00009 0.00013
Na6 0.00000 0.00019 0.00010
Na7 0.00063 -0.00109 -0.00243
Na8 -0.00005 0.00005 0.00020
Cu1 0.00003 0.00024 0.00022
Cu2 0.00024 -0.00164 0.00257
Cu3 -0.00003 -0.00001 -0.00013
Cu4 0.00004 -0.00005 0.00009
Cu5 0.00018 -0.00026 -0.00010
Cu6 0.00009 -0.00010 -0.00002
Cu7 0.00000 0.00012 0.00007
Cu8 0.00087 0.00165 -0.00266
Ag1 -0.00002 0.00050 0.00004
Ag2 0.05626 -0.00028 -0.00043
Ag3 0.00014 -0.00054 0.00011
Ag4 0.00464 -0.00791 -0.00882
Ag5 -0.00048 0.00011 -0.00030
Ag6 0.00011 -0.00038 0.00006
Ag7 -0.07406 0.00036 -0.00138
Ag8 -0.00007 0.00067 -0.00020
Au1 -0.00154 0.00039 -0.00015
Au2 0.00463 0.00737 -0.01117
Au3 -0.00015 -0.00012 -0.00028
Au4 0.00081 -0.00003 0.00001
Au5 0.00489 -0.00796 0.01173
Au6 -0.00065 -0.00006 0.00035
Au7 0.00529 0.00855 0.00986
Au8 -0.00063 -0.00020 0.00051

Ag7 moved by -0.01500 -0.00004 0.00000; energy -240124.308889
O1 -0.00008 -0.00001 -0.00041
O2 0.00094 0.00040 -0.00005
O3 -0.00007 -0.00023 0.00029
O4 -0.00017 -0.00029 0.00012
O5 0.00015 -0.00023 -0.00026
O6 -0.00052 -0.00025 -0.00044
O7 0.00005 -0.00003 0.00000
O8 -0.00135 0.00030 0.00021
O9 0.00003 -0.00032 -0.00021
O10 -0.00118 0.00063 -0.00019
O11 0.00012 -0.00027 0.00025
O12 0.00011 -0.00013 0.00026
O13 -0.00013 0.00020 -0.00017
O14 0.00054 -0.00029 -0.00021
O15 -0.00016 -0.00002 -0.00001
O16 0.00317 0.00095 -0.00068
Na1 -0.00011 0.00003 0.00012
Na2 -0.00060 -0.00107 -0.00224
Na3 0.00005 -0.00030 0.00015
Na4 -0.00010 0.00020 0.00014
Na5 0.00007 0.00009 0.00013
Na6 -0.00002 0.00019 0.00008
Na7 -0.00071 0.00120 0.00160
Na8 -0.00005 0.00005 0.00018
Cu1 0.00003 0.00025 0.00022
Cu2 -0.00085 0.00173 -0.00261
Cu3 0.00009 0.00002 -0.00013
Cu4 0.00008 -0.00004 0.00009
Cu5 0.00018 -0.00026 -0.00012
Cu6 -0.00001 -0.00009 -0.00003
Cu7 -0.00016 0.00012 0.00009
Cu8 -0.00024 -0.00177 0.00275
Ag1 -0.00005 -0.00036 -0.00005
Ag2 -0.05630 0.00035 0.00044
Ag3 -0.00015 0.00065 -0.00006
Ag4 -0.00449 0.00731 0.00851
Ag5 0.00052 -0.00064 -0.00007
Ag6 0.00000 0.00041 -0.00003
Ag7 0.07412 -0.00017 0.00317
Ag8 0.00011 -0.00066 0.00013
Au1 0.00165 -0.00035 0.00008
Au2 -0.00457 -0.00670 0.01067
Au3 0.00015 0.00010 0.00067
Au4 -0.00074 -0.00020 -0.00001
Au5 -0.00500 0.00873 -0.01225
Au6 0.00068 0.00008 0.00007
Au7 -0.00563 -0.00926 -0.01028
Au8 0.00056 -0.00007 0.00007

Ag7 moved by 0.00637 0.01358 -0.00006; energy -240124.308983
O1 -0.00015 -0.00030 -0.00026
O2 0.00097 0.00034 -0.00010
O3 0.00008 -0.00016 0.00030
O4 0.00027 0.00170 0.00366
O5 0.00003 -0.00008 -0.00027
O6 -0.00056 -0.00021 -0.00046
O7 0.00017 0.00000 0.00017
O8 0.00068 -0.00068 0.00025
O9 0.00010 0.00000 -0.00050
O10 -0.00121 0.00061 -0.00019
O11 -0.00004 -0.00022 0.00028
O12 -0.00013 0.00143 -0.00104
O13 -0.00002 -0.00030 -0.00062
O14 0.00058 -0.00025 -0.00022
O15 -0.00017 0.00000 -0.00007
O16 -0.00181 -0.00283 -0.01262
Na1 -0.00004 0.00003 0.00021
Na2 0.00107 0.00086 0.00216
Na3 0.00005 -0.00030 0.00016
Na4 -0.00011 0.00020 0.00016
Na5 0.00001 0.00004 0.00018
Na6 -0.00001 0.00022 0.00017
Na7 -0.00061 -0.00001 0.00053
Na8 -0.00005 0.00005 0.00022
Cu1 0.00002 0.00025 0.00023
Cu2 -0.00229 0.00094 -0.00175
Cu3 0.00002 0.00008 -0.00017
Cu4 0.00006 -0.00007 0.00018
Cu5 0.00019 -0.00026 -0.00010
Cu6 0.00002 0.00001 0.00014
Cu7 -0.00005 0.00009 -0.00024
Cu8 0.00275 0.00230 -0.00395
Ag1 0.00054 0.00041 0.00017
Ag2 0.02449 -0.00469 0.00026
Ag3 -0.00029 -0.00012 0.00021
Ag4 -0.00503 0.00212 0.00516
Ag5 -0.00057 0.00698 -0.00069
Ag6 -0.00050 -0.00008 0.00015
Ag7 -0.03112 -0.04972 0.01510
Ag8 0.00036 0.00034 0.00002
Au1 -0.00043 0.02079 0.00159
Au2 0.01105 0.00968 -0.01633
Au3 -0.00011 0.00025 -0.00204
Au4 0.00051 -0.00048 0.00010
Au5 -0.00708 0.00271 -0.00669
Au6 -0.00036 0.00010 0.00209
Au7 0.00902 0.00937 0.01417
Au8 -0.00035 -0.00116 0.00027

Ag7 moved by -0.00637 -0.01358 0.00006; energy -240124.309022
O1 0.00000 -0.00015 -0.00023
O2 0.00092 0.00045 -0.00002
O3 -0.00021 -0.00027 0.00028
O4 -0.00014 -0.00216 -0.00304
O5 0.00016 0.00009 0.00004
O6 -0.00049 -0.00029 -0.00042
O7 0.00002 -0.00007 0.00001
O8 -0.00055 0.00127 0.00027
O9 -0.00008 -0.00025 -0.00026
O10 -0.00116 0.00066 -0.00018
O11 0.00027 -0.00032 0.00023
O12 0.00003 -0.00166 0.00141
O13 -0.00015 0.00026 0.00009
O14 0.00052 -0.00033 -0.00020
O15 -0.00007 -0.00007 -0.00013
O16 0.00202 0.00376 0.01263
Na1 -0.00009 0.00004 0.00006
Na2 -0.00102 -0.00087 -0.00285
Na3 0.00005 -0.00030 0.00012
Na4 -0.00010 0.00019 0.00011
Na5 0.00005 0.00013 0.00008
Na6 -0.00002 0.00017 0.00001
Na7 0.00052 0.00009 -0.00140
Na8 -0.00005 0.00005 0.00016
Cu1 0.00004 0.00024 0.00021
Cu2 0.00171 -0.00079 0.00168
Cu3 0.00004 -0.00007 -0.00010
Cu4 0.00006 -0.00002 0.00000
Cu5 0.00017 -0.00027 -0.00011
Cu6 0.00006 -0.00020 -0.00019
Cu7 -0.00011 0.00015 0.00039
Cu8 -0.00220 -0.00241 0.00408
Ag1 -0.00061 -0.00027 -0.00018
Ag2 -0.02450 0.00476 -0.00026
Ag3 0.00029 0.00023 -0.00015
Ag4 0.00516 -0.00244 -0.00520
Ag5 0.00066 -0.00807 0.00033
Ag6 0.00061 0.00010 -0.00012
Ag7 0.03106 0.04863 -0.01312
Ag8 -0.00033 -0.00032 -0.00008
Au1 0.00044 -0.01920 -0.00164
Au2 -0.01057 -0.00882 0.01534
Au3 0.00009 -0.00027 0.00244
Au4 -0.00043 0.00026 -0.00007
Au5 0.00696 -0.00226 0.00652
Au6 0.00039 -0.00010 -0.00170
Au7 -0.00972 -0.01021 -0.01511
Au8 0.00027 0.00090 0.00030

Ag7 moved by 0.00000 0.00015 0.01500; energy -240124.308244
O1 -0.00017 -0.00015 -0.00051
O2 0.00093 0.00044 -0.00005
O3 -0.00072 -0.00052 -0.00011
O4 0.00001 -0.00587 -0.00133
O5 0.00007 -0.00010 -0.00016
O6 -0.00051 -0.00028 -0.00046
O7 -0.00049 0.00017 -0.00032
O8 0.00008 0.00614 0.00078
O9 0.00007 0.00014 -0.00063
O10 -0.00117 0.00064 -0.00019
O11 0.00078 -0.00057 -0.00016
O12 -0.00002 -0.00354 0.00008
O13 -0.00004 -0.00013 -0.00037
O14 0.00053 -0.00035 -0.00029
O15 0.00050 0.00019 -0.00052
O16 0.00037 0.00207 0.09062
Na1 -0.00006 0.00007 0.00015
Na2 0.00391 0.00351 0.00288
Na3 0.00005 -0.00031 0.00015
Na4 -0.00011 0.00028 -0.00025
Na5 0.00002 0.00012 0.00010
Na6 -0.00001 0.00010 -0.00040
Na7 -0.00410 0.00371 0.00307
Na8 -0.00005 0.00004 0.00021
Cu1 0.00004 0.00027 0.00025
Cu2 0.00963 -0.00955 0.00613
Cu3 0.00002 -0.00008 -0.00029
Cu4 0.00006 -0.00006 -0.00028
Cu5 0.00017 -0.00024 -0.00008
Cu6 0.00006 -0.00016 -0.00010
Cu7 -0.00009 0.00034 0.00229
Cu8 -0.00951 -0.00967 0.00633
Ag1 0.00012 0.00032 0.00033
Ag2 0.00035 0.00060 -0.00518
Ag3 0.00021 0.00001 -0.00017
Ag4 -0.00995 0.01136 0.01066
Ag5 -0.00027 -0.00052 -0.00065
Ag6 -0.00006 -0.00009 0.00012
Ag7 -0.00229 0.01614 -0.15821
Ag8 -0.00022 -0.00005 -0.00003
Au1 0.00036 -0.00036 -0.00181
Au2 -0.01393 -0.01324 0.01463
Au3 0.00012 -0.00058 -0.00005
Au4 0.00011 0.00019 0.00137
Au5 0.01468 -0.01477 0.01571
Au6 -0.00018 0.00031 0.00024
Au7 0.01086 0.01381 0.01284
Au8 -0.00023 0.00020 0.00363

Ag7 moved by 0.00000 -0.00015 -0.01500; energy -240124.308310
O1 0.00002 -0.00030 0.00001
O2 0.00096 0.00036 -0.00007
O3 0.00058 0.00008 0.00068
O4 0.00011 0.00527 0.00185
O5 0.00012 0.00011 -0.00008
O6 -0.00054 -0.00022 -0.00042
O7 0.00068 -0.00023 0.00051
O8 0.00006 -0.00545 -0.00018
O9 -0.00006 -0.00039 -0.00014
O10 -0.00120 0.00062 -0.00018
O11 -0.00055 0.00002 0.00066
O12 -0.00008 0.00330 0.00022
O13 -0.00013 0.00008 -0.00017
O14 0.00056 -0.00023 -0.00014
O15 -0.00073 -0.00025 0.00034
O16 -0.00026 -0.00237 -0.08238
Na1 -0.00007 0.00001 0.00012
Na2 -0.00376 -0.00340 -0.00354
Na3 0.00005 -0.00029 0.00013
Na4 -0.00010 0.00012 0.00051
Na5 0.00003 0.00006 0.00017
Na6 -0.00001 0.00029 0.00056
Na7 0.00388 -0.00349 -0.00384
Na8 -0.00005 0.00006 0.00017
Cu1 0.00002 0.00023 0.00018
Cu2 -0.00991 0.00938 -0.00601
Cu3 0.00004 0.00009 0.00002
Cu4 0.00006 -0.00004 0.00045
Cu5 0.00019 -0.00028 -0.00014
Cu6 0.00002 -0.00003 0.00005
Cu7 -0.00007 -0.00011 -0.00210
Cu8 0.00981 0.00929 -0.00607
Ag1 -0.00019 -0.00018 -0.00033
Ag2 -0.00036 -0.00053 0.00515
Ag3 -0.00022 0.00010 0.00022
Ag4 0.01052 -0.01226 -0.01111
Ag5 0.00031 -0.00001 0.00029
Ag6 0.00016 0.00011 -0.00008
Ag7 0.00235 -0.01475 0.15210
Ag8 0.00026 0.00007 -0.00003
Au1 -0.00023 0.00039 0.00176
Au2 0.01454 0.01432 -0.01537
Au3 -0.00012 0.00056 0.00042
Au4 -0.00003 -0.00042 -0.00135
Au5 -0.01538 0.01597 -0.01648
Au6 0.00022 -0.00031 0.00017
Au7 -0.01169 -0.01492 -0.01345
Au8 0.00016 -0.00047 -0.00308

Ag8 moved by 0.01500 0.00004 0.00000; energy -240124.308909
O1 -0.00018 -0.00005 -0.00029
O2 0.00099 0.00043 -0.00007
O3 -0.00005 -0.00023 0.00029
O4 0.00015 0.00002 0.00108
O5 0.00205 -0.00010 -0.00029
O6 -0.00053 -0.00025 -0.00047
O7 0.00008 -0.00001 0.00009
O8 -0.00002 0.00010 0.00072
O9 0.00034 -0.00003 -0.00057
O10 -0.00116 0.00056 -0.00021
O11 0.00010 -0.00029 0.00024
O12 -0.00008 0.00008 0.00005
O13 -0.00160 -0.00015 -0.00033
O14 0.00059 -0.00025 -0.00021
O15 -0.00011 -0.00001 -0.00009
O16 0.00005 0.00010 0.00011
Na1 0.00060 -0.00113 0.00192
Na2 0.00002 0.00002 -0.00038
Na3 0.00001 -0.00030 0.00015
Na4 -0.00011 0.00020 0.00011
Na5 0.00066 0.00128 -0.00166
Na6 -0.00001 0.00019 0.00010
Na7 -0.00005 0.00008 -0.00047
Na8 0.00003 0.00005 0.00022
Cu1 0.00003 0.00025 0.00021
Cu2 -0.00001 -0.00003 -0.00004
Cu3 0.00125 0.00238 0.00292
Cu4 0.00006 -0.00005 0.00009
Cu5 0.00015 -0.00025 -0.00009
Cu6 0.00122 -0.00250 -0.00318
Cu7 -0.00008 0.00011 0.00012
Cu8 0.00006 -0.00011 0.00003
Ag1 -0.00092 0.00002 0.00003
Ag2 0.00020 -0.00024 0.00001
Ag3 0.05496 0.00025 0.00014
Ag4 0.00066 -0.00019 0.00004
Ag5 0.00020 -0.00068 -0.00054
Ag6 -0.00096 0.00008 0.00015
Ag7 -0.00012 0.00053 -0.00037
Ag8 -0.07016 -0.00117 -0.00053
Au1 -0.00030 0.00053 -0.00012
Au2 -0.00058 0.00022 -0.00013
Au3 0.00373 0.00699 -0.00767
Au4 0.00301 -0.00596 -0.00771
Au5 -0.00024 0.00021 0.00020
Au6 0.00344 -0.00665 0.00790
Au7 -0.00098 -0.00022 -0.00009
Au8 0.00355 0.00613 0.00858

Ag8 moved by -0.01500 -0.00004 0.00000; energy -240124.308909
O1 0.00003 -0.00039 -0.00019
O2 0.00090 0.00036 -0.00005
O3 -0.00009 -0.00020 0.00029
O4 0.00000 -0.00051 -0.00050
O5 -0.00186 0.00011 -0.00003
O6 -0.00053 -0.00024 -0.00041
O7 0.00011 -0.00006 0.00009
O8 0.00017 0.00051 -0.00018
O9 -0.00033 -0.00023 -0.00019
O10 -0.00121 0.00070 -0.00017
O11 0.00014 -0.00025 0.00025
O12 -0.00004 -0.00030 0.00027
O13 0.00142 0.00011 0.00025
O14 0.00051 -0.00032 -0.00022
O15 -0.00013 -0.00005 -0.00010
O16 0.00003 0.00055 0.00046
Na1 -0.00070 0.00122 -0.00168
Na2 0.00003 -0.00003 -0.00036
Na3 0.00009 -0.00030 0.00013
Na4 -0.00011 0.00019 0.00016
Na5 -0.00063 -0.00110 0.00189
Na6 -0.00001 0.00019 0.00007
Na7 -0.00006 0.00003 -0.00039
Na8 -0.00013 0.00005 0.00018
Cu1 0.00003 0.00025 0.00022
Cu2 -0.00051 0.00011 -0.00002
Cu3 -0.00111 -0.00238 -0.00323
Cu4 0.00006 -0.00004 0.00009
Cu5 0.00021 -0.00027 -0.00013
Cu6 -0.00122 0.00229 0.00308
Cu7 -0.00008 0.00013 0.00006
Cu8 0.00047 -0.00002 0.00004
Ag1 0.00084 0.00013 -0.00004
Ag2 -0.00022 0.00030 -0.00003
Ag3 -0.05506 -0.00014 -0.00011
Ag4 -0.00060 -0.00015 -0.00003
Ag5 -0.00016 0.00014 0.00015
Ag6 0.00108 -0.00011 -0.00013
Ag7 0.00006 -0.00032 0.00013
Ag8 0.07030 0.00126 -0.00101
Au1 0.00042 -0.00037 0.00004
Au2 0.00050 0.00017 0.00003
Au3 -0.00382 -0.00724 0.00838
Au4 -0.00303 0.00594 0.00805
Au5 0.00028 0.00022 -0.00030
Au6 -0.00332 0.00642 -0.00716
Au7 0.00076 -0.00017 0.00002
Au8 -0.00352 -0.00616 -0.00769

Ag8 moved by 0.00637 0.01358 -0.00006; energy -240124.309082
O1 -0.00006 0.00166 0.00054
O2 0.00101 0.00035 -0.00017
O3 -0.00004 -0.00026 0.00027
O4 -0.00013 0.00003 0.00089
O5 0.00089 -0.00086 -0.00007
O6 -0.00062 -0.00016 -0.00051
O7 0.00011 0.00001 0.00009
O8 0.00026 0.00022 0.00025
O9 0.00016 0.00106 -0.00206
O10 -0.00123 0.00054 -0.00029
O11 0.00009 -0.00032 0.00025
O12 0.00001 0.00006 0.00034
O13 -0.00066 -0.00136 0.00628
O14 0.00066 -0.00018 -0.00027
O15 -0.00013 0.00000 -0.00009
O16 -0.00021 0.00026 0.00008
Na1 -0.00096 0.00035 -0.00086
Na2 0.00002 0.00006 -0.00042
Na3 0.00003 -0.00030 0.00015
Na4 -0.00011 0.00020 0.00009
Na5 0.00153 0.00145 -0.00247
Na6 -0.00001 0.00020 0.00007
Na7 -0.00005 0.00011 -0.00046
Na8 -0.00002 0.00010 0.00031
Cu1 0.00003 0.00029 0.00031
Cu2 -0.00018 -0.00016 -0.00011
Cu3 0.00373 0.00237 0.00460
Cu4 0.00007 -0.00005 0.00010
Cu5 0.00016 -0.00025 -0.00010
Cu6 -0.00274 0.00027 0.00217
Cu7 -0.00008 0.00012 0.00012
Cu8 0.00021 -0.00026 0.00004
Ag1 -0.00040 0.00623 -0.00018
Ag2 -0.00047 0.00008 -0.00006
Ag3 0.02360 -0.00365 0.00000
Ag4 0.00027 -0.00028 -0.00011
Ag5 -0.00027 -0.00042 -0.00038
Ag6 -0.00045 0.01507 -0.00053
Ag7 0.00054 0.00034 -0.00028
Ag8 -0.03077 -0.03761 -0.00841
Au1 0.00072 0.00011 -0.00015
Au2 -0.00040 0.00013 -0.00175
Au3 0.00768 0.00714 -0.01041
Au4 -0.00425 0.00106 0.00359
Au5 -0.00044 0.00004 0.00226
Au6 -0.00427 0.00110 -0.00365
Au7 -0.00044 -0.00122 -0.00020
Au8 0.00756 0.00631 0.01123

Ag8 moved by -0.00637 -0.01358 0.00006; energy -240124.309087
O1 -0.00007 -0.00213 -0.00108
O2 0.00087 0.00044 0.00005
O3 -0.00010 -0.00018 0.00031
O4 0.00028 -0.00053 -0.00033
O5 -0.00070 0.00086 -0.00015
O6 -0.00044 -0.00033 -0.00037
O7 0.00008 -0.00008 0.00010
O8 -0.00011 0.00038 0.00029
O9 -0.00016 -0.00131 0.00127
O10 -0.00115 0.00072 -0.00008
O11 0.00015 -0.00022 0.00025
O12 -0.00013 -0.00028 -0.00001
O13 0.00056 0.00141 -0.00640
O14 0.00044 -0.00039 -0.00017
O15 -0.00010 -0.00007 -0.00010
O16 0.00029 0.00040 0.00048
Na1 0.00086 -0.00030 0.00113
Na2 0.00003 -0.00007 -0.00031
Na3 0.00007 -0.00030 0.00013
Na4 -0.00011 0.00019 0.00018
Na5 -0.00146 -0.00127 0.00266
Na6 -0.00001 0.00019 0.00011
Na7 -0.00006 0.00000 -0.00040
Na8 -0.00008 0.00000 0.00009
Cu1 0.00003 0.00021 0.00012
Cu2 -0.00033 0.00024 0.00005
Cu3 -0.00370 -0.00235 -0.00498
Cu4 0.00006 -0.00004 0.00008
Cu5 0.00019 -0.00027 -0.00012
Cu6 0.00277 -0.00037 -0.00221
Cu7 -0.00008 0.00012 0.00006
Cu8 0.00032 0.00012 0.00004
Ag1 0.00036 -0.00657 0.00019
Ag2 0.00045 -0.00002 0.00004
Ag3 -0.02364 0.00378 0.00005
Ag4 -0.00021 -0.00006 0.00010
Ag5 0.00031 -0.00013 -0.00001
Ag6 0.00048 -0.01397 0.00060
Ag7 -0.00060 -0.00012 0.00005
Ag8 0.03089 0.03687 0.00671
Au1 -0.00061 0.00004 0.00008
Au2 0.00033 0.00026 0.00169
Au3 -0.00805 -0.00746 0.01149
Au4 0.00425 -0.00129 -0.00353
Au5 0.00047 0.00041 -0.00236
Au6 0.00437 -0.00110 0.00413
Au7 0.00023 0.00083 0.00014
Au8 -0.00728 -0.00628 -0.01003

Ag8 moved by 0.00000 0.00015 0.01500; energy -240124.308623
O1 0.00005 0.00251 -0.00008
O2 0.00095 -0.00063 -0.00060
O3 -0.00004 -0.00025 0.00024
O4 0.00013 -0.00006 0.00010
O5 0.00001 -0.00500 0.00101
O6 -0.00146 0.00073 -0.00096
O7 0.00011 -0.00002 0.00004
O8 0.00013 0.00021 0.00019
O9 -0.00007 0.00366 -0.00113
O10 -0.00121 -0.00036 -0.00068
O11 0.00008 -0.00033 0.00017
O12 -0.00016 0.00005 0.00025
O13 -0.00001 -0.00808 0.05545
O14 0.00149 0.00072 -0.00072
O15 -0.00014 0.00003 -0.00023
O16 -0.00001 0.00026 0.00022
Na1 0.00354 -0.00357 0.00314
Na2 0.00004 0.00002 -0.00041
Na3 0.00004 -0.00032 0.00031
Na4 -0.00010 0.00020 0.00019
Na5 -0.00361 -0.00359 0.00314
Na6 -0.00002 0.00019 0.00014
Na7 -0.00007 0.00007 -0.00049
Na8 -0.00006 -0.00005 0.00188
Cu1 0.00003 0.00051 0.00017
Cu2 -0.00034 -0.00002 -0.00015
Cu3 0.01115 0.01052 0.00614
Cu4 0.00008 -0.00004 0.00015
Cu5 0.00018 -0.00035 -0.00035
Cu6 -0.01129 0.01048 0.00622
Cu7 -0.00009 0.00011 0.00013
Cu8 0.00035 -0.00011 0.00009
Ag1 0.00002 -0.00058 -0.00166
Ag2 0.00009 0.00008 -0.00010
Ag3 -0.00007 -0.00013 -0.00531
Ag4 -0.00006 -0.00031 0.00083
Ag5 -0.00015 -0.00041 -0.00050
Ag6 -0.00001 0.00231 -0.00220
Ag7 -0.00019 0.00024 -0.00013
Ag8 0.00026 -0.00907 -0.11886
Au1 0.00040 -0.00010 -0.00020
Au2 0.00007 -0.00021 0.00003
Au3 -0.01135 -0.01223 0.01257
Au4 -0.01159 0.01172 0.01300
Au5 -0.00021 0.00101 -0.00007
Au6 0.01090 -0.01145 0.01199
Au7 0.00002 -0.00039 0.00325
Au8 0.01209 0.01200 0.01378

Ag8 moved by 0.00000 -0.00015 -0.01500; energy -240124.308441
O1 -0.00022 -0.00325 -0.00027
O2 0.00100 0.00135 0.00040
O3 -0.00010 -0.00019 0.00033
O4 0.00001 -0.00042 0.00048
O5 0.00021 0.00533 -0.00121
O6 0.00036 -0.00116 0.00001
O7 0.00008 -0.00005 0.00013
O8 0.00001 0.00039 0.00035
O9 0.00010 -0.00423 0.00055
O10 -0.00122 0.00155 0.00023
O11 0.00015 -0.00022 0.00031
O12 0.00005 -0.00027 0.00007
O13 -0.00018 0.00795 -0.06162
O14 -0.00034 -0.00123 0.00022
O15 -0.00010 -0.00009 0.00002
O16 0.00009 0.00038 0.00035
Na1 -0.00375 0.00374 -0.00288
Na2 0.00001 -0.00003 -0.00032
Na3 0.00006 -0.00028 0.00005
Na4 -0.00011 0.00019 0.00009
Na5 0.00376 0.00386 -0.00290
Na6 -0.00001 0.00019 0.00005
Na7 -0.00004 0.00004 -0.00037
Na8 -0.00004 0.00014 -0.00144
Cu1 0.00003 -0.00001 0.00033
Cu2 -0.00018 0.00010 0.00009
Cu3 -0.01138 -0.01079 -0.00655
Cu4 0.00005 -0.00005 0.00004
Cu5 0.00018 -0.00016 0.00019
Cu6 0.01165 -0.01095 -0.00643
Cu7 -0.00007 0.00013 0.00006
Cu8 0.00018 -0.00002 -0.00001
Ag1 -0.00011 0.00074 0.00144
Ag2 -0.00011 -0.00002 0.00008
Ag3 0.00006 0.00021 0.00518
Ag4 0.00011 -0.00002 -0.00085
Ag5 0.00019 -0.00013 0.00011
Ag6 0.00013 -0.00231 0.00200
Ag7 0.00013 -0.00003 -0.00012
Ag8 -0.00024 0.00982 0.12261
Au1 -0.00028 0.00026 0.00013
Au2 -0.00016 0.00059 -0.00017
Au3 0.01079 0.01161 -0.01159
Au4 0.01106 -0.01134 -0.01231
Au5 0.00024 -0.00057 -0.00006
Au6 -0.01033 0.01087 -0.01098
Au7 -0.00024 0.00000 -0.00328
Au8 -0.01154 -0.01163 -0.01254

Au1 moved by 0.01500 0.00004 0.00000; energy -240124.308868
O1 -0.00016 -0.00036 0.00050
O2 0.00098 0.00041 -0.00005
O3 -0.00005 -0.00024 0.00033
O4 -0.00289 -0.00180 -0.00149
O5 0.00005 0.00014 -0.00042
O6 -0.00054 -0.00025 -0.00043
O7 0.00015 -0.00015 0.00000
O8 -0.00006 0.00052 0.00033
O9 -0.00003 -0.00011 -0.00110
O10 -0.00122 0.00064 -0.00019
O11 0.00017 -0.00023 0.00023
O12 0.00367 -0.00036 -0.00007
O13 -0.00001 -0.00007 0.00010
O14 0.00056 -0.00030 -0.00021
O15 -0.00007 0.00003 -0.00003
O16 0.00025 0.00056 -0.00004
Na1 -0.00001 0.00003 0.00015
Na2 0.00076 -0.00117 0.00136
Na3 0.00004 -0.00030 0.00015
Na4 0.00001 0.00018 0.00016
Na5 -0.00003 0.00009 0.00008
Na6 -0.00006 0.00019 0.00009
Na7 0.00065 0.00113 -0.00201
Na8 -0.00005 0.00006 0.00016
Cu1 0.00003 0.00025 0.00017
Cu2 0.00076 -0.00207 -0.00300
Cu3 -0.00034 0.00001 -0.00013
Cu4 0.00007 -0.00004 0.00005
Cu5 0.00017 -0.00027 -0.00007
Cu6 0.00045 -0.00012 0.00001
Cu7 -0.00013 0.00013 0.00008
Cu8 0.00119 0.00232 0.00305
Ag1 0.00026 -0.00037 0.00013
Ag2 -0.00059 0.00049 0.00016
Ag3 0.00032 -0.00075 -0.00042
Ag4 0.00353 -0.00641 0.00718
Ag5 0.06530 -0.00044 0.00054
Ag6 -0.00007 0.00049 -0.00024
Ag7 -0.00162 0.00049 0.00018
Ag8 -0.00034 0.00091 0.00030
Au1 -0.07823 0.00258 0.00305
Au2 0.00302 -0.00703 -0.01084
Au3 -0.00126 -0.00012 0.00024
Au4 -0.00144 -0.00024 -0.00045
Au5 0.00223 0.00506 0.00886
Au6 0.00152 0.00011 0.00038
Au7 0.00339 0.00672 -0.00817
Au8 -0.00037 -0.00038 0.00133

Au1 moved by -0.01500 -0.00004 0.00000; energy -240124.308831
O1 0.00002 -0.00009 -0.00099
O2 0.00091 0.00039 -0.00006
O3 -0.00008 -0.00021 0.00026
O4 0.00309 0.00133 0.00155
O5 0.00015 -0.00013 0.00019
O6 -0.00051 -0.00025 -0.00045
O7 0.00003 0.00009 0.00018
O8 0.00021 0.00007 0.00020
O9 0.00004 -0.00015 0.00034
O10 -0.00116 0.00063 -0.00018
O11 0.00005 -0.00032 0.00027
O12 -0.00378 0.00017 0.00055
O13 -0.00016 0.00003 -0.00064
O14 0.00053 -0.00028 -0.00022
O15 -0.00016 -0.00009 -0.00017
O16 -0.00017 0.00008 0.00059
Na1 -0.00012 0.00004 0.00011
Na2 -0.00074 0.00117 -0.00205
Na3 0.00005 -0.00030 0.00013
Na4 -0.00023 0.00021 0.00008
Na5 0.00008 0.00008 0.00018
Na6 0.00004 0.00020 0.00009
Na7 -0.00073 -0.00102 0.00119
Na8 -0.00005 0.00005 0.00022
Cu1 0.00003 0.00025 0.00027
Cu2 -0.00116 0.00212 0.00297
Cu3 0.00041 0.00000 -0.00013
Cu4 0.00005 -0.00006 0.00013
Cu5 0.00018 -0.00025 -0.00015
Cu6 -0.00037 -0.00007 -0.00006
Cu7 -0.00003 0.00011 0.00010
Cu8 -0.00078 -0.00248 -0.00294
Ag1 -0.00033 0.00052 -0.00015
Ag2 0.00058 -0.00045 -0.00017
Ag3 -0.00035 0.00085 0.00047
Ag4 -0.00356 0.00631 -0.00749
Ag5 -0.06520 -0.00005 -0.00084
Ag6 0.00018 -0.00045 0.00026
Ag7 0.00157 -0.00017 -0.00040
Ag8 0.00039 -0.00090 -0.00037
Au1 0.07817 -0.00247 -0.00146
Au2 -0.00293 0.00708 0.01029
Au3 0.00126 0.00011 0.00020
Au4 0.00152 -0.00005 0.00046
Au5 -0.00233 -0.00489 -0.00937
Au6 -0.00149 -0.00011 -0.00001
Au7 -0.00347 -0.00683 0.00779
Au8 0.00029 0.00016 -0.00075

Au1 moved by 0.00637 0.01358 -0.00006; energy -240124.309069
O1 0.00026 -0.00020 -0.00017
O2 0.00092 0.00046 -0.00002
O3 -0.00025 -0.00006 0.00025
O4 -0.00234 -0.00409 0.00989
O5 0.00024 0.00013 -0.00001
O6 -0.00048 -0.00030 -0.00044
O7 0.00006 -0.00014 0.00004
O8 -0.00002 0.00334 0.00259
O9 -0.00042 -0.00025 -0.00071
O10 -0.00117 0.00068 -0.00017
O11 0.00033 -0.00009 0.00019
O12 0.00155 -0.00158 0.00010
O13 -0.00021 0.00023 0.00035
O14 0.00052 -0.00035 -0.00018
O15 -0.00004 -0.00009 -0.00012
O16 0.00030 0.00303 -0.00298
Na1 -0.00007 0.00011 0.00004
Na2 -0.00049 0.00002 -0.00129
Na3 0.00005 -0.00029 0.00010
Na4 -0.00007 0.00029 0.00039
Na5 0.00004 0.00014 0.00006
Na6 -0.00003 0.00020 0.00004
Na7 0.00106 0.00104 -0.00264
Na8 -0.00005 0.00006 0.00012
Cu1 0.00004 0.00024 0.00020
Cu2 -0.00301 0.00114 0.00217
Cu3 -0.00012 -0.00019 -0.00018
Cu4 0.00006 -0.00002 -0.00002
Cu5 0.00017 -0.00027 -0.00009
Cu6 0.00023 -0.00031 -0.00012
Cu7 -0.00009 0.00009 0.00005
Cu8 0.00388 0.00302 0.00478
Ag1 -0.00075 -0.00013 0.00013
Ag2 -0.00079 0.00766 -0.00010
Ag3 -0.00030 -0.00014 -0.00037
Ag4 -0.00404 0.00104 -0.00404
Ag5 0.02859 -0.00452 -0.00035
Ag6 0.00086 0.00051 -0.00019
Ag7 -0.00037 0.01937 -0.00055
Ag8 0.00029 0.00023 -0.00005
Au1 -0.03075 -0.04174 -0.01352
Au2 -0.00636 0.00126 0.00450
Au3 -0.00052 -0.00157 0.00008
Au4 -0.00093 -0.00027 -0.00326
Au5 0.00811 0.00658 0.01187
Au6 0.00078 0.00002 0.00001
Au7 0.00552 0.00568 -0.01093
Au8 -0.00019 0.00005 0.00450

Au1 moved by -0.00637 -0.01358 0.00006; energy -240124.309031
O1 -0.00040 -0.00024 -0.00034
O2 0.00097 0.00034 -0.00010
O3 0.00013 -0.00039 0.00034
O4 0.00235 0.00337 -0.00976
O5 -0.00005 -0.00012 -0.00022
O6 -0.00057 -0.00020 -0.00044
O7 0.00012 0.00008 0.00015
O8 0.00014 -0.00272 -0.00195
O9 0.00044 -0.00001 -0.00006
O10 -0.00120 0.00058 -0.00020
O11 -0.00010 -0.00046 0.00031
O12 -0.00165 0.00141 0.00022
O13 0.00005 -0.00026 -0.00088
O14 0.00058 -0.00023 -0.00025
O15 -0.00019 0.00003 -0.00007
O16 -0.00020 -0.00245 0.00361
Na1 -0.00005 -0.00003 0.00023
Na2 0.00051 0.00001 0.00054
Na3 0.00005 -0.00030 0.00018
Na4 -0.00015 0.00010 -0.00015
Na5 0.00002 0.00004 0.00020
Na6 0.00000 0.00018 0.00014
Na7 -0.00118 -0.00092 0.00184
Na8 -0.00005 0.00005 0.00026
Cu1 0.00002 0.00026 0.00024
Cu2 0.00258 -0.00117 -0.00224
Cu3 0.00019 0.00020 -0.00009
Cu4 0.00006 -0.00007 0.00020
Cu5 0.00019 -0.00025 -0.00013
Cu6 -0.00016 0.00012 0.00007
Cu7 -0.00006 0.00016 0.00013
Cu8 -0.00336 -0.00319 -0.00463
Ag1 0.00069 0.00028 -0.00013
Ag2 0.00071 -0.00704 0.00004
Ag3 0.00026 0.00025 0.00042
Ag4 0.00403 -0.00138 0.00399
Ag5 -0.02848 0.00395 -0.00004
Ag6 -0.00075 -0.00047 0.00022
Ag7 0.00043 -0.02057 0.00025
Ag8 -0.00022 -0.00022 -0.00001
Au1 0.03088 0.04336 0.01536
Au2 0.00646 -0.00095 -0.00468
Au3 0.00053 0.00156 0.00033
Au4 0.00099 0.00002 0.00320
Au5 -0.00858 -0.00658 -0.01280
Au6 -0.00076 -0.00004 0.00045
Au7 -0.00537 -0.00577 0.01017
Au8 0.00013 -0.00030 -0.00392

Au1 moved by 0.00000 0.00015 0.01500; energy -240124.308420
O1 -0.00020 -0.00032 -0.00052
O2 0.00094 0.00048 -0.00017
O3 -0.00120 0.00092 -0.00006
O4 -0.00054 -0.01153 0.06498
O5 0.00022 0.00020 0.00000
O6 -0.00051 -0.00027 -0.00046
O7 0.00047 -0.00109 -0.00011
O8 0.00003 0.00456 -0.00043
O9 0.00012 0.00016 -0.00061
O10 -0.00118 0.00063 -0.00019
O11 0.00126 0.00088 -0.00007
O12 0.00012 -0.00789 0.00206
O13 -0.00018 0.00000 -0.00040
O14 0.00053 -0.00034 -0.00024
O15 -0.00051 -0.00111 -0.00031
O16 0.00011 0.00678 -0.00191
Na1 -0.00004 0.00008 0.00006
Na2 0.00504 -0.00526 0.00263
Na3 0.00003 -0.00029 0.00015
Na4 -0.00012 0.00009 0.00275
Na5 0.00001 0.00014 0.00006
Na6 -0.00002 0.00022 -0.00014
Na7 -0.00507 -0.00517 0.00253
Na8 -0.00003 0.00006 0.00021
Cu1 0.00006 0.00024 0.00025
Cu2 -0.01580 0.01473 0.00674
Cu3 0.00005 -0.00011 -0.00020
Cu4 0.00007 0.00028 -0.00047
Cu5 0.00014 -0.00028 -0.00010
Cu6 0.00005 -0.00022 -0.00013
Cu7 -0.00009 -0.00012 -0.00067
Cu8 0.01561 0.01471 0.00697
Ag1 -0.00003 0.00056 0.00019
Ag2 0.00017 0.00019 -0.00039
Ag3 0.00007 -0.00024 -0.00044
Ag4 0.01053 -0.01137 0.01060
Ag5 -0.00049 -0.00083 -0.00460
Ag6 0.00004 -0.00036 0.00017
Ag7 -0.00015 0.00219 -0.00189
Ag8 -0.00004 -0.00008 -0.00019
Au1 0.00233 -0.01842 -0.13780
Au2 -0.01670 0.01655 0.01783
Au3 0.00028 -0.00048 0.00523
Au4 0.00010 -0.00089 -0.00068
Au5 0.01607 0.01492 0.01655
Au6 -0.00022 -0.00052 0.00123
Au7 -0.01133 -0.01346 0.01235
Au8 -0.00003 0.00105 -0.00036

Au1 moved by 0.00000 -0.00015 -0.01500; energy -240124.308434
O1 0.00006 -0.00011 0.00001
O2 0.00095 0.00031 0.00005
O3 0.00106 -0.00135 0.00064
O4 0.00064 0.01162 -0.05744
O5 -0.00002 -0.00020 -0.00023
O6 -0.00054 -0.00023 -0.00042
O7 -0.00028 0.00103 0.00031
O8 0.00009 -0.00396 0.00095
O9 -0.00010 -0.00039 -0.00016
O10 -0.00120 0.00064 -0.00018
O11 -0.00102 -0.00142 0.00056
O12 -0.00021 0.00758 -0.00167
O13 0.00001 -0.00006 -0.00015
O14 0.00056 -0.00024 -0.00019
O15 0.00027 0.00105 0.00013
O16 -0.00001 -0.00605 0.00243
Na1 -0.00008 -0.00001 0.00021
Na2 -0.00488 0.00510 -0.00328
Na3 0.00007 -0.00031 0.00013
Na4 -0.00009 0.00030 -0.00246
Na5 0.00005 0.00003 0.00020
Na6 0.00000 0.00017 0.00031
Na7 0.00485 0.00512 -0.00331
Na8 -0.00007 0.00005 0.00016
Cu1 0.00000 0.00025 0.00019
Cu2 0.01495 -0.01428 -0.00660
Cu3 0.00001 0.00012 -0.00006
Cu4 0.00006 -0.00037 0.00063
Cu5 0.00021 -0.00025 -0.00011
Cu6 0.00003 0.00003 0.00008
Cu7 -0.00007 0.00035 0.00083
Cu8 -0.01475 -0.01447 -0.00668
Ag1 -0.00004 -0.00042 -0.00018
Ag2 -0.00018 -0.00011 0.00041
Ag3 -0.00009 0.00036 0.00050
Ag4 -0.01103 0.01162 -0.01116
Ag5 0.00053 0.00028 0.00413
Ag6 0.00007 0.00037 -0.00012
Ag7 0.00008 -0.00190 0.00172
Ag8 0.00010 0.00011 0.00014
Au1 -0.00231 0.01788 0.13317
Au2 0.01757 -0.01708 -0.01887
Au3 -0.00028 0.00047 -0.00486
Au4 -0.00002 0.00064 0.00067
Au5 -0.01693 -0.01531 -0.01752
Au6 0.00024 0.00050 -0.00079
Au7 0.01177 0.01378 -0.01303
Au8 -0.00006 -0.00129 0.00092

Au2 moved by 0.01500 0.00004 0.00000; energy -240124.308603
O1 0.00031 -0.00020 -0.00033
O2 0.00095 0.00039 -0.00006
O3 -0.00001 -0.00024 0.00030
O4 0.00112 -0.00101 0.00174
O5 0.00005 -0.00010 -0.00003
O6 -0.00053 -0.00025 -0.00045
O7 0.00012 -0.00002 0.00010
O8 0.00076 -0.00057 -0.00039
O9 -0.00040 -0.00003 -0.00044
O10 -0.00119 0.00062 -0.00021
O11 0.00007 -0.00029 0.00026
O12 0.00033 0.00055 -0.00010
O13 0.00009 -0.00005 -0.00039
O14 0.00056 -0.00029 -0.00022
O15 -0.00012 -0.00001 -0.00009
O16 0.00066 0.00069 0.00113
Na1 -0.00006 0.00005 0.00013
Na2 -0.00004 0.00005 -0.00047
Na3 0.00005 -0.00030 0.00014
Na4 -0.00010 0.00018 0.00012
Na5 0.00003 0.00008 0.00019
Na6 -0.00001 0.00020 0.00008
Na7 0.00004 0.00010 -0.00053
Na8 -0.00005 0.00005 0.00020
Cu1 0.00004 0.00025 0.00023
Cu2 -0.00019 -0.00007 -0.00010
Cu3 0.00006 -0.00002 -0.00020
Cu4 0.00006 -0.00005 0.00013
Cu5 0.00017 -0.00026 -0.00010
Cu6 -0.00001 -0.00009 0.00008
Cu7 -0.00008 0.00012 0.00006
Cu8 0.00025 -0.00018 -0.00004
Ag1 -0.00088 0.00002 0.00018
Ag2 0.00437 -0.00941 0.01467
Ag3 -0.00025 0.00045 0.00011
Ag4 0.00089 -0.00077 0.00012
Ag5 0.00265 0.00616 0.01029
Ag6 0.00083 -0.00010 0.00007
Ag7 0.00450 0.00967 -0.01424
Ag8 -0.00051 -0.00015 0.00006
Au1 0.00299 -0.00828 -0.01677
Au2 -0.11561 0.00325 0.00489
Au3 0.00408 -0.00909 0.01073
Au4 0.00465 -0.01107 -0.01144
Au5 0.08279 0.00201 0.00114
Au6 0.00394 0.00992 -0.01105
Au7 -0.00035 -0.00134 0.00065
Au8 0.00297 0.00938 0.00986

Au2 moved by -0.01500 -0.00004 0.00000; energy -240124.308534
O1 -0.00045 -0.00026 -0.00015
O2 0.00093 0.00041 -0.00005
O3 -0.00013 -0.00019 0.00028
O4 -0.00097 0.00050 -0.00117
O5 0.00014 0.00012 -0.00020
O6 -0.00051 -0.00025 -0.00043
O7 0.00007 -0.00005 0.00009
O8 -0.00062 0.00119 0.00090
O9 0.00041 -0.00024 -0.00029
O10 -0.00118 0.00064 -0.00016
O11 0.00017 -0.00025 0.00024
O12 -0.00044 -0.00080 0.00040
O13 -0.00026 0.00002 -0.00015
O14 0.00053 -0.00029 -0.00021
O15 -0.00011 -0.00006 -0.00010
O16 -0.00057 -0.00003 -0.00059
Na1 -0.00007 0.00002 0.00013
Na2 0.00009 -0.00006 -0.00026
Na3 0.00005 -0.00030 0.00014
Na4 -0.00011 0.00021 0.00015
Na5 0.00003 0.00009 0.00006
Na6 -0.00001 0.00019 0.00010
Na7 -0.00015 0.00001 -0.00032
Na8 -0.00005 0.00006 0.00018
Cu1 0.00002 0.00024 0.00020
Cu2 -0.00033 0.00015 0.00005
Cu3 0.00001 0.00003 -0.00006
Cu4 0.00006 -0.00004 0.00004
Cu5 0.00019 -0.00026 -0.00012
Cu6 0.00008 -0.00009 -0.00013
Cu7 -0.00008 0.00012 0.00012
Cu8 0.00028 0.00004 0.00012
Ag1 0.00079 0.00012 -0.00019
Ag2 -0.00426 0.00909 -0.01419
Ag3 0.00023 -0.00032 -0.00008
Ag4 -0.00085 0.00047 -0.00013
Ag5 -0.00253 -0.00645 -0.01030
Ag6 -0.00071 0.00014 -0.00005
Ag7 -0.00469 -0.00981 0.01450
Ag8 0.00057 0.00014 -0.00016
Au1 -0.00297 0.00883 0.01725
Au2 0.11534 -0.00267 -0.00524
Au3 -0.00413 0.00939 -0.01071
Au4 -0.00446 0.01047 0.01103
Au5 -0.08267 -0.00152 -0.00125
Au6 -0.00380 -0.00960 0.01108
Au7 0.00012 0.00082 -0.00069
Au8 -0.00306 -0.00997 -0.00967

Au2 moved by 0.00637 0.01358 -0.00006; energy -240124.308844
O1 0.00009 -0.00004 -0.00020
O2 0.00097 0.00039 -0.00007
O3 -0.00005 -0.00018 0.00030
O4 -0.00073 -0.00003 -0.00046
O5 0.00009 -0.00024 -0.00030
O6 -0.00052 -0.00025 -0.00043
O7 0.00009 -0.00003 0.00015
O8 -0.00061 0.00023 0.00054
O9 -0.00018 0.00006 -0.00052
O10 -0.00121 0.00063 -0.00020
O11 0.00011 -0.00026 0.00024
O12 0.00036 0.00037 -0.00048
O13 -0.00002 -0.00007 -0.00019
O14 0.00054 -0.00029 -0.00020
O15 -0.00013 -0.00005 -0.00011
O16 0.00128 0.00069 0.00114
Na1 -0.00009 0.00004 0.00014
Na2 0.00001 -0.00003 -0.00039
Na3 0.00005 -0.00031 0.00016
Na4 -0.00013 0.00020 0.00015
Na5 0.00006 0.00008 0.00017
Na6 0.00001 0.00020 0.00009
Na7 -0.00003 0.00007 -0.00048
Na8 -0.00005 0.00005 0.00016
Cu1 0.00003 0.00025 0.00020
Cu2 -0.00029 0.00025 0.00000
Cu3 -0.00010 0.00002 -0.00016
Cu4 0.00004 -0.00005 0.00008
Cu5 0.00017 -0.00026 -0.00011
Cu6 0.00016 -0.00007 -0.00001
Cu7 -0.00005 0.00011 0.00005
Cu8 0.00030 0.00019 0.00005
Ag1 -0.00043 -0.00097 0.00025
Ag2 -0.00472 0.00261 -0.00720
Ag3 -0.00018 0.00033 0.00070
Ag4 0.00005 0.01079 -0.00127
Ag5 0.00696 0.00589 0.01445
Ag6 0.00050 -0.00025 -0.00001
Ag7 0.00803 0.01028 -0.01832
Ag8 -0.00018 -0.00013 -0.00035
Au1 -0.00509 0.00054 0.00783
Au2 -0.04616 -0.06874 0.00578
Au3 -0.00702 0.00101 -0.00570
Au4 -0.00693 0.00155 0.00540
Au5 0.03445 -0.00751 0.00004
Au6 0.01090 0.00939 -0.01537
Au7 0.00035 0.02424 0.00108
Au8 0.00925 0.00928 0.01337

Au2 moved by -0.00637 -0.01358 0.00006; energy -240124.308799
O1 -0.00024 -0.00039 -0.00030
O2 0.00091 0.00040 -0.00005
O3 -0.00008 -0.00025 0.00028
O4 0.00089 -0.00047 0.00107
O5 0.00011 0.00023 0.00006
O6 -0.00053 -0.00025 -0.00045
O7 0.00009 -0.00004 0.00003
O8 0.00075 0.00039 0.00001
O9 0.00020 -0.00031 -0.00026
O10 -0.00117 0.00064 -0.00018
O11 0.00013 -0.00028 0.00026
O12 -0.00047 -0.00058 0.00078
O13 -0.00015 0.00003 -0.00036
O14 0.00055 -0.00029 -0.00023
O15 -0.00011 -0.00002 -0.00009
O16 -0.00121 -0.00004 -0.00060
Na1 -0.00004 0.00004 0.00013
Na2 0.00003 0.00003 -0.00034
Na3 0.00005 -0.00029 0.00013
Na4 -0.00009 0.00019 0.00012
Na5 0.00000 0.00009 0.00009
Na6 -0.00003 0.00018 0.00008
Na7 -0.00008 0.00004 -0.00038
Na8 -0.00005 0.00005 0.00023
Cu1 0.00003 0.00024 0.00023
Cu2 -0.00022 -0.00018 -0.00005
Cu3 0.00016 -0.00001 -0.00010
Cu4 0.00009 -0.00004 0.00009
Cu5 0.00018 -0.00026 -0.00011
Cu6 -0.00008 -0.00012 -0.00004
Cu7 -0.00011 0.00013 0.00013
Cu8 0.00022 -0.00033 0.00002
Ag1 0.00035 0.00110 -0.00022
Ag2 0.00487 -0.00253 0.00724
Ag3 0.00016 -0.00019 -0.00064
Ag4 0.00009 -0.01187 0.00129
Ag5 -0.00656 -0.00617 -0.01414
Ag6 -0.00038 0.00029 0.00005
Ag7 -0.00866 -0.01051 0.01906
Ag8 0.00024 0.00013 0.00028
Au1 0.00505 -0.00044 -0.00788
Au2 0.04627 0.06868 -0.00592
Au3 0.00692 -0.00108 0.00603
Au4 0.00716 -0.00176 -0.00548
Au5 -0.03441 0.00798 -0.00016
Au6 -0.01037 -0.00904 0.01499
Au7 -0.00072 -0.02315 -0.00109
Au8 -0.00981 -0.00998 -0.01361

Au2 moved by 0.00000 0.00015 0.01500; energy -240124.308698
O1 -0.00002 0.00067 -0.00166
O2 0.00101 0.00031 -0.00016
O3 0.00006 -0.00027 0.00026
O4 -0.00132 0.00292 0.00252
O5 0.00003 -0.00108 -0.00025
O6 -0.00061 -0.00019 -0.00049
O7 0.00014 0.00014 0.00026
O8 0.00116 -0.00193 0.00204
O9 0.00000 0.00048 -0.00127
O10 -0.00125 0.00056 -0.00027
O11 0.00000 -0.00035 0.00025
O12 0.00034 0.00158 0.00100
O13 -0.00001 -0.00015 -0.00090
O14 0.00063 -0.00023 -0.00027
O15 -0.00019 0.00011 0.00007
O16 -0.00109 -0.00189 0.00201
Na1 -0.00012 0.00014 0.00036
Na2 -0.00001 0.00004 -0.00065
Na3 0.00005 -0.00031 0.00013
Na4 -0.00013 0.00025 0.00002
Na5 0.00009 0.00018 0.00035
Na6 0.00001 0.00024 0.00007
Na7 -0.00002 0.00008 -0.00046
Na8 -0.00005 0.00005 0.00020
Cu1 0.00003 0.00027 0.00033
Cu2 -0.00001 -0.00024 0.00002
Cu3 0.00016 -0.00033 0.00012
Cu4 0.00007 -0.00014 0.00009
Cu5 0.00018 -0.00024 -0.00005
Cu6 -0.00013 -0.00043 0.00024
Cu7 -0.00009 0.00004 0.00012
Cu8 0.00008 0.00003 0.00038
Ag1 0.00016 0.00023 0.00354
Ag2 0.01122 -0.01228 0.01587
Ag3 0.00005 0.00242 0.00018
Ag4 0.00008 0.00087 -0.00334
Ag5 0.00895 0.00761 0.01220
Ag6 -0.00011 0.00016 0.00131
Ag7 -0.01119 -0.01250 0.01517
Ag8 -0.00005 -0.00186 0.00008
Au1 -0.01105 0.01069 0.01880
Au2 0.00514 0.00318 -0.10032
Au3 0.00995 -0.01051 0.01142
Au4 -0.01065 0.01193 0.01224
Au5 -0.00103 -0.00023 -0.00823
Au6 -0.01064 -0.01107 0.01186
Au7 0.00044 -0.00011 -0.00664
Au8 0.00973 0.01117 0.01150

Au2 moved by 0.00000 -0.00015 -0.01500; energy -240124.308673
O1 -0.00012 -0.00110 0.00115
O2 0.00087 0.00049 0.00004
O3 -0.00019 -0.00016 0.00032
O4 0.00146 -0.00339 -0.00188
O5 0.00016 0.00109 0.00004
O6 -0.00044 -0.00031 -0.00039
O7 0.00004 -0.00021 -0.00007
O8 -0.00101 0.00253 -0.00148
O9 0.00002 -0.00073 0.00052
O10 -0.00112 0.00071 -0.00010
O11 0.00024 -0.00019 0.00025
O12 -0.00045 -0.00180 -0.00065
O13 -0.00017 0.00011 0.00038
O14 0.00046 -0.00035 -0.00016
O15 -0.00004 -0.00017 -0.00026
O16 0.00117 0.00253 -0.00140
Na1 -0.00001 -0.00006 -0.00009
Na2 0.00006 -0.00004 -0.00009
Na3 0.00005 -0.00029 0.00015
Na4 -0.00008 0.00014 0.00025
Na5 -0.00003 -0.00001 -0.00008
Na6 -0.00003 0.00015 0.00010
Na7 -0.00009 0.00003 -0.00040
Na8 -0.00005 0.00006 0.00019
Cu1 0.00003 0.00022 0.00011
Cu2 -0.00050 0.00031 -0.00006
Cu3 -0.00009 0.00034 -0.00037
Cu4 0.00005 0.00005 0.00009
Cu5 0.00017 -0.00028 -0.00017
Cu6 0.00020 0.00023 -0.00028
Cu7 -0.00007 0.00020 0.00006
Cu8 0.00045 -0.00017 -0.00029
Ag1 -0.00025 -0.00009 -0.00356
Ag2 -0.01052 0.01158 -0.01525
Ag3 -0.00007 -0.00232 -0.00011
Ag4 -0.00003 -0.00123 0.00335
Ag5 -0.00833 -0.00760 -0.01202
Ag6 0.00022 -0.00012 -0.00126
Ag7 0.01045 0.01198 -0.01480
Ag8 0.00010 0.00187 -0.00014
Au1 0.01028 -0.00967 -0.01802
Au2 -0.00503 -0.00256 0.09966
Au3 -0.01052 0.01107 -0.01163
Au4 0.01139 -0.01283 -0.01286
Au5 0.00103 0.00068 0.00819
Au6 0.01130 0.01166 -0.01205
Au7 -0.00066 -0.00033 0.00660
Au8 -0.01035 -0.01203 -0.01150

Au3 moved by 0.01500 0.00004 0.00000; energy -240124.308540
O1 0.00037 -0.00085 -0.00067
O2 0.00095 0.00041 -0.00006
O3 -0.00008 -0.00022 0.00029
O4 0.00043 -0.00045 -0.00004
O5 0.00045 -0.00040 -0.00015
O6 -0.00051 -0.00026 -0.00044
O7 0.00010 -0.00005 0.00007
O8 0.00017 0.00038 0.00020
O9 0.00036 0.00047 0.00004
O10 -0.00119 0.00063 -0.00019
O11 0.00012 -0.00025 0.00025
O12 -0.00024 -0.00019 0.00002
O13 0.00029 0.00048 -0.00005
O14 0.00053 -0.00029 -0.00021
O15 -0.00011 -0.00003 -0.00008
O16 0.00007 0.00043 0.00023
Na1 -0.00006 0.00004 0.00013
Na2 0.00004 -0.00003 -0.00033
Na3 0.00005 -0.00030 0.00014
Na4 -0.00010 0.00020 0.00015
Na5 0.00010 0.00009 0.00012
Na6 -0.00002 0.00019 0.00009
Na7 -0.00007 0.00004 -0.00043
Na8 -0.00005 0.00006 0.00019
Cu1 0.00004 0.00025 0.00025
Cu2 -0.00030 0.00011 0.00005
Cu3 -0.00019 -0.00002 -0.00016
Cu4 0.00007 -0.00004 0.00009
Cu5 0.00017 -0.00026 -0.00014
Cu6 0.00032 -0.00011 -0.00004
Cu7 -0.00009 0.00012 0.00008
Cu8 0.00030 -0.00001 0.00007
Ag1 0.00447 -0.00895 -0.01174
Ag2 -0.00060 0.00004 0.00004
Ag3 0.00370 -0.00675 0.01108
Ag4 0.00431 -0.00833 -0.01050
Ag5 0.00071 -0.00034 -0.00010
Ag6 0.00559 0.00937 0.01237
Ag7 -0.00018 0.00008 0.00001
Ag8 0.00383 0.00704 -0.01139
Au1 -0.00120 0.00008 0.00024
Au2 0.00409 -0.00955 0.01042
Au3 -0.11633 -0.00158 -0.00149
Au4 0.00051 0.00018 -0.00012
Au5 0.00363 0.00877 -0.00998
Au6 0.07885 -0.00004 -0.00041
Au7 0.00497 0.00983 0.01199
Au8 0.00167 0.00003 0.00013

Au3 moved by -0.01500 -0.00004 0.00000; energy -240124.308584
O1 -0.00050 0.00039 0.00019
O2 0.00093 0.00039 -0.00006
O3 -0.00006 -0.00021 0.00029
O4 -0.00028 -0.00004 0.00061
O5 -0.00027 0.00043 -0.00007
O6 -0.00054 -0.00024 -0.00044
O7 0.00009 -0.00002 0.00011
O8 -0.00002 0.00022 0.00035
O9 -0.00035 -0.00074 -0.00078
O10 -0.00119 0.00063 -0.00018
O11 0.00012 -0.00028 0.00025
O12 0.00012 -0.00003 0.00029
O13 -0.00045 -0.00051 -0.00048
O14 0.00056 -0.00029 -0.00022
O15 -0.00012 -0.00004 -0.00012
O16 0.00001 0.00021 0.00034
Na1 -0.00007 0.00003 0.00014
Na2 0.00001 0.00002 -0.00040
Na3 0.00005 -0.00029 0.00014
Na4 -0.00011 0.00020 0.00012
Na5 -0.00004 0.00008 0.00014
Na6 -0.00001 0.00019 0.00009
Na7 -0.00004 0.00006 -0.00043
Na8 -0.00005 0.00005 0.00019
Cu1 0.00003 0.00024 0.00019
Cu2 -0.00021 -0.00002 -0.00010
Cu3 0.00026 0.00004 -0.00010
Cu4 0.00006 -0.00005 0.00009
Cu5 0.00018 -0.00026 -0.00008
Cu6 -0.00024 -0.00007 -0.00002
Cu7 -0.00007 0.00012 0.00009
Cu8 0.00023 -0.00011 0.00002
Ag1 -0.00448 0.00874 0.01133
Ag2 0.00058 0.00000 -0.00004
Ag3 -0.00379 0.00715 -0.01141
Ag4 -0.00432 0.00825 0.01084
Ag5 -0.00068 -0.00020 -0.00029
Ag6 -0.00558 -0.00972 -0.01277
Ag7 0.00012 0.00015 -0.00023
Ag8 -0.00371 -0.00672 0.01094
Au1 0.00132 0.00007 -0.00032
Au2 -0.00412 0.00961 -0.01016
Au3 0.11645 0.00181 0.00193
Au4 -0.00043 -0.00051 0.00014
Au5 -0.00367 -0.00862 0.01023
Au6 -0.07891 0.00002 0.00086
Au7 -0.00512 -0.00989 -0.01161
Au8 -0.00172 -0.00025 0.00043

Au3 moved by 0.00637 0.01358 -0.00006; energy -240124.308785
O1 -0.00045 0.00015 -0.00022
O2 0.00096 0.00042 -0.00007
O3 -0.00007 -0.00021 0.00027
O4 0.00028 0.00022 0.00030
O5 -0.00029 0.00026 -0.00008
O6 -0.00053 -0.00025 -0.00042
O7 0.00009 -0.00005 0.00009
O8 0.00015 0.00016 0.00014
O9 0.00080 0.00080 -0.00026
O10 -0.00120 0.00062 -0.00018
O11 0.00012 -0.00025 0.00023
O12 -0.00019 0.00006 0.00033
O13 0.00064 0.00060 -0.00004
O14 0.00055 -0.00027 -0.00022
O15 -0.00011 -0.00004 -0.00009
O16 0.00005 -0.00001 0.00055
Na1 -0.00006 0.00012 0.00020
Na2 0.00000 0.00002 -0.00037
Na3 0.00004 -0.00030 0.00014
Na4 -0.00011 0.00020 0.00014
Na5 0.00006 0.00017 0.00010
Na6 -0.00001 0.00020 0.00010
Na7 -0.00003 0.00008 -0.00047
Na8 -0.00004 0.00006 0.00018
Cu1 0.00002 0.00025 0.00021
Cu2 -0.00042 0.00000 -0.00001
Cu3 -0.00011 -0.00026 -0.00010
Cu4 0.00006 -0.00005 0.00012
Cu5 0.00019 -0.00026 -0.00012
Cu6 0.00019 -0.00019 0.00000
Cu7 -0.00008 0.00011 0.00008
Cu8 0.00042 -0.00010 0.00006
Ag1 -0.00587 0.00230 0.00698
Ag2 -0.00027 0.00011 0.00032
Ag3 -0.00489 0.00097 -0.00595
Ag4 -0.00566 0.00043 0.00549
Ag5 0.00032 -0.00027 -0.00050
Ag6 0.01020 0.01025 0.01775
Ag7 -0.00019 0.00042 -0.00059
Ag8 0.00830 0.00736 -0.01605
Au1 -0.00057 -0.00144 -0.00037
Au2 -0.00665 0.00112 -0.00549
Au3 -0.05070 -0.07055 -0.00597
Au4 -0.00040 0.02412 -0.00048
Au5 0.00966 0.00887 -0.01376
Au6 0.03432 -0.00694 0.00035
Au7 0.01071 0.00862 0.01657
Au8 0.00073 0.01235 0.00111

Au3 moved by -0.00637 -0.01358 0.00006; energy -240124.308809
O1 0.00031 -0.00060 -0.00027
O2 0.00092 0.00038 -0.00005
O3 -0.00007 -0.00023 0.00031
O4 -0.00013 -0.00070 0.00027
O5 0.00049 -0.00025 -0.00015
O6 -0.00052 -0.00025 -0.00046
O7 0.00009 -0.00002 0.00009
O8 0.00000 0.00043 0.00041
O9 -0.00080 -0.00108 -0.00050
O10 -0.00118 0.00065 -0.00019
O11 0.00012 -0.00029 0.00027
O12 0.00007 -0.00026 0.00000
O13 -0.00080 -0.00062 -0.00049
O14 0.00055 -0.00031 -0.00021
O15 -0.00012 -0.00003 -0.00010
O16 0.00003 0.00064 0.00003
Na1 -0.00007 -0.00004 0.00007
Na2 0.00005 -0.00003 -0.00037
Na3 0.00006 -0.00030 0.00014
Na4 -0.00011 0.00019 0.00012
Na5 0.00000 0.00000 0.00015
Na6 -0.00001 0.00019 0.00008
Na7 -0.00008 0.00003 -0.00039
Na8 -0.00006 0.00005 0.00020
Cu1 0.00004 0.00024 0.00022
Cu2 -0.00010 0.00008 -0.00005
Cu3 0.00017 0.00028 -0.00016
Cu4 0.00006 -0.00005 0.00006
Cu5 0.00017 -0.00026 -0.00009
Cu6 -0.00011 0.00000 -0.00005
Cu7 -0.00008 0.00013 0.00009
Cu8 0.00011 -0.00003 0.00002
Ag1 0.00593 -0.00211 -0.00707
Ag2 0.00026 -0.00006 -0.00035
Ag3 0.00476 -0.00090 0.00596
Ag4 0.00566 -0.00084 -0.00546
Ag5 -0.00029 -0.00028 0.00010
Ag6 -0.01068 -0.01072 -0.01872
Ag7 0.00014 -0.00018 0.00035
Ag8 -0.00782 -0.00701 0.01519
Au1 0.00070 0.00159 0.00026
Au2 0.00668 -0.00069 0.00545
Au3 0.05086 0.06994 0.00655
Au4 0.00030 -0.02280 0.00051
Au5 -0.01010 -0.00879 0.01444
Au6 -0.03431 0.00696 0.00011
Au7 -0.01045 -0.00869 -0.01578
Au8 -0.00071 -0.01337 -0.00055

Au3 moved by 0.00000 0.00015 0.01500; energy -240124.308751
O1 -0.00071 -0.00023 0.00157
O2 0.00089 0.00041 -0.00010
O3 -0.00012 -0.00015 0.00029
O4 -0.00004 -0.00129 -0.00139
O5 0.00081 -0.00015 0.00114
O6 -0.00047 -0.00031 -0.00037
O7 0.00010 -0.00010 0.00007
O8 0.00000 0.00015 -0.00023
O9 0.00076 -0.00007 0.00156
O10 -0.00114 0.00069 -0.00014
O11 0.00017 -0.00020 0.00025
O12 0.00000 -0.00060 0.00004
O13 -0.00083 -0.00015 0.00095
O14 0.00050 -0.00036 -0.00014
O15 -0.00012 -0.00012 -0.00012
O16 0.00018 0.00133 0.00062
Na1 -0.00007 0.00009 0.00048
Na2 0.00014 -0.00016 -0.00026
Na3 0.00007 -0.00031 0.00007
Na4 -0.00011 0.00019 0.00027
Na5 0.00003 0.00003 0.00050
Na6 -0.00001 0.00019 0.00008
Na7 -0.00017 -0.00010 -0.00031
Na8 -0.00007 0.00004 0.00013
Cu1 0.00001 0.00027 0.00013
Cu2 -0.00060 0.00052 0.00009
Cu3 0.00004 0.00014 0.00069
Cu4 0.00006 -0.00003 0.00006
Cu5 0.00020 -0.00024 -0.00019
Cu6 0.00002 0.00007 0.00074
Cu7 -0.00008 0.00013 0.00001
Cu8 0.00063 0.00042 0.00014
Ag1 -0.00914 0.01038 0.01152
Ag2 0.00018 0.00200 -0.00004
Ag3 0.00791 -0.00794 0.01200
Ag4 -0.01081 0.01114 0.01270
Ag5 -0.00008 -0.00034 0.00083
Ag6 0.00996 0.01129 0.01271
Ag7 -0.00050 -0.00215 -0.00033
Ag8 -0.00764 -0.00793 0.01174
Au1 0.00008 -0.00006 0.00504
Au2 0.01093 -0.01154 0.01177
Au3 -0.00174 -0.00722 -0.09364
Au4 -0.00033 0.00141 -0.00618
Au5 -0.01043 -0.01024 0.01151
Au6 0.00078 0.00039 -0.00538
Au7 0.01054 0.01249 0.01366
Au8 0.00018 -0.00176 -0.00453

Au3 moved by 0.00000 -0.00015 -0.01500; energy -240124.308713
O1 0.00057 -0.00022 -0.00207
O2 0.00099 0.00039 -0.00001
O3 -0.00002 -0.00028 0.00029
O4 0.00019 0.00077 0.00193
O5 -0.00062 0.00017 -0.00139
O6 -0.00057 -0.00019 -0.00051
O7 0.00009 0.00003 0.00011
O8 0.00015 0.00048 0.00073
O9 -0.00075 -0.00020 -0.00233
O10 -0.00123 0.00058 -0.00024
O11 0.00007 -0.00034 0.00025
O12 -0.00011 0.00036 0.00026
O13 0.00066 0.00012 -0.00151
O14 0.00059 -0.00022 -0.00029
O15 -0.00011 0.00005 -0.00008
O16 -0.00009 -0.00065 -0.00009
Na1 -0.00006 -0.00002 -0.00022
Na2 -0.00009 0.00016 -0.00048
Na3 0.00003 -0.00029 0.00021
Na4 -0.00011 0.00021 0.00000
Na5 0.00002 0.00014 -0.00024
Na6 -0.00001 0.00020 0.00010
Na7 0.00006 0.00021 -0.00055
Na8 -0.00003 0.00007 0.00026
Cu1 0.00005 0.00023 0.00031
Cu2 0.00008 -0.00044 -0.00014
Cu3 0.00002 -0.00012 -0.00096
Cu4 0.00006 -0.00006 0.00012
Cu5 0.00016 -0.00028 -0.00002
Cu6 0.00006 -0.00025 -0.00081
Cu7 -0.00008 0.00011 0.00017
Cu8 -0.00010 -0.00056 -0.00007
Ag1 0.00962 -0.01089 -0.01201
Ag2 -0.00020 -0.00194 0.00004
Ag3 -0.00849 0.00865 -0.01250
Ag4 0.01029 -0.01091 -0.01210
Ag5 0.00012 -0.00020 -0.00121
Ag6 -0.01044 -0.01196 -0.01319
Ag7 0.00044 0.00235 0.00011
Ag8 0.00824 0.00854 -0.01235
Au1 0.00004 0.00023 -0.00504
Au2 -0.01040 0.01130 -0.01129
Au3 0.00169 0.00738 0.09384
Au4 0.00041 -0.00165 0.00616
Au5 0.00987 0.01011 -0.01106
Au6 -0.00074 -0.00041 0.00579
Au7 -0.01009 -0.01221 -0.01300
Au8 -0.00026 0.00145 0.00508

Au4 moved by 0.01500 0.00004 0.00000; energy -240124.308530
O1 0.00049 -0.00079 -0.00121
O2 0.00094 0.00041 -0.00005
O3 -0.00007 -0.00022 0.00027
O4 0.00044 -0.00014 0.00010
O5 0.00054 0.00050 -0.00055
O6 -0.00047 -0.00026 -0.00044
O7 0.00010 -0.00004 0.00007
O8 0.00045 0.00029 0.00012
O9 0.00067 0.00067 0.00028
O10 -0.00117 0.00064 -0.00019
O11 0.00013 -0.00027 0.00024
O12 -0.00012 -0.00006 0.00033
O13 0.00030 -0.00060 0.00030
O14 0.00051 -0.00030 -0.00021
O15 -0.00011 -0.00002 -0.00008
O16 -0.00039 0.00037 0.00008
Na1 -0.00011 0.00006 0.00015
Na2 0.00005 0.00002 -0.00038
Na3 0.00005 -0.00029 0.00014
Na4 -0.00010 0.00020 0.00015
Na5 0.00011 0.00011 0.00014
Na6 -0.00002 0.00020 0.00007
Na7 -0.00008 0.00007 -0.00040
Na8 -0.00005 0.00005 0.00017
Cu1 0.00003 0.00025 0.00026
Cu2 -0.00030 -0.00001 0.00013
Cu3 0.00004 -0.00006 -0.00016
Cu4 0.00007 -0.00004 0.00010
Cu5 0.00018 -0.00026 -0.00015
Cu6 0.00005 -0.00016 -0.00004
Cu7 -0.00010 0.00011 0.00010
Cu8 0.00029 -0.00016 0.00004
Ag1 0.00502 -0.00920 0.01504
Ag2 -0.00072 0.00016 0.00012
Ag3 0.00293 0.00597 0.01090
Ag4 0.00395 0.00825 -0.01015
Ag5 -0.00004 -0.00031 -0.00027
Ag6 0.00459 0.00899 -0.01446
Ag7 0.00074 0.00026 -0.00005
Ag8 0.00308 -0.00629 -0.01146
Au1 -0.00142 -0.00027 0.00004
Au2 0.00445 -0.00961 -0.01076
Au3 0.00047 -0.00049 -0.00016
Au4 -0.11680 0.00125 -0.00081
Au5 0.00411 0.01089 0.01130
Au6 0.00172 -0.00023 -0.00007
Au7 0.00477 -0.01054 0.01191
Au8 0.08077 0.00091 -0.00052

Au4 moved by -0.01500 -0.00004 0.00000; energy -240124.308585
O1 -0.00063 0.00034 0.00074
O2 0.00094 0.00039 -0.00006
O3 -0.00006 -0.00021 0.00030
O4 -0.00030 -0.00037 0.00049
O5 -0.00034 -0.00048 0.00033
O6 -0.00057 -0.00024 -0.00044
O7 0.00009 -0.00003 0.00011
O8 -0.00030 0.00033 0.00040
O9 -0.00065 -0.00093 -0.00102
O10 -0.00120 0.00063 -0.00018
O11 0.00011 -0.00027 0.00025
O12 0.00001 -0.00017 -0.00003
O13 -0.00047 0.00056 -0.00083
O14 0.00058 -0.00028 -0.00022
O15 -0.00012 -0.00005 -0.00011
O16 0.00048 0.00030 0.00046
Na1 -0.00001 0.00001 0.00012
Na2 -0.00001 -0.00003 -0.00035
Na3 0.00005 -0.00030 0.00014
Na4 -0.00011 0.00020 0.00012
Na5 -0.00006 0.00006 0.00012
Na6 -0.00001 0.00019 0.00010
Na7 -0.00003 0.00004 -0.00045
Na8 -0.00005 0.00006 0.00021
Cu1 0.00003 0.00024 0.00017
Cu2 -0.00022 0.00009 -0.00019
Cu3 0.00003 0.00007 -0.00011
Cu4 0.00006 -0.00005 0.00007
Cu5 0.00018 -0.00026 -0.00007
Cu6 0.00003 -0.00003 -0.00002
Cu7 -0.00006 0.00013 0.00007
Cu8 0.00024 0.00002 0.00005
Ag1 -0.00524 0.00971 -0.01555
Ag2 0.00071 -0.00010 -0.00013
Ag3 -0.00301 -0.00613 -0.01121
Ag4 -0.00396 -0.00886 0.01048
Ag5 0.00009 -0.00025 -0.00008
Ag6 -0.00437 -0.00860 0.01402
Ag7 -0.00081 -0.00005 -0.00018
Ag8 -0.00296 0.00603 0.01101
Au1 0.00154 0.00046 -0.00008
Au2 -0.00465 0.01032 0.01101
Au3 -0.00047 0.00059 0.00056
Au4 0.11700 -0.00179 0.00098
Au5 -0.00400 -0.01010 -0.01103
Au6 -0.00165 0.00018 0.00051
Au7 -0.00493 0.00983 -0.01155
Au8 -0.08093 -0.00122 0.00107

Au4 moved by 0.00637 0.01358 -0.00006; energy -240124.308792
O1 -0.00086 -0.00031 -0.00002
O2 0.00093 0.00039 -0.00006
O3 -0.00005 -0.00023 0.00031
O4 0.00017 -0.00046 0.00041
O5 0.00079 0.00058 -0.00076
O6 -0.00050 -0.00023 -0.00042
O7 0.00009 -0.00003 0.00006
O8 0.00016 0.00073 -0.00003
O9 0.00128 0.00045 0.00052
O10 -0.00118 0.00065 -0.00015
O11 0.00010 -0.00029 0.00027
O12 -0.00003 -0.00044 -0.00012
O13 -0.00047 0.00007 -0.00046
O14 0.00052 -0.00029 -0.00022
O15 -0.00011 -0.00002 -0.00010
O16 -0.00009 0.00059 0.00008
Na1 -0.00008 0.00000 0.00013
Na2 -0.00002 0.00001 -0.00031
Na3 0.00006 -0.00029 0.00015
Na4 -0.00010 0.00019 0.00008
Na5 0.00006 0.00007 0.00008
Na6 -0.00001 0.00019 0.00010
Na7 0.00000 0.00008 -0.00036
Na8 -0.00006 0.00005 0.00019
Cu1 0.00002 0.00024 0.00020
Cu2 -0.00015 0.00002 0.00006
Cu3 0.00002 0.00028 -0.00018
Cu4 0.00007 -0.00004 0.00009
Cu5 0.00020 -0.00026 -0.00015
Cu6 0.00006 0.00013 0.00002
Cu7 -0.00009 0.00013 0.00009
Cu8 0.00015 -0.00012 0.00006
Ag1 -0.00530 0.00221 -0.00780
Ag2 -0.00027 -0.00098 0.00037
Ag3 0.00631 0.00582 0.01452
Ag4 0.00918 0.00827 -0.01415
Ag5 0.00001 0.00001 0.00051
Ag6 0.00917 0.00948 -0.01997
Ag7 0.00038 -0.00023 0.00018
Ag8 -0.00399 0.00111 0.00550
Au1 -0.00065 -0.00016 -0.00070
Au2 -0.00787 0.00216 0.00642
Au3 0.00052 0.02231 0.00120
Au4 -0.04818 -0.07013 0.00685
Au5 0.01144 0.01086 0.01561
Au6 0.00051 0.01439 -0.00142
Au7 -0.00652 0.00055 -0.00635
Au8 0.03435 -0.00751 -0.00036

Au4 moved by -0.00637 -0.01358 0.00006; energy -240124.308819
O1 0.00074 -0.00014 -0.00049
O2 0.00095 0.00040 -0.00005
O3 -0.00009 -0.00020 0.00027
O4 -0.00002 -0.00003 0.00018
O5 -0.00060 -0.00057 0.00055
O6 -0.00055 -0.00027 -0.00045
O7 0.00010 -0.00004 0.00012
O8 -0.00001 -0.00013 0.00057
O9 -0.00126 -0.00071 -0.00127
O10 -0.00119 0.00062 -0.00022
O11 0.00013 -0.00025 0.00023
O12 -0.00009 0.00023 0.00045
O13 0.00028 -0.00011 -0.00009
O14 0.00057 -0.00029 -0.00021
O15 -0.00013 -0.00005 -0.00010
O16 0.00017 0.00005 0.00049
Na1 -0.00004 0.00007 0.00013
Na2 0.00007 -0.00002 -0.00042
Na3 0.00003 -0.00030 0.00012
Na4 -0.00011 0.00020 0.00019
Na5 0.00000 0.00010 0.00018
Na6 -0.00001 0.00020 0.00008
Na7 -0.00011 0.00003 -0.00050
Na8 -0.00004 0.00005 0.00019
Cu1 0.00005 0.00025 0.00023
Cu2 -0.00037 0.00006 -0.00012
Cu3 0.00005 -0.00027 -0.00008
Cu4 0.00006 -0.00005 0.00008
Cu5 0.00016 -0.00026 -0.00006
Cu6 0.00001 -0.00032 -0.00007
Cu7 -0.00007 0.00011 0.00009
Cu8 0.00038 -0.00002 0.00002
Ag1 0.00506 -0.00211 0.00775
Ag2 0.00025 0.00104 -0.00042
Ag3 -0.00671 -0.00598 -0.01518
Ag4 -0.00954 -0.00895 0.01488
Ag5 0.00003 -0.00057 -0.00090
Ag6 -0.00850 -0.00902 0.01902
Ag7 -0.00044 0.00045 -0.00042
Ag8 0.00415 -0.00108 -0.00561
Au1 0.00077 0.00035 0.00063
Au2 0.00766 -0.00184 -0.00647
Au3 -0.00038 -0.02387 -0.00086
Au4 0.04800 0.07035 -0.00669
Au5 -0.01086 -0.00994 -0.01486
Au6 -0.00056 -0.01356 0.00182
Au7 0.00640 -0.00088 0.00637
Au8 -0.03444 0.00724 0.00094

Au4 moved by 0.00000 0.00015 0.01500; energy -240124.308720
O1 0.00090 -0.00236 0.00124
O2 0.00083 0.00059 0.00019
O3 -0.00009 -0.00022 0.00029
O4 0.00013 0.00000 -0.00007
O5 0.00085 0.00193 0.00126
O6 -0.00039 -0.00036 -0.00041
O7 0.00007 -0.00003 0.00008
O8 0.00002 0.00134 -0.00127
O9 -0.00099 -0.00227 0.00094
O10 -0.00107 0.00085 0.00002
O11 0.00014 -0.00028 0.00026
O12 0.00003 -0.00126 -0.00010
O13 -0.00080 0.00188 0.00122
O14 0.00041 -0.00042 -0.00017
O15 -0.00008 -0.00004 -0.00010
O16 0.00015 0.00105 -0.00061
Na1 -0.00005 0.00010 -0.00036
Na2 -0.00005 0.00012 -0.00018
Na3 0.00006 -0.00025 0.00002
Na4 -0.00010 0.00021 0.00004
Na5 0.00002 0.00012 0.00000
Na6 -0.00002 0.00019 0.00003
Na7 0.00003 0.00017 -0.00026
Na8 -0.00006 0.00010 0.00006
Cu1 0.00004 0.00016 0.00017
Cu2 -0.00040 -0.00035 0.00024
Cu3 0.00000 -0.00002 0.00015
Cu4 0.00007 -0.00004 0.00015
Cu5 0.00016 -0.00036 -0.00012
Cu6 0.00009 -0.00044 -0.00012
Cu7 -0.00009 0.00013 0.00011
Cu8 0.00037 -0.00045 0.00026
Ag1 0.01089 -0.01128 0.01639
Ag2 -0.00011 -0.00010 0.00336
Ag3 0.00728 0.00705 0.01212
Ag4 -0.01004 -0.01090 0.01193
Ag5 -0.00006 0.00169 0.00000
Ag6 -0.00989 -0.01023 0.01474
Ag7 -0.00001 0.00020 0.00125
Ag8 -0.00764 0.00746 0.01234
Au1 -0.00039 -0.00328 -0.00067
Au2 -0.01173 0.01194 0.01282
Au3 -0.00013 -0.00026 -0.00597
Au4 -0.00088 0.00635 -0.09586
Au5 0.01154 0.01256 0.01301
Au6 0.00028 0.00141 -0.00432
Au7 0.00999 -0.01222 0.01249
Au8 0.00069 -0.00023 -0.00657

Au4 moved by 0.00000 -0.00015 -0.01500; energy -240124.308712
O1 -0.00104 0.00193 -0.00176
O2 0.00106 0.00021 -0.00031
O3 -0.00004 -0.00021 0.00028
O4 0.00002 -0.00051 0.00061
O5 -0.00065 -0.00193 -0.00152
O6 -0.00066 -0.00014 -0.00047
O7 0.00012 -0.00004 0.00010
O8 0.00013 -0.00073 0.00180
O9 0.00101 0.00201 -0.00172
O10 -0.00130 0.00041 -0.00039
O11 0.00010 -0.00026 0.00023
O12 -0.00014 0.00102 0.00040
O13 0.00063 -0.00193 -0.00178
O14 0.00068 -0.00016 -0.00027
O15 -0.00015 -0.00003 -0.00009
O16 -0.00007 -0.00039 0.00116
Na1 -0.00007 -0.00003 0.00064
Na2 0.00010 -0.00013 -0.00056
Na3 0.00003 -0.00035 0.00026
Na4 -0.00011 0.00019 0.00023
Na5 0.00004 0.00005 0.00027
Na6 -0.00001 0.00020 0.00015
Na7 -0.00014 -0.00007 -0.00060
Na8 -0.00003 0.00000 0.00032
Cu1 0.00002 0.00033 0.00027
Cu2 -0.00011 0.00043 -0.00030
Cu3 0.00006 0.00003 -0.00041
Cu4 0.00006 -0.00005 0.00002
Cu5 0.00019 -0.00016 -0.00009
Cu6 -0.00002 0.00026 0.00007
Cu7 -0.00007 0.00011 0.00007
Cu8 0.00016 0.00032 -0.00018
Ag1 -0.01172 0.01218 -0.01710
Ag2 0.00009 0.00015 -0.00335
Ag3 -0.00787 -0.00753 -0.01266
Ag4 0.00956 0.01001 -0.01137
Ag5 0.00010 -0.00224 -0.00038
Ag6 0.01068 0.01097 -0.01532
Ag7 -0.00004 0.00002 -0.00147
Ag8 0.00829 -0.00803 -0.01303
Au1 0.00050 0.00344 0.00063
Au2 0.01101 -0.01091 -0.01229
Au3 0.00012 0.00027 0.00633
Au4 0.00093 -0.00705 0.09614
Au5 -0.01090 -0.01145 -0.01247
Au6 -0.00023 -0.00139 0.00474
Au7 -0.00959 0.01119 -0.01187
Au8 -0.00073 -0.00003 0.00706

Au5 moved by 0.01500 0.00004 0.00000; energy -240124.308583
O1 -0.00049 -0.00026 -0.00021
O2 0.00092 0.00041 -0.00005
O3 -0.00012 -0.00020 0.00028
O4 0.00130 0.00046 -0.00117
O5 0.00025 0.00007 -0.00012
O6 -0.00051 -0.00026 -0.00043
O7 0.00008 -0.00006 0.00009
O8 0.00069 0.00122 0.00070
O9 0.00034 -0.00032 -0.00013
O10 -0.00117 0.00065 -0.00015
O11 0.00018 -0.00025 0.00024
O12 0.00035 -0.00086 0.00044
O13 -0.00008 0.00015 -0.00018
O14 0.00053 -0.00030 -0.00021
O15 -0.00009 -0.00006 -0.00011
O16 0.00060 -0.00008 -0.00062
Na1 -0.00009 0.00002 0.00011
Na2 0.00011 -0.00003 -0.00026
Na3 0.00005 -0.00030 0.00014
Na4 -0.00010 0.00021 0.00015
Na5 0.00006 0.00008 0.00004
Na6 -0.00001 0.00018 0.00009
Na7 -0.00011 0.00002 -0.00033
Na8 -0.00005 0.00006 0.00018
Cu1 0.00002 0.00024 0.00021
Cu2 -0.00027 0.00012 0.00004
Cu3 0.00008 0.00004 -0.00010
Cu4 0.00006 -0.00004 0.00005
Cu5 0.00019 -0.00026 -0.00013
Cu6 -0.00001 -0.00008 -0.00019
Cu7 -0.00008 0.00012 0.00012
Cu8 0.00031 0.00001 0.00015
Ag1 0.00076 0.00011 -0.00021
Ag2 0.00463 0.00898 -0.01401
Ag3 -0.00057 0.00017 -0.00007
Ag4 -0.00051 0.00050 -0.00030
Ag5 0.00231 -0.00652 -0.01033
Ag6 -0.00074 0.00007 -0.00021
Ag7 0.00498 -0.01007 0.01522
Ag8 -0.00024 -0.00037 -0.00027
Au1 0.00238 0.00852 0.01670
Au2 0.08262 -0.00062 -0.00109
Au3 0.00368 0.00933 -0.01025
Au4 0.00405 0.01020 0.01095
Au5 -0.11512 -0.00183 -0.00531
Au6 0.00398 -0.00971 0.01095
Au7 0.00113 0.00060 -0.00022
Au8 0.00365 -0.01009 -0.01021

Au5 moved by -0.01500 -0.00004 0.00000; energy -240124.308556
O1 0.00034 -0.00020 -0.00026
O2 0.00096 0.00039 -0.00006
O3 -0.00002 -0.00023 0.00030
O4 -0.00116 -0.00097 0.00173
O5 -0.00006 -0.00005 -0.00011
O6 -0.00054 -0.00024 -0.00045
O7 0.00010 -0.00001 0.00009
O8 -0.00054 -0.00059 -0.00019
O9 -0.00033 0.00005 -0.00063
O10 -0.00120 0.00062 -0.00022
O11 0.00005 -0.00029 0.00026
O12 -0.00046 0.00061 -0.00014
O13 -0.00009 -0.00018 -0.00036
O14 0.00056 -0.00028 -0.00022
O15 -0.00014 -0.00001 -0.00008
O16 -0.00051 0.00074 0.00116
Na1 -0.00004 0.00005 0.00016
Na2 -0.00006 0.00003 -0.00047
Na3 0.00005 -0.00030 0.00014
Na4 -0.00011 0.00019 0.00012
Na5 0.00000 0.00009 0.00022
Na6 -0.00001 0.00020 0.00008
Na7 0.00000 0.00009 -0.00053
Na8 -0.00005 0.00005 0.00020
Cu1 0.00004 0.00025 0.00022
Cu2 -0.00025 -0.00005 -0.00009
Cu3 -0.00003 -0.00003 -0.00017
Cu4 0.00007 -0.00005 0.00012
Cu5 0.00017 -0.00026 -0.00009
Cu6 0.00009 -0.00010 0.00014
Cu7 -0.00008 0.00012 0.00006
Cu8 0.00022 -0.00014 -0.00007
Ag1 -0.00084 0.00003 0.00020
Ag2 -0.00476 -0.00930 0.01448
Ag3 0.00055 -0.00009 0.00009
Ag4 0.00055 -0.00094 0.00029
Ag5 -0.00235 0.00623 0.01033
Ag6 0.00085 -0.00004 0.00024
Ag7 -0.00493 0.00993 -0.01495
Ag8 0.00027 0.00041 0.00017
Au1 -0.00216 -0.00798 -0.01622
Au2 -0.08285 0.00097 0.00096
Au3 -0.00361 -0.00903 0.01028
Au4 -0.00406 -0.01079 -0.01135
Au5 0.11530 0.00249 0.00496
Au6 -0.00399 0.01002 -0.01091
Au7 -0.00135 -0.00091 0.00016
Au8 -0.00365 0.00950 0.01042

Au5 moved by 0.00637 0.01358 -0.00006; energy -240124.308802
O1 -0.00024 -0.00007 -0.00027
O2 0.00092 0.00039 -0.00006
O3 -0.00010 -0.00019 0.00028
O4 0.00220 0.00053 -0.00164
O5 0.00015 -0.00014 -0.00013
O6 -0.00054 -0.00025 -0.00043
O7 0.00009 -0.00008 0.00006
O8 0.00118 0.00084 0.00108
O9 0.00014 0.00001 -0.00033
O10 -0.00117 0.00063 -0.00018
O11 0.00016 -0.00021 0.00025
O12 -0.00030 -0.00014 -0.00015
O13 -0.00006 -0.00014 -0.00055
O14 0.00056 -0.00028 -0.00021
O15 -0.00009 -0.00005 -0.00007
O16 -0.00067 0.00035 0.00061
Na1 -0.00004 0.00002 0.00015
Na2 0.00006 -0.00002 -0.00037
Na3 0.00005 -0.00030 0.00012
Na4 -0.00008 0.00020 0.00016
Na5 0.00001 0.00008 0.00013
Na6 -0.00003 0.00019 0.00010
Na7 -0.00009 -0.00002 -0.00041
Na8 -0.00005 0.00005 0.00022
Cu1 0.00003 0.00025 0.00021
Cu2 -0.00029 0.00041 0.00000
Cu3 0.00016 0.00007 -0.00009
Cu4 0.00008 -0.00004 0.00006
Cu5 0.00018 -0.00026 -0.00012
Cu6 -0.00009 -0.00004 -0.00007
Cu7 -0.00010 0.00012 0.00007
Cu8 0.00035 0.00023 0.00011
Ag1 0.00032 -0.00017 0.00014
Ag2 0.00907 0.00974 -0.01943
Ag3 -0.00030 0.00023 -0.00032
Ag4 -0.00085 0.02141 0.00047
Ag5 -0.00407 0.00089 0.00476
Ag6 -0.00024 -0.00082 0.00008
Ag7 -0.00545 0.00190 -0.00770
Ag8 -0.00010 -0.00034 0.00059
Au1 0.00574 0.00827 0.02101
Au2 0.03668 -0.00865 -0.00080
Au3 0.00967 0.00921 -0.01384
Au4 0.01091 0.01005 0.01504
Au5 -0.05061 -0.06988 0.00240
Au6 -0.00682 0.00105 -0.00518
Au7 0.00108 0.01392 -0.00207
Au8 -0.00744 0.00104 0.00628

Au5 moved by -0.00637 -0.01358 0.00006; energy -240124.308793
O1 0.00009 -0.00037 -0.00024
O2 0.00096 0.00041 -0.00005
O3 -0.00004 -0.00024 0.00030
O4 -0.00204 -0.00103 0.00218
O5 0.00005 0.00014 -0.00011
O6 -0.00051 -0.00025 -0.00045
O7 0.00010 0.00001 0.00012
O8 -0.00104 -0.00024 -0.00057
O9 -0.00013 -0.00026 -0.00044
O10 -0.00120 0.00064 -0.00020
O11 0.00007 -0.00033 0.00025
O12 0.00019 -0.00009 0.00048
O13 -0.00011 0.00009 0.00000
O14 0.00054 -0.00029 -0.00022
O15 -0.00014 -0.00002 -0.00013
O16 0.00074 0.00031 -0.00003
Na1 -0.00008 0.00005 0.00012
Na2 -0.00001 0.00001 -0.00037
Na3 0.00005 -0.00030 0.00016
Na4 -0.00014 0.00019 0.00011
Na5 0.00005 0.00009 0.00014
Na6 0.00001 0.00019 0.00008
Na7 -0.00002 0.00013 -0.00045
Na8 -0.00005 0.00006 0.00017
Cu1 0.00003 0.00025 0.00023
Cu2 -0.00023 -0.00033 -0.00005
Cu3 -0.00009 -0.00005 -0.00017
Cu4 0.00005 -0.00005 0.00012
Cu5 0.00017 -0.00027 -0.00010
Cu6 0.00017 -0.00015 0.00002
Cu7 -0.00006 0.00012 0.00011
Cu8 0.00018 -0.00037 -0.00003
Ag1 -0.00040 0.00030 -0.00015
Ag2 -0.00967 -0.01014 0.02041
Ag3 0.00029 -0.00014 0.00038
Ag4 0.00078 -0.02045 -0.00045
Ag5 0.00400 -0.00147 -0.00511
Ag6 0.00036 0.00085 -0.00001
Ag7 0.00556 -0.00164 0.00752
Ag8 0.00013 0.00038 -0.00066
Au1 -0.00509 -0.00771 -0.02007
Au2 -0.03679 0.00902 0.00067
Au3 -0.00921 -0.00886 0.01347
Au4 -0.01140 -0.01075 -0.01592
Au5 0.05076 0.07004 -0.00285
Au6 0.00676 -0.00113 0.00556
Au7 -0.00120 -0.01513 0.00206
Au8 0.00751 -0.00124 -0.00578

Au5 moved by 0.00000 0.00015 0.01500; energy -240124.308667
O1 0.00006 0.00043 -0.00099
O2 0.00102 0.00032 -0.00015
O3 0.00005 -0.00031 0.00028
O4 0.00197 0.00298 0.00241
O5 0.00007 -0.00011 -0.00055
O6 -0.00062 -0.00020 -0.00048
O7 0.00017 0.00011 0.00025
O8 -0.00076 -0.00181 0.00175
O9 -0.00006 0.00088 -0.00191
O10 -0.00126 0.00057 -0.00026
O11 0.00000 -0.00034 0.00021
O12 -0.00064 0.00163 0.00115
O13 -0.00008 -0.00126 -0.00060
O14 0.00063 -0.00024 -0.00025
O15 -0.00018 0.00017 0.00007
O16 0.00075 -0.00171 0.00181
Na1 0.00003 0.00014 0.00035
Na2 0.00000 0.00008 -0.00039
Na3 0.00005 -0.00030 0.00012
Na4 -0.00008 0.00025 0.00002
Na5 -0.00006 0.00019 0.00038
Na6 -0.00004 0.00024 0.00005
Na7 -0.00004 0.00012 -0.00072
Na8 -0.00005 0.00004 0.00018
Cu1 0.00003 0.00026 0.00026
Cu2 -0.00011 0.00002 0.00034
Cu3 -0.00012 -0.00032 0.00013
Cu4 0.00005 -0.00014 0.00010
Cu5 0.00018 -0.00024 -0.00002
Cu6 0.00015 -0.00042 0.00020
Cu7 -0.00007 0.00003 0.00013
Cu8 0.00011 -0.00048 0.00012
Ag1 0.00001 0.00022 0.00121
Ag2 -0.01142 -0.01166 0.01569
Ag3 -0.00031 -0.00181 0.00045
Ag4 -0.00024 -0.00008 -0.00461
Ag5 -0.00884 0.00797 0.01246
Ag6 -0.00001 -0.00001 0.00356
Ag7 0.01229 -0.01308 0.01627
Ag8 0.00026 0.00245 -0.00005
Au1 0.00962 0.00998 0.01746
Au2 0.00118 -0.00041 -0.00824
Au3 -0.00971 -0.01045 0.01119
Au4 0.01097 0.01128 0.01243
Au5 -0.00526 0.00444 -0.09975
Au6 0.01051 -0.01157 0.01180
Au7 0.00013 0.00114 -0.00538
Au8 -0.01039 0.01100 0.01150

Au5 moved by 0.00000 -0.00015 -0.01500; energy -240124.308710
O1 -0.00020 -0.00088 0.00053
O2 0.00086 0.00048 0.00003
O3 -0.00019 -0.00013 0.00030
O4 -0.00182 -0.00346 -0.00177
O5 0.00013 0.00012 0.00033
O6 -0.00043 -0.00030 -0.00040
O7 0.00002 -0.00018 -0.00007
O8 0.00091 0.00241 -0.00120
O9 0.00007 -0.00113 0.00114
O10 -0.00112 0.00070 -0.00011
O11 0.00023 -0.00020 0.00029
O12 0.00053 -0.00184 -0.00080
O13 -0.00010 0.00123 0.00007
O14 0.00046 -0.00034 -0.00018
O15 -0.00005 -0.00024 -0.00026
O16 -0.00067 0.00236 -0.00122
Na1 -0.00015 -0.00006 -0.00008
Na2 0.00005 -0.00009 -0.00034
Na3 0.00005 -0.00030 0.00016
Na4 -0.00013 0.00014 0.00025
Na5 0.00011 -0.00001 -0.00011
Na6 0.00001 0.00015 0.00013
Na7 -0.00007 -0.00001 -0.00014
Na8 -0.00005 0.00006 0.00020
Cu1 0.00003 0.00023 0.00017
Cu2 -0.00040 0.00006 -0.00038
Cu3 0.00017 0.00033 -0.00039
Cu4 0.00007 0.00005 0.00007
Cu5 0.00018 -0.00028 -0.00020
Cu6 -0.00007 0.00023 -0.00024
Cu7 -0.00009 0.00021 0.00004
Cu8 0.00042 0.00034 -0.00004
Ag1 -0.00009 -0.00010 -0.00122
Ag2 0.01070 0.01099 -0.01509
Ag3 0.00030 0.00191 -0.00040
Ag4 0.00029 -0.00027 0.00463
Ag5 0.00829 -0.00793 -0.01224
Ag6 0.00012 0.00004 -0.00356
Ag7 -0.01161 0.01253 -0.01586
Ag8 -0.00022 -0.00242 -0.00001
Au1 -0.00866 -0.00900 -0.01673
Au2 -0.00125 0.00075 0.00818
Au3 0.01028 0.01102 -0.01138
Au4 -0.01152 -0.01217 -0.01306
Au5 0.00509 -0.00379 0.09917
Au6 -0.01107 0.01219 -0.01203
Au7 -0.00037 -0.00152 0.00534
Au8 0.01091 -0.01188 -0.01152

Au6 moved by 0.01500 0.00004 0.00000; energy -240124.308546
O1 0.00033 0.00040 0.00024
O2 0.00095 0.00039 -0.00006
O3 -0.00005 -0.00022 0.00029
O4 -0.00046 -0.00007 0.00067
O5 0.00048 0.00035 -0.00015
O6 -0.00054 -0.00024 -0.00044
O7 0.00009 -0.00001 0.00011
O8 0.00007 0.00018 0.00033
O9 0.00040 -0.00074 -0.00087
O10 -0.00119 0.00062 -0.00019
O11 0.00011 -0.00029 0.00025
O12 0.00008 0.00003 0.00032
O13 0.00026 -0.00057 -0.00050
O14 0.00057 -0.00028 -0.00022
O15 -0.00013 -0.00003 -0.00011
O16 0.00022 0.00021 0.00048
Na1 0.00001 0.00003 0.00016
Na2 0.00001 0.00001 -0.00040
Na3 0.00005 -0.00030 0.00015
Na4 -0.00011 0.00020 0.00012
Na5 0.00003 0.00007 0.00015
Na6 -0.00001 0.00019 0.00009
Na7 -0.00003 0.00007 -0.00043
Na8 -0.00005 0.00005 0.00019
Cu1 0.00003 0.00025 0.00018
Cu2 -0.00023 -0.00002 -0.00010
Cu3 0.00029 0.00005 -0.00010
Cu4 0.00006 -0.00005 0.00010
Cu5 0.00018 -0.00026 -0.00008
Cu6 -0.00014 -0.00005 0.00004
Cu7 -0.00007 0.00012 0.00009
Cu8 0.00024 -0.00010 0.00003
Ag1 0.00430 0.00827 0.01110
Ag2 -0.00013 0.00006 -0.00009
Ag3 0.00346 0.00672 -0.01094
Ag4 0.00434 0.00858 0.01096
Ag5 -0.00062 -0.00026 -0.00033
Ag6 0.00541 -0.00931 -0.01255
Ag7 -0.00070 0.00000 -0.00030
Ag8 0.00336 -0.00615 0.01042
Au1 0.00157 0.00022 -0.00027
Au2 0.00377 0.00993 -0.01097
Au3 0.07894 0.00090 0.00094
Au4 0.00172 -0.00024 0.00027
Au5 0.00402 -0.00925 0.01098
Au6 -0.11636 0.00174 0.00239
Au7 0.00502 -0.01037 -0.01264
Au8 0.00041 -0.00084 0.00068

Au6 moved by -0.01500 -0.00004 0.00000; energy -240124.308578
O1 -0.00048 -0.00087 -0.00071
O2 0.00093 0.00041 -0.00006
O3 -0.00008 -0.00021 0.00029
O4 0.00060 -0.00043 -0.00012
O5 -0.00028 -0.00032 -0.00007
O6 -0.00050 -0.00026 -0.00043
O7 0.00009 -0.00006 0.00007
O8 0.00008 0.00043 0.00020
O9 -0.00038 0.00046 0.00014
O10 -0.00119 0.00064 -0.00018
O11 0.00013 -0.00025 0.00025
O12 -0.00019 -0.00026 -0.00001
O13 -0.00044 0.00055 -0.00003
O14 0.00052 -0.00030 -0.00021
O15 -0.00010 -0.00004 -0.00008
O16 -0.00014 0.00045 0.00010
Na1 -0.00013 0.00004 0.00010
Na2 0.00004 -0.00002 -0.00033
Na3 0.00005 -0.00030 0.00013
Na4 -0.00010 0.00020 0.00015
Na5 0.00003 0.00010 0.00010
Na6 -0.00002 0.00019 0.00009
Na7 -0.00008 0.00004 -0.00043
Na8 -0.00005 0.00006 0.00019
Cu1 0.00003 0.00025 0.00025
Cu2 -0.00030 0.00011 0.00005
Cu3 -0.00022 -0.00003 -0.00017
Cu4 0.00007 -0.00004 0.00008
Cu5 0.00018 -0.00026 -0.00014
Cu6 0.00021 -0.00014 -0.00009
Cu7 -0.00009 0.00012 0.00008
Cu8 0.00030 -0.00002 0.00006
Ag1 -0.00446 -0.00846 -0.01151
Ag2 0.00011 0.00000 0.00010
Ag3 -0.00341 -0.00633 0.01061
Ag4 -0.00424 -0.00864 -0.01061
Ag5 0.00066 -0.00029 -0.00005
Ag6 -0.00519 0.00897 0.01214
Ag7 0.00064 0.00020 0.00009
Ag8 -0.00339 0.00645 -0.01086
Au1 -0.00144 -0.00006 0.00020
Au2 -0.00396 -0.00988 0.01123
Au3 -0.07882 -0.00090 -0.00057
Au4 -0.00164 0.00006 -0.00024
Au5 -0.00395 0.00939 -0.01071
Au6 0.11631 -0.00151 -0.00197
Au7 -0.00531 0.01031 0.01302
Au8 -0.00045 0.00046 -0.00012

Au6 moved by 0.00637 0.01358 -0.00006; energy -240124.308787
O1 0.00062 0.00068 0.00011
O2 0.00095 0.00037 -0.00006
O3 -0.00007 -0.00022 0.00027
O4 -0.00011 0.00016 0.00076
O5 0.00084 0.00050 -0.00013
O6 -0.00054 -0.00022 -0.00045
O7 0.00007 -0.00002 0.00011
O8 0.00016 -0.00020 0.00059
O9 -0.00048 0.00030 -0.00056
O10 -0.00119 0.00064 -0.00020
O11 0.00012 -0.00028 0.00023
O12 -0.00007 0.00032 0.00041
O13 -0.00051 0.00007 -0.00037
O14 0.00056 -0.00028 -0.00020
O15 -0.00010 -0.00004 -0.00011
O16 0.00005 0.00007 0.00032
Na1 -0.00003 0.00011 0.00013
Na2 0.00004 0.00004 -0.00042
Na3 0.00006 -0.00029 0.00015
Na4 -0.00011 0.00020 0.00012
Na5 0.00003 0.00015 0.00023
Na6 -0.00001 0.00020 0.00010
Na7 -0.00007 0.00008 -0.00048
Na8 -0.00006 0.00005 0.00020
Cu1 0.00004 0.00025 0.00019
Cu2 -0.00009 -0.00006 -0.00008
Cu3 0.00012 -0.00001 -0.00007
Cu4 0.00006 -0.00005 0.00009
Cu5 0.00017 -0.00026 -0.00010
Cu6 0.00000 -0.00030 0.00003
Cu7 -0.00007 0.00012 0.00012
Cu8 0.00010 -0.00015 0.00002
Ag1 0.00905 0.00920 0.01616
Ag2 -0.00008 0.00047 -0.00057
Ag3 0.00769 0.00682 -0.01540
Ag4 0.00975 0.00799 0.01520
Ag5 -0.00022 -0.00122 -0.00061
Ag6 -0.00559 0.00247 0.00752
Ag7 -0.00038 0.00018 0.00008
Ag8 -0.00455 0.00118 -0.00571
Au1 0.00080 0.00012 -0.00061
Au2 0.01022 0.00928 -0.01474
Au3 0.03349 -0.00655 0.00097
Au4 0.00058 0.01348 0.00127
Au5 -0.00722 0.00158 -0.00626
Au6 -0.04764 -0.07209 -0.00421
Au7 -0.00669 -0.00014 0.00625
Au8 0.00028 0.02529 -0.00028

Au6 moved by -0.00637 -0.01358 0.00006; energy -240124.308805
O1 -0.00078 -0.00116 -0.00060
O2 0.00093 0.00043 -0.00006
O3 -0.00006 -0.00022 0.00031
O4 0.00026 -0.00065 -0.00018
O5 -0.00063 -0.00046 -0.00009
O6 -0.00051 -0.00028 -0.00043
O7 0.00012 -0.00005 0.00008
O8 -0.00001 0.00079 -0.00005
O9 0.00050 -0.00056 -0.00019
O10 -0.00118 0.00063 -0.00017
O11 0.00011 -0.00026 0.00027
O12 -0.00004 -0.00054 -0.00009
O13 0.00034 -0.00011 -0.00016
O14 0.00053 -0.00030 -0.00023
O15 -0.00014 -0.00003 -0.00008
O16 0.00003 0.00057 0.00026
Na1 -0.00009 -0.00003 0.00013
Na2 0.00000 -0.00005 -0.00032
Na3 0.00004 -0.00030 0.00013
Na4 -0.00010 0.00019 0.00014
Na5 0.00003 0.00002 0.00002
Na6 -0.00002 0.00019 0.00008
Na7 -0.00004 0.00002 -0.00039
Na8 -0.00004 0.00005 0.00018
Cu1 0.00002 0.00024 0.00025
Cu2 -0.00043 0.00014 0.00003
Cu3 -0.00005 0.00003 -0.00019
Cu4 0.00007 -0.00004 0.00008
Cu5 0.00019 -0.00026 -0.00011
Cu6 0.00008 0.00011 -0.00008
Cu7 -0.00009 0.00012 0.00005
Cu8 0.00043 0.00001 0.00006
Ag1 -0.00968 -0.00951 -0.01709
Ag2 0.00006 -0.00039 0.00056
Ag3 -0.00728 -0.00640 0.01468
Ag4 -0.00930 -0.00806 -0.01449
Ag5 0.00025 0.00068 0.00020
Ag6 0.00587 -0.00240 -0.00759
Ag7 0.00032 0.00002 -0.00031
Ag8 0.00448 -0.00119 0.00558
Au1 -0.00068 0.00003 0.00053
Au2 -0.01079 -0.00928 0.01545
Au3 -0.03348 0.00655 -0.00058
Au4 -0.00040 -0.01455 -0.00124
Au5 0.00735 -0.00106 0.00620
Au6 0.04787 0.07154 0.00482
Au7 0.00641 -0.00034 -0.00624
Au8 -0.00051 -0.02391 0.00085

Au6 moved by 0.00000 0.00015 0.01500; energy -240124.308758
O1 0.00063 -0.00013 0.00146
O2 0.00088 0.00048 0.00002
O3 -0.00012 -0.00016 0.00028
O4 -0.00002 -0.00061 0.00006
O5 -0.00060 -0.00018 0.00117
O6 -0.00046 -0.00034 -0.00035
O7 0.00004 -0.00010 0.00005
O8 0.00004 0.00134 0.00039
O9 -0.00070 -0.00016 0.00162
O10 -0.00112 0.00067 -0.00021
O11 0.00017 -0.00020 0.00023
O12 -0.00005 -0.00077 -0.00062
O13 0.00059 -0.00005 0.00112
O14 0.00048 -0.00038 -0.00013
O15 -0.00007 -0.00011 -0.00015
O16 0.00003 0.00017 -0.00040
Na1 -0.00009 0.00001 0.00047
Na2 -0.00004 -0.00009 -0.00024
Na3 0.00003 -0.00031 0.00005
Na4 -0.00011 0.00019 0.00016
Na5 0.00005 0.00014 0.00046
Na6 -0.00001 0.00018 0.00017
Na7 0.00000 -0.00005 -0.00028
Na8 -0.00003 0.00004 0.00009
Cu1 0.00005 0.00026 0.00011
Cu2 -0.00013 0.00032 0.00010
Cu3 0.00008 0.00011 0.00054
Cu4 0.00007 -0.00003 0.00006
Cu5 0.00015 -0.00024 -0.00021
Cu6 0.00002 -0.00001 0.00079
Cu7 -0.00008 0.00014 0.00010
Cu8 0.00015 0.00021 0.00014
Ag1 0.00843 0.00998 0.01137
Ag2 0.00010 -0.00241 -0.00018
Ag3 -0.00727 -0.00757 0.01173
Ag4 0.01076 0.01115 0.01279
Ag5 -0.00001 -0.00019 0.00277
Ag6 -0.00974 0.01137 0.01290
Ag7 0.00011 0.00214 -0.00009
Ag8 0.00725 -0.00746 0.01116
Au1 0.00025 -0.00026 0.00099
Au2 -0.01130 -0.01160 0.01221
Au3 -0.00064 0.00032 -0.00543
Au4 -0.00025 -0.00166 -0.00450
Au5 0.01119 -0.01106 0.01217
Au6 0.00224 -0.00712 -0.09294
Au7 -0.01145 0.01276 0.01382
Au8 0.00044 0.00125 -0.00579

Au6 moved by 0.00000 -0.00015 -0.01500; energy -240124.308717
O1 -0.00078 -0.00032 -0.00195
O2 0.00101 0.00032 -0.00013
O3 -0.00002 -0.00028 0.00030
O4 0.00016 0.00010 0.00048
O5 0.00080 0.00019 -0.00142
O6 -0.00059 -0.00016 -0.00053
O7 0.00014 0.00003 0.00014
O8 0.00011 -0.00070 0.00011
O9 0.00072 -0.00011 -0.00239
O10 -0.00125 0.00060 -0.00016
O11 0.00007 -0.00034 0.00026
O12 -0.00007 0.00053 0.00093
O13 -0.00077 0.00002 -0.00167
O14 0.00061 -0.00020 -0.00030
O15 -0.00016 0.00004 -0.00005
O16 0.00005 0.00050 0.00094
Na1 -0.00004 0.00006 -0.00020
Na2 0.00009 0.00009 -0.00049
Na3 0.00007 -0.00029 0.00023
Na4 -0.00011 0.00020 0.00011
Na5 0.00001 0.00002 -0.00020
Na6 -0.00001 0.00021 0.00000
Na7 -0.00011 0.00016 -0.00058
Na8 -0.00007 0.00006 0.00029
Cu1 0.00001 0.00023 0.00032
Cu2 -0.00039 -0.00025 -0.00016
Cu3 -0.00001 -0.00009 -0.00083
Cu4 0.00006 -0.00006 0.00012
Cu5 0.00021 -0.00028 0.00000
Cu6 0.00006 -0.00017 -0.00085
Cu7 -0.00008 0.00010 0.00008
Cu8 0.00039 -0.00035 -0.00006
Ag1 -0.00904 -0.01049 -0.01185
Ag2 -0.00012 0.00245 0.00018
Ag3 0.00780 0.00827 -0.01221
Ag4 -0.01013 -0.01091 -0.01216
Ag5 0.00005 -0.00035 -0.00310
Ag6 0.01047 -0.01202 -0.01341
Ag7 -0.00016 -0.00192 -0.00012
Ag8 -0.00773 0.00804 -0.01175
Au1 -0.00014 0.00040 -0.00103
Au2 0.01058 0.01136 -0.01170
Au3 0.00063 -0.00033 0.00574
Au4 0.00033 0.00139 0.00450
Au5 -0.01055 0.01088 -0.01164
Au6 -0.00217 0.00734 0.09304
Au7 0.01054 -0.01246 -0.01312
Au8 -0.00048 -0.00154 0.00631

Au7 moved by 0.01500 0.00004 0.00000; energy -240124.308631
O1 0.00003 -0.00025 -0.00030
O2 0.00094 0.00041 -0.00005
O3 -0.00005 -0.00021 0.00028
O4 0.00081 0.00156 0.00071
O5 -0.00008 0.00003 -0.00010
O6 -0.00053 -0.00025 -0.00045
O7 0.00009 -0.00003 0.00009
O8 0.00047 -0.00065 -0.00004
O9 0.00010 -0.00004 -0.00036
O10 -0.00118 0.00062 -0.00020
O11 0.00010 -0.00026 0.00023
O12 0.00028 -0.00049 0.00016
O13 0.00000 -0.00011 -0.00037
O14 0.00055 -0.00028 -0.00021
O15 -0.00010 -0.00002 -0.00008
O16 0.00039 0.00094 0.00094
Na1 -0.00005 0.00002 0.00015
Na2 0.00000 0.00001 -0.00042
Na3 0.00004 -0.00030 0.00014
Na4 -0.00010 0.00021 0.00015
Na5 0.00002 0.00008 0.00014
Na6 -0.00001 0.00019 0.00009
Na7 0.00006 0.00008 -0.00054
Na8 -0.00004 0.00005 0.00020
Cu1 0.00004 0.00025 0.00023
Cu2 0.00002 -0.00002 -0.00010
Cu3 0.00007 0.00001 -0.00013
Cu4 0.00007 -0.00005 0.00014
Cu5 0.00017 -0.00026 -0.00011
Cu6 -0.00001 -0.00005 -0.00001
Cu7 -0.00008 0.00011 0.00007
Cu8 0.00008 -0.00012 0.00002
Ag1 -0.00085 0.00025 -0.00006
Ag2 0.00522 -0.00757 -0.01096
Ag3 0.00088 0.00003 0.00010
Ag4 0.06942 -0.00032 0.00052
Ag5 0.00324 -0.00528 0.00870
Ag6 0.00000 -0.00029 0.00008
Ag7 0.00549 0.00816 0.01134
Ag8 -0.00085 0.00005 0.00010
Au1 0.00345 0.00428 -0.01145
Au2 -0.00029 0.00101 0.00050
Au3 0.00500 0.00923 0.01025
Au4 0.00485 -0.00932 0.00967
Au5 0.00125 0.00093 0.00019
Au6 0.00523 -0.00987 -0.01086
Au7 -0.10921 -0.00209 0.00168
Au8 0.00505 0.00962 -0.01007

Au7 moved by -0.01500 -0.00004 0.00000; energy -240124.308603
O1 -0.00018 -0.00019 -0.00021
O2 0.00094 0.00039 -0.00007
O3 -0.00009 -0.00022 0.00030
O4 -0.00068 -0.00208 -0.00016
O5 0.00027 -0.00002 -0.00013
O6 -0.00052 -0.00025 -0.00043
O7 0.00009 -0.00004 0.00010
O8 -0.00033 0.00128 0.00055
O9 -0.00009 -0.00021 -0.00042
O10 -0.00119 0.00065 -0.00017
O11 0.00014 -0.00028 0.00026
O12 -0.00038 0.00024 0.00014
O13 -0.00017 0.00006 -0.00017
O14 0.00054 -0.00030 -0.00022
O15 -0.00013 -0.00005 -0.00011
O16 -0.00030 -0.00026 -0.00041
Na1 -0.00008 0.00005 0.00012
Na2 0.00005 -0.00001 -0.00031
Na3 0.00005 -0.00030 0.00014
Na4 -0.00011 0.00018 0.00012
Na5 0.00003 0.00009 0.00012
Na6 -0.00001 0.00019 0.00009
Na7 -0.00016 0.00002 -0.00032
Na8 -0.00005 0.00005 0.00018
Cu1 0.00003 0.00024 0.00021
Cu2 -0.00053 0.00009 0.00005
Cu3 -0.00001 0.00000 -0.00013
Cu4 0.00006 -0.00004 0.00004
Cu5 0.00018 -0.00026 -0.00011
Cu6 0.00008 -0.00014 -0.00004
Cu7 -0.00008 0.00013 0.00011
Cu8 0.00045 -0.00001 0.00006
Ag1 0.00077 -0.00009 0.00003
Ag2 -0.00534 0.00797 0.01137
Ag3 -0.00090 0.00008 -0.00003
Ag4 -0.06929 -0.00003 -0.00052
Ag5 -0.00313 0.00448 -0.00873
Ag6 0.00012 0.00030 -0.00007
Ag7 -0.00544 -0.00758 -0.01113
Ag8 0.00089 -0.00003 -0.00016
Au1 -0.00342 -0.00445 0.01181
Au2 0.00019 -0.00055 -0.00059
Au3 -0.00508 -0.00955 -0.01026
Au4 -0.00484 0.00940 -0.01002
Au5 -0.00123 -0.00051 -0.00030
Au6 -0.00510 0.00955 0.01087
Au7 0.10889 0.00150 -0.00167
Au8 -0.00500 -0.00954 0.01020

Au7 moved by 0.00637 0.01358 -0.00006; energy -240124.308809
O1 -0.00009 -0.00023 -0.00058
O2 0.00092 0.00040 -0.00006
O3 -0.00005 -0.00021 0.00031
O4 0.00146 0.00172 0.00084
O5 0.00006 0.00011 0.00003
O6 -0.00052 -0.00025 -0.00045
O7 0.00010 -0.00004 0.00010
O8 -0.00046 0.00056 0.00037
O9 0.00012 -0.00032 -0.00004
O10 -0.00117 0.00062 -0.00020
O11 0.00009 -0.00025 0.00024
O12 -0.00029 0.00021 0.00018
O13 -0.00009 0.00013 -0.00036
O14 0.00054 -0.00028 -0.00022
O15 -0.00011 0.00001 -0.00008
O16 0.00087 0.00115 0.00079
Na1 -0.00009 0.00005 0.00013
Na2 -0.00002 0.00006 -0.00035
Na3 0.00005 -0.00029 0.00014
Na4 -0.00009 0.00021 0.00014
Na5 0.00006 0.00010 0.00012
Na6 -0.00003 0.00020 0.00011
Na7 0.00004 0.00014 -0.00059
Na8 -0.00005 0.00005 0.00021
Cu1 0.00003 0.00025 0.00026
Cu2 -0.00007 -0.00001 -0.00006
Cu3 0.00024 -0.00001 -0.00013
Cu4 0.00006 -0.00005 0.00008
Cu5 0.00018 -0.00026 -0.00013
Cu6 -0.00018 -0.00009 0.00001
Cu7 -0.00008 0.00011 0.00006
Cu8 0.00009 -0.00031 -0.00001
Ag1 -0.00037 0.00023 0.00031
Ag2 -0.00549 0.00203 0.00718
Ag3 0.00040 0.00010 -0.00007
Ag4 0.03050 -0.00727 0.00049
Ag5 -0.00459 0.00107 -0.00596
Ag6 -0.00003 -0.00012 -0.00044
Ag7 0.01059 0.00972 0.01805
Ag8 -0.00037 -0.00098 -0.00014
Au1 0.00742 0.00457 -0.01690
Au2 -0.00110 0.02391 0.00006
Au3 0.01076 0.00828 0.01521
Au4 -0.00722 0.00092 -0.00652
Au5 0.00113 0.01517 0.00114
Au6 -0.00705 0.00041 0.00687
Au7 -0.04795 -0.07111 -0.00442
Au8 0.01176 0.00960 -0.01572

Au7 moved by -0.00637 -0.01358 0.00006; energy -240124.308791
O1 -0.00005 -0.00021 0.00007
O2 0.00096 0.00040 -0.00006
O3 -0.00009 -0.00022 0.00027
O4 -0.00134 -0.00225 -0.00029
O5 0.00013 -0.00011 -0.00028
O6 -0.00053 -0.00025 -0.00043
O7 0.00009 -0.00003 0.00008
O8 0.00061 0.00005 0.00015
O9 -0.00011 0.00008 -0.00073
O10 -0.00121 0.00065 -0.00018
O11 0.00014 -0.00029 0.00025
O12 0.00018 -0.00044 0.00014
O13 -0.00008 -0.00018 -0.00019
O14 0.00055 -0.00030 -0.00021
O15 -0.00012 -0.00008 -0.00011
O16 -0.00078 -0.00046 -0.00025
Na1 -0.00004 0.00003 0.00014
Na2 0.00007 -0.00007 -0.00038
Na3 0.00005 -0.00030 0.00014
Na4 -0.00012 0.00018 0.00013
Na5 0.00000 0.00007 0.00014
Na6 0.00000 0.00019 0.00007
Na7 -0.00015 -0.00003 -0.00027
Na8 -0.00005 0.00005 0.00017
Cu1 0.00003 0.00024 0.00018
Cu2 -0.00045 0.00008 0.00001
Cu3 -0.00018 0.00002 -0.00013
Cu4 0.00006 -0.00004 0.00009
Cu5 0.00018 -0.00026 -0.00009
Cu6 0.00025 -0.00010 -0.00006
Cu7 -0.00008 0.00013 0.00011
Cu8 0.00044 0.00017 0.00009
Ag1 0.00029 -0.00007 -0.00032
Ag2 0.00533 -0.00199 -0.00710
Ag3 -0.00042 0.00001 0.00013
Ag4 -0.03045 0.00691 -0.00051
Ag5 0.00473 -0.00159 0.00564
Ag6 0.00015 0.00013 0.00047
Ag7 -0.01004 -0.00900 -0.01725
Ag8 0.00041 0.00101 0.00011
Au1 -0.00780 -0.00478 0.01779
Au2 0.00119 -0.02505 -0.00018
Au3 -0.01123 -0.00862 -0.01564
Au4 0.00720 -0.00121 0.00647
Au5 -0.00121 -0.01388 -0.00125
Au6 0.00716 -0.00032 -0.00649
Au7 0.04760 0.07116 0.00415
Au8 -0.01130 -0.00945 0.01538

Au7 moved by 0.00000 0.00015 0.01500; energy -240124.308728
O1 -0.00011 -0.00063 -0.00065
O2 0.00095 0.00035 -0.00010
O3 -0.00005 -0.00026 0.00033
O4 -0.00108 -0.00090 0.00249
O5 0.00006 -0.00024 -0.00028
O6 -0.00054 -0.00020 -0.00046
O7 0.00011 -0.00002 0.00009
O8 -0.00057 0.00015 0.00206
O9 0.00002 0.00062 0.00021
O10 -0.00119 0.00058 -0.00024
O11 0.00009 -0.00032 0.00029
O12 0.00040 -0.00008 0.00125
O13 -0.00007 -0.00051 -0.00099
O14 0.00056 -0.00024 -0.00023
O15 -0.00013 -0.00006 -0.00020
O16 0.00081 0.00043 0.00217
Na1 -0.00001 -0.00006 0.00027
Na2 0.00001 0.00004 0.00005
Na3 0.00005 -0.00030 0.00017
Na4 -0.00013 0.00017 0.00007
Na5 -0.00003 0.00000 0.00025
Na6 0.00001 0.00018 0.00005
Na7 -0.00006 0.00000 0.00004
Na8 -0.00005 0.00004 0.00029
Cu1 0.00003 0.00026 0.00024
Cu2 -0.00020 0.00014 0.00080
Cu3 0.00019 0.00033 0.00000
Cu4 0.00004 -0.00001 0.00003
Cu5 0.00018 -0.00025 -0.00015
Cu6 -0.00010 0.00022 0.00011
Cu7 -0.00005 0.00015 0.00002
Cu8 0.00021 0.00004 0.00114
Ag1 0.00022 0.00204 -0.00020
Ag2 -0.01039 0.01203 0.01286
Ag3 0.00003 0.00011 0.00079
Ag4 -0.00055 -0.00004 -0.00662
Ag5 0.00852 -0.00784 0.01108
Ag6 -0.00009 -0.00270 -0.00059
Ag7 0.01041 0.01206 0.01332
Ag8 -0.00004 -0.00015 0.00322
Au1 -0.00815 -0.00810 0.01289
Au2 0.00060 0.00129 -0.00669
Au3 0.01153 0.01210 0.01317
Au4 0.01139 -0.01222 0.01189
Au5 -0.00016 -0.00182 -0.00538
Au6 -0.01259 0.01269 0.01332
Au7 0.00158 -0.00702 -0.09534
Au8 -0.01169 -0.01207 0.01314

Au7 moved by 0.00000 -0.00015 -0.01500; energy -240124.308707
O1 -0.00003 0.00020 0.00015
O2 0.00094 0.00045 -0.00002
O3 -0.00009 -0.00017 0.00025
O4 0.00123 0.00041 -0.00187
O5 0.00013 0.00024 0.00006
O6 -0.00051 -0.00030 -0.00042
O7 0.00008 -0.00005 0.00009
O8 0.00073 0.00045 -0.00151
O9 -0.00001 -0.00088 -0.00097
O10 -0.00118 0.00068 -0.00014
O11 0.00014 -0.00022 0.00021
O12 -0.00051 -0.00014 -0.00091
O13 -0.00010 0.00046 0.00044
O14 0.00053 -0.00034 -0.00020
O15 -0.00010 -0.00001 0.00001
O16 -0.00073 0.00022 -0.00158
Na1 -0.00011 0.00014 0.00000
Na2 0.00004 -0.00004 -0.00078
Na3 0.00005 -0.00029 0.00011
Na4 -0.00008 0.00022 0.00020
Na5 0.00009 0.00017 0.00001
Na6 -0.00004 0.00021 0.00013
Na7 -0.00005 0.00010 -0.00090
Na8 -0.00005 0.00006 0.00010
Cu1 0.00003 0.00024 0.00019
Cu2 -0.00031 -0.00007 -0.00083
Cu3 -0.00013 -0.00032 -0.00025
Cu4 0.00009 -0.00008 0.00014
Cu5 0.00018 -0.00027 -0.00007
Cu6 0.00017 -0.00041 -0.00015
Cu7 -0.00011 0.00009 0.00015
Cu8 0.00032 -0.00017 -0.00105
Ag1 -0.00031 -0.00191 0.00020
Ag2 0.00978 -0.01129 -0.01236
Ag3 -0.00004 0.00000 -0.00072
Ag4 0.00058 -0.00030 0.00665
Ag5 -0.00796 0.00674 -0.01095
Ag6 0.00021 0.00277 0.00065
Ag7 -0.00985 -0.01111 -0.01302
Ag8 0.00008 0.00017 -0.00331
Au1 0.00765 0.00754 -0.01238
Au2 -0.00072 -0.00092 0.00658
Au3 -0.01220 -0.01281 -0.01348
Au4 -0.01194 0.01267 -0.01249
Au5 0.00018 0.00230 0.00527
Au6 0.01335 -0.01342 -0.01361
Au7 -0.00177 0.00644 0.09566
Au8 0.01233 0.01252 -0.01327

Au8 moved by 0.01500 0.00004 0.00000; energy -240124.308540
O1 0.00047 0.00035 0.00062
O2 0.00095 0.00039 -0.00007
O3 -0.00007 -0.00021 0.00030
O4 0.00001 -0.00030 0.00037
O5 0.00049 -0.00052 0.00036
O6 -0.00056 -0.00024 -0.00044
O7 0.00009 -0.00003 0.00011
O8 -0.00034 0.00039 0.00042
O9 0.00072 -0.00094 -0.00103
O10 -0.00119 0.00063 -0.00018
O11 0.00011 -0.00027 0.00026
O12 0.00012 -0.00022 0.00003
O13 0.00033 0.00054 -0.00079
O14 0.00060 -0.00028 -0.00022
O15 -0.00012 -0.00005 -0.00011
O16 0.00035 0.00026 0.00046
Na1 0.00002 0.00003 0.00014
Na2 0.00001 -0.00003 -0.00034
Na3 0.00005 -0.00030 0.00014
Na4 -0.00011 0.00020 0.00013
Na5 -0.00002 0.00007 0.00012
Na6 -0.00001 0.00019 0.00010
Na7 -0.00002 0.00003 -0.00046
Na8 -0.00005 0.00006 0.00020
Cu1 0.00003 0.00024 0.00018
Cu2 -0.00022 0.00011 -0.00015
Cu3 0.00007 0.00005 -0.00012
Cu4 0.00006 -0.00005 0.00007
Cu5 0.00018 -0.00026 -0.00007
Cu6 0.00003 -0.00005 0.00005
Cu7 -0.00006 0.00013 0.00007
Cu8 0.00024 0.00002 0.00005
Ag1 0.00514 0.00941 -0.01499
Ag2 0.00075 -0.00021 -0.00010
Ag3 0.00335 -0.00675 -0.01193
Ag4 0.00446 -0.00878 0.01073
Ag5 -0.00056 -0.00015 -0.00009
Ag6 0.00400 -0.00865 0.01408
Ag7 -0.00063 0.00004 -0.00031
Ag8 0.00352 0.00648 0.01155
Au1 -0.00027 0.00005 0.00000
Au2 0.00298 0.00953 0.01010
Au3 0.00170 0.00001 0.00042
Au4 0.08095 -0.00004 0.00073
Au5 0.00363 -0.00963 -0.01040
Au6 0.00046 0.00037 0.00067
Au7 0.00487 0.00999 -0.01195
Au8 -0.11654 -0.00161 0.00127

Au8 moved by -0.01500 -0.00004 0.00000; energy -240124.308583
O1 -0.00061 -0.00080 -0.00109
O2 0.00093 0.00041 -0.00005
O3 -0.00007 -0.00022 0.00028
O4 0.00013 -0.00020 0.00020
O5 -0.00030 0.00054 -0.00058
O6 -0.00049 -0.00026 -0.00044
O7 0.00010 -0.00004 0.00007
O8 0.00050 0.00023 0.00009
O9 -0.00071 0.00069 0.00028
O10 -0.00119 0.00064 -0.00020
O11 0.00012 -0.00027 0.00024
O12 -0.00023 -0.00002 0.00029
O13 -0.00050 -0.00058 0.00026
O14 0.00050 -0.00030 -0.00021
O15 -0.00011 -0.00002 -0.00009
O16 -0.00027 0.00041 0.00009
Na1 -0.00014 0.00005 0.00012
Na2 0.00004 0.00003 -0.00039
Na3 0.00005 -0.00029 0.00014
Na4 -0.00010 0.00020 0.00014
Na5 0.00007 0.00010 0.00014
Na6 -0.00001 0.00019 0.00008
Na7 -0.00008 0.00007 -0.00040
Na8 -0.00005 0.00005 0.00018
Cu1 0.00003 0.00025 0.00025
Cu2 -0.00030 -0.00003 0.00010
Cu3 -0.00001 -0.00003 -0.00015
Cu4 0.00007 -0.00004 0.00011
Cu5 0.00017 -0.00026 -0.00015
Cu6 0.00005 -0.00013 -0.00011
Cu7 -0.00010 0.00011 0.00010
Cu8 0.00029 -0.00016 0.00003
Ag1 -0.00509 -0.00890 0.01449
Ag2 -0.00076 0.00026 0.00009
Ag3 -0.00329 0.00657 0.01159
Ag4 -0.00435 0.00817 -0.01040
Ag5 0.00059 -0.00038 -0.00026
Ag6 -0.00397 0.00903 -0.01452
Ag7 0.00057 0.00017 0.00008
Ag8 -0.00355 -0.00674 -0.01201
Au1 0.00039 0.00008 -0.00004
Au2 -0.00304 -0.00884 -0.00986
Au3 -0.00169 -0.00006 -0.00001
Au4 -0.08076 -0.00016 -0.00069
Au5 -0.00367 0.01041 0.01064
Au6 -0.00040 -0.00026 -0.00024
Au7 -0.00517 -0.01071 0.01233
Au8 0.11638 0.00104 -0.00053

Au8 moved by 0.00637 0.01358 -0.00006; energy -240124.308783
O1 0.00117 -0.00006 0.00099
O2 0.00093 0.00042 0.00000
O3 -0.00009 -0.00022 0.00032
O4 0.00006 -0.00083 -0.00020
O5 -0.00032 0.00036 -0.00020
O6 -0.00052 -0.00025 -0.00044
O7 0.00012 -0.00004 0.00010
O8 -0.00015 0.00061 0.00018
O9 -0.00069 -0.00037 0.00013
O10 -0.00117 0.00063 -0.00018
O11 0.00013 -0.00027 0.00028
O12 0.00006 -0.00036 0.00014
O13 0.00065 0.00067 -0.00084
O14 0.00055 -0.00026 -0.00020
O15 -0.00015 -0.00004 -0.00009
O16 0.00022 0.00071 0.00013
Na1 -0.00002 0.00000 0.00007
Na2 0.00006 -0.00003 -0.00033
Na3 0.00003 -0.00029 0.00015
Na4 -0.00011 0.00019 0.00016
Na5 -0.00001 0.00003 0.00008
Na6 -0.00001 0.00019 0.00004
Na7 -0.00009 0.00005 -0.00043
Na8 -0.00003 0.00006 0.00020
Cu1 0.00005 0.00023 0.00017
Cu2 -0.00039 0.00011 -0.00002
Cu3 0.00006 0.00029 -0.00011
Cu4 0.00006 -0.00004 0.00006
Cu5 0.00016 -0.00027 -0.00012
Cu6 0.00004 0.00024 -0.00002
Cu7 -0.00008 0.00013 0.00006
Cu8 0.00040 0.00001 0.00009
Ag1 0.00954 0.01042 -0.02075
Ag2 0.00038 -0.00041 0.00025
Ag3 -0.00405 0.00060 0.00556
Ag4 -0.00584 0.00113 -0.00553
Ag5 -0.00018 -0.00011 -0.00048
Ag6 -0.00547 0.00209 -0.00767
Ag7 -0.00034 -0.00092 0.00008
Ag8 0.00684 0.00637 0.01519
Au1 -0.00033 0.00033 0.00103
Au2 0.01019 0.00983 0.01498
Au3 0.00077 0.01318 -0.00129
Au4 0.03537 -0.00792 0.00035
Au5 -0.00732 0.00125 0.00575
Au6 -0.00037 0.02419 0.00144
Au7 0.01046 0.00946 -0.01597
Au8 -0.05061 -0.07110 0.00688

Au8 moved by -0.00637 -0.01358 0.00006; energy -240124.308798
O1 -0.00130 -0.00039 -0.00147
O2 0.00095 0.00038 -0.00011
O3 -0.00005 -0.00022 0.00026
O4 0.00008 0.00035 0.00077
O5 0.00051 -0.00035 -0.00004
O6 -0.00053 -0.00025 -0.00044
O7 0.00007 -0.00003 0.00009
O8 0.00030 -0.00001 0.00036
O9 0.00071 0.00011 -0.00090
O10 -0.00120 0.00064 -0.00019
O11 0.00010 -0.00026 0.00022
O12 -0.00017 0.00014 0.00020
O13 -0.00084 -0.00072 0.00032
O14 0.00054 -0.00032 -0.00023
O15 -0.00009 -0.00003 -0.00010
O16 -0.00014 -0.00007 0.00044
Na1 -0.00011 0.00008 0.00020
Na2 -0.00001 0.00002 -0.00041
Na3 0.00006 -0.00030 0.00014
Na4 -0.00011 0.00021 0.00011
Na5 0.00006 0.00014 0.00019
Na6 -0.00001 0.00019 0.00014
Na7 -0.00002 0.00006 -0.00044
Na8 -0.00007 0.00004 0.00018
Cu1 0.00002 0.00026 0.00026
Cu2 -0.00013 -0.00003 -0.00004
Cu3 0.00000 -0.00028 -0.00016
Cu4 0.00006 -0.00005 0.00011
Cu5 0.00019 -0.00025 -0.00009
Cu6 0.00005 -0.00043 -0.00004
Cu7 -0.00008 0.00011 0.00012
Cu8 0.00014 -0.00014 -0.00001
Ag1 -0.00904 -0.00983 0.01974
Ag2 -0.00039 0.00047 -0.00027
Ag3 0.00414 -0.00044 -0.00553
Ag4 0.00597 -0.00142 0.00557
Ag5 0.00021 -0.00042 0.00009
Ag6 0.00545 -0.00212 0.00764
Ag7 0.00028 0.00113 -0.00034
Ag8 -0.00720 -0.00664 -0.01601
Au1 0.00045 -0.00021 -0.00110
Au2 -0.00976 -0.00902 -0.01427
Au3 -0.00086 -0.01243 0.00164
Au4 -0.03525 0.00768 -0.00030
Au5 0.00722 -0.00084 -0.00579
Au6 0.00058 -0.02585 -0.00104
Au7 -0.01119 -0.01025 0.01681
Au8 0.05035 0.07157 -0.00624

Au8 moved by 0.00000 0.00015 0.01500; energy -240124.308731
O1 -0.00123 -0.00242 0.00130
O2 0.00082 0.00062 0.00016
O3 -0.00010 -0.00023 0.00030
O4 -0.00021 -0.00183 0.00083
O5 -0.00053 0.00190 0.00120
O6 -0.00039 -0.00037 -0.00039
O7 0.00005 -0.00004 0.00007
O8 0.00007 0.00090 -0.00054
O9 0.00107 -0.00227 0.00104
O10 -0.00107 0.00081 0.00003
O11 0.00015 -0.00028 0.00027
O12 -0.00003 -0.00032 -0.00049
O13 0.00062 0.00183 0.00101
O14 0.00042 -0.00040 -0.00019
O15 -0.00006 -0.00005 -0.00012
O16 0.00008 0.00139 -0.00120
Na1 -0.00005 0.00004 0.00001
Na2 0.00008 0.00011 -0.00020
Na3 0.00003 -0.00025 0.00003
Na4 -0.00011 0.00019 0.00004
Na5 0.00001 0.00013 -0.00038
Na6 -0.00001 0.00020 0.00003
Na7 -0.00011 0.00016 -0.00023
Na8 -0.00003 0.00010 0.00008
Cu1 0.00002 0.00016 0.00017
Cu2 -0.00006 -0.00035 0.00014
Cu3 0.00002 -0.00025 -0.00020
Cu4 0.00007 -0.00004 0.00010
Cu5 0.00019 -0.00036 -0.00013
Cu6 0.00008 -0.00003 0.00030
Cu7 -0.00009 0.00013 0.00015
Cu8 0.00003 -0.00047 0.00016
Ag1 -0.01050 -0.01076 0.01547
Ag2 -0.00002 0.00040 0.00133
Ag3 -0.00802 0.00778 0.01303
Ag4 0.01021 -0.01106 0.01217
Ag5 -0.00014 -0.00202 -0.00005
Ag6 0.01020 -0.01065 0.01487
Ag7 0.00019 -0.00001 0.00326
Ag8 0.00789 0.00775 0.01285
Au1 0.00110 0.00426 -0.00069
Au2 0.01008 0.01093 0.01173
Au3 -0.00014 0.00112 -0.00464
Au4 -0.00075 -0.00057 -0.00683
Au5 -0.01072 0.01217 0.01175
Au6 0.00041 -0.00056 -0.00583
Au7 -0.01043 -0.01284 0.01353
Au8 0.00088 0.00532 -0.09532

Au8 moved by 0.00000 -0.00015 -0.01500; energy -240124.308706
O1 0.00109 0.00198 -0.00181
O2 0.00106 0.00017 -0.00028
O3 -0.00003 -0.00020 0.00028
O4 0.00035 0.00130 -0.00030
O5 0.00073 -0.00189 -0.00146
O6 -0.00066 -0.00013 -0.00049
O7 0.00014 -0.00003 0.00011
O8 0.00007 -0.00028 0.00105
O9 -0.00106 0.00202 -0.00182
O10 -0.00130 0.00046 -0.00041
O11 0.00009 -0.00026 0.00023
O12 -0.00008 0.00008 0.00080
O13 -0.00080 -0.00188 -0.00158
O14 0.00067 -0.00018 -0.00024
O15 -0.00017 -0.00002 -0.00007
O16 0.00000 -0.00072 0.00175
Na1 -0.00007 0.00003 0.00026
Na2 -0.00003 -0.00012 -0.00054
Na3 0.00007 -0.00035 0.00025
Na4 -0.00011 0.00020 0.00023
Na5 0.00004 0.00004 0.00064
Na6 -0.00001 0.00019 0.00015
Na7 0.00000 -0.00006 -0.00063
Na8 -0.00007 0.00000 0.00030
Cu1 0.00004 0.00033 0.00027
Cu2 -0.00046 0.00043 -0.00019
Cu3 0.00004 0.00027 -0.00007
Cu4 0.00006 -0.00005 0.00008
Cu5 0.00016 -0.00017 -0.00009
Cu6 0.00000 -0.00015 -0.00036
Cu7 -0.00007 0.00011 0.00003
Cu8 0.00051 0.00034 -0.00009
Ag1 0.01113 0.01163 -0.01613
Ag2 0.00001 -0.00035 -0.00134
Ag3 0.00862 -0.00828 -0.01361
Ag4 -0.00963 0.01017 -0.01160
Ag5 0.00017 0.00148 -0.00033
Ag6 -0.01077 0.01140 -0.01546
Ag7 -0.00024 0.00021 -0.00346
Ag8 -0.00846 -0.00833 -0.01355
Au1 -0.00096 -0.00407 0.00064
Au2 -0.00959 -0.00995 -0.01129
Au3 0.00015 -0.00109 0.00501
Au4 0.00081 0.00035 0.00678
Au5 0.01016 -0.01109 -0.01128
Au6 -0.00038 0.00059 0.00623
Au7 0.00959 0.01179 -0.01288
Au8 -0.00086 -0.00593 0.09625
```

The force constants are Φ(iα, jβ) = −ΔF(jβ)/Δu(iα), with the forces at rest taken off. In the first cell the force on O1 changes by -0.17708 eV/Å along its shift, so its spring that way is 0.17708/0.015 = 11.805 eV/Å² from this one sense. The two senses are averaged, and symmetry supplies the other atoms.

An exact Φ is symmetric, and each row sums to zero over the atoms, since moving the whole crystal costs nothing. The raw one is asymmetric by 0.00047 eV/Å² in root mean square and 0.011 at most, and its sums miss zero by up to 0.0014. Both faults were taken out. That repair, weighted by the masses and applied to a mode's eigenvector, measures the mode's noise, which is taken as no less than the root-mean-square asymmetry divided by the mode's mean mass, weighted by the squared displacements. For the lowest mode its size is 1.56e-05 eV/Å²/amu, which is worth 521.47 × √1.56e-05 = 2.1 cm⁻¹. A mode whose frequency is under its own noise can't be told from zero.

Each site's own block of Φ gives the springs that hold it when all other atoms stand still, and the frequencies at which it would rattle alone:

| Site | Atoms | Principal springs (eV/Å²) | Lone frequencies (cm⁻¹) |
| --- | --- | --- | --- |
| O1 | 1 | 7.45 11.80 12.93 | 356 448 469 |
| O2 | 1 | 3.27 13.81 16.76 | 236 484 534 |
| O3 | 1 | 5.33 13.29 16.36 | 301 475 527 |
| O4 | 1 | 5.36 11.29 12.52 | 302 438 461 |
| O5 | 1 | 5.45 11.74 13.39 | 304 447 477 |
| O6 | 1 | 5.32 13.40 16.39 | 301 477 528 |
| O7 | 1 | 3.04 13.80 17.05 | 227 484 538 |
| O8 | 1 | 7.49 12.23 12.98 | 357 456 470 |
| O9 | 1 | 7.66 11.87 12.96 | 361 449 469 |
| O10 | 1 | 2.98 13.86 17.19 | 225 485 540 |
| O11 | 1 | 5.52 13.29 16.68 | 306 475 533 |
| O12 | 1 | 5.34 12.25 13.46 | 301 456 478 |
| O13 | 1 | 5.44 11.82 13.50 | 304 448 479 |
| O14 | 1 | 5.53 13.40 16.72 | 307 477 533 |
| O15 | 1 | 3.03 13.81 16.66 | 227 484 532 |
| O16 | 1 | 7.49 12.23 13.08 | 357 456 472 |
| Na1 | 1 | 4.73 5.79 6.58 | 237 262 279 |
| Na2 | 1 | 4.68 5.89 6.71 | 235 264 282 |
| Na3 | 1 | 1.99 5.32 6.10 | 154 251 269 |
| Na4 | 1 | 2.04 5.30 6.08 | 155 250 268 |
| Na5 | 1 | 4.85 5.85 6.68 | 240 263 281 |
| Na6 | 1 | 2.02 5.36 6.08 | 154 252 268 |
| Na7 | 1 | 4.78 5.93 6.81 | 238 265 284 |
| Na8 | 1 | 1.88 5.34 6.09 | 149 251 268 |
| Cu1 | 1 | 6.14 24.10 25.55 | 162 321 331 |
| Cu2 | 1 | 4.63 19.05 22.94 | 141 285 313 |
| Cu3 | 1 | 4.76 19.06 23.21 | 143 286 315 |
| Cu4 | 1 | 6.09 23.97 25.44 | 161 320 330 |
| Cu5 | 1 | 7.85 31.72 32.83 | 183 368 375 |
| Cu6 | 1 | 4.86 19.23 23.42 | 144 287 317 |
| Cu7 | 1 | 7.84 31.62 32.73 | 183 368 374 |
| Cu8 | 1 | 4.64 19.00 22.91 | 141 285 313 |
| Ag1 | 1 | 3.11 4.94 10.50 | 89 112 163 |
| Ag2 | 1 | 2.97 4.97 10.47 | 86 112 162 |
| Ag3 | 1 | 2.83 4.71 8.05 | 84 109 142 |
| Ag4 | 1 | 4.58 5.80 6.90 | 107 121 132 |
| Ag5 | 1 | 2.61 5.30 7.61 | 81 116 139 |
| Ag6 | 1 | 3.12 4.97 10.56 | 89 112 163 |
| Ag7 | 1 | 3.46 4.94 10.52 | 93 112 163 |
| Ag8 | 1 | 2.64 4.68 8.11 | 82 109 143 |
| Au1 | 1 | 2.98 5.21 9.26 | 64 85 113 |
| Au2 | 1 | 5.09 6.63 7.81 | 84 96 104 |
| Au3 | 1 | 4.98 6.38 7.77 | 83 94 104 |
| Au4 | 1 | 5.04 6.58 7.80 | 83 95 104 |
| Au5 | 1 | 5.01 6.61 7.78 | 83 96 104 |
| Au6 | 1 | 5.17 6.35 7.78 | 84 94 104 |
| Au7 | 1 | 5.06 6.48 7.29 | 84 95 100 |
| Au8 | 1 | 5.08 6.52 7.77 | 84 95 104 |

#### The modes

Dividing Φ by the square roots of the two masses gives the dynamical matrix, whose eigenvalues are the squared frequencies. Three are the crystal's rigid translations, which leaves 141 optical modes. The matrix was first split by the point group's representations, so that each mode has a label however close two frequencies lie. By symmetry the optical modes are 141A, allowed in both Raman and infrared spectra.

For the highest mode the eigenvalue is 1.5028 eV/Å²/amu, and 521.47 × √1.5028 = 639.3 cm⁻¹. The number of atoms that take part is the inverse of the sum of the squares of their shares of the kinetic energy.

| Mode | cm⁻¹ | THz | Symmetry | Allowed in | Atoms taking part | Kinetic energy and motion |
| --- | --- | --- | --- | --- | --- | --- |
| 1 | 28.1 | 0.84 | A | Raman and infrared | 27.9 | Cu 38%, Au 20%, O 19% |
| 2 | 30.5 | 0.91 | A | Raman and infrared | 27.9 | Cu 39%, O 20%, Au 19% |
| 3 | 32.8 | 0.98 | A | Raman and infrared | 6.7 | Au 46%, Ag 35% |
| 4 | 39.8 | 1.19 | A | Raman and infrared | 13.8 | Ag 41%, Au 39% |
| 5 | 43.1 | 1.29 | A | Raman and infrared | 7.9 | Ag 58%, Au 35% |
| 6 | 47.6 | 1.43 | A | Raman and infrared | 20.8 | Ag 39%, Au 36% |
| 7 | 48.0 | 1.44 | A | Raman and infrared | 16.3 | Ag 52%, Au 24% |
| 8 | 49.1 | 1.47 | A | Raman and infrared | 15.5 | Au 60%, Ag 33% |
| 9 | 54.1 | 1.62 | A | Raman and infrared | 24.7 | Cu 34%, Ag 23%, O 16% |
| 10 | 54.3 | 1.63 | A | Raman and infrared | 26.8 | Au 35%, Cu 27%, Ag 16% |
| 11 | 56.5 | 1.70 | A | Raman and infrared | 7.7 | Au 38%, Cu 26%, Ag 16% |
| 12 | 59.1 | 1.77 | A | Raman and infrared | 5.0 | Au 80%, Ag 18% |
| 13 | 59.7 | 1.79 | A | Raman and infrared | 4.7 | Au 95% |
| 14 | 60.8 | 1.82 | A | Raman and infrared | 15.0 | Ag 41%, Au 32%, Cu 16% |
| 15 | 63.0 | 1.89 | A | Raman and infrared | 16.0 | Au 40%, Ag 28%, Cu 21% |
| 16 | 64.8 | 1.94 | A | Raman and infrared | 6.2 | Ag 80% |
| 17 | 65.2 | 1.96 | A | Raman and infrared | 28.2 | Cu 40%, O 19%, Au 15% |
| 18 | 65.4 | 1.96 | A | Raman and infrared | 5.8 | Au 90% |
| 19 | 67.6 | 2.03 | A | Raman and infrared | 7.4 | Au 67%, Ag 31% |
| 20 | 67.9 | 2.03 | A | Raman and infrared | 15.4 | Ag 52%, Au 30% |
| 21 | 72.5 | 2.17 | A | Raman and infrared | 20.5 | Ag 32%, Au 27%, Cu 22% |
| 22 | 75.6 | 2.27 | A | Raman and infrared | 26.5 | Cu 28%, Ag 27%, Au 19% |
| 23 | 78.3 | 2.35 | A | Raman and infrared | 10.3 | Au 71%, Ag 24% |
| 24 | 78.5 | 2.35 | A | Raman and infrared | 4.8 | Au 91% |
| 25 | 79.3 | 2.38 | A | Raman and infrared | 12.3 | Au 68%, Ag 28% |
| 26 | 80.6 | 2.42 | A | Raman and infrared | 5.8 | Au 83% |
| 27 | 81.9 | 2.45 | A | Raman and infrared | 6.1 | Au 75%, Ag 22% |
| 28 | 82.8 | 2.48 | A | Raman and infrared | 11.1 | Au 63%, Ag 32% |
| 29 | 84.6 | 2.54 | A | Raman and infrared | 8.5 | Au 57%, Ag 39% |
| 30 | 85.8 | 2.57 | A | Raman and infrared | 18.2 | Ag 34%, Cu 30% |
| 31 | 86.0 | 2.58 | A | Raman and infrared | 19.5 | Cu 35%, Ag 27% |
| 32 | 86.8 | 2.60 | A | Raman and infrared | 22.6 | Cu 34%, Au 22%, Ag 21% |
| 33 | 87.5 | 2.62 | A | Raman and infrared | 6.8 | Ag 80%, Au 20% |
| 34 | 87.9 | 2.63 | A | Raman and infrared | 18.2 | Ag 43%, Au 30%, Cu 16% |
| 35 | 90.9 | 2.72 | A | Raman and infrared | 10.2 | Ag 67%, Au 24% |
| 36 | 92.1 | 2.76 | A | Raman and infrared | 9.9 | Au 62%, Ag 33% |
| 37 | 94.9 | 2.84 | A | Raman and infrared | 7.0 | Ag 67%, Au 27% |
| 38 | 100.5 | 3.01 | A | Raman and infrared | 7.1 | Ag 63%, Au 22% |
| 39 | 101.9 | 3.06 | A | Raman and infrared | 4.0 | Ag 71%, Au 19% |
| 40 | 104.1 | 3.12 | A | Raman and infrared | 5.6 | Ag 69%, Au 22% |
| 41 | 106.2 | 3.18 | A | Raman and infrared | 16.7 | Cu 35%, Au 32%, Ag 26% |
| 42 | 111.3 | 3.34 | A | Raman and infrared | 9.3 | Na 41%, Cu 36%, O 16% |
| 43 | 111.8 | 3.35 | A | Raman and infrared | 7.5 | Na 41%, Cu 34% |
| 44 | 113.8 | 3.41 | A | Raman and infrared | 17.9 | Cu 48%, O 17%, Na 16% |
| 45 | 119.6 | 3.58 | A | Raman and infrared | 19.6 | Ag 37%, Au 30%, Cu 24% |
| 46 | 122.1 | 3.66 | A | Raman and infrared | 11.0 | Ag 67%, Au 26% |
| 47 | 127.9 | 3.84 | A | Raman and infrared | 17.0 | Au 42%, Ag 27%, Cu 19% |
| 48 | 129.1 | 3.87 | A | Raman and infrared | 6.5 | Cu 41%, Na 35% |
| 49 | 131.9 | 3.95 | A | Raman and infrared | 4.8 | Cu 53%, Na 37% |
| 50 | 138.7 | 4.16 | A | Raman and infrared | 13.8 | Au 49%, Ag 35% |
| 51 | 140.5 | 4.21 | A | Raman and infrared | 19.9 | Au 40%, Ag 32% |
| 52 | 142.8 | 4.28 | A | Raman and infrared | 3.3 | Ag 57%, Au 32% |
| 53 | 146.8 | 4.40 | A | Raman and infrared | 6.2 | Au 70%, Ag 21% |
| 54 | 147.1 | 4.41 | A | Raman and infrared | 7.2 | Au 67%, Ag 20% |
| 55 | 147.9 | 4.43 | A | Raman and infrared | 7.2 | Au 56%, Ag 27% |
| 56 | 148.6 | 4.45 | A | Raman and infrared | 6.1 | Ag 65%, Au 22% |
| 57 | 150.7 | 4.52 | A | Raman and infrared | 17.3 | Ag 47%, Na 18% |
| 58 | 151.7 | 4.55 | A | Raman and infrared | 19.1 | Ag 40%, Au 19%, Na 19% |
| 59 | 153.3 | 4.60 | A | Raman and infrared | 14.3 | Ag 51%, Na 17% |
| 60 | 154.3 | 4.63 | A | Raman and infrared | 13.0 | Ag 47%, Na 27%, Cu 16% |
| 61 | 157.7 | 4.73 | A | Raman and infrared | 17.5 | Na 32%, Cu 29%, Ag 24% |
| 62 | 158.6 | 4.75 | A | Raman and infrared | 14.5 | Ag 32%, Na 26%, Cu 25% |
| 63 | 159.9 | 4.79 | A | Raman and infrared | 2.6 | Ag 63%, Au 32% |
| 64 | 163.6 | 4.91 | A | Raman and infrared | 11.5 | Cu 38%, Ag 29%, Na 18% |
| 65 | 168.2 | 5.04 | A | Raman and infrared | 8.9 | Cu 43%, Ag 38% |
| 66 | 174.1 | 5.22 | A | Raman and infrared | 9.6 | Cu 35%, Na 32%, O 27% |
| 67 | 174.6 | 5.23 | A | Raman and infrared | 8.8 | Cu 54%, Na 30% |
| 68 | 175.5 | 5.26 | A | Raman and infrared | 10.7 | O 39%, Na 37%, Cu 23% |
| 69 | 196.0 | 5.88 | A | Raman and infrared | 10.3 | Na 61%, O 34% |
| 70 | 209.1 | 6.27 | A | Raman and infrared | 6.0 | Na 80%, Cu 17% |
| 71 | 210.0 | 6.30 | A | Raman and infrared | 5.8 | Na 82%, Cu 16% |
| 72 | 221.1 | 6.63 | A | Raman and infrared | 3.1 | Na 79%, Cu 20% |
| 73 | 223.2 | 6.69 | A | Raman and infrared | 3.1 | Na 78%, Cu 20% |
| 74 | 223.9 | 6.71 | A | Raman and infrared | 3.7 | Cu 73%, O 21% |
| 75 | 224.7 | 6.74 | A | Raman and infrared | 3.0 | Cu 82% |
| 76 | 226.2 | 6.78 | A | Raman and infrared | 4.9 | O 64%, Cu 20%, Na 16% |
| 77 | 229.8 | 6.89 | A | Raman and infrared | 4.2 | O 70%, Na 20% |
| 78 | 241.5 | 7.24 | A | Raman and infrared | 6.4 | Na 82% |
| 79 | 245.6 | 7.36 | A | Raman and infrared | 5.7 | Na 90% |
| 80 | 252.7 | 7.58 | A | Raman and infrared | 6.7 | Na 64%, Cu 25% |
| 81 | 254.3 | 7.62 | A | Raman and infrared | 7.9 | Na 54%, Cu 34% |
| 82 | 256.5 | 7.69 | A | Raman and infrared | 10.2 | Na 42%, O 36%, Cu 20% |
| 83 | 258.8 | 7.76 | A | Raman and infrared | 9.6 | Na 48%, O 31%, Cu 19% |
| 84 | 260.7 | 7.81 | A | Raman and infrared | 8.3 | Cu 40%, Na 38%, O 22% |
| 85 | 261.7 | 7.85 | A | Raman and infrared | 7.3 | Na 49%, Cu 34%, O 17% |
| 86 | 277.7 | 8.32 | A | Raman and infrared | 6.7 | Na 47%, O 39% |
| 87 | 282.6 | 8.47 | A | Raman and infrared | 5.8 | Na 61%, O 30% |
| 88 | 290.2 | 8.70 | A | Raman and infrared | 5.9 | Na 87% |
| 89 | 291.0 | 8.72 | A | Raman and infrared | 5.7 | Na 88% |
| 90 | 298.8 | 8.96 | A | Raman and infrared | 7.9 | Na 76%, Cu 16% |
| 91 | 299.6 | 8.98 | A | Raman and infrared | 6.2 | Cu 49%, Na 27%, O 24% |
| 92 | 299.9 | 8.99 | A | Raman and infrared | 9.0 | Na 79%, Cu 16% |
| 93 | 302.9 | 9.08 | A | Raman and infrared | 5.5 | Cu 56%, O 25%, Na 18% |
| 94 | 305.0 | 9.15 | A | Raman and infrared | 7.2 | Na 59%, O 25% |
| 95 | 306.7 | 9.19 | A | Raman and infrared | 6.2 | Na 70%, Cu 17% |
| 96 | 316.1 | 9.48 | A | Raman and infrared | 9.0 | O 60%, Cu 26% |
| 97 | 316.3 | 9.48 | A | Raman and infrared | 7.6 | O 60%, Cu 23% |
| 98 | 318.9 | 9.56 | A | Raman and infrared | 8.0 | O 70% |
| 99 | 320.6 | 9.61 | A | Raman and infrared | 8.9 | O 69% |
| 100 | 321.8 | 9.65 | A | Raman and infrared | 3.8 | Cu 78%, O 21% |
| 101 | 322.3 | 9.66 | A | Raman and infrared | 3.8 | Cu 78%, O 20% |
| 102 | 332.7 | 9.97 | A | Raman and infrared | 6.2 | O 66%, Na 26% |
| 103 | 336.7 | 10.09 | A | Raman and infrared | 5.6 | O 74%, Na 26% |
| 104 | 338.1 | 10.14 | A | Raman and infrared | 4.4 | O 72%, Na 27% |
| 105 | 367.1 | 11.00 | A | Raman and infrared | 2.9 | O 86% |
| 106 | 369.6 | 11.08 | A | Raman and infrared | 2.9 | O 86% |
| 107 | 373.0 | 11.18 | A | Raman and infrared | 10.8 | O 81% |
| 108 | 384.2 | 11.52 | A | Raman and infrared | 3.9 | O 100%; stretches Cu–O |
| 109 | 386.8 | 11.59 | A | Raman and infrared | 4.0 | O 100%; stretches Cu–O |
| 110 | 390.9 | 11.72 | A | Raman and infrared | 5.7 | O 90% |
| 111 | 401.3 | 12.03 | A | Raman and infrared | 7.7 | O 89% |
| 112 | 425.6 | 12.76 | A | Raman and infrared | 5.7 | O 96%; stretches Cu–O |
| 113 | 427.2 | 12.81 | A | Raman and infrared | 5.8 | O 96%; stretches Cu–O |
| 114 | 428.9 | 12.86 | A | Raman and infrared | 5.2 | O 87%; stretches Cu–O |
| 115 | 429.5 | 12.88 | A | Raman and infrared | 5.2 | O 88%; stretches Cu–O |
| 116 | 465.6 | 13.96 | A | Raman and infrared | 4.7 | O 94%; stretches Cu–O |
| 117 | 471.9 | 14.15 | A | Raman and infrared | 11.7 | O 96%; stretches Cu–O |
| 118 | 479.7 | 14.38 | A | Raman and infrared | 8.5 | O 96%; stretches Cu–O |
| 119 | 483.0 | 14.48 | A | Raman and infrared | 4.7 | O 98%; stretches Cu–O |
| 120 | 484.0 | 14.51 | A | Raman and infrared | 8.0 | O 96%; stretches Cu–O |
| 121 | 503.3 | 15.09 | A | Raman and infrared | 13.5 | O 97%; stretches Cu–O |
| 122 | 506.5 | 15.18 | A | Raman and infrared | 4.9 | O 74%, Cu 23%; stretches Cu–O |
| 123 | 509.0 | 15.26 | A | Raman and infrared | 6.1 | O 73%, Cu 25%; stretches Cu–O |
| 124 | 517.0 | 15.50 | A | Raman and infrared | 4.3 | O 82%, Cu 16%; stretches Cu–O |
| 125 | 520.3 | 15.60 | A | Raman and infrared | 5.0 | O 74%, Cu 23%; stretches Cu–O |
| 126 | 523.8 | 15.70 | A | Raman and infrared | 8.9 | O 91%; stretches Cu–O |
| 127 | 531.2 | 15.92 | A | Raman and infrared | 5.1 | O 88%; stretches Cu–O |
| 128 | 532.1 | 15.95 | A | Raman and infrared | 6.4 | O 89%; stretches Cu–O |
| 129 | 533.4 | 15.99 | A | Raman and infrared | 11.2 | O 93%; stretches Cu–O |
| 130 | 536.6 | 16.09 | A | Raman and infrared | 5.9 | O 87%; stretches Cu–O |
| 131 | 537.4 | 16.11 | A | Raman and infrared | 5.8 | O 88%; stretches Cu–O |
| 132 | 549.4 | 16.47 | A | Raman and infrared | 10.7 | O 76%, Cu 23%; stretches Cu–O |
| 133 | 554.7 | 16.63 | A | Raman and infrared | 10.0 | O 78%, Cu 22%; stretches Cu–O |
| 134 | 558.3 | 16.74 | A | Raman and infrared | 7.6 | O 84%, Cu 16%; stretches Cu–O |
| 135 | 560.1 | 16.79 | A | Raman and infrared | 7.2 | O 84%, Cu 16%; stretches Cu–O |
| 136 | 580.1 | 17.39 | A | Raman and infrared | 8.0 | O 99%; stretches Cu–O |
| 137 | 586.4 | 17.58 | A | Raman and infrared | 7.7 | O 99%; stretches Cu–O |
| 138 | 588.0 | 17.63 | A | Raman and infrared | 6.9 | O 76%, Cu 24%; stretches Cu–O |
| 139 | 590.0 | 17.69 | A | Raman and infrared | 6.7 | O 76%, Cu 24%; stretches Cu–O |
| 140 | 634.0 | 19.01 | A | Raman and infrared | 9.7 | O 70%, Cu 29%; stretches Cu–O |
| 141 | 639.3 | 19.16 | A | Raman and infrared | 9.4 | O 71%, Cu 28%; stretches Cu–O |

The eigenvectors of the lowest and highest modes follow, weighted by mass and of unit length, with one partner of any degenerate set:

| Atom | 28 cm⁻¹ (A) | 30 cm⁻¹ (A) | 33 cm⁻¹ (A) | 634 cm⁻¹ (A) | 639 cm⁻¹ (A) |
| --- | --- | --- | --- | --- | --- |
| O1 | 0.074 -0.004 0.000 | -0.009 -0.085 -0.016 | 0.080 -0.002 -0.005 | -0.001 -0.011 0.000 | 0.001 0.010 -0.002 |
| O2 | 0.132 -0.006 -0.001 | -0.010 -0.135 -0.028 | 0.040 -0.011 -0.003 | -0.096 -0.185 0.009 | 0.130 0.328 -0.021 |
| O3 | 0.134 -0.006 0.001 | -0.007 -0.132 -0.015 | 0.000 -0.013 -0.001 | -0.127 -0.289 0.036 | -0.079 -0.171 0.018 |
| O4 | 0.075 -0.004 0.002 | 0.001 -0.071 0.024 | -0.064 -0.009 0.001 | 0.000 0.018 0.001 | 0.000 0.009 0.005 |
| O5 | 0.073 -0.004 0.001 | -0.009 -0.083 0.013 | 0.080 -0.002 0.004 | -0.001 0.022 -0.009 | 0.001 -0.020 0.003 |
| O6 | 0.134 -0.006 0.000 | -0.010 -0.135 -0.017 | 0.039 -0.010 -0.002 | -0.099 -0.231 0.029 | 0.108 0.239 -0.026 |
| O7 | 0.133 -0.006 -0.002 | -0.007 -0.132 -0.027 | -0.002 -0.013 -0.003 | 0.161 -0.315 0.030 | 0.119 -0.283 0.015 |
| O8 | 0.077 -0.004 0.000 | 0.002 -0.072 -0.011 | -0.066 -0.010 -0.002 | -0.001 -0.012 0.000 | -0.001 -0.006 0.001 |
| O9 | 0.074 -0.004 -0.001 | -0.009 -0.085 -0.016 | 0.080 -0.002 -0.001 | 0.000 -0.007 0.000 | 0.000 0.006 0.000 |
| O10 | 0.132 -0.006 -0.001 | -0.010 -0.135 -0.025 | 0.040 -0.010 -0.003 | 0.125 -0.230 0.024 | -0.161 0.363 -0.021 |
| O11 | 0.134 -0.005 -0.002 | -0.007 -0.132 -0.015 | -0.001 -0.013 -0.003 | 0.155 -0.320 0.041 | 0.099 -0.203 0.026 |
| O12 | 0.075 -0.004 0.000 | 0.002 -0.073 0.012 | -0.067 -0.011 0.002 | -0.001 0.029 -0.009 | -0.001 0.014 -0.001 |
| O13 | 0.073 -0.004 0.001 | -0.009 -0.083 0.016 | 0.080 -0.002 0.001 | 0.000 0.019 0.000 | -0.001 -0.017 -0.007 |
| O14 | 0.134 -0.006 -0.001 | -0.010 -0.135 -0.017 | 0.039 -0.010 -0.002 | 0.121 -0.255 0.033 | -0.134 0.279 -0.036 |
| O15 | 0.133 -0.005 0.000 | -0.007 -0.132 -0.028 | -0.002 -0.012 -0.001 | -0.128 -0.268 0.017 | -0.098 -0.265 0.019 |
| O16 | 0.078 -0.004 -0.002 | 0.001 -0.074 -0.018 | -0.066 -0.011 0.001 | 0.001 -0.009 0.000 | 0.000 -0.004 0.000 |
| Na1 | 0.086 -0.005 0.000 | -0.011 -0.101 -0.015 | 0.096 -0.003 -0.001 | 0.002 0.000 0.002 | -0.002 0.001 -0.001 |
| Na2 | 0.089 -0.004 0.001 | 0.002 -0.088 -0.013 | -0.079 -0.013 0.000 | 0.002 0.000 0.002 | 0.001 -0.001 0.001 |
| Na3 | 0.157 -0.007 -0.002 | -0.011 -0.161 -0.020 | 0.049 -0.012 -0.001 | -0.004 0.023 0.005 | 0.001 -0.028 0.005 |
| Na4 | 0.159 -0.007 -0.001 | -0.008 -0.157 -0.028 | -0.003 -0.015 -0.002 | -0.002 0.034 0.003 | -0.004 0.026 -0.006 |
| Na5 | 0.086 -0.005 -0.001 | -0.010 -0.101 -0.016 | 0.096 -0.003 -0.001 | -0.001 -0.001 0.001 | 0.001 0.001 -0.001 |
| Na6 | 0.158 -0.007 -0.001 | -0.008 -0.157 -0.014 | -0.004 -0.015 -0.003 | -0.004 0.030 0.004 | 0.000 0.021 -0.006 |
| Na7 | 0.089 -0.004 -0.002 | 0.002 -0.088 -0.013 | -0.079 -0.012 -0.004 | -0.001 -0.001 0.001 | -0.001 -0.001 0.000 |
| Na8 | 0.157 -0.007 0.000 | -0.012 -0.161 -0.021 | 0.048 -0.012 -0.003 | -0.001 0.025 0.005 | 0.005 -0.033 0.005 |
| Cu1 | 0.266 -0.012 -0.002 | -0.020 -0.271 -0.049 | 0.080 -0.021 -0.004 | 0.004 0.116 -0.016 | -0.002 -0.158 0.010 |
| Cu2 | 0.152 -0.008 0.000 | 0.003 -0.141 0.020 | -0.132 -0.022 0.000 | -0.002 -0.003 -0.005 | -0.001 -0.001 -0.005 |
| Cu3 | 0.147 -0.008 0.000 | -0.017 -0.165 0.017 | 0.161 -0.003 0.003 | 0.001 -0.004 -0.003 | -0.001 0.002 0.006 |
| Cu4 | 0.268 -0.011 -0.002 | -0.014 -0.265 -0.049 | -0.003 -0.026 -0.005 | 0.004 0.153 -0.018 | 0.000 0.121 -0.006 |
| Cu5 | 0.266 -0.012 -0.001 | -0.019 -0.270 -0.047 | 0.080 -0.021 -0.005 | -0.026 0.305 -0.032 | 0.026 -0.392 0.028 |
| Cu6 | 0.147 -0.009 0.001 | -0.018 -0.165 0.015 | 0.161 -0.003 0.002 | -0.001 -0.004 -0.004 | 0.001 0.002 0.006 |
| Cu7 | 0.268 -0.011 -0.001 | -0.014 -0.264 -0.046 | -0.003 -0.026 -0.004 | -0.031 0.399 -0.038 | -0.017 0.296 -0.018 |
| Cu8 | 0.152 -0.007 0.001 | 0.004 -0.142 0.020 | -0.132 -0.020 0.002 | 0.002 -0.004 -0.004 | 0.001 -0.001 -0.005 |
| Ag1 | -0.156 0.005 0.002 | -0.008 0.091 0.010 | 0.160 0.037 -0.005 | 0.000 0.000 0.000 | 0.000 0.000 0.000 |
| Ag2 | -0.146 0.015 0.003 | 0.007 0.096 0.013 | -0.085 -0.014 -0.003 | 0.000 0.000 0.000 | 0.000 0.000 0.000 |
| Ag3 | -0.045 0.005 0.001 | -0.017 0.085 0.002 | 0.240 0.039 0.006 | 0.000 0.000 0.001 | 0.000 0.000 -0.001 |
| Ag4 | -0.113 0.003 0.005 | 0.010 0.108 0.013 | -0.067 0.010 -0.006 | 0.000 0.000 0.000 | 0.000 0.000 0.000 |
| Ag5 | 0.003 0.006 -0.001 | 0.036 0.081 0.006 | -0.399 0.008 0.001 | 0.000 0.000 0.002 | 0.000 0.000 0.000 |
| Ag6 | -0.156 0.005 0.000 | -0.006 0.098 0.009 | 0.156 0.026 0.002 | 0.000 0.000 0.000 | 0.000 0.000 0.000 |
| Ag7 | -0.147 0.001 -0.002 | 0.010 0.110 0.000 | -0.086 -0.026 0.000 | 0.000 0.000 0.000 | 0.000 0.000 0.000 |
| Ag8 | -0.045 0.001 0.000 | -0.015 0.089 0.007 | 0.238 0.020 0.001 | 0.000 0.000 0.000 | 0.000 0.000 0.000 |
| Au1 | 0.010 0.008 0.002 | 0.055 0.146 0.022 | -0.573 -0.072 0.005 | 0.000 0.000 0.000 | 0.000 0.000 0.000 |
| Au2 | -0.158 -0.004 -0.010 | 0.021 0.159 0.011 | -0.122 0.011 0.017 | 0.000 0.000 0.000 | 0.000 0.000 0.000 |
| Au3 | -0.173 0.007 0.002 | -0.002 0.153 0.007 | 0.133 0.027 0.003 | 0.000 0.000 0.000 | 0.000 0.000 0.000 |
| Au4 | -0.174 0.004 -0.002 | -0.004 0.150 0.015 | 0.157 0.042 0.009 | 0.000 0.000 0.000 | 0.000 0.000 0.000 |
| Au5 | -0.158 0.016 0.007 | 0.015 0.158 0.012 | -0.123 0.004 -0.001 | 0.000 0.000 0.000 | 0.000 0.000 0.000 |
| Au6 | -0.172 0.007 0.002 | -0.001 0.157 0.008 | 0.129 0.032 0.001 | 0.000 0.000 0.000 | 0.000 0.000 0.000 |
| Au7 | -0.159 0.011 -0.001 | 0.008 0.149 0.018 | -0.098 -0.002 -0.005 | 0.000 0.000 0.000 | 0.000 0.000 0.000 |
| Au8 | -0.177 0.004 0.002 | -0.004 0.152 0.027 | 0.158 0.034 -0.010 | 0.000 0.000 0.000 | 0.000 0.000 0.000 |

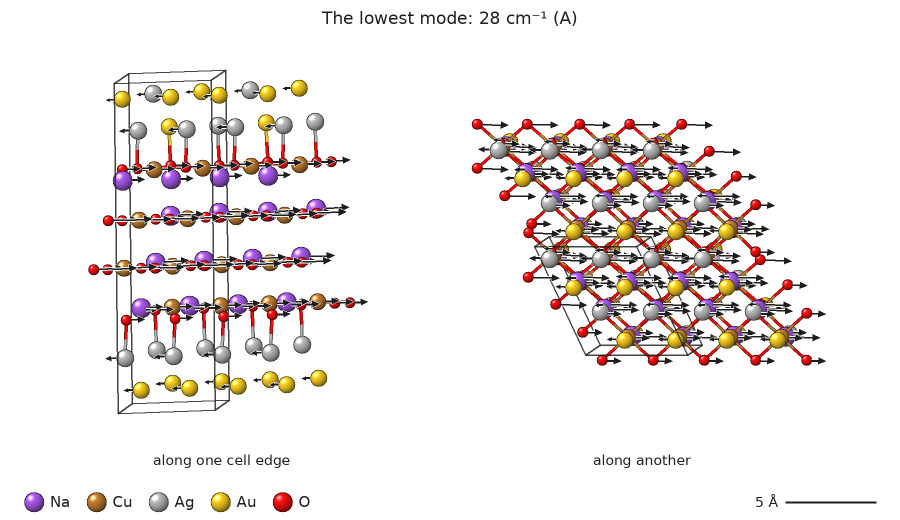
The lowest mode of ordering F1-19 (P1), at 28 cm⁻¹ (A). Its kinetic energy and motion: Cu 38%, Au 20%, O 19%. The arrows give the atoms' displacements, much enlarged and seen along two edges of the cell. Those under 15% of the largest are left out.

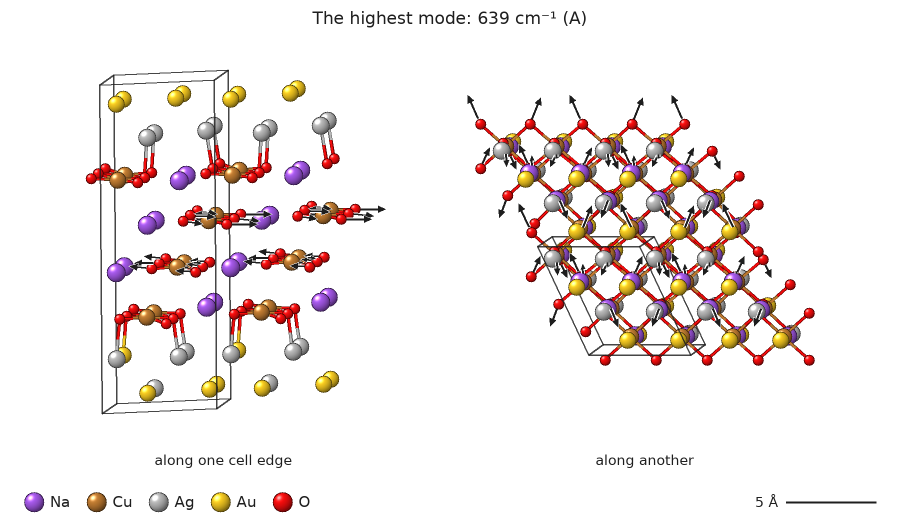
The highest mode of ordering F1-19 (P1), at 639 cm⁻¹ (A). Its kinetic energy and motion: O 71%, Cu 28%; stretches Cu–O. The arrows give the atoms' displacements, much enlarged and seen along two edges of the cell. Those under 15% of the largest are left out.

#### Convergence and error bars

To test the settings, a mode was frozen in, by 0.03 Å for the atom that moves most, in both senses. The table has its normal coordinate Q in Å √amu, and the returned forces projected on it, in eV/(Å √amu). The frequency is 521.47 times the root of (F₋ − F₊)/2Q.

| Mode | k-mesh | Cutoff (eV) | Q | F₊ | F₋ | cm⁻¹ |
| --- | --- | --- | --- | --- | --- | --- |
| 28 cm⁻¹ (A) | 7×6×2 | 500 | 0.89108 | -0.002588 | 0.002588 | 28.10 |
| 28 cm⁻¹ (A) | 10×9×3 | 500 | 0.89108 | -0.002601 | 0.002512 | 27.93 |
| 28 cm⁻¹ (A) | 7×6×2 | 650 | 0.89108 | -0.002592 | 0.002588 | 28.11 |
| 639 cm⁻¹ (A) | 7×6×2 | 500 | 0.30189 | -0.447199 | 0.461650 | 639.79 |
| 639 cm⁻¹ (A) | 10×9×3 | 500 | 0.30189 | -0.448408 | 0.460802 | 639.92 |
| 639 cm⁻¹ (A) | 7×6×2 | 650 | 0.30189 | -0.446924 | 0.461050 | 639.48 |

So the mode at 28 cm⁻¹ (A) moves by 0.17 for the finer mesh, 0.01 for the higher cutoff, 0.00 for freezing the mode in place of single atoms and 0.08 for the noise in the force constants, which add in quadrature to ±0.2 cm⁻¹.

So the mode at 639 cm⁻¹ (A) moves by 0.13 for the finer mesh, 0.31 for the higher cutoff, 0.52 for freezing the mode in place of single atoms and 0.06 for the noise in the force constants, which add in quadrature to ±0.7 cm⁻¹.

The error bars are numerical, and rounded up. They leave out the functional's own error, which is usually the larger, and all effects of temperature.

#### Against the learned potential

The search kept no frequencies for this cell, so they can't be compared.

```
Our DFT code, r²SCAN+rVV10+U with spin, the search for a lower electronic state: 24 atoms (P2_1/m at rest), 6×3×1 k-points, 500 eV, 91 s on one NVIDIA H100 GPU
Our DFT code, r²SCAN+rVV10+U with spin, a relaxation of the cell and the atoms: 24 atoms (P2_1/m at rest), 12×6×2 k-points, 500 eV, 13 s on one NVIDIA H100 GPU
Our DFT code, r²SCAN+rVV10+U with spin, the forces and stress at rest: 24 atoms (P2_1/m at rest), 12×6×2 k-points, 500 eV, 5 s on one NVIDIA H100 GPU
Our DFT code, r²SCAN+rVV10+U with spin, the forces of a displaced cell: 24 atoms (P2_1/m at rest), 12×6×2 k-points, 500 eV, 7 s (median of 48 runs) on one NVIDIA H100 GPU
Our DFT code, r²SCAN+rVV10+U with spin, the forces of a frozen mode: 24 atoms (P2_1/m at rest), 12×6×2 k-points, 500 eV, 6 s (median of 4 runs) on one NVIDIA H100 GPU
Our DFT code, r²SCAN+rVV10+U with spin, the forces of a frozen mode: 24 atoms (P2_1/m at rest), 18×9×3 k-points, 500 eV, 10 s (median of 4 runs) on one NVIDIA H100 GPU
Our DFT code, r²SCAN+rVV10+U with spin, the forces of a frozen mode: 24 atoms (P2_1/m at rest), 12×6×2 k-points, 650 eV, 6 s (median of 4 runs) on one NVIDIA H100 GPU
Our DFT code, r²SCAN+rVV10+U with spin, the search for a lower electronic state: 48 atoms (P1 at rest), 4×3×1 k-points, 500 eV, 3.5 min on one NVIDIA H100 GPU
Our DFT code, r²SCAN+rVV10+U with spin, a relaxation of the cell and the atoms: 48 atoms (P1 at rest), 7×6×2 k-points, 500 eV, 78 s on one NVIDIA H100 GPU
Our DFT code, r²SCAN+rVV10+U with spin, the forces and stress at rest: 48 atoms (P1 at rest), 7×6×2 k-points, 500 eV, 14 s on one NVIDIA H100 GPU
Our DFT code, r²SCAN+rVV10+U with spin, the forces of a displaced cell: 48 atoms (P1 at rest), 7×6×2 k-points, 500 eV, 14 s (median of 288 runs) on one NVIDIA H100 GPU
Our DFT code, r²SCAN+rVV10+U with spin, the forces of a frozen mode: 48 atoms (P1 at rest), 7×6×2 k-points, 500 eV, 14 s (median of 4 runs) on one NVIDIA H100 GPU
Our DFT code, r²SCAN+rVV10+U with spin, the forces of a frozen mode: 48 atoms (P1 at rest), 10×9×3 k-points, 500 eV, 37 s (median of 4 runs) on one NVIDIA H100 GPU
Our DFT code, r²SCAN+rVV10+U with spin, the forces of a frozen mode: 48 atoms (P1 at rest), 7×6×2 k-points, 650 eV, 18 s (median of 4 runs) on one NVIDIA H100 GPU
```

### Limits

Only Γ was calculated, so these modes say nothing of distortions that enlarge the cell. They are harmonic, at 0 K.

## The vibrations under pressure: polymorph F1 of NaCuAgAuO2

### Ordering F1-1 (P2_1/m)

It stands for 85% of the polymorph at 300 K. Its modes are its own, so what follows isn't averaged with other orderings.

The modes are from r²SCAN+rVV10 with a Hubbard U of 6.06 eV on Cu, in our DFT code. The log of the vibrations tells of the spins and the U.

Pressure shortens bonds and usually raises their frequencies, and a mode that falls instead may point to a coming distortion. The elastic constants and the atoms' shifts under strain, from strained cells, gave the cell and the atoms for a small pressure of each sign. Each of those cells then had its force constants calculated as the relaxed one had, by displacements of 0.015 Å in r²SCAN+rVV10 with a Hubbard U of 6.06 eV on Cu, in our DFT code.

The relaxed cell was strained in each of the six ways, in both senses, with the atoms held at their fractional places. The stress in GPa, positive in tension, and the forces in eV/Å are from r²SCAN+rVV10 with a Hubbard U of 6.06 eV on Cu on a mesh of 14×7×2 k-points. Shears are engineering strains, and tensors are listed as xx, yy, zz, yz, xz and xy. Our DFT code returned:

```
strain xx +1%
stress 2.3006 1.0408 0.4700 0.0000 0.0756 0.0000
O1 -0.16269 0.00000 -0.03214
O2 -0.11822 0.00000 -0.00900
O3 0.11822 0.00000 0.00900
O4 0.16269 0.00000 0.03214
O5 0.15929 0.00000 0.00541
O6 0.11536 0.00000 0.02800
O7 -0.11536 0.00000 -0.02800
O8 -0.15929 0.00000 -0.00541
Na1 0.00671 0.00000 -0.00672
Na2 -0.00671 0.00000 0.00672
Na3 0.00151 0.00000 -0.01692
Na4 -0.00151 0.00000 0.01692
Cu1 0.01418 0.00000 -0.01306
Cu2 0.00215 0.00000 -0.01315
Cu3 -0.01418 0.00000 0.01306
Cu4 -0.00215 0.00000 0.01315
Ag1 -0.01026 0.00000 -0.06380
Ag2 0.01026 0.00000 0.06380
Ag3 0.00835 0.00000 -0.05586
Ag4 -0.00835 0.00000 0.05586
Au1 -0.00997 0.00000 0.03855
Au2 0.00997 0.00000 -0.03855
Au3 0.01499 0.00000 0.02871
Au4 -0.01499 0.00000 -0.02871

strain xx -1%
stress -1.9502 -1.1101 -1.0154 0.0000 -0.0395 0.0000
O1 0.06341 0.00000 -0.03029
O2 0.16204 0.00000 0.02698
O3 -0.16204 0.00000 -0.02698
O4 -0.06341 0.00000 0.03029
O5 -0.05989 0.00000 -0.05133
O6 -0.15987 0.00000 -0.01603
O7 0.15987 0.00000 0.01603
O8 0.05989 0.00000 0.05133
Na1 -0.00277 0.00000 0.02056
Na2 0.00277 0.00000 -0.02056
Na3 -0.00371 0.00000 -0.00528
Na4 0.00371 0.00000 0.00528
Cu1 -0.00630 0.00000 -0.00865
Cu2 0.00007 0.00000 0.00102
Cu3 0.00630 0.00000 0.00865
Cu4 -0.00007 0.00000 -0.00102
Ag1 0.01368 0.00000 0.00515
Ag2 -0.01368 0.00000 -0.00515
Ag3 -0.01659 0.00000 -0.01311
Ag4 0.01659 0.00000 0.01311
Au1 0.01686 0.00000 0.05330
Au2 -0.01686 0.00000 -0.05330
Au3 -0.01610 0.00000 0.05324
Au4 0.01610 0.00000 -0.05324

strain yy +1%
stress 1.2871 2.3324 0.6228 0.0000 0.0388 0.0000
O1 -0.08229 0.00000 -0.00152
O2 -0.05285 0.00000 -0.01567
O3 0.05285 0.00000 0.01567
O4 0.08229 0.00000 0.00152
O5 0.08536 0.00000 0.02303
O6 0.04807 0.00000 0.02799
O7 -0.04807 0.00000 -0.02799
O8 -0.08536 0.00000 -0.02303
Na1 0.00111 0.00000 -0.00103
Na2 -0.00111 0.00000 0.00103
Na3 -0.00172 0.00000 -0.01123
Na4 0.00172 0.00000 0.01123
Cu1 0.00085 0.00000 -0.00697
Cu2 0.00617 0.00000 -0.01649
Cu3 -0.00085 0.00000 0.00697
Cu4 -0.00617 0.00000 0.01649
Ag1 0.01061 0.00000 -0.04898
Ag2 -0.01061 0.00000 0.04898
Ag3 -0.01404 0.00000 -0.03851
Ag4 0.01404 0.00000 0.03851
Au1 0.00317 0.00000 0.01253
Au2 -0.00317 0.00000 -0.01253
Au3 -0.00115 0.00000 0.00933
Au4 0.00115 0.00000 -0.00933

strain yy -1%
stress -0.8165 -2.7037 -1.0969 0.0000 -0.0069 0.0000
O1 -0.00636 0.00000 -0.05519
O2 0.09848 0.00000 0.03231
O3 -0.09848 0.00000 -0.03231
O4 0.00636 0.00000 0.05519
O5 0.00421 0.00000 -0.06649
O6 -0.09398 0.00000 -0.01612
O7 0.09398 0.00000 0.01612
O8 -0.00421 0.00000 0.06649
Na1 0.00189 0.00000 0.01237
Na2 -0.00189 0.00000 -0.01237
Na3 -0.00033 0.00000 -0.00959
Na4 0.00033 0.00000 0.00959
Cu1 0.00513 0.00000 -0.01149
Cu2 -0.00453 0.00000 0.00471
Cu3 -0.00513 0.00000 0.01149
Cu4 0.00453 0.00000 -0.00471
Ag1 -0.00856 0.00000 -0.00827
Ag2 0.00856 0.00000 0.00827
Ag3 0.00841 0.00000 -0.02820
Ag4 -0.00841 0.00000 0.02820
Au1 -0.00095 0.00000 0.07274
Au2 0.00095 0.00000 -0.07274
Au3 0.00153 0.00000 0.07224
Au4 -0.00153 0.00000 -0.07224

strain zz +1%
stress 0.9712 0.8239 1.2038 0.0000 0.0822 0.0000
O1 -0.06901 0.00000 0.07365
O2 0.01367 0.00000 0.05070
O3 -0.01367 0.00000 -0.05070
O4 0.06901 0.00000 -0.07365
O5 0.08667 0.00000 0.05179
O6 -0.00777 0.00000 -0.02022
O7 0.00777 0.00000 0.02022
O8 -0.08667 0.00000 -0.05179
Na1 0.00961 0.00000 0.05298
Na2 -0.00961 0.00000 -0.05298
Na3 -0.00418 0.00000 -0.03685
Na4 0.00418 0.00000 0.03685
Cu1 -0.00232 0.00000 0.03915
Cu2 0.00340 0.00000 -0.00500
Cu3 0.00232 0.00000 -0.03915
Cu4 -0.00340 0.00000 0.00500
Ag1 0.02214 0.00000 0.02918
Ag2 -0.02214 0.00000 -0.02918
Ag3 -0.01374 0.00000 -0.00506
Ag4 0.01374 0.00000 0.00506
Au1 0.00929 0.00000 0.08371
Au2 -0.00929 0.00000 -0.08371
Au3 -0.00621 0.00000 0.06173
Au4 0.00621 0.00000 -0.06173

strain zz -1%
stress -0.5025 -0.9314 -1.8272 0.0000 -0.0532 0.0000
O1 -0.02754 0.00000 -0.14605
O2 0.02292 0.00000 -0.03986
O3 -0.02292 0.00000 0.03986
O4 0.02754 0.00000 0.14605
O5 0.00942 0.00000 -0.10548
O6 -0.02998 0.00000 0.03779
O7 0.02998 0.00000 -0.03779
O8 -0.00942 0.00000 0.10548
Na1 -0.00732 0.00000 -0.04772
Na2 0.00732 0.00000 0.04772
Na3 0.00250 0.00000 0.01751
Na4 -0.00250 0.00000 -0.01751
Cu1 0.00820 0.00000 -0.05864
Cu2 -0.00179 0.00000 -0.00588
Cu3 -0.00820 0.00000 0.05864
Cu4 0.00179 0.00000 0.00588
Ag1 -0.02361 0.00000 -0.09923
Ag2 0.02361 0.00000 0.09923
Ag3 0.01056 0.00000 -0.06996
Ag4 -0.01056 0.00000 0.06996
Au1 -0.00690 0.00000 0.00798
Au2 0.00690 0.00000 -0.00798
Au3 0.00595 0.00000 0.02750
Au4 -0.00595 0.00000 -0.02750

strain yz +2%
stress 0.2504 0.0184 -0.3121 0.5835 0.0206 0.0824
O1 -0.05155 -0.05349 -0.03178
O2 0.01778 -0.05198 0.00872
O3 -0.01778 0.05198 -0.00872
O4 0.05155 0.05349 0.03178
O5 0.05140 -0.01190 -0.02221
O6 -0.01795 0.02584 0.00657
O7 0.01795 -0.02584 -0.00657
O8 -0.05140 0.01190 0.02221
Na1 0.00160 -0.03195 0.00678
Na2 -0.00160 0.03195 -0.00678
Na3 -0.00095 -0.00105 -0.01108
Na4 0.00095 0.00105 0.01108
Cu1 0.00444 0.03559 -0.01131
Cu2 0.00066 0.00818 -0.00568
Cu3 -0.00444 -0.03559 0.01131
Cu4 -0.00066 -0.00818 0.00568
Ag1 0.00185 -0.04277 -0.02447
Ag2 -0.00185 0.04277 0.02447
Ag3 -0.00306 -0.01731 -0.03005
Ag4 0.00306 0.01731 0.03005
Au1 0.00114 0.02155 0.04604
Au2 -0.00114 -0.02155 -0.04604
Au3 -0.00002 0.01322 0.04276
Au4 0.00002 -0.01322 -0.04276

strain yz -2%
stress 0.2504 0.0184 -0.3121 -0.5835 0.0206 -0.0824
O1 -0.05155 0.05349 -0.03178
O2 0.01779 0.05198 0.00873
O3 -0.01779 -0.05198 -0.00873
O4 0.05155 -0.05349 0.03178
O5 0.05140 0.01190 -0.02221
O6 -0.01796 -0.02584 0.00657
O7 0.01796 0.02584 -0.00657
O8 -0.05140 -0.01190 0.02221
Na1 0.00160 0.03195 0.00678
Na2 -0.00160 -0.03195 -0.00678
Na3 -0.00095 0.00105 -0.01108
Na4 0.00095 -0.00105 0.01108
Cu1 0.00444 -0.03559 -0.01131
Cu2 0.00066 -0.00818 -0.00569
Cu3 -0.00444 0.03559 0.01131
Cu4 -0.00066 0.00818 0.00569
Ag1 0.00185 0.04277 -0.02447
Ag2 -0.00185 -0.04277 0.02447
Ag3 -0.00306 0.01731 -0.03005
Ag4 0.00306 -0.01731 0.03005
Au1 0.00114 -0.02155 0.04604
Au2 -0.00114 0.02155 -0.04604
Au3 -0.00002 -0.01322 0.04276
Au4 0.00002 0.01322 -0.04276

strain xz +2%
stress 0.3843 0.0386 -0.1907 0.0000 0.8043 0.0000
O1 -0.11940 0.00000 0.02503
O2 -0.02200 0.00000 0.00973
O3 0.02200 0.00000 -0.00973
O4 0.11940 0.00000 -0.02503
O5 0.04322 0.00000 -0.03556
O6 0.00093 0.00000 0.01807
O7 -0.00093 0.00000 -0.01807
O8 -0.04322 0.00000 0.03556
Na1 -0.03645 0.00000 0.01543
Na2 0.03645 0.00000 -0.01543
Na3 -0.00325 0.00000 -0.02167
Na4 0.00325 0.00000 0.02167
Cu1 0.03950 0.00000 -0.03438
Cu2 0.00834 0.00000 0.00319
Cu3 -0.03950 0.00000 0.03438
Cu4 -0.00834 0.00000 -0.00319
Ag1 -0.04330 0.00000 0.01142
Ag2 0.04330 0.00000 -0.01142
Ag3 -0.03004 0.00000 -0.04215
Ag4 0.03004 0.00000 0.04215
Au1 0.01487 0.00000 0.06765
Au2 -0.01487 0.00000 -0.06765
Au3 0.01457 0.00000 0.02980
Au4 -0.01457 0.00000 -0.02980

strain xz -2%
stress 0.1511 -0.0539 -0.4586 0.0000 -0.7569 0.0000
O1 0.01552 0.00000 -0.09208
O2 0.05676 0.00000 0.00590
O3 -0.05676 0.00000 -0.00590
O4 -0.01552 0.00000 0.09208
O5 0.05974 0.00000 -0.00697
O6 -0.03624 0.00000 -0.00290
O7 0.03624 0.00000 0.00290
O8 -0.05974 0.00000 0.00697
Na1 0.04044 0.00000 -0.00236
Na2 -0.04044 0.00000 0.00236
Na3 0.00129 0.00000 -0.00077
Na4 -0.00129 0.00000 0.00077
Cu1 -0.03128 0.00000 0.01046
Cu2 -0.00693 0.00000 -0.01437
Cu3 0.03128 0.00000 -0.01046
Cu4 0.00693 0.00000 0.01437
Ag1 0.04548 0.00000 -0.05943
Ag2 -0.04548 0.00000 0.05943
Ag3 0.02432 0.00000 -0.01666
Ag4 -0.02432 0.00000 0.01666
Au1 -0.01320 0.00000 0.02740
Au2 0.01320 0.00000 -0.02740
Au3 -0.01350 0.00000 0.05665
Au4 0.01350 0.00000 -0.05665

strain xy +2%
stress 0.1732 -0.0658 -0.3055 0.0824 0.0135 1.4762
O1 -0.04404 -0.09951 -0.03573
O2 0.02777 -0.20211 0.00903
O3 -0.02777 0.20211 -0.00903
O4 0.04404 0.09951 0.03573
O5 0.04355 0.09711 -0.02643
O6 -0.02741 0.19876 0.00442
O7 0.02741 -0.19876 -0.00442
O8 -0.04355 -0.09711 0.02643
Na1 0.00238 0.00140 0.00762
Na2 -0.00238 -0.00140 -0.00762
Na3 -0.00112 0.00392 -0.01051
Na4 0.00112 -0.00392 0.01051
Cu1 0.00482 0.00147 -0.00792
Cu2 0.00068 0.00036 -0.00596
Cu3 -0.00482 -0.00147 0.00792
Cu4 -0.00068 -0.00036 0.00596
Ag1 0.00086 0.00705 -0.02892
Ag2 -0.00086 -0.00705 0.02892
Ag3 -0.00240 -0.00679 -0.03463
Ag4 0.00240 0.00679 0.03463
Au1 -0.00033 0.00699 0.04709
Au2 0.00033 -0.00699 -0.04709
Au3 0.00173 -0.00945 0.04196
Au4 -0.00173 0.00945 -0.04196

strain xy -2%
stress 0.1730 -0.0661 -0.3055 -0.0824 0.0135 -1.4762
O1 -0.04404 0.09951 -0.03571
O2 0.02783 0.20211 0.00905
O3 -0.02783 -0.20211 -0.00905
O4 0.04404 -0.09951 0.03571
O5 0.04355 -0.09711 -0.02640
O6 -0.02747 -0.19876 0.00443
O7 0.02747 0.19876 -0.00443
O8 -0.04355 0.09711 0.02640
Na1 0.00238 -0.00140 0.00764
Na2 -0.00238 0.00140 -0.00764
Na3 -0.00113 -0.00392 -0.01052
Na4 0.00113 0.00392 0.01052
Cu1 0.00482 -0.00147 -0.00794
Cu2 0.00068 -0.00036 -0.00598
Cu3 -0.00482 0.00147 0.00794
Cu4 -0.00068 0.00036 0.00598
Ag1 0.00086 -0.00705 -0.02891
Ag2 -0.00086 0.00705 0.02891
Ag3 -0.00240 0.00679 -0.03462
Ag4 0.00240 -0.00679 0.03462
Au1 -0.00033 -0.00699 0.04709
Au2 0.00033 0.00699 -0.04709
Au3 0.00173 0.00945 0.04196
Au4 -0.00173 -0.00945 -0.04196
```

### The squeezed cell

Its vectors, as rows in Å, are:

```
  0.0000   -2.8381    0.0000
 -6.0280    0.0000   -0.0180
  0.1143    0.0000  -18.2041
```

It returned this stress in GPa, positive in tension:

```
-0.8762   0.0000   0.0012
 0.0000  -0.8495   0.0000
 0.0012   0.0000  -0.9096
```

So its pressure is +0.8783 GPa from the relaxed cell's 0.0001, at a volume -1.20% from it. The largest force left on an atom is 12.6 meV/Å. Its displaced cells returned these forces in eV/Å, with the shifts in Å:

```
at rest
O1 0.00120 0.00000 0.00188
O2 0.00085 0.00000 0.00372
O3 -0.00085 0.00000 -0.00372
O4 -0.00120 0.00000 -0.00188
O5 -0.00017 0.00000 0.00306
O6 0.00017 0.00000 -0.00142
O7 -0.00017 0.00000 0.00142
O8 0.00017 0.00000 -0.00306
Na1 0.00002 0.00000 -0.00109
Na2 -0.00002 0.00000 0.00109
Na3 -0.00091 0.00000 -0.00634
Na4 0.00091 0.00000 0.00634
Cu1 -0.00175 0.00000 0.00366
Cu2 0.00133 0.00000 -0.00110
Cu3 0.00175 0.00000 -0.00366
Cu4 -0.00133 0.00000 0.00110
Ag1 -0.00057 0.00000 -0.00075
Ag2 0.00057 0.00000 0.00075
Ag3 0.00022 0.00000 -0.00119
Ag4 -0.00022 0.00000 0.00119
Au1 -0.00078 0.00000 0.00986
Au2 0.00078 0.00000 -0.00986
Au3 0.00000 0.00000 0.01263
Au4 0.00000 0.00000 -0.01263

O1 moved by -0.01357 -0.00639 -0.00004
O1 0.18694 0.06669 0.01213
O2 0.00695 -0.00039 0.01306
O3 -0.00053 -0.00003 -0.00367
O4 -0.00086 0.00000 -0.00190
O5 -0.02643 0.00712 -0.00559
O6 -0.00560 -0.00071 -0.00124
O7 -0.00063 0.00000 0.00119
O8 0.00003 0.00001 -0.00342
Na1 0.00005 0.00000 -0.00095
Na2 -0.03217 -0.01278 0.00670
Na3 0.00006 -0.00005 -0.01004
Na4 0.00090 -0.00001 0.00688
Cu1 -0.12694 -0.05953 -0.01004
Cu2 -0.00124 -0.00006 -0.00826
Cu3 0.00154 0.00000 -0.00331
Cu4 -0.00125 0.00000 0.00098
Ag1 -0.00042 0.00001 -0.00074
Ag2 0.00427 0.00076 0.00386
Ag3 0.00021 0.00001 -0.00080
Ag4 -0.00337 -0.00009 0.00767
Au1 -0.00047 0.00004 0.01187
Au2 -0.00026 -0.00057 -0.01462
Au3 -0.00038 -0.00006 0.01333
Au4 -0.00045 -0.00035 -0.01308

O1 moved by 0.01357 0.00639 0.00004
O1 -0.18158 -0.06163 -0.00675
O2 -0.00455 0.00040 -0.00515
O3 -0.00114 0.00003 -0.00376
O4 -0.00139 0.00001 -0.00170
O5 0.02782 -0.00705 0.01078
O6 0.00521 0.00071 -0.00113
O7 0.00024 0.00000 0.00164
O8 0.00020 0.00001 -0.00261
Na1 0.00000 0.00000 -0.00125
Na2 0.03419 0.01441 -0.00558
Na3 -0.00193 0.00005 -0.00316
Na4 0.00092 0.00000 0.00583
Cu1 0.11686 0.05288 0.01580
Cu2 0.00398 0.00007 0.00563
Cu3 0.00191 0.00000 -0.00399
Cu4 -0.00140 0.00000 0.00125
Ag1 -0.00074 -0.00001 -0.00084
Ag2 -0.00310 -0.00091 -0.00170
Ag3 0.00025 -0.00001 -0.00163
Ag4 0.00263 0.00011 -0.00397
Au1 -0.00105 -0.00004 0.00811
Au2 0.00180 0.00056 -0.00542
Au3 0.00034 0.00006 0.01204
Au4 0.00050 0.00036 -0.01241

O1 moved by 0.00009 0.00000 -0.01500
O1 0.00836 0.00000 0.11871
O2 -0.00180 0.00000 -0.00424
O3 -0.00119 0.00000 -0.00429
O4 -0.00111 0.00000 -0.00243
O5 0.00328 0.00000 0.01742
O6 0.00492 0.00000 -0.01052
O7 0.00058 0.00000 0.00156
O8 0.00036 0.00000 -0.00430
Na1 0.00009 0.00000 -0.00060
Na2 0.00668 0.00000 -0.00425
Na3 -0.00050 0.00000 -0.00718
Na4 0.00110 0.00000 0.00648
Cu1 -0.00417 0.00000 -0.02308
Cu2 0.00033 0.00000 0.00908
Cu3 0.00141 0.00000 -0.00297
Cu4 -0.00165 0.00000 0.00110
Ag1 -0.00021 0.00000 -0.00024
Ag2 -0.01709 0.00000 -0.08631
Ag3 -0.00018 0.00000 -0.00034
Ag4 -0.00090 0.00000 0.00148
Au1 -0.00019 0.00000 0.01211
Au2 0.00138 0.00000 -0.01347
Au3 -0.00060 0.00000 0.01257
Au4 0.00108 0.00000 -0.01631

O1 moved by -0.00009 0.00000 0.01500
O1 -0.00924 0.00000 -0.12390
O2 0.00362 0.00000 0.01166
O3 -0.00049 0.00000 -0.00313
O4 -0.00084 0.00000 -0.00079
O5 -0.00279 0.00000 -0.01161
O6 -0.00465 0.00000 0.00758
O7 -0.00095 0.00000 0.00130
O8 -0.00041 0.00000 -0.00147
Na1 -0.00002 0.00000 -0.00165
Na2 -0.00675 0.00000 0.00665
Na3 -0.00131 0.00000 -0.00562
Na4 0.00072 0.00000 0.00620
Cu1 0.00160 0.00000 0.03018
Cu2 0.00227 0.00000 -0.01121
Cu3 0.00201 0.00000 -0.00436
Cu4 -0.00100 0.00000 0.00110
Ag1 -0.00100 0.00000 -0.00152
Ag2 0.01978 0.00000 0.09629
Ag3 0.00066 0.00000 -0.00233
Ag4 0.00045 0.00000 0.00150
Au1 -0.00139 0.00000 0.00780
Au2 0.00015 0.00000 -0.00635
Au3 0.00063 0.00000 0.01271
Au4 -0.00108 0.00000 -0.00902

O2 moved by -0.01357 -0.00639 -0.00004
O1 0.00705 -0.00040 -0.00085
O2 0.22166 0.08472 0.02629
O3 -0.01413 -0.00173 -0.00074
O4 -0.00090 -0.00003 -0.00221
O5 -0.01250 -0.00055 -0.01339
O6 0.00512 0.00294 -0.00456
O7 0.01230 -0.00105 0.01764
O8 -0.00050 0.00000 -0.00418
Na1 -0.00015 0.00000 0.00019
Na2 -0.00327 0.00049 0.01059
Na3 -0.02108 -0.00866 -0.00754
Na4 0.00186 -0.00011 -0.00067
Cu1 0.00183 -0.00005 0.01081
Cu2 -0.19523 -0.07548 -0.01596
Cu3 0.00199 -0.00001 -0.00365
Cu4 -0.00385 -0.00007 -0.01415
Ag1 -0.00057 0.00000 -0.00058
Ag2 0.00058 0.00000 0.00080
Ag3 0.00024 0.00000 -0.00088
Ag4 -0.00039 -0.00002 0.00328
Au1 -0.00075 0.00000 0.00988
Au2 0.00072 -0.00001 -0.01010
Au3 -0.00004 0.00000 0.01269
Au4 0.00001 0.00000 -0.01274

O2 moved by 0.01357 0.00639 0.00004
O1 -0.00458 0.00039 0.00404
O2 -0.21253 -0.07862 -0.01707
O3 0.01192 0.00170 -0.00620
O4 -0.00153 0.00003 -0.00156
O5 0.01207 0.00054 0.01902
O6 -0.00348 -0.00359 0.00180
O7 -0.01216 0.00106 -0.01458
O8 0.00088 0.00002 -0.00196
Na1 0.00018 0.00000 -0.00236
Na2 0.00324 -0.00053 -0.00825
Na3 0.02134 0.00987 -0.00535
Na4 -0.00012 0.00010 0.01301
Cu1 -0.00534 0.00004 -0.00322
Cu2 0.18696 0.06884 0.01220
Cu3 0.00151 0.00001 -0.00367
Cu4 0.00142 0.00011 0.01603
Ag1 -0.00057 0.00000 -0.00091
Ag2 0.00060 0.00000 0.00092
Ag3 0.00020 0.00000 -0.00148
Ag4 -0.00009 0.00002 -0.00067
Au1 -0.00081 0.00000 0.00986
Au2 0.00084 0.00001 -0.00965
Au3 0.00003 0.00000 0.01257
Au4 0.00000 0.00000 -0.01253

O2 moved by 0.00009 0.00000 -0.01500
O1 0.01114 0.00000 -0.00596
O2 0.02227 0.00000 0.08940
O3 0.00232 0.00000 -0.01685
O4 -0.00115 0.00000 -0.00247
O5 -0.00956 0.00000 -0.00142
O6 -0.00272 0.00000 0.01797
O7 -0.00204 0.00000 -0.00486
O8 0.00042 0.00000 -0.00255
Na1 0.00032 0.00000 -0.00138
Na2 -0.00169 0.00000 -0.03252
Na3 0.00206 0.00000 -0.00805
Na4 0.00168 0.00000 0.00599
Cu1 -0.00313 0.00000 0.00346
Cu2 -0.01808 0.00000 -0.04572
Cu3 0.00145 0.00000 -0.00398
Cu4 -0.00346 0.00000 0.00706
Ag1 -0.00055 0.00000 -0.00059
Ag2 0.00076 0.00000 0.00196
Ag3 0.00021 0.00000 -0.00117
Ag4 -0.00029 0.00000 0.00172
Au1 -0.00075 0.00000 0.00992
Au2 0.00078 0.00000 -0.00988
Au3 -0.00003 0.00000 0.01265
Au4 0.00003 0.00000 -0.01273

O2 moved by -0.00009 0.00000 0.01500
O1 -0.00900 0.00000 0.00978
O2 -0.02208 0.00000 -0.08522
O3 -0.00395 0.00000 0.00904
O4 -0.00125 0.00000 -0.00131
O5 0.00940 0.00000 0.00754
O6 0.00258 0.00000 -0.02068
O7 0.00159 0.00000 0.00756
O8 -0.00007 0.00000 -0.00355
Na1 -0.00027 0.00000 -0.00082
Na2 0.00191 0.00000 0.03793
Na3 -0.00397 0.00000 -0.00462
Na4 0.00017 0.00000 0.00676
Cu1 -0.00031 0.00000 0.00375
Cu2 0.02259 0.00000 0.04392
Cu3 0.00204 0.00000 -0.00335
Cu4 0.00079 0.00000 -0.00503
Ag1 -0.00059 0.00000 -0.00090
Ag2 0.00039 0.00000 -0.00039
Ag3 0.00023 0.00000 -0.00121
Ag4 -0.00017 0.00000 0.00074
Au1 -0.00082 0.00000 0.00980
Au2 0.00079 0.00000 -0.00984
Au3 0.00003 0.00000 0.01260
Au4 -0.00003 0.00000 -0.01253

O5 moved by -0.01357 -0.00639 -0.00004
O1 -0.02679 0.00703 0.00392
O2 -0.01109 -0.00055 -0.00470
O3 -0.00153 -0.00001 -0.00350
O4 -0.00124 0.00000 -0.00151
O5 0.18812 0.05953 0.02208
O6 0.00556 -0.00059 0.00001
O7 0.00047 0.00000 0.00162
O8 0.00001 0.00001 -0.00255
Na1 0.00000 0.00000 -0.00122
Na2 -0.03260 -0.01374 -0.00147
Na3 -0.00426 -0.00042 0.00024
Na4 0.00084 0.00000 0.00568
Cu1 -0.12042 -0.05065 -0.00046
Cu2 0.00442 0.00009 0.00150
Cu3 0.00187 0.00000 -0.00392
Cu4 -0.00130 0.00000 0.00105
Ag1 -0.00044 -0.00001 -0.00102
Ag2 -0.00200 -0.00003 -0.00428
Ag3 0.00010 0.00000 -0.00168
Ag4 0.00190 0.00003 -0.01118
Au1 -0.00118 -0.00006 0.00868
Au2 0.00049 -0.00033 -0.00621
Au3 0.00034 0.00004 0.01185
Au4 -0.00125 -0.00033 -0.01294

O5 moved by 0.01357 0.00639 0.00004
O1 0.02752 -0.00714 -0.00130
O2 0.01348 0.00055 0.01260
O3 -0.00015 0.00001 -0.00393
O4 -0.00107 0.00000 -0.00217
O5 -0.19152 -0.06435 -0.01600
O6 -0.00591 0.00060 -0.00242
O7 -0.00085 0.00000 0.00122
O8 0.00027 0.00001 -0.00352
Na1 0.00004 0.00000 -0.00098
Na2 0.03015 0.01214 0.00297
Na3 0.00239 0.00044 -0.01345
Na4 0.00098 0.00000 0.00702
Cu1 0.12403 0.05713 0.00783
Cu2 -0.00170 -0.00008 -0.00409
Cu3 0.00160 0.00000 -0.00339
Cu4 -0.00135 0.00000 0.00117
Ag1 -0.00070 0.00001 -0.00053
Ag2 0.00344 0.00001 0.00699
Ag3 0.00036 0.00000 -0.00072
Ag4 -0.00256 0.00002 0.01423
Au1 -0.00036 0.00006 0.01125
Au2 0.00102 0.00034 -0.01381
Au3 -0.00037 -0.00004 0.01355
Au4 0.00127 0.00032 -0.01254

O5 moved by 0.00009 0.00000 -0.01500
O1 -0.00785 0.00000 0.01612
O2 -0.01707 0.00000 -0.00079
O3 -0.00210 0.00000 -0.00321
O4 -0.00155 0.00000 -0.00318
O5 0.02004 0.00000 0.09622
O6 0.01801 0.00000 -0.00686
O7 0.00103 0.00000 0.00118
O8 0.00063 0.00000 -0.00442
Na1 0.00003 0.00000 -0.00057
Na2 0.00023 0.00000 -0.00388
Na3 -0.00057 0.00000 -0.00230
Na4 0.00081 0.00000 0.00600
Cu1 -0.01998 0.00000 -0.02664
Cu2 0.00048 0.00000 -0.00343
Cu3 0.00166 0.00000 -0.00306
Cu4 -0.00107 0.00000 0.00037
Ag1 -0.00077 0.00000 0.00013
Ag2 0.00142 0.00000 0.00076
Ag3 0.00050 0.00000 -0.00015
Ag4 0.00678 0.00000 -0.05841
Au1 -0.00056 0.00000 0.01036
Au2 -0.00046 0.00000 -0.01269
Au3 -0.00020 0.00000 0.01327
Au4 0.00057 0.00000 -0.01483

O5 moved by -0.00009 0.00000 0.01500
O1 0.00996 0.00000 -0.01275
O2 0.01853 0.00000 0.00828
O3 0.00034 0.00000 -0.00419
O4 -0.00064 0.00000 -0.00033
O5 -0.01882 0.00000 -0.09513
O6 -0.01736 0.00000 0.00406
O7 -0.00133 0.00000 0.00167
O8 -0.00048 0.00000 -0.00150
Na1 0.00002 0.00000 -0.00165
Na2 -0.00012 0.00000 0.00626
Na3 -0.00125 0.00000 -0.01120
Na4 0.00100 0.00000 0.00665
Cu1 0.01548 0.00000 0.03350
Cu2 0.00213 0.00000 0.00116
Cu3 0.00181 0.00000 -0.00427
Cu4 -0.00156 0.00000 0.00180
Ag1 -0.00038 0.00000 -0.00178
Ag2 -0.00022 0.00000 0.00096
Ag3 -0.00006 0.00000 -0.00241
Ag4 -0.00772 0.00000 0.06686
Au1 -0.00101 0.00000 0.00944
Au2 0.00205 0.00000 -0.00708
Au3 0.00021 0.00000 0.01208
Au4 -0.00057 0.00000 -0.01045

O6 moved by -0.01357 -0.00639 -0.00004
O1 -0.00426 -0.00070 0.00585
O2 0.00452 0.00360 0.00146
O3 0.01114 -0.00105 -0.00510
O4 -0.00166 0.00000 -0.00119
O5 0.00552 -0.00061 0.01884
O6 0.22089 0.08164 0.00940
O7 -0.02077 -0.00092 -0.01151
O8 0.00085 0.00001 -0.00199
Na1 0.00003 0.00000 -0.00246
Na2 0.00181 -0.00013 -0.00745
Na3 -0.02781 -0.01131 -0.00361
Na4 -0.00202 -0.00031 0.01585
Cu1 -0.00485 -0.00023 -0.00951
Cu2 -0.18652 -0.06999 -0.01175
Cu3 0.00165 0.00000 -0.00394
Cu4 0.00151 0.00010 0.00921
Ag1 -0.00059 0.00000 -0.00098
Ag2 0.00045 -0.00004 0.00072
Ag3 0.00023 0.00000 -0.00149
Ag4 -0.00014 -0.00003 -0.00065
Au1 -0.00082 0.00000 0.00983
Au2 0.00082 0.00000 -0.00953
Au3 0.00004 0.00000 0.01255
Au4 -0.00004 -0.00001 -0.01256

O6 moved by 0.01357 0.00639 0.00004
O1 0.00663 0.00072 -0.00271
O2 -0.00407 -0.00294 0.00612
O3 -0.01343 0.00105 -0.00191
O4 -0.00078 0.00001 -0.00258
O5 -0.00592 0.00058 -0.01322
O6 -0.22814 -0.08768 -0.01337
O7 0.02092 0.00090 0.01473
O8 -0.00047 0.00001 -0.00414
Na1 0.00000 0.00000 0.00028
Na2 -0.00181 0.00014 0.01000
Na3 0.02376 0.00996 -0.00896
Na4 0.00377 0.00033 -0.00351
Cu1 0.00129 0.00020 0.01714
Cu2 0.20040 0.07670 0.01031
Cu3 0.00185 0.00000 -0.00339
Cu4 -0.00405 -0.00006 -0.00738
Ag1 -0.00055 0.00000 -0.00051
Ag2 0.00074 0.00004 0.00102
Ag3 0.00021 0.00000 -0.00086
Ag4 -0.00034 0.00003 0.00327
Au1 -0.00075 0.00000 0.00991
Au2 0.00074 0.00000 -0.01022
Au3 -0.00005 0.00000 0.01271
Au4 0.00004 0.00001 -0.01271

O6 moved by 0.00009 0.00000 -0.01500
O1 0.00114 0.00000 -0.00706
O2 -0.00246 0.00000 0.02306
O3 0.01697 0.00000 -0.00986
O4 -0.00142 0.00000 -0.00179
O5 0.00122 0.00000 -0.00242
O6 0.01163 0.00000 0.04886
O7 -0.01455 0.00000 -0.00031
O8 0.00036 0.00000 -0.00335
Na1 -0.00016 0.00000 -0.00150
Na2 0.00106 0.00000 0.00135
Na3 0.00235 0.00000 -0.00817
Na4 0.00145 0.00000 -0.00347
Cu1 -0.00351 0.00000 0.01380
Cu2 -0.01262 0.00000 -0.04636
Cu3 0.00198 0.00000 -0.00419
Cu4 -0.00350 0.00000 -0.00049
Ag1 -0.00055 0.00000 -0.00066
Ag2 0.00075 0.00000 0.00191
Ag3 0.00020 0.00000 -0.00100
Ag4 -0.00040 0.00000 0.00179
Au1 -0.00074 0.00000 0.00995
Au2 0.00077 0.00000 -0.01015
Au3 -0.00004 0.00000 0.01266
Au4 0.00006 0.00000 -0.01259

O6 moved by -0.00009 0.00000 0.01500
O1 0.00109 0.00000 0.01109
O2 0.00478 0.00000 -0.01558
O3 -0.01850 0.00000 0.00232
O4 -0.00093 0.00000 -0.00203
O5 -0.00138 0.00000 0.00870
O6 -0.01013 0.00000 -0.04958
O7 0.01413 0.00000 0.00296
O8 -0.00007 0.00000 -0.00284
Na1 0.00020 0.00000 -0.00063
Na2 -0.00115 0.00000 0.00064
Na3 -0.00408 0.00000 -0.00469
Na4 0.00027 0.00000 0.01470
Cu1 0.00011 0.00000 -0.00670
Cu2 0.01336 0.00000 0.04361
Cu3 0.00151 0.00000 -0.00306
Cu4 0.00081 0.00000 0.00285
Ag1 -0.00059 0.00000 -0.00083
Ag2 0.00040 0.00000 -0.00036
Ag3 0.00024 0.00000 -0.00138
Ag4 -0.00005 0.00000 0.00067
Au1 -0.00083 0.00000 0.00977
Au2 0.00080 0.00000 -0.00957
Au3 0.00005 0.00000 0.01260
Au4 -0.00006 0.00000 -0.01267

Na1 moved by -0.01357 -0.00639 -0.00004
O1 0.00122 0.00000 0.00193
O2 0.00069 0.00000 0.00398
O3 -0.00410 0.00050 -0.00557
O4 -0.03327 -0.01276 0.00363
O5 -0.00019 -0.00001 0.00306
O6 0.00019 0.00000 -0.00159
O7 0.00162 -0.00013 0.00241
O8 -0.03238 -0.01376 -0.00329
Na1 0.10117 0.02736 -0.00319
Na2 -0.00002 0.00000 0.00110
Na3 -0.00100 0.00000 -0.00641
Na4 -0.00170 -0.00063 0.01335
Cu1 -0.00177 0.00000 0.00370
Cu2 0.00148 -0.00001 -0.00126
Cu3 -0.02585 0.00166 -0.00332
Cu4 -0.00311 -0.00083 -0.00825
Ag1 -0.00130 -0.00066 0.00666
Ag2 0.00066 0.00000 0.00070
Ag3 -0.00187 -0.00066 -0.00892
Ag4 -0.00031 0.00000 0.00117
Au1 -0.00077 -0.00002 0.00987
Au2 0.00079 0.00000 -0.00962
Au3 -0.00012 -0.00004 0.01258
Au4 -0.00006 0.00000 -0.01272

Na1 moved by 0.01357 0.00639 0.00004
O1 0.00117 0.00000 0.00183
O2 0.00102 0.00000 0.00345
O3 0.00235 -0.00052 -0.00209
O4 0.03309 0.01443 -0.00809
O5 -0.00015 -0.00001 0.00305
O6 0.00016 0.00000 -0.00126
O7 -0.00195 0.00013 0.00039
O8 0.03038 0.01213 -0.00316
Na1 -0.10099 -0.02737 0.00247
Na2 -0.00002 0.00000 0.00108
Na3 -0.00083 0.00000 -0.00627
Na4 0.00355 0.00060 -0.00059
Cu1 -0.00173 0.00000 0.00361
Cu2 0.00117 0.00001 -0.00095
Cu3 0.02941 -0.00166 -0.00415
Cu4 0.00041 0.00087 0.01055
Ag1 0.00014 0.00069 -0.00822
Ag2 0.00049 0.00000 0.00080
Ag3 0.00232 0.00063 0.00643
Ag4 -0.00013 0.00000 0.00122
Au1 -0.00079 0.00002 0.00985
Au2 0.00077 0.00000 -0.01009
Au3 0.00012 0.00004 0.01267
Au4 0.00006 0.00000 -0.01253

Na1 moved by 0.00009 0.00000 -0.01500
O1 0.00135 0.00000 0.00241
O2 0.00228 0.00000 0.00345
O3 0.00984 0.00000 -0.03720
O4 0.00587 0.00000 -0.00718
O5 -0.00030 0.00000 0.00360
O6 -0.00135 0.00000 -0.00186
O7 -0.00981 0.00000 0.00167
O8 -0.00200 0.00000 -0.00805
Na1 -0.00429 0.00000 0.07477
Na2 -0.00001 0.00000 0.00083
Na3 -0.00091 0.00000 -0.00562
Na4 0.00747 0.00000 -0.00194
Cu1 -0.00177 0.00000 0.00343
Cu2 0.00130 0.00000 -0.00065
Cu3 0.00256 0.00000 -0.00203
Cu4 -0.00968 0.00000 -0.01008
Ag1 0.00350 0.00000 -0.00881
Ag2 0.00055 0.00000 0.00047
Ag3 -0.00439 0.00000 -0.00729
Ag4 -0.00021 0.00000 0.00088
Au1 -0.00073 0.00000 0.01044
Au2 0.00069 0.00000 -0.01022
Au3 -0.00006 0.00000 0.01191
Au4 0.00011 0.00000 -0.01292

Na1 moved by -0.00009 0.00000 0.01500
O1 0.00103 0.00000 0.00136
O2 -0.00054 0.00000 0.00400
O3 -0.01122 0.00000 0.03310
O4 -0.00814 0.00000 0.00371
O5 -0.00003 0.00000 0.00252
O6 0.00166 0.00000 -0.00097
O7 0.00948 0.00000 0.00109
O8 0.00239 0.00000 0.00212
Na1 0.00383 0.00000 -0.08068
Na2 -0.00003 0.00000 0.00135
Na3 -0.00091 0.00000 -0.00706
Na4 -0.00576 0.00000 0.01477
Cu1 -0.00173 0.00000 0.00388
Cu2 0.00137 0.00000 -0.00160
Cu3 0.00091 0.00000 -0.00524
Cu4 0.00714 0.00000 0.01259
Ag1 -0.00452 0.00000 0.00704
Ag2 0.00060 0.00000 0.00103
Ag3 0.00471 0.00000 0.00470
Ag4 -0.00024 0.00000 0.00151
Au1 -0.00083 0.00000 0.00931
Au2 0.00087 0.00000 -0.00951
Au3 0.00006 0.00000 0.01334
Au4 -0.00011 0.00000 -0.01235

Na3 moved by -0.01357 -0.00639 -0.00004
O1 0.00219 -0.00005 0.00222
O2 -0.02135 -0.00988 0.00635
O3 0.00009 -0.00010 -0.00300
O4 -0.00120 0.00000 -0.00171
O5 -0.00348 -0.00044 0.00334
O6 -0.02455 -0.00995 0.00124
O7 -0.00302 -0.00032 0.00197
O8 0.00010 0.00001 -0.00315
Na1 -0.00006 0.00000 -0.00109
Na2 -0.00263 -0.00063 0.00708
Na3 0.08312 0.02088 -0.01077
Na4 -0.00048 -0.00037 0.01076
Cu1 -0.00277 -0.00048 -0.00236
Cu2 -0.02495 0.00195 -0.00058
Cu3 0.00183 0.00000 -0.00380
Cu4 -0.00274 -0.00059 -0.00637
Ag1 -0.00058 0.00000 -0.00079
Ag2 0.00056 0.00000 0.00073
Ag3 0.00023 0.00000 -0.00120
Ag4 -0.00029 -0.00002 0.00109
Au1 -0.00078 0.00000 0.00985
Au2 0.00078 0.00000 -0.00977
Au3 0.00000 0.00000 0.01261
Au4 -0.00001 0.00000 -0.01264

Na3 moved by 0.01357 0.00639 0.00004
O1 0.00023 0.00005 0.00148
O2 0.02108 0.00866 0.00116
O3 -0.00185 0.00010 -0.00439
O4 -0.00119 0.00001 -0.00205
O5 0.00313 0.00042 0.00275
O6 0.02701 0.01132 -0.00425
O7 0.00271 0.00032 0.00098
O8 0.00024 0.00001 -0.00297
Na1 0.00010 0.00000 -0.00109
Na2 0.00262 0.00060 -0.00481
Na3 -0.08514 -0.02101 -0.00187
Na4 0.00228 0.00038 0.00187
Cu1 -0.00077 0.00050 0.00976
Cu2 0.02763 -0.00195 -0.00167
Cu3 0.00166 0.00000 -0.00350
Cu4 0.00014 0.00056 0.00848
Ag1 -0.00057 0.00000 -0.00071
Ag2 0.00059 0.00000 0.00079
Ag3 0.00022 0.00000 -0.00119
Ag4 -0.00016 0.00002 0.00129
Au1 -0.00079 0.00000 0.00986
Au2 0.00079 0.00000 -0.00994
Au3 0.00000 0.00000 0.01264
Au4 0.00001 0.00000 -0.01261

Na3 moved by 0.00009 0.00000 -0.01500
O1 -0.00268 0.00000 0.00103
O2 -0.00011 0.00000 0.00198
O3 -0.00843 0.00000 -0.00415
O4 -0.00062 0.00000 -0.00175
O5 0.00746 0.00000 0.00788
O6 0.00320 0.00000 -0.00310
O7 0.01052 0.00000 -0.00837
O8 -0.00057 0.00000 -0.00339
Na1 -0.00006 0.00000 -0.00037
Na2 0.00766 0.00000 -0.00722
Na3 -0.00644 0.00000 0.03464
Na4 0.00590 0.00000 -0.00062
Cu1 -0.00985 0.00000 -0.00319
Cu2 0.00122 0.00000 -0.00142
Cu3 0.00185 0.00000 -0.00374
Cu4 -0.00918 0.00000 -0.00761
Ag1 -0.00054 0.00000 -0.00087
Ag2 0.00072 0.00000 0.00150
Ag3 0.00017 0.00000 -0.00126
Ag4 -0.00022 0.00000 -0.00019
Au1 -0.00079 0.00000 0.00995
Au2 0.00079 0.00000 -0.00974
Au3 -0.00001 0.00000 0.01255
Au4 0.00002 0.00000 -0.01255

Na3 moved by -0.00009 0.00000 0.01500
O1 0.00497 0.00000 0.00265
O2 0.00199 0.00000 0.00546
O3 0.00668 0.00000 -0.00327
O4 -0.00178 0.00000 -0.00204
O5 -0.00773 0.00000 -0.00110
O6 -0.00305 0.00000 0.00038
O7 -0.01095 0.00000 0.00968
O8 0.00092 0.00000 -0.00274
Na1 0.00010 0.00000 -0.00181
Na2 -0.00785 0.00000 0.00948
Na3 0.00479 0.00000 -0.04655
Na4 -0.00399 0.00000 0.01319
Cu1 0.00654 0.00000 0.01062
Cu2 0.00143 0.00000 -0.00083
Cu3 0.00164 0.00000 -0.00355
Cu4 0.00642 0.00000 0.00963
Ag1 -0.00060 0.00000 -0.00062
Ag2 0.00044 0.00000 0.00009
Ag3 0.00027 0.00000 -0.00111
Ag4 -0.00024 0.00000 0.00266
Au1 -0.00078 0.00000 0.00978
Au2 0.00078 0.00000 -0.00998
Au3 0.00001 0.00000 0.01271
Au4 -0.00002 0.00000 -0.01271

Cu1 moved by -0.01357 -0.00639 -0.00004
O1 -0.11735 -0.05294 -0.00088
O2 0.00456 -0.00005 0.00254
O3 -0.00060 -0.00001 -0.00398
O4 -0.00137 0.00000 -0.00215
O5 -0.12588 -0.05706 -0.01398
O6 -0.00301 -0.00022 -0.00303
O7 -0.00028 0.00000 0.00163
O8 0.00030 0.00001 -0.00312
Na1 0.00000 0.00000 -0.00111
Na2 -0.02763 0.00165 0.00160
Na3 -0.00190 -0.00050 -0.01387
Na4 0.00100 -0.00001 0.00644
Cu1 0.27912 0.11116 0.02220
Cu2 -0.00045 -0.00034 0.00693
Cu3 0.00184 0.00000 -0.00374
Cu4 -0.00149 0.00000 0.00121
Ag1 -0.00082 0.00001 -0.00056
Ag2 -0.00347 -0.00041 -0.01731
Ag3 0.00047 0.00000 -0.00106
Ag4 -0.00285 -0.00124 0.02230
Au1 -0.00087 0.00000 0.00908
Au2 0.00045 -0.00001 -0.00984
Au3 0.00012 0.00000 0.01296
Au4 0.00011 -0.00003 -0.01229

Cu1 moved by 0.01357 0.00639 0.00004
O1 0.12648 0.05947 0.00605
O2 -0.00265 0.00005 0.00506
O3 -0.00109 0.00000 -0.00345
O4 -0.00101 0.00001 -0.00161
O5 0.11850 0.05070 0.01980
O6 0.00319 0.00022 0.00022
O7 -0.00008 0.00000 0.00121
O8 0.00003 0.00001 -0.00299
Na1 0.00004 0.00000 -0.00108
Na2 0.02763 -0.00166 0.00045
Na3 0.00009 0.00048 0.00101
Na4 0.00083 0.00000 0.00625
Cu1 -0.28239 -0.11126 -0.01656
Cu2 0.00307 0.00035 -0.00928
Cu3 0.00166 0.00000 -0.00357
Cu4 -0.00117 0.00000 0.00100
Ag1 -0.00033 -0.00001 -0.00094
Ag2 0.00468 0.00043 0.01916
Ag3 -0.00002 0.00000 -0.00133
Ag4 0.00234 0.00117 -0.01946
Au1 -0.00070 0.00000 0.01066
Au2 0.00111 0.00001 -0.00991
Au3 -0.00012 0.00000 0.01230
Au4 -0.00010 0.00002 -0.01299

Cu1 moved by 0.00009 0.00000 -0.01500
O1 -0.01225 0.00000 -0.02483
O2 0.00857 0.00000 0.00359
O3 -0.00087 0.00000 -0.00403
O4 -0.00082 0.00000 -0.00118
O5 -0.00356 0.00000 -0.02675
O6 -0.01463 0.00000 0.00881
O7 -0.00044 0.00000 0.00084
O8 -0.00013 0.00000 -0.00244
Na1 0.00007 0.00000 -0.00131
Na2 0.00063 0.00000 0.00274
Na3 -0.00765 0.00000 -0.01326
Na4 0.00074 0.00000 0.00624
Cu1 0.01743 0.00000 0.08542
Cu2 0.01054 0.00000 -0.00532
Cu3 0.00166 0.00000 -0.00388
Cu4 -0.00127 0.00000 0.00230
Ag1 -0.00063 0.00000 -0.00111
Ag2 -0.00565 0.00000 -0.01038
Ag3 0.00032 0.00000 -0.00164
Ag4 0.00784 0.00000 -0.01119
Au1 -0.00075 0.00000 0.00980
Au2 0.00086 0.00000 -0.01061
Au3 0.00003 0.00000 0.01256
Au4 -0.00003 0.00000 -0.01435

Cu1 moved by -0.00009 0.00000 0.01500
O1 0.01446 0.00000 0.02855
O2 -0.00688 0.00000 0.00377
O3 -0.00088 0.00000 -0.00340
O4 -0.00157 0.00000 -0.00258
O5 0.00369 0.00000 0.03321
O6 0.01484 0.00000 -0.01153
O7 0.00014 0.00000 0.00198
O8 0.00046 0.00000 -0.00365
Na1 -0.00003 0.00000 -0.00087
Na2 -0.00066 0.00000 -0.00046
Na3 0.00569 0.00000 0.00053
Na4 0.00107 0.00000 0.00643
Cu1 -0.02096 0.00000 -0.07835
Cu2 -0.00770 0.00000 0.00312
Cu3 0.00184 0.00000 -0.00344
Cu4 -0.00138 0.00000 -0.00007
Ag1 -0.00051 0.00000 -0.00041
Ag2 0.00683 0.00000 0.01171
Ag3 0.00012 0.00000 -0.00076
Ag4 -0.00847 0.00000 0.01357
Au1 -0.00083 0.00000 0.00988
Au2 0.00072 0.00000 -0.00905
Au3 -0.00002 0.00000 0.01267
Au4 0.00003 0.00000 -0.01086

Cu2 moved by -0.01357 -0.00639 -0.00004
O1 -0.00152 -0.00006 0.00116
O2 -0.18488 -0.06828 -0.01532
O3 -0.00330 -0.00010 -0.00578
O4 -0.00113 0.00000 -0.00216
O5 0.00299 0.00007 0.00244
O6 -0.19861 -0.07731 -0.01503
O7 0.00244 0.00008 -0.00060
O8 0.00021 0.00001 -0.00281
Na1 0.00017 0.00000 -0.00114
Na2 -0.00181 -0.00083 -0.00668
Na3 -0.02722 0.00195 -0.00657
Na4 -0.00050 -0.00059 -0.00066
Cu1 -0.00349 -0.00035 0.01178
Cu2 0.41994 0.14596 0.03173
Cu3 0.00159 0.00000 -0.00363
Cu4 -0.00486 -0.00054 0.01303
Ag1 -0.00056 0.00000 -0.00068
Ag2 0.00059 -0.00002 0.00095
Ag3 0.00021 0.00000 -0.00120
Ag4 -0.00026 0.00001 0.00125
Au1 -0.00079 0.00000 0.00988
Au2 0.00079 0.00000 -0.00998
Au3 0.00000 0.00000 0.01265
Au4 0.00001 0.00000 -0.01262

Cu2 moved by 0.01357 0.00639 0.00004
O1 0.00373 0.00007 0.00289
O2 0.19718 0.07610 0.02417
O3 0.00205 0.00008 -0.00193
O4 -0.00128 0.00000 -0.00157
O5 -0.00315 -0.00010 0.00390
O6 0.18818 0.06943 0.01117
O7 -0.00319 -0.00008 0.00328
O8 0.00016 0.00001 -0.00325
Na1 -0.00013 0.00001 -0.00109
Na2 0.00172 0.00087 0.00863
Na3 0.02535 -0.00194 -0.00605
Na4 0.00238 0.00056 0.01352
Cu1 0.00004 0.00034 -0.00468
Cu2 -0.41708 -0.14592 -0.03432
Cu3 0.00191 0.00000 -0.00372
Cu4 0.00213 0.00057 -0.01063
Ag1 -0.00059 0.00000 -0.00082
Ag2 0.00054 0.00002 0.00052
Ag3 0.00024 0.00000 -0.00119
Ag4 -0.00017 -0.00001 0.00111
Au1 -0.00078 0.00000 0.00983
Au2 0.00078 0.00000 -0.00973
Au3 0.00000 0.00000 0.01260
Au4 -0.00001 0.00000 -0.01263

Cu2 moved by 0.00009 0.00000 -0.01500
O1 -0.00652 0.00000 0.01194
O2 -0.01331 0.00000 -0.04119
O3 -0.01754 0.00000 0.00210
O4 -0.00135 0.00000 -0.00189
O5 0.00300 0.00000 0.00090
O6 -0.01041 0.00000 -0.04614
O7 0.00892 0.00000 -0.00030
O8 0.00011 0.00000 -0.00378
Na1 -0.00015 0.00000 -0.00062
Na2 -0.01025 0.00000 -0.01028
Na3 -0.00013 0.00000 -0.00665
Na4 -0.00734 0.00000 -0.00227
Cu1 0.00715 0.00000 -0.00065
Cu2 0.03445 0.00000 0.10890
Cu3 0.00186 0.00000 -0.00245
Cu4 0.01191 0.00000 -0.00616
Ag1 -0.00060 0.00000 -0.00083
Ag2 0.00014 0.00000 -0.00155
Ag3 0.00024 0.00000 -0.00118
Ag4 -0.00012 0.00000 0.00203
Au1 -0.00082 0.00000 0.00971
Au2 0.00076 0.00000 -0.00982
Au3 0.00004 0.00000 0.01264
Au4 -0.00006 0.00000 -0.01246

Cu2 moved by -0.00009 0.00000 0.01500
O1 0.00888 0.00000 -0.00827
O2 0.01483 0.00000 0.04836
O3 0.01581 0.00000 -0.00980
O4 -0.00105 0.00000 -0.00189
O5 -0.00318 0.00000 0.00543
O6 0.01102 0.00000 0.04378
O7 -0.00937 0.00000 0.00291
O8 0.00024 0.00000 -0.00234
Na1 0.00020 0.00000 -0.00156
Na2 0.01043 0.00000 0.01241
Na3 -0.00169 0.00000 -0.00608
Na4 0.00900 0.00000 0.01498
Cu1 -0.01081 0.00000 0.00779
Cu2 -0.03202 0.00000 -0.11095
Cu3 0.00163 0.00000 -0.00483
Cu4 -0.01433 0.00000 0.00848
Ag1 -0.00055 0.00000 -0.00067
Ag2 0.00102 0.00000 0.00316
Ag3 0.00021 0.00000 -0.00120
Ag4 -0.00034 0.00000 0.00037
Au1 -0.00075 0.00000 0.01000
Au2 0.00080 0.00000 -0.00989
Au3 -0.00004 0.00000 0.01261
Au4 0.00006 0.00000 -0.01280

Ag1 moved by -0.01357 -0.00639 -0.00004
O1 0.00135 0.00001 0.00223
O2 0.00086 0.00000 0.00374
O3 -0.00087 0.00000 -0.00354
O4 0.00240 0.00077 -0.01899
O5 -0.00004 -0.00002 0.00288
O6 0.00015 0.00000 -0.00141
O7 -0.00031 -0.00004 0.00159
O8 -0.00259 -0.00001 -0.00228
Na1 -0.00066 -0.00069 0.00254
Na2 0.00006 0.00000 0.00107
Na3 -0.00092 0.00000 -0.00632
Na4 0.00089 0.00000 0.00647
Cu1 -0.00199 0.00001 0.00360
Cu2 0.00134 0.00000 -0.00113
Cu3 -0.00241 -0.00040 -0.00934
Cu4 -0.00130 -0.00002 0.00069
Ag1 0.05142 0.00791 0.01823
Ag2 0.00031 -0.00004 0.00075
Ag3 -0.02242 0.00090 0.00052
Ag4 -0.00026 -0.00002 0.00108
Au1 -0.01405 -0.00445 -0.01288
Au2 0.00214 -0.00002 -0.00993
Au3 -0.01296 -0.00421 0.03376
Au4 -0.00014 0.00033 -0.01333

Ag1 moved by 0.01357 0.00639 0.00004
O1 0.00102 -0.00001 0.00151
O2 0.00085 0.00000 0.00370
O3 -0.00084 0.00000 -0.00389
O4 -0.00509 -0.00090 0.01476
O5 -0.00029 0.00000 0.00323
O6 0.00020 0.00000 -0.00144
O7 -0.00003 0.00004 0.00126
O8 0.00289 0.00003 -0.00373
Na1 0.00074 0.00066 -0.00467
Na2 -0.00011 0.00000 0.00112
Na3 -0.00091 0.00000 -0.00637
Na4 0.00093 0.00000 0.00622
Cu1 -0.00150 -0.00001 0.00371
Cu2 0.00131 0.00000 -0.00108
Cu3 0.00581 0.00044 0.00206
Cu4 -0.00136 0.00002 0.00150
Ag1 -0.05151 -0.00782 -0.01750
Ag2 0.00084 0.00004 0.00077
Ag3 0.02229 -0.00086 -0.00283
Ag4 -0.00018 0.00002 0.00131
Au1 0.01200 0.00402 0.03160
Au2 -0.00060 0.00002 -0.00978
Au3 0.01337 0.00463 -0.00947
Au4 0.00016 -0.00033 -0.01199

Ag1 moved by 0.00009 0.00000 -0.01500
O1 0.00120 0.00000 0.00246
O2 0.00102 0.00000 0.00387
O3 -0.00106 0.00000 -0.00264
O4 0.00324 0.00000 -0.08868
O5 -0.00040 0.00000 0.00396
O6 -0.00006 0.00000 -0.00135
O7 -0.00019 0.00000 0.00247
O8 -0.00649 0.00000 -0.00305
Na1 0.00816 0.00000 -0.00883
Na2 -0.00008 0.00000 0.00083
Na3 -0.00095 0.00000 -0.00646
Na4 0.00088 0.00000 0.00714
Cu1 -0.00153 0.00000 0.00332
Cu2 0.00140 0.00000 -0.00119
Cu3 -0.01813 0.00000 -0.01456
Cu4 -0.00109 0.00000 -0.00116
Ag1 0.01758 0.00000 0.16441
Ag2 0.00058 0.00000 0.00022
Ag3 -0.00049 0.00000 0.00241
Ag4 -0.00028 0.00000 0.00051
Au1 -0.03275 0.00000 -0.02324
Au2 0.00052 0.00000 -0.01495
Au3 0.02853 0.00000 -0.01334
Au4 0.00040 0.00000 -0.01215

Ag1 moved by -0.00009 0.00000 0.01500
O1 0.00108 0.00000 0.00120
O2 0.00065 0.00000 0.00356
O3 -0.00094 0.00000 -0.00500
O4 -0.00339 0.00000 0.09365
O5 0.00017 0.00000 0.00205
O6 0.00046 0.00000 -0.00151
O7 0.00015 0.00000 0.00019
O8 0.00595 0.00000 -0.00275
Na1 -0.00834 0.00000 0.00698
Na2 0.00004 0.00000 0.00139
Na3 -0.00087 0.00000 -0.00622
Na4 0.00095 0.00000 0.00575
Cu1 -0.00196 0.00000 0.00402
Cu2 0.00125 0.00000 -0.00102
Cu3 0.02205 0.00000 0.00772
Cu4 -0.00158 0.00000 0.00356
Ag1 -0.02026 0.00000 -0.17265
Ag2 0.00060 0.00000 0.00136
Ag3 0.00107 0.00000 -0.00539
Ag4 -0.00021 0.00000 0.00197
Au1 0.02965 0.00000 0.04168
Au2 0.00106 0.00000 -0.00493
Au3 -0.02718 0.00000 0.03759
Au4 -0.00041 0.00000 -0.01316

Ag3 moved by -0.01357 -0.00639 -0.00004
O1 0.00116 0.00001 0.00149
O2 0.00087 0.00000 0.00371
O3 -0.00098 -0.00002 -0.00377
O4 -0.00416 -0.00010 -0.00247
O5 -0.00029 -0.00001 0.00331
O6 0.00018 0.00000 -0.00144
O7 -0.00009 -0.00003 0.00127
O8 0.00235 0.00004 0.00313
Na1 -0.00210 -0.00063 -0.00520
Na2 -0.00011 0.00000 0.00111
Na3 -0.00091 0.00000 -0.00638
Na4 0.00085 -0.00002 0.00634
Cu1 -0.00150 0.00000 0.00375
Cu2 0.00131 0.00000 -0.00109
Cu3 -0.00075 -0.00125 0.00375
Cu4 -0.00137 0.00001 0.00121
Ag1 -0.02263 0.00085 -0.00163
Ag2 0.00053 -0.00002 0.00073
Ag3 0.04227 0.00671 -0.00821
Ag4 -0.00032 0.00000 0.00127
Au1 -0.00802 -0.00268 0.02366
Au2 0.00071 0.00033 -0.00920
Au3 -0.00783 -0.00316 -0.00287
Au4 0.00084 -0.00004 -0.01245

Ag3 moved by 0.01357 0.00639 0.00004
O1 0.00120 -0.00001 0.00224
O2 0.00083 0.00000 0.00372
O3 -0.00070 0.00002 -0.00366
O4 0.00180 0.00011 -0.00120
O5 -0.00003 -0.00001 0.00279
O6 0.00017 0.00000 -0.00141
O7 -0.00028 0.00003 0.00158
O8 -0.00200 0.00004 -0.00967
Na1 0.00211 0.00066 0.00309
Na2 0.00007 0.00000 0.00108
Na3 -0.00092 0.00000 -0.00630
Na4 0.00098 0.00001 0.00633
Cu1 -0.00199 0.00000 0.00356
Cu2 0.00134 0.00000 -0.00112
Cu3 0.00436 0.00117 -0.01091
Cu4 -0.00128 -0.00001 0.00101
Ag1 0.02206 -0.00090 0.00003
Ag2 0.00061 0.00002 0.00080
Ag3 -0.04251 -0.00666 0.00748
Ag4 -0.00013 0.00000 0.00113
Au1 0.00673 0.00295 -0.00460
Au2 0.00084 -0.00033 -0.01059
Au3 0.00755 0.00288 0.02742
Au4 -0.00082 0.00003 -0.01280

Ag3 moved by 0.00009 0.00000 -0.01500
O1 0.00162 0.00000 0.00281
O2 0.00117 0.00000 0.00374
O3 0.00118 0.00000 -0.00330
O4 0.00572 0.00000 -0.00155
O5 -0.00066 0.00000 0.00412
O6 -0.00015 0.00000 -0.00124
O7 -0.00219 0.00000 0.00189
O8 -0.01428 0.00000 -0.06261
Na1 -0.00829 0.00000 -0.00700
Na2 -0.00005 0.00000 0.00079
Na3 -0.00092 0.00000 -0.00641
Na4 0.00081 0.00000 0.00503
Cu1 -0.00159 0.00000 0.00323
Cu2 0.00132 0.00000 -0.00110
Cu3 0.02451 0.00000 -0.01569
Cu4 -0.00126 0.00000 0.00200
Ag1 0.00134 0.00000 0.00289
Ag2 0.00044 0.00000 0.00008
Ag3 -0.00874 0.00000 0.12702
Ag4 -0.00013 0.00000 0.00040
Au1 0.02375 0.00000 -0.01689
Au2 0.00045 0.00000 -0.00974
Au3 -0.02421 0.00000 -0.01203
Au4 0.00016 0.00000 -0.01644

Ag3 moved by -0.00009 0.00000 0.01500
O1 0.00068 0.00000 0.00082
O2 0.00050 0.00000 0.00369
O3 -0.00319 0.00000 -0.00433
O4 -0.00723 0.00000 -0.00161
O5 0.00042 0.00000 0.00188
O6 0.00054 0.00000 -0.00161
O7 0.00215 0.00000 0.00078
O8 0.01348 0.00000 0.06294
Na1 0.00862 0.00000 0.00506
Na2 0.00001 0.00000 0.00143
Na3 -0.00091 0.00000 -0.00627
Na4 0.00103 0.00000 0.00789
Cu1 -0.00190 0.00000 0.00412
Cu2 0.00133 0.00000 -0.00111
Cu3 -0.02176 0.00000 0.00890
Cu4 -0.00141 0.00000 0.00035
Ag1 -0.00265 0.00000 -0.00493
Ag2 0.00069 0.00000 0.00153
Ag3 0.01000 0.00000 -0.13426
Ag4 -0.00030 0.00000 0.00210
Au1 -0.02406 0.00000 0.03540
Au2 0.00112 0.00000 -0.01003
Au3 0.02300 0.00000 0.03619
Au4 -0.00017 0.00000 -0.00891

Au1 moved by -0.01357 -0.00639 -0.00004
O1 0.00146 0.00004 0.00241
O2 0.00088 0.00000 0.00375
O3 -0.00091 -0.00001 -0.00372
O4 -0.00224 -0.00055 -0.00132
O5 -0.00056 -0.00007 0.00323
O6 0.00015 0.00000 -0.00139
O7 -0.00014 -0.00001 0.00141
O8 -0.00009 -0.00033 -0.00419
Na1 0.00003 -0.00001 -0.00105
Na2 -0.00001 -0.00001 0.00102
Na3 -0.00091 0.00000 -0.00634
Na4 0.00091 0.00000 0.00635
Cu1 -0.00184 0.00000 0.00370
Cu2 0.00132 0.00000 -0.00113
Cu3 0.00142 -0.00001 -0.00360
Cu4 -0.00132 0.00000 0.00108
Ag1 -0.01336 -0.00402 -0.02860
Ag2 0.00195 -0.00002 0.00053
Ag3 -0.00729 -0.00296 0.02069
Ag4 -0.00030 0.00032 0.00091
Au1 0.08134 0.01525 0.01789
Au2 -0.01040 -0.00277 0.01200
Au3 -0.03934 -0.00117 0.01245
Au4 -0.01075 -0.00368 -0.03607

Au1 moved by 0.01357 0.00639 0.00004
O1 0.00087 -0.00004 0.00130
O2 0.00082 0.00000 0.00368
O3 -0.00079 0.00000 -0.00371
O4 -0.00014 0.00058 -0.00240
O5 0.00027 0.00005 0.00283
O6 0.00021 0.00000 -0.00146
O7 -0.00021 0.00000 0.00144
O8 0.00041 0.00033 -0.00190
Na1 0.00001 0.00002 -0.00115
Na2 -0.00003 0.00000 0.00119
Na3 -0.00092 0.00000 -0.00634
Na4 0.00092 0.00000 0.00634
Cu1 -0.00166 0.00000 0.00363
Cu2 0.00133 0.00000 -0.00107
Cu3 0.00207 0.00001 -0.00372
Cu4 -0.00133 0.00000 0.00112
Ag1 0.01265 0.00446 0.02818
Ag2 -0.00079 0.00002 0.00104
Ag3 0.00750 0.00267 -0.02231
Ag4 -0.00016 -0.00033 0.00152
Au1 -0.08236 -0.01548 0.00172
Au2 0.01236 0.00318 -0.03266
Au3 0.03853 0.00121 0.01285
Au4 0.01043 0.00330 0.00989

Au1 moved by 0.00009 0.00000 -0.01500
O1 0.00314 0.00000 0.00391
O2 0.00085 0.00000 0.00377
O3 -0.00108 0.00000 -0.00373
O4 -0.00614 0.00000 -0.00534
O5 -0.00149 0.00000 0.00343
O6 0.00015 0.00000 -0.00135
O7 0.00019 0.00000 0.00114
O8 0.00425 0.00000 -0.00570
Na1 0.00003 0.00000 -0.00056
Na2 0.00023 0.00000 0.00077
Na3 -0.00092 0.00000 -0.00625
Na4 0.00100 0.00000 0.00646
Cu1 -0.00259 0.00000 0.00364
Cu2 0.00135 0.00000 -0.00124
Cu3 0.00180 0.00000 -0.00445
Cu4 -0.00146 0.00000 0.00113
Ag1 -0.02421 0.00000 -0.03258
Ag2 0.00051 0.00000 -0.00415
Ag3 0.01539 0.00000 -0.02686
Ag4 0.00053 0.00000 0.00143
Au1 0.00707 0.00000 0.11717
Au2 0.02626 0.00000 -0.03411
Au3 0.00096 0.00000 0.02301
Au4 -0.02582 0.00000 -0.03953

Au1 moved by -0.00009 0.00000 0.01500
O1 -0.00098 0.00000 -0.00041
O2 0.00084 0.00000 0.00365
O3 -0.00060 0.00000 -0.00369
O4 0.00398 0.00000 0.00184
O5 0.00134 0.00000 0.00254
O6 0.00022 0.00000 -0.00152
O7 -0.00056 0.00000 0.00172
O8 -0.00416 0.00000 -0.00016
Na1 0.00000 0.00000 -0.00169
Na2 -0.00029 0.00000 0.00148
Na3 -0.00090 0.00000 -0.00643
Na4 0.00082 0.00000 0.00622
Cu1 -0.00085 0.00000 0.00374
Cu2 0.00130 0.00000 -0.00095
Cu3 0.00171 0.00000 -0.00289
Cu4 -0.00119 0.00000 0.00107
Ag1 0.02458 0.00000 0.03226
Ag2 0.00065 0.00000 0.00587
Ag3 -0.01611 0.00000 0.02553
Ag4 -0.00100 0.00000 0.00113
Au1 -0.00904 0.00000 -0.09743
Au2 -0.02339 0.00000 0.01304
Au3 -0.00087 0.00000 0.00233
Au4 0.02450 0.00000 0.01275

Au3 moved by -0.01357 -0.00639 -0.00004
O1 0.00080 -0.00006 0.00128
O2 0.00081 0.00000 0.00369
O3 -0.00085 0.00000 -0.00369
O4 -0.00167 -0.00036 -0.00090
O5 0.00021 0.00003 0.00284
O6 0.00022 0.00000 -0.00147
O7 -0.00022 -0.00001 0.00148
O8 -0.00110 -0.00031 -0.00255
Na1 -0.00010 -0.00003 -0.00115
Na2 -0.00008 -0.00001 0.00120
Na3 -0.00091 0.00000 -0.00635
Na4 0.00090 0.00000 0.00636
Cu1 -0.00163 0.00000 0.00369
Cu2 0.00132 0.00000 -0.00107
Cu3 0.00185 -0.00002 -0.00370
Cu4 -0.00131 0.00000 0.00105
Ag1 -0.01399 -0.00464 0.02483
Ag2 0.00043 0.00033 0.00114
Ag3 -0.00730 -0.00287 -0.02225
Ag4 0.00060 -0.00003 0.00138
Au1 -0.03932 -0.00121 0.01044
Au2 -0.00997 -0.00370 -0.03322
Au3 0.08073 0.01645 0.00625
Au4 -0.00944 -0.00356 0.01073

Au3 moved by 0.01357 0.00639 0.00004
O1 0.00152 0.00006 0.00241
O2 0.00088 0.00000 0.00374
O3 -0.00085 0.00000 -0.00374
O4 -0.00071 0.00035 -0.00284
O5 -0.00049 -0.00005 0.00321
O6 0.00014 0.00000 -0.00139
O7 -0.00014 0.00001 0.00137
O8 0.00143 0.00034 -0.00355
Na1 0.00014 0.00004 -0.00104
Na2 0.00004 0.00000 0.00101
Na3 -0.00091 0.00000 -0.00633
Na4 0.00093 0.00000 0.00632
Cu1 -0.00187 0.00000 0.00365
Cu2 0.00133 0.00000 -0.00113
Cu3 0.00164 0.00003 -0.00363
Cu4 -0.00134 0.00000 0.00116
Ag1 0.01237 0.00420 -0.02526
Ag2 0.00073 -0.00033 0.00041
Ag3 0.00803 0.00317 0.02068
Ag4 -0.00106 0.00004 0.00109
Au1 0.03856 0.00117 0.00921
Au2 0.01122 0.00328 0.01257
Au3 -0.08126 -0.01624 0.01896
Au4 0.00967 0.00393 -0.03688

Au3 moved by 0.00009 0.00000 -0.01500
O1 0.00184 0.00000 0.00176
O2 0.00091 0.00000 0.00374
O3 -0.00096 0.00000 -0.00382
O4 -0.00146 0.00000 -0.00541
O5 -0.00102 0.00000 0.00354
O6 0.00010 0.00000 -0.00140
O7 -0.00010 0.00000 0.00147
O8 -0.00012 0.00000 -0.00513
Na1 -0.00003 0.00000 -0.00183
Na2 -0.00012 0.00000 0.00083
Na3 -0.00092 0.00000 -0.00642
Na4 0.00089 0.00000 0.00642
Cu1 -0.00140 0.00000 0.00362
Cu2 0.00135 0.00000 -0.00108
Cu3 0.00214 0.00000 -0.00541
Cu4 -0.00131 0.00000 0.00127
Ag1 0.02276 0.00000 -0.02580
Ag2 -0.00015 0.00000 0.00130
Ag3 -0.01578 0.00000 -0.02479
Ag4 -0.00005 0.00000 -0.00249
Au1 -0.00080 0.00000 0.02026
Au2 -0.02514 0.00000 -0.03676
Au3 -0.00780 0.00000 0.11876
Au4 0.02718 0.00000 -0.04264

Au3 moved by -0.00009 0.00000 0.01500
O1 0.00040 0.00000 0.00187
O2 0.00077 0.00000 0.00369
O3 -0.00073 0.00000 -0.00361
O4 -0.00075 0.00000 0.00190
O5 0.00087 0.00000 0.00237
O6 0.00028 0.00000 -0.00146
O7 -0.00026 0.00000 0.00139
O8 0.00028 0.00000 -0.00075
Na1 0.00007 0.00000 -0.00040
Na2 0.00009 0.00000 0.00140
Na3 -0.00090 0.00000 -0.00626
Na4 0.00093 0.00000 0.00626
Cu1 -0.00213 0.00000 0.00374
Cu2 0.00130 0.00000 -0.00112
Cu3 0.00135 0.00000 -0.00192
Cu4 -0.00133 0.00000 0.00093
Ag1 -0.02535 0.00000 0.02517
Ag2 0.00133 0.00000 0.00031
Ag3 0.01745 0.00000 0.02334
Ag4 -0.00044 0.00000 0.00504
Au1 -0.00084 0.00000 -0.00040
Au2 0.02536 0.00000 0.01552
Au3 0.00801 0.00000 -0.09275
Au4 -0.02577 0.00000 0.01574
```

### The stretched cell

Its vectors, as rows in Å, are:

```
  0.0000   -2.8409    0.0000
 -6.0490    0.0000   -0.0020
  0.1642    0.0000  -18.5634
```

It returned this stress in GPa, positive in tension:

```
0.8352  0.0000  0.0004
0.0000  0.7776  0.0000
0.0004  0.0000  0.8070
```

So its pressure is -0.8067 GPa from the relaxed cell's 0.0001, at a volume +1.20% from it. The largest force left on an atom is 12.9 meV/Å. Its displaced cells returned these forces in eV/Å, with the shifts in Å:

```
at rest
O1 -0.00221 0.00000 0.00141
O2 -0.00017 0.00000 0.00243
O3 0.00017 0.00000 -0.00243
O4 0.00221 0.00000 -0.00141
O5 -0.00081 0.00000 0.00871
O6 0.00085 0.00000 -0.00047
O7 -0.00085 0.00000 0.00047
O8 0.00081 0.00000 -0.00871
Na1 0.00046 0.00000 -0.00155
Na2 -0.00046 0.00000 0.00155
Na3 -0.00078 0.00000 -0.00568
Na4 0.00078 0.00000 0.00568
Cu1 0.00214 0.00000 -0.00351
Cu2 0.00130 0.00000 -0.00137
Cu3 -0.00214 0.00000 0.00351
Cu4 -0.00130 0.00000 0.00137
Ag1 0.00052 0.00000 -0.00194
Ag2 -0.00052 0.00000 0.00194
Ag3 -0.00085 0.00000 -0.00065
Ag4 0.00085 0.00000 0.00065
Au1 0.00036 0.00000 -0.00990
Au2 -0.00036 0.00000 0.00990
Au3 0.00005 0.00000 -0.01287
Au4 -0.00005 0.00000 0.01287

O1 moved by -0.01358 -0.00638 0.00000
O1 0.17739 0.06478 0.00616
O2 0.00597 -0.00035 0.01164
O3 0.00068 -0.00002 -0.00227
O4 0.00326 -0.00001 -0.00031
O5 -0.02505 0.00709 -0.00049
O6 -0.00483 -0.00047 0.00015
O7 -0.00149 0.00000 0.00057
O8 0.00009 0.00000 -0.00839
Na1 0.00054 0.00000 -0.00162
Na2 -0.02905 -0.01144 0.00663
Na3 0.00002 -0.00004 -0.00930
Na4 0.00077 0.00000 0.00604
Cu1 -0.12256 -0.05901 -0.01634
Cu2 -0.00095 -0.00008 -0.00775
Cu3 -0.00253 0.00000 0.00383
Cu4 -0.00123 0.00000 0.00108
Ag1 0.00066 0.00001 -0.00235
Ag2 0.00299 0.00051 0.00763
Ag3 -0.00087 0.00001 -0.00072
Ag4 -0.00228 -0.00009 0.00851
Au1 0.00073 0.00004 -0.00742
Au2 -0.00145 -0.00055 0.00462
Au3 -0.00036 -0.00006 -0.01199
Au4 -0.00046 -0.00033 0.01209

O1 moved by 0.01358 0.00638 0.00000
O1 -0.17803 -0.05960 -0.00162
O2 -0.00588 0.00035 -0.00644
O3 -0.00030 0.00002 -0.00259
O4 0.00129 -0.00001 -0.00233
O5 0.02465 -0.00699 0.01714
O6 0.00608 0.00046 -0.00082
O7 -0.00026 0.00001 0.00038
O8 0.00142 0.00000 -0.00893
Na1 0.00038 0.00000 -0.00150
Na2 0.03002 0.01291 -0.00451
Na3 -0.00161 0.00003 -0.00239
Na4 0.00079 0.00001 0.00532
Cu1 0.12017 0.05238 0.00805
Cu2 0.00360 0.00008 0.00475
Cu3 -0.00179 0.00000 0.00320
Cu4 -0.00137 0.00000 0.00166
Ag1 0.00040 -0.00001 -0.00159
Ag2 -0.00406 -0.00065 -0.00344
Ag3 -0.00085 -0.00001 -0.00065
Ag4 0.00377 0.00011 -0.00623
Au1 -0.00001 -0.00004 -0.01227
Au2 0.00075 0.00054 0.01502
Au3 0.00045 0.00006 -0.01374
Au4 0.00037 0.00034 0.01353

O1 moved by 0.00013 0.00000 -0.01500
O1 -0.00118 0.00000 0.11143
O2 -0.00235 0.00000 -0.00484
O3 -0.00006 0.00000 -0.00292
O4 0.00345 0.00000 -0.00044
O5 0.00437 0.00000 0.02315
O6 0.00540 0.00000 -0.00702
O7 -0.00034 0.00000 0.00040
O8 0.00002 0.00000 -0.00904
Na1 0.00061 0.00000 -0.00118
Na2 0.00600 0.00000 -0.00500
Na3 -0.00034 0.00000 -0.00649
Na4 0.00092 0.00000 0.00587
Cu1 0.00317 0.00000 -0.03320
Cu2 0.00037 0.00000 0.00803
Cu3 -0.00273 0.00000 0.00430
Cu4 -0.00154 0.00000 0.00156
Ag1 0.00085 0.00000 -0.00203
Ag2 -0.01735 0.00000 -0.07894
Ag3 -0.00127 0.00000 -0.00053
Ag4 0.00032 0.00000 0.00202
Au1 0.00095 0.00000 -0.00720
Au2 0.00018 0.00000 0.00601
Au3 -0.00050 0.00000 -0.01292
Au4 0.00105 0.00000 0.00898

O1 moved by -0.00013 0.00000 0.01500
O1 -0.00624 0.00000 -0.11687
O2 0.00210 0.00000 0.00968
O3 0.00043 0.00000 -0.00193
O4 0.00125 0.00000 -0.00200
O5 -0.00540 0.00000 -0.00591
O6 -0.00373 0.00000 0.00601
O7 -0.00140 0.00000 0.00053
O8 0.00135 0.00000 -0.00814
Na1 0.00033 0.00000 -0.00196
Na2 -0.00684 0.00000 0.00829
Na3 -0.00119 0.00000 -0.00493
Na4 0.00064 0.00000 0.00548
Cu1 0.00201 0.00000 0.02591
Cu2 0.00217 0.00000 -0.01064
Cu3 -0.00161 0.00000 0.00272
Cu4 -0.00105 0.00000 0.00118
Ag1 0.00018 0.00000 -0.00201
Ag2 0.01771 0.00000 0.09070
Ag3 -0.00044 0.00000 -0.00099
Ag4 0.00143 0.00000 -0.00028
Au1 -0.00027 0.00000 -0.01261
Au2 -0.00089 0.00000 0.01389
Au3 0.00065 0.00000 -0.01293
Au4 -0.00118 0.00000 0.01683

O2 moved by -0.01358 -0.00638 0.00000
O1 0.00380 -0.00034 -0.00073
O2 0.21832 0.08316 0.02770
O3 -0.01236 -0.00122 0.00025
O4 0.00270 -0.00003 -0.00163
O5 -0.01267 -0.00047 -0.00621
O6 0.00332 0.00219 -0.00319
O7 0.01089 -0.00097 0.01538
O8 0.00000 -0.00001 -0.00968
Na1 0.00031 -0.00001 -0.00027
Na2 -0.00393 0.00043 0.01127
Na3 -0.01867 -0.00789 -0.00661
Na4 0.00150 -0.00010 -0.00064
Cu1 0.00558 -0.00003 0.00196
Cu2 -0.19296 -0.07455 -0.02049
Cu3 -0.00196 0.00000 0.00357
Cu4 -0.00366 -0.00015 -0.01193
Ag1 0.00053 0.00000 -0.00188
Ag2 -0.00058 0.00000 0.00158
Ag3 -0.00085 0.00000 -0.00048
Ag4 0.00075 -0.00002 0.00224
Au1 0.00039 0.00000 -0.00990
Au2 -0.00041 0.00000 0.00971
Au3 0.00002 0.00000 -0.01280
Au4 -0.00006 0.00000 0.01277

O2 moved by 0.01358 0.00638 0.00000
O1 -0.00809 0.00036 0.00320
O2 -0.21093 -0.07696 -0.02068
O3 0.01234 0.00121 -0.00479
O4 0.00171 0.00001 -0.00119
O5 0.01092 0.00048 0.02334
O6 -0.00071 -0.00286 0.00237
O7 -0.01227 0.00098 -0.01442
O8 0.00163 0.00001 -0.00775
Na1 0.00060 0.00000 -0.00283
Na2 0.00304 -0.00045 -0.00810
Na3 0.01910 0.00899 -0.00495
Na4 -0.00003 0.00011 0.01178
Cu1 -0.00133 0.00002 -0.00882
Cu2 0.18489 0.06792 0.01589
Cu3 -0.00231 0.00000 0.00346
Cu4 0.00125 0.00018 0.01452
Ag1 0.00052 0.00000 -0.00199
Ag2 -0.00045 0.00000 0.00239
Ag3 -0.00086 0.00000 -0.00081
Ag4 0.00094 0.00002 -0.00084
Au1 0.00033 0.00000 -0.00989
Au2 -0.00032 0.00000 0.01007
Au3 0.00008 0.00000 -0.01294
Au4 -0.00003 0.00000 0.01297

O2 moved by 0.00013 0.00000 -0.01500
O1 0.00764 0.00000 -0.00570
O2 0.02371 0.00000 0.08209
O3 0.00311 0.00000 -0.01233
O4 0.00238 0.00000 -0.00191
O5 -0.01041 0.00000 0.00395
O6 -0.00206 0.00000 0.01981
O7 -0.00186 0.00000 -0.00550
O8 0.00087 0.00000 -0.00842
Na1 0.00074 0.00000 -0.00163
Na2 -0.00163 0.00000 -0.02799
Na3 0.00247 0.00000 -0.00818
Na4 0.00143 0.00000 0.00521
Cu1 0.00096 0.00000 -0.00339
Cu2 -0.02177 0.00000 -0.04910
Cu3 -0.00240 0.00000 0.00346
Cu4 -0.00332 0.00000 0.00841
Ag1 0.00054 0.00000 -0.00183
Ag2 -0.00039 0.00000 0.00279
Ag3 -0.00086 0.00000 -0.00065
Ag4 0.00083 0.00000 0.00097
Au1 0.00039 0.00000 -0.00985
Au2 -0.00036 0.00000 0.00990
Au3 0.00003 0.00000 -0.01286
Au4 -0.00003 0.00000 0.01278

O2 moved by -0.00013 0.00000 0.01500
O1 -0.01225 0.00000 0.00859
O2 -0.02543 0.00000 -0.08061
O3 -0.00270 0.00000 0.00716
O4 0.00204 0.00000 -0.00093
O5 0.00893 0.00000 0.01349
O6 0.00334 0.00000 -0.02058
O7 0.00008 0.00000 0.00629
O8 0.00075 0.00000 -0.00899
Na1 0.00018 0.00000 -0.00147
Na2 0.00094 0.00000 0.03408
Na3 -0.00410 0.00000 -0.00313
Na4 0.00015 0.00000 0.00621
Cu1 0.00336 0.00000 -0.00369
Cu2 0.02607 0.00000 0.04687
Cu3 -0.00188 0.00000 0.00355
Cu4 0.00067 0.00000 -0.00568
Ag1 0.00051 0.00000 -0.00204
Ag2 -0.00065 0.00000 0.00112
Ag3 -0.00085 0.00000 -0.00063
Ag4 0.00086 0.00000 0.00037
Au1 0.00033 0.00000 -0.00995
Au2 -0.00036 0.00000 0.00990
Au3 0.00007 0.00000 -0.01289
Au4 -0.00007 0.00000 0.01296

O5 moved by -0.01358 -0.00638 0.00000
O1 -0.02765 0.00700 0.00517
O2 -0.01174 -0.00047 -0.00625
O3 -0.00062 -0.00001 -0.00238
O4 0.00159 -0.00001 -0.00196
O5 0.18081 0.05798 0.02983
O6 0.00673 -0.00040 0.00021
O7 -0.00006 0.00000 0.00035
O8 0.00111 0.00000 -0.00877
Na1 0.00040 0.00000 -0.00149
Na2 -0.02916 -0.01223 -0.00078
Na3 -0.00379 -0.00045 0.00084
Na4 0.00072 0.00000 0.00519
Cu1 -0.11681 -0.05063 -0.00716
Cu2 0.00402 0.00008 0.00109
Cu3 -0.00186 0.00000 0.00328
Cu4 -0.00128 0.00000 0.00151
Ag1 0.00066 -0.00001 -0.00187
Ag2 -0.00334 -0.00002 -0.00465
Ag3 -0.00099 0.00000 -0.00081
Ag4 0.00271 -0.00017 -0.01303
Au1 -0.00012 -0.00005 -0.01172
Au2 -0.00055 -0.00033 0.01430
Au3 0.00045 0.00004 -0.01408
Au4 -0.00129 -0.00031 0.01317

O5 moved by 0.01358 0.00638 0.00000
O1 0.02204 -0.00708 -0.00325
O2 0.01184 0.00047 0.01145
O3 0.00099 0.00001 -0.00247
O4 0.00292 -0.00001 -0.00072
O5 -0.18621 -0.06296 -0.01235
O6 -0.00546 0.00040 -0.00089
O7 -0.00168 0.00001 0.00059
O8 0.00043 0.00000 -0.00856
Na1 0.00052 0.00000 -0.00164
Na2 0.02605 0.01080 0.00324
Na3 0.00220 0.00045 -0.01257
Na4 0.00083 0.00001 0.00617
Cu1 0.12811 0.05712 0.00039
Cu2 -0.00139 -0.00008 -0.00407
Cu3 -0.00244 0.00000 0.00374
Cu4 -0.00132 0.00000 0.00123
Ag1 0.00040 0.00001 -0.00207
Ag2 0.00252 0.00000 0.00942
Ag3 -0.00073 0.00000 -0.00054
Ag4 -0.00116 0.00022 0.01473
Au1 0.00086 0.00006 -0.00796
Au2 -0.00020 0.00034 0.00531
Au3 -0.00036 -0.00003 -0.01160
Au4 0.00119 0.00030 0.01243

O5 moved by 0.00013 0.00000 -0.01500
O1 -0.01180 0.00000 0.01567
O2 -0.01646 0.00000 -0.00238
O3 -0.00089 0.00000 -0.00215
O4 0.00256 0.00000 -0.00177
O5 0.02139 0.00000 0.09256
O6 0.01599 0.00000 -0.00436
O7 0.00012 0.00000 -0.00001
O8 0.00064 0.00000 -0.00951
Na1 0.00052 0.00000 -0.00109
Na2 -0.00067 0.00000 -0.00434
Na3 -0.00032 0.00000 0.00291
Na4 0.00068 0.00000 0.00549
Cu1 -0.01618 0.00000 -0.03642
Cu2 0.00059 0.00000 -0.00328
Cu3 -0.00237 0.00000 0.00411
Cu4 -0.00106 0.00000 0.00101
Ag1 0.00035 0.00000 -0.00143
Ag2 0.00033 0.00000 0.00243
Ag3 -0.00062 0.00000 -0.00002
Ag4 0.00798 0.00000 -0.05359
Au1 0.00063 0.00000 -0.00887
Au2 -0.00167 0.00000 0.00666
Au3 -0.00017 0.00000 -0.01180
Au4 0.00043 0.00000 0.01017

O5 moved by -0.00013 0.00000 0.01500
O1 0.00721 0.00000 -0.01312
O2 0.01595 0.00000 0.00728
O3 0.00121 0.00000 -0.00270
O4 0.00197 0.00000 -0.00090
O5 -0.02153 0.00000 -0.08007
O6 -0.01405 0.00000 0.00346
O7 -0.00181 0.00000 0.00091
O8 0.00086 0.00000 -0.00779
Na1 0.00039 0.00000 -0.00204
Na2 -0.00015 0.00000 0.00762
Na3 -0.00120 0.00000 -0.01468
Na4 0.00087 0.00000 0.00585
Cu1 0.01947 0.00000 0.02894
Cu2 0.00196 0.00000 0.00051
Cu3 -0.00191 0.00000 0.00288
Cu4 -0.00152 0.00000 0.00173
Ag1 0.00071 0.00000 -0.00255
Ag2 -0.00134 0.00000 0.00159
Ag3 -0.00111 0.00000 -0.00141
Ag4 -0.00677 0.00000 0.06054
Au1 0.00007 0.00000 -0.01093
Au2 0.00097 0.00000 0.01317
Au3 0.00029 0.00000 -0.01390
Au4 -0.00054 0.00000 0.01560

O6 moved by -0.01358 -0.00638 0.00000
O1 -0.00764 -0.00045 0.00529
O2 0.00140 0.00286 0.00007
O3 0.01152 -0.00097 -0.00307
O4 0.00158 -0.00001 -0.00093
O5 0.00523 -0.00040 0.02220
O6 0.21885 0.07991 0.01415
O7 -0.02073 -0.00098 -0.01180
O8 0.00163 0.00000 -0.00783
Na1 0.00047 -0.00001 -0.00288
Na2 0.00118 -0.00012 -0.00672
Na3 -0.02541 -0.01039 -0.00220
Na4 -0.00198 -0.00030 0.01456
Cu1 -0.00041 -0.00019 -0.01416
Cu2 -0.18498 -0.06906 -0.01678
Cu3 -0.00218 0.00000 0.00328
Cu4 0.00153 0.00019 0.00796
Ag1 0.00051 0.00000 -0.00203
Ag2 -0.00058 -0.00003 0.00212
Ag3 -0.00084 0.00000 -0.00079
Ag4 0.00088 -0.00002 -0.00069
Au1 0.00033 0.00000 -0.00994
Au2 -0.00034 0.00000 0.01018
Au3 0.00008 0.00000 -0.01295
Au4 -0.00007 0.00000 0.01295

O6 moved by 0.01358 0.00638 0.00000
O1 0.00331 0.00048 -0.00287
O2 -0.00263 -0.00219 0.00491
O3 -0.01165 0.00098 -0.00151
O4 0.00282 -0.00001 -0.00189
O5 -0.00698 0.00040 -0.00510
O6 -0.22505 -0.08604 -0.01666
O7 0.01941 0.00097 0.01294
O8 0.00000 0.00000 -0.00959
Na1 0.00044 0.00000 -0.00021
Na2 -0.00205 0.00013 0.01011
Na3 0.02178 0.00914 -0.00897
Na4 0.00347 0.00033 -0.00345
Cu1 0.00463 0.00017 0.00734
Cu2 0.19859 0.07573 0.01529
Cu3 -0.00209 0.00000 0.00374
Cu4 -0.00402 -0.00016 -0.00544
Ag1 0.00054 0.00000 -0.00184
Ag2 -0.00044 0.00003 0.00187
Ag3 -0.00087 0.00000 -0.00049
Ag4 0.00080 0.00002 0.00209
Au1 0.00039 0.00000 -0.00985
Au2 -0.00039 0.00000 0.00960
Au3 0.00001 0.00000 -0.01279
Au4 -0.00003 0.00000 0.01278

O6 moved by 0.00013 0.00000 -0.01500
O1 -0.00167 0.00000 -0.00500
O2 -0.00302 0.00000 0.02265
O3 0.01654 0.00000 -0.00824
O4 0.00236 0.00000 -0.00153
O5 -0.00020 0.00000 0.00477
O6 0.01628 0.00000 0.05088
O7 -0.01430 0.00000 -0.00212
O8 0.00062 0.00000 -0.00925
Na1 0.00033 0.00000 -0.00155
Na2 0.00059 0.00000 0.00149
Na3 0.00241 0.00000 -0.00839
Na4 0.00147 0.00000 -0.00356
Cu1 0.00061 0.00000 0.00546
Cu2 -0.01652 0.00000 -0.05042
Cu3 -0.00198 0.00000 0.00344
Cu4 -0.00359 0.00000 0.00039
Ag1 0.00054 0.00000 -0.00189
Ag2 -0.00043 0.00000 0.00262
Ag3 -0.00087 0.00000 -0.00051
Ag4 0.00079 0.00000 0.00088
Au1 0.00039 0.00000 -0.00983
Au2 -0.00036 0.00000 0.00968
Au3 0.00002 0.00000 -0.01285
Au4 -0.00001 0.00000 0.01290

O6 moved by -0.00013 0.00000 0.01500
O1 -0.00287 0.00000 0.00810
O2 0.00322 0.00000 -0.01773
O3 -0.01617 0.00000 0.00324
O4 0.00214 0.00000 -0.00139
O5 -0.00128 0.00000 0.01284
O6 -0.01339 0.00000 -0.04928
O7 0.01264 0.00000 0.00276
O8 0.00090 0.00000 -0.00830
Na1 0.00059 0.00000 -0.00143
Na2 -0.00155 0.00000 0.00141
Na3 -0.00388 0.00000 -0.00320
Na4 -0.00003 0.00000 0.01352
Cu1 0.00375 0.00000 -0.01275
Cu2 0.01731 0.00000 0.04696
Cu3 -0.00230 0.00000 0.00367
Cu4 0.00098 0.00000 0.00251
Ag1 0.00051 0.00000 -0.00198
Ag2 -0.00062 0.00000 0.00126
Ag3 -0.00083 0.00000 -0.00077
Ag4 0.00091 0.00000 0.00043
Au1 0.00033 0.00000 -0.00997
Au2 -0.00035 0.00000 0.01013
Au3 0.00009 0.00000 -0.01289
Au4 -0.00009 0.00000 0.01285

Na1 moved by -0.01358 -0.00638 0.00000
O1 -0.00213 0.00001 0.00154
O2 -0.00032 0.00000 0.00268
O3 -0.00333 0.00043 -0.00374
O4 -0.02632 -0.01143 0.00379
O5 -0.00087 0.00000 0.00877
O6 0.00086 -0.00001 -0.00059
O7 0.00077 -0.00012 0.00143
O8 -0.02786 -0.01226 -0.00939
Na1 0.09257 0.02427 -0.00390
Na2 -0.00046 0.00000 0.00155
Na3 -0.00086 -0.00001 -0.00576
Na4 -0.00159 -0.00052 0.01219
Cu1 0.00211 0.00000 -0.00347
Cu2 0.00144 0.00000 -0.00154
Cu3 -0.02885 0.00152 0.00394
Cu4 -0.00278 -0.00074 -0.00726
Ag1 -0.00003 -0.00053 0.00483
Ag2 -0.00045 0.00000 0.00185
Ag3 -0.00254 -0.00055 -0.00760
Ag4 0.00077 0.00000 0.00058
Au1 0.00035 -0.00001 -0.00986
Au2 -0.00036 0.00000 0.01013
Au3 -0.00002 -0.00003 -0.01288
Au4 -0.00010 0.00000 0.01271

Na1 moved by 0.01358 0.00638 0.00000
O1 -0.00229 0.00001 0.00128
O2 -0.00002 0.00000 0.00218
O3 0.00363 -0.00045 -0.00134
O4 0.03276 0.01292 -0.00733
O5 -0.00075 0.00000 0.00865
O6 0.00084 0.00000 -0.00035
O7 -0.00245 0.00013 -0.00054
O8 0.02734 0.01078 -0.00841
Na1 -0.09148 -0.02427 0.00230
Na2 -0.00046 0.00000 0.00156
Na3 -0.00070 -0.00001 -0.00559
Na4 0.00317 0.00051 -0.00076
Cu1 0.00216 0.00000 -0.00354
Cu2 0.00116 0.00001 -0.00121
Cu3 0.02464 -0.00152 0.00289
Cu4 0.00012 0.00077 0.01007
Ag1 0.00106 0.00056 -0.00875
Ag2 -0.00060 0.00000 0.00202
Ag3 0.00084 0.00053 0.00622
Ag4 0.00093 0.00000 0.00072
Au1 0.00037 0.00001 -0.00993
Au2 -0.00036 0.00000 0.00968
Au3 0.00012 0.00003 -0.01286
Au4 0.00000 0.00000 0.01304

Na1 moved by 0.00013 0.00000 -0.01500
O1 -0.00228 0.00000 0.00180
O2 0.00124 0.00000 0.00237
O3 0.01104 0.00000 -0.03182
O4 0.00872 0.00000 -0.00794
O5 -0.00072 0.00000 0.00918
O6 -0.00062 0.00000 -0.00052
O7 -0.01015 0.00000 0.00037
O8 -0.00111 0.00000 -0.01463
Na1 -0.00411 0.00000 0.06963
Na2 -0.00046 0.00000 0.00122
Na3 -0.00076 0.00000 -0.00513
Na4 0.00660 0.00000 -0.00197
Cu1 0.00215 0.00000 -0.00380
Cu2 0.00127 0.00000 -0.00127
Cu3 -0.00114 0.00000 0.00506
Cu4 -0.00903 0.00000 -0.00932
Ag1 0.00394 0.00000 -0.00874
Ag2 -0.00053 0.00000 0.00171
Ag3 -0.00489 0.00000 -0.00587
Ag4 0.00086 0.00000 0.00040
Au1 0.00041 0.00000 -0.00920
Au2 -0.00046 0.00000 0.00938
Au3 -0.00001 0.00000 -0.01337
Au4 0.00006 0.00000 0.01244

Na1 moved by -0.00013 0.00000 0.01500
O1 -0.00214 0.00000 0.00102
O2 -0.00158 0.00000 0.00251
O3 -0.01044 0.00000 0.03005
O4 -0.00412 0.00000 0.00536
O5 -0.00089 0.00000 0.00823
O6 0.00232 0.00000 -0.00037
O7 0.00847 0.00000 0.00048
O8 0.00275 0.00000 -0.00264
Na1 0.00457 0.00000 -0.07621
Na2 -0.00045 0.00000 0.00188
Na3 -0.00080 0.00000 -0.00623
Na4 -0.00514 0.00000 0.01345
Cu1 0.00212 0.00000 -0.00322
Cu2 0.00134 0.00000 -0.00152
Cu3 -0.00315 0.00000 0.00201
Cu4 0.00653 0.00000 0.01235
Ag1 -0.00279 0.00000 0.00464
Ag2 -0.00052 0.00000 0.00216
Ag3 0.00308 0.00000 0.00441
Ag4 0.00085 0.00000 0.00089
Au1 0.00031 0.00000 -0.01057
Au2 -0.00026 0.00000 0.01040
Au3 0.00012 0.00000 -0.01238
Au4 -0.00016 0.00000 0.01329

Na3 moved by -0.01358 -0.00638 0.00000
O1 -0.00138 -0.00003 0.00178
O2 -0.01998 -0.00900 0.00529
O3 0.00091 -0.00010 -0.00183
O4 0.00220 -0.00001 -0.00128
O5 -0.00380 -0.00045 0.00909
O6 -0.02174 -0.00913 0.00208
O7 -0.00356 -0.00031 0.00117
O8 0.00075 0.00000 -0.00880
Na1 0.00038 0.00000 -0.00153
Na2 -0.00282 -0.00052 0.00688
Na3 0.07750 0.01900 -0.01133
Na4 -0.00043 -0.00032 0.00974
Cu1 0.00147 -0.00035 -0.00840
Cu2 -0.02462 0.00179 -0.00062
Cu3 -0.00206 0.00000 0.00339
Cu4 -0.00268 -0.00052 -0.00555
Ag1 0.00052 0.00000 -0.00196
Ag2 -0.00054 0.00000 0.00191
Ag3 -0.00085 0.00000 -0.00064
Ag4 0.00079 -0.00002 0.00057
Au1 0.00036 0.00000 -0.00992
Au2 -0.00037 0.00000 0.00998
Au3 0.00005 0.00000 -0.01289
Au4 -0.00006 0.00000 0.01286

Na3 moved by 0.01358 0.00638 0.00000
O1 -0.00301 0.00005 0.00099
O2 0.01779 0.00788 -0.00033
O3 -0.00061 0.00010 -0.00300
O4 0.00222 -0.00001 -0.00154
O5 0.00218 0.00045 0.00834
O6 0.02544 0.01041 -0.00321
O7 0.00189 0.00032 -0.00014
O8 0.00087 0.00000 -0.00862
Na1 0.00053 0.00000 -0.00157
Na2 0.00194 0.00051 -0.00370
Na3 -0.07920 -0.01911 -0.00001
Na4 0.00197 0.00035 0.00156
Cu1 0.00276 0.00037 0.00145
Cu2 0.02725 -0.00180 -0.00216
Cu3 -0.00221 0.00000 0.00363
Cu4 0.00014 0.00049 0.00821
Ag1 0.00053 0.00000 -0.00191
Ag2 -0.00051 0.00000 0.00197
Ag3 -0.00085 0.00000 -0.00065
Ag4 0.00092 0.00002 0.00072
Au1 0.00036 0.00000 -0.00989
Au2 -0.00036 0.00000 0.00983
Au3 0.00005 0.00000 -0.01286
Au4 -0.00004 0.00000 0.01289

Na3 moved by 0.00013 0.00000 -0.01500
O1 -0.00605 0.00000 0.00057
O2 -0.00086 0.00000 -0.00014
O3 -0.00673 0.00000 -0.00299
O4 0.00260 0.00000 -0.00122
O5 0.00662 0.00000 0.01772
O6 0.00477 0.00000 -0.00299
O7 0.00910 0.00000 -0.00876
O8 0.00026 0.00000 -0.00890
Na1 0.00036 0.00000 -0.00099
Na2 0.00666 0.00000 -0.00610
Na3 -0.00769 0.00000 0.02945
Na4 0.00535 0.00000 -0.00089
Cu1 -0.00482 0.00000 -0.00949
Cu2 0.00097 0.00000 -0.00146
Cu3 -0.00203 0.00000 0.00327
Cu4 -0.00867 0.00000 -0.00683
Ag1 0.00055 0.00000 -0.00204
Ag2 -0.00038 0.00000 0.00286
Ag3 -0.00089 0.00000 -0.00070
Ag4 0.00086 0.00000 -0.00058
Au1 0.00035 0.00000 -0.00982
Au2 -0.00036 0.00000 0.01002
Au3 0.00004 0.00000 -0.01297
Au4 -0.00002 0.00000 0.01297

Na3 moved by -0.00013 0.00000 0.01500
O1 0.00161 0.00000 0.00220
O2 0.00060 0.00000 0.00498
O3 0.00699 0.00000 -0.00186
O4 0.00182 0.00000 -0.00162
O5 -0.00826 0.00000 0.00000
O6 -0.00316 0.00000 0.00219
O7 -0.01086 0.00000 0.00816
O8 0.00135 0.00000 -0.00854
Na1 0.00055 0.00000 -0.00209
Na2 -0.00770 0.00000 0.00929
Na3 0.00635 0.00000 -0.03963
Na4 -0.00372 0.00000 0.01213
Cu1 0.00925 0.00000 0.00259
Cu2 0.00161 0.00000 -0.00131
Cu3 -0.00225 0.00000 0.00376
Cu4 0.00598 0.00000 0.00939
Ag1 0.00050 0.00000 -0.00183
Ag2 -0.00066 0.00000 0.00105
Ag3 -0.00082 0.00000 -0.00059
Ag4 0.00083 0.00000 0.00192
Au1 0.00036 0.00000 -0.00998
Au2 -0.00036 0.00000 0.00977
Au3 0.00006 0.00000 -0.01277
Au4 -0.00008 0.00000 0.01277

Cu1 moved by -0.01358 -0.00638 0.00000
O1 -0.12018 -0.05244 0.00144
O2 0.00339 -0.00002 0.00146
O3 0.00036 0.00000 -0.00267
O4 0.00185 -0.00001 -0.00191
O5 -0.12678 -0.05703 -0.00873
O6 -0.00175 -0.00018 -0.00190
O7 -0.00091 0.00000 0.00062
O8 0.00109 0.00000 -0.00892
Na1 0.00043 0.00000 -0.00154
Na2 -0.02718 0.00152 0.00215
Na3 -0.00141 -0.00037 -0.01213
Na4 0.00086 0.00000 0.00578
Cu1 0.28069 0.11041 0.01375
Cu2 0.00001 -0.00022 0.00488
Cu3 -0.00202 0.00000 0.00342
Cu4 -0.00144 0.00000 0.00148
Ag1 0.00030 0.00000 -0.00163
Ag2 -0.00448 -0.00042 -0.01633
Ag3 -0.00061 0.00000 -0.00037
Ag4 -0.00199 -0.00119 0.02119
Au1 0.00030 0.00000 -0.01063
Au2 -0.00065 -0.00001 0.00985
Au3 0.00014 0.00000 -0.01235
Au4 0.00000 -0.00003 0.01309

Cu1 moved by 0.01358 0.00638 0.00000
O1 0.12253 0.05895 0.00259
O2 -0.00353 0.00002 0.00358
O3 0.00000 0.00000 -0.00220
O4 0.00258 -0.00001 -0.00089
O5 0.11813 0.05071 0.02573
O6 0.00330 0.00017 0.00099
O7 -0.00081 0.00001 0.00033
O8 0.00052 0.00000 -0.00850
Na1 0.00048 0.00000 -0.00156
Na2 0.02630 -0.00152 0.00080
Na3 -0.00013 0.00035 0.00061
Na4 0.00070 0.00001 0.00558
Cu1 -0.27624 -0.11050 -0.02216
Cu2 0.00256 0.00023 -0.00774
Cu3 -0.00226 0.00000 0.00360
Cu4 -0.00115 0.00000 0.00126
Ag1 0.00075 0.00000 -0.00224
Ag2 0.00350 0.00044 0.02056
Ag3 -0.00109 0.00000 -0.00092
Ag4 0.00363 0.00112 -0.01942
Au1 0.00042 0.00000 -0.00913
Au2 -0.00007 0.00001 0.00990
Au3 -0.00004 0.00000 -0.01339
Au4 -0.00010 0.00003 0.01262

Cu1 moved by 0.00013 0.00000 -0.01500
O1 -0.01454 0.00000 -0.02825
O2 0.00574 0.00000 0.00260
O3 0.00022 0.00000 -0.00248
O4 0.00255 0.00000 -0.00062
O5 -0.00358 0.00000 -0.02367
O6 -0.01106 0.00000 0.00863
O7 -0.00109 0.00000 0.00033
O8 0.00056 0.00000 -0.00809
Na1 0.00050 0.00000 -0.00184
Na2 0.00039 0.00000 0.00313
Na3 -0.00627 0.00000 -0.01171
Na4 0.00064 0.00000 0.00542
Cu1 0.01919 0.00000 0.08028
Cu2 0.00839 0.00000 -0.00427
Cu3 -0.00223 0.00000 0.00321
Cu4 -0.00124 0.00000 0.00202
Ag1 0.00050 0.00000 -0.00242
Ag2 -0.00650 0.00000 -0.00801
Ag3 -0.00079 0.00000 -0.00120
Ag4 0.00856 0.00000 -0.01040
Au1 0.00040 0.00000 -0.01020
Au2 -0.00029 0.00000 0.00928
Au3 0.00007 0.00000 -0.01320
Au4 -0.00009 0.00000 0.01147

Cu1 moved by -0.00013 0.00000 0.01500
O1 0.01000 0.00000 0.03107
O2 -0.00610 0.00000 0.00217
O3 0.00011 0.00000 -0.00239
O4 0.00185 0.00000 -0.00222
O5 0.00232 0.00000 0.04141
O6 0.01265 0.00000 -0.00939
O7 -0.00059 0.00000 0.00057
O8 0.00107 0.00000 -0.00933
Na1 0.00041 0.00000 -0.00126
Na2 -0.00129 0.00000 0.00009
Na3 0.00460 0.00000 0.00034
Na4 0.00091 0.00000 0.00592
Cu1 -0.01492 0.00000 -0.08752
Cu2 -0.00565 0.00000 0.00158
Cu3 -0.00203 0.00000 0.00379
Cu4 -0.00135 0.00000 0.00075
Ag1 0.00055 0.00000 -0.00145
Ag2 0.00549 0.00000 0.01166
Ag3 -0.00092 0.00000 -0.00010
Ag4 -0.00702 0.00000 0.01162
Au1 0.00030 0.00000 -0.00964
Au2 -0.00042 0.00000 0.01058
Au3 0.00005 0.00000 -0.01257
Au4 -0.00001 0.00000 0.01432

Cu2 moved by -0.01358 -0.00638 0.00000
O1 -0.00457 -0.00006 0.00070
O2 -0.18390 -0.06738 -0.02001
O3 -0.00208 -0.00017 -0.00439
O4 0.00227 -0.00001 -0.00162
O5 0.00198 0.00008 0.00821
O6 -0.19617 -0.07633 -0.01827
O7 0.00175 0.00018 -0.00165
O8 0.00084 0.00000 -0.00848
Na1 0.00060 -0.00001 -0.00160
Na2 -0.00194 -0.00074 -0.00562
Na3 -0.02674 0.00179 -0.00616
Na4 -0.00060 -0.00051 -0.00088
Cu1 0.00088 -0.00023 0.00275
Cu2 0.41408 0.14385 0.04152
Cu3 -0.00228 0.00000 0.00354
Cu4 -0.00413 -0.00045 0.01181
Ag1 0.00053 0.00000 -0.00189
Ag2 -0.00051 -0.00002 0.00209
Ag3 -0.00086 0.00000 -0.00067
Ag4 0.00084 0.00001 0.00067
Au1 0.00036 0.00000 -0.00987
Au2 -0.00036 0.00000 0.00979
Au3 0.00005 0.00000 -0.01285
Au4 -0.00004 0.00000 0.01287

Cu2 moved by 0.01358 0.00638 0.00000
O1 -0.00002 0.00010 0.00237
O2 0.19386 0.07513 0.02672
O3 0.00284 0.00016 -0.00073
O4 0.00213 -0.00001 -0.00118
O5 -0.00343 -0.00008 0.00940
O6 0.18729 0.06851 0.01581
O7 -0.00380 -0.00017 0.00244
O8 0.00080 0.00000 -0.00891
Na1 0.00031 0.00000 -0.00154
Na2 0.00097 0.00078 0.00849
Na3 0.02513 -0.00180 -0.00513
Na4 0.00222 0.00050 0.01240
Cu1 0.00343 0.00022 -0.00993
Cu2 -0.41118 -0.14382 -0.04458
Cu3 -0.00199 0.00000 0.00345
Cu4 0.00145 0.00048 -0.00891
Ag1 0.00051 0.00000 -0.00198
Ag2 -0.00054 0.00002 0.00176
Ag3 -0.00084 0.00000 -0.00063
Ag4 0.00087 -0.00001 0.00061
Au1 0.00036 0.00000 -0.00994
Au2 -0.00036 0.00000 0.01002
Au3 0.00005 0.00000 -0.01290
Au4 -0.00006 0.00000 0.01288

Cu2 moved by 0.00013 0.00000 -0.01500
O1 -0.00910 0.00000 0.01065
O2 -0.01842 0.00000 -0.04568
O3 -0.01447 0.00000 0.00444
O4 0.00189 0.00000 -0.00124
O5 0.00208 0.00000 0.00696
O6 -0.01485 0.00000 -0.04881
O7 0.00650 0.00000 -0.00063
O8 0.00096 0.00000 -0.00909
Na1 0.00027 0.00000 -0.00142
Na2 -0.00991 0.00000 -0.00932
Na3 0.00033 0.00000 -0.00576
Na4 -0.00688 0.00000 -0.00242
Cu1 0.00905 0.00000 -0.00650
Cu2 0.04465 0.00000 0.11022
Cu3 -0.00201 0.00000 0.00417
Cu4 0.01029 0.00000 -0.00469
Ag1 0.00051 0.00000 -0.00200
Ag2 -0.00084 0.00000 0.00019
Ag3 -0.00084 0.00000 -0.00063
Ag4 0.00088 0.00000 0.00150
Au1 0.00034 0.00000 -0.01003
Au2 -0.00038 0.00000 0.00992
Au3 0.00007 0.00000 -0.01285
Au4 -0.00011 0.00000 0.01301

Cu2 moved by -0.00013 0.00000 0.01500
O1 0.00468 0.00000 -0.00790
O2 0.01796 0.00000 0.05018
O3 0.01471 0.00000 -0.00943
O4 0.00253 0.00000 -0.00162
O5 -0.00358 0.00000 0.01068
O6 0.01677 0.00000 0.04852
O7 -0.00825 0.00000 0.00132
O8 0.00065 0.00000 -0.00837
Na1 0.00064 0.00000 -0.00166
Na2 0.00919 0.00000 0.01238
Na3 -0.00189 0.00000 -0.00564
Na4 0.00829 0.00000 0.01381
Cu1 -0.00491 0.00000 -0.00065
Cu2 -0.04225 0.00000 -0.11300
Cu3 -0.00226 0.00000 0.00289
Cu4 -0.01267 0.00000 0.00755
Ag1 0.00054 0.00000 -0.00187
Ag2 -0.00019 0.00000 0.00374
Ag3 -0.00087 0.00000 -0.00066
Ag4 0.00082 0.00000 -0.00023
Au1 0.00038 0.00000 -0.00978
Au2 -0.00034 0.00000 0.00988
Au3 0.00003 0.00000 -0.01290
Au4 0.00001 0.00000 0.01273

Ag1 moved by -0.01358 -0.00638 0.00000
O1 -0.00208 0.00002 0.00170
O2 -0.00017 0.00000 0.00245
O3 0.00010 0.00000 -0.00232
O4 0.00560 0.00051 -0.01747
O5 -0.00068 -0.00001 0.00855
O6 0.00084 -0.00001 -0.00046
O7 -0.00092 -0.00002 0.00055
O8 -0.00215 -0.00001 -0.00793
Na1 -0.00007 -0.00056 0.00151
Na2 -0.00039 0.00001 0.00154
Na3 -0.00078 -0.00001 -0.00566
Na4 0.00076 0.00001 0.00581
Cu1 0.00192 0.00000 -0.00353
Cu2 0.00131 0.00000 -0.00139
Cu3 -0.00618 -0.00041 -0.00194
Cu4 -0.00129 -0.00002 0.00107
Ag1 0.04944 0.00728 0.01648
Ag2 -0.00080 -0.00002 0.00201
Ag3 -0.02229 0.00086 0.00096
Ag4 0.00082 -0.00002 0.00053
Au1 -0.01204 -0.00410 -0.03084
Au2 0.00089 0.00000 0.00985
Au3 -0.01173 -0.00383 0.00645
Au4 -0.00012 0.00034 0.01205

Ag1 moved by 0.01358 0.00638 0.00000
O1 -0.00235 0.00001 0.00110
O2 -0.00017 0.00000 0.00242
O3 0.00023 0.00000 -0.00255
O4 -0.00147 -0.00066 0.01420
O5 -0.00093 0.00001 0.00887
O6 0.00087 0.00000 -0.00048
O7 -0.00078 0.00003 0.00039
O8 0.00373 0.00001 -0.00939
Na1 0.00102 0.00053 -0.00457
Na2 -0.00053 0.00000 0.00156
Na3 -0.00077 -0.00001 -0.00570
Na4 0.00079 0.00000 0.00555
Cu1 0.00236 0.00000 -0.00348
Cu2 0.00129 0.00000 -0.00135
Cu3 0.00182 0.00045 0.00899
Cu4 -0.00131 0.00002 0.00166
Ag1 -0.04731 -0.00721 -0.01824
Ag2 -0.00024 0.00003 0.00187
Ag3 0.01996 -0.00081 -0.00218
Ag4 0.00089 0.00002 0.00077
Au1 0.01229 0.00371 0.01007
Au2 -0.00162 0.00000 0.00997
Au3 0.01222 0.00421 -0.03310
Au4 0.00003 -0.00034 0.01363

Ag1 moved by 0.00013 0.00000 -0.01500
O1 -0.00266 0.00000 0.00135
O2 -0.00012 0.00000 0.00254
O3 -0.00036 0.00000 -0.00168
O4 0.00922 0.00000 -0.08194
O5 -0.00066 0.00000 0.00923
O6 0.00076 0.00000 -0.00043
O7 -0.00063 0.00000 0.00111
O8 -0.00723 0.00000 -0.00825
Na1 0.00786 0.00000 -0.00807
Na2 -0.00055 0.00000 0.00134
Na3 -0.00081 0.00000 -0.00578
Na4 0.00075 0.00000 0.00664
Cu1 0.00247 0.00000 -0.00398
Cu2 0.00135 0.00000 -0.00144
Cu3 -0.02223 0.00000 -0.00626
Cu4 -0.00112 0.00000 -0.00034
Ag1 0.01849 0.00000 0.15243
Ag2 -0.00043 0.00000 0.00141
Ag3 -0.00131 0.00000 0.00206
Ag4 0.00074 0.00000 0.00003
Au1 -0.02965 0.00000 -0.04032
Au2 -0.00067 0.00000 0.00397
Au3 0.02646 0.00000 -0.03649
Au4 0.00034 0.00000 0.01288

Ag1 moved by -0.00013 0.00000 0.01500
O1 -0.00182 0.00000 0.00139
O2 -0.00025 0.00000 0.00232
O3 0.00053 0.00000 -0.00334
O4 -0.00297 0.00000 0.08728
O5 -0.00088 0.00000 0.00810
O6 0.00098 0.00000 -0.00052
O7 -0.00090 0.00000 -0.00027
O8 0.00827 0.00000 -0.00894
Na1 -0.00716 0.00000 0.00525
Na2 -0.00036 0.00000 0.00179
Na3 -0.00075 0.00000 -0.00557
Na4 0.00082 0.00000 0.00484
Cu1 0.00180 0.00000 -0.00302
Cu2 0.00124 0.00000 -0.00130
Cu3 0.01844 0.00000 0.01367
Cu4 -0.00148 0.00000 0.00320
Ag1 -0.01887 0.00000 -0.16247
Ag2 -0.00060 0.00000 0.00249
Ag3 -0.00031 0.00000 -0.00376
Ag4 0.00096 0.00000 0.00134
Au1 0.02886 0.00000 0.01920
Au2 0.00000 0.00000 0.01575
Au3 -0.02504 0.00000 0.00972
Au4 -0.00049 0.00000 0.01285

Ag3 moved by -0.01358 -0.00638 0.00000
O1 -0.00222 0.00002 0.00103
O2 -0.00017 0.00000 0.00243
O3 0.00008 -0.00002 -0.00245
O4 -0.00081 -0.00011 -0.00190
O5 -0.00093 0.00000 0.00892
O6 0.00087 0.00000 -0.00049
O7 -0.00082 -0.00002 0.00042
O8 0.00275 -0.00016 -0.00224
Na1 -0.00125 -0.00053 -0.00514
Na2 -0.00054 0.00000 0.00156
Na3 -0.00078 -0.00001 -0.00571
Na4 0.00072 -0.00001 0.00568
Cu1 0.00238 0.00000 -0.00345
Cu2 0.00129 0.00000 -0.00136
Cu3 -0.00489 -0.00119 0.01060
Cu4 -0.00132 0.00001 0.00140
Ag1 -0.02029 0.00081 -0.00261
Ag2 -0.00056 -0.00002 0.00184
Ag3 0.03893 0.00627 -0.00886
Ag4 0.00078 0.00000 0.00072
Au1 -0.00634 -0.00249 0.00275
Au2 -0.00038 0.00033 0.01060
Au3 -0.00717 -0.00287 -0.02688
Au4 0.00068 -0.00001 0.01313

Ag3 moved by 0.01358 0.00638 0.00000
O1 -0.00221 0.00000 0.00178
O2 -0.00018 0.00000 0.00244
O3 0.00028 0.00002 -0.00242
O4 0.00524 0.00009 -0.00084
O5 -0.00067 0.00000 0.00848
O6 0.00084 -0.00001 -0.00045
O7 -0.00090 0.00003 0.00052
O8 -0.00110 0.00023 -0.01557
Na1 0.00213 0.00055 0.00210
Na2 -0.00037 0.00001 0.00155
Na3 -0.00078 -0.00001 -0.00564
Na4 0.00084 0.00002 0.00566
Cu1 0.00190 0.00000 -0.00357
Cu2 0.00131 0.00000 -0.00138
Cu3 0.00072 0.00111 -0.00344
Cu4 -0.00128 -0.00001 0.00134
Ag1 0.02196 -0.00086 -0.00135
Ag2 -0.00049 0.00002 0.00204
Ag3 -0.04139 -0.00623 0.00911
Ag4 0.00093 0.00000 0.00058
Au1 0.00732 0.00274 -0.02323
Au2 -0.00034 -0.00033 0.00915
Au3 0.00701 0.00261 0.00048
Au4 -0.00078 0.00001 0.01263

Ag3 moved by 0.00013 0.00000 -0.01500
O1 -0.00230 0.00000 0.00156
O2 0.00000 0.00000 0.00242
O3 0.00178 0.00000 -0.00218
O4 0.01071 0.00000 0.00006
O5 -0.00091 0.00000 0.00934
O6 0.00070 0.00000 -0.00035
O7 -0.00230 0.00000 0.00064
O8 -0.01497 0.00000 -0.06296
Na1 -0.00703 0.00000 -0.00663
Na2 -0.00053 0.00000 0.00132
Na3 -0.00077 0.00000 -0.00573
Na4 0.00070 0.00000 0.00450
Cu1 0.00244 0.00000 -0.00405
Cu2 0.00128 0.00000 -0.00135
Cu3 0.01997 0.00000 -0.00716
Cu4 -0.00127 0.00000 0.00227
Ag1 0.00239 0.00000 0.00082
Ag2 -0.00066 0.00000 0.00134
Ag3 -0.01083 0.00000 0.11809
Ag4 0.00094 0.00000 -0.00013
Au1 0.02373 0.00000 -0.03462
Au2 -0.00080 0.00000 0.00907
Au3 -0.02245 0.00000 -0.03459
Au4 0.00019 0.00000 0.00834

Ag3 moved by -0.00013 0.00000 0.01500
O1 -0.00223 0.00000 0.00111
O2 -0.00037 0.00000 0.00244
O3 -0.00162 0.00000 -0.00282
O4 -0.00566 0.00000 -0.00242
O5 -0.00060 0.00000 0.00796
O6 0.00104 0.00000 -0.00060
O7 0.00077 0.00000 0.00021
O8 0.01570 0.00000 0.05157
Na1 0.00820 0.00000 0.00372
Na2 -0.00038 0.00000 0.00181
Na3 -0.00078 0.00000 -0.00562
Na4 0.00087 0.00000 0.00700
Cu1 0.00184 0.00000 -0.00294
Cu2 0.00132 0.00000 -0.00138
Cu3 -0.02496 0.00000 0.01462
Cu4 -0.00133 0.00000 0.00054
Ag1 -0.00148 0.00000 -0.00504
Ag2 -0.00040 0.00000 0.00265
Ag3 0.00991 0.00000 -0.12377
Ag4 0.00078 0.00000 0.00154
Au1 -0.02181 0.00000 0.01360
Au2 0.00009 0.00000 0.01071
Au3 0.02142 0.00000 0.00780
Au4 -0.00030 0.00000 0.01732

Au1 moved by -0.01358 -0.00638 0.00000
O1 -0.00185 0.00005 0.00195
O2 -0.00014 0.00000 0.00246
O3 0.00013 -0.00001 -0.00243
O4 0.00110 -0.00054 -0.00094
O5 -0.00129 -0.00005 0.00894
O6 0.00082 0.00000 -0.00044
O7 -0.00083 0.00000 0.00046
O8 0.00064 -0.00034 -0.00991
Na1 0.00045 -0.00002 -0.00151
Na2 -0.00045 0.00000 0.00146
Na3 -0.00078 -0.00001 -0.00568
Na4 0.00077 0.00000 0.00568
Cu1 0.00207 0.00000 -0.00346
Cu2 0.00130 0.00000 -0.00139
Cu3 -0.00243 -0.00001 0.00356
Cu4 -0.00130 0.00000 0.00135
Ag1 -0.01144 -0.00370 -0.02799
Ag2 0.00073 0.00000 0.00166
Ag3 -0.00780 -0.00275 0.02027
Ag4 0.00083 0.00033 0.00025
Au1 0.07590 0.01427 -0.00256
Au2 -0.01027 -0.00284 0.02962
Au3 -0.03658 -0.00073 -0.01282
Au4 -0.00960 -0.00365 -0.00856

Au1 moved by 0.01358 0.00638 0.00000
O1 -0.00259 -0.00002 0.00085
O2 -0.00020 0.00000 0.00241
O3 0.00022 0.00000 -0.00243
O4 0.00330 0.00054 -0.00189
O5 -0.00031 0.00005 0.00844
O6 0.00089 -0.00001 -0.00050
O7 -0.00088 0.00001 0.00048
O8 0.00098 0.00032 -0.00751
Na1 0.00046 0.00001 -0.00160
Na2 -0.00046 0.00001 0.00164
Na3 -0.00078 -0.00001 -0.00567
Na4 0.00078 0.00001 0.00568
Cu1 0.00220 0.00000 -0.00354
Cu2 0.00130 0.00000 -0.00135
Cu3 -0.00184 0.00001 0.00345
Cu4 -0.00130 0.00000 0.00139
Ag1 0.01289 0.00411 0.02520
Ag2 -0.00178 0.00000 0.00225
Ag3 0.00586 0.00248 -0.02081
Ag4 0.00087 -0.00033 0.00106
Au1 -0.07467 -0.01448 -0.01739
Au2 0.00991 0.00321 -0.01069
Au3 0.03593 0.00078 -0.01287
Au4 0.00920 0.00330 0.03342

Au1 moved by 0.00013 0.00000 -0.01500
O1 0.00047 0.00000 0.00412
O2 -0.00018 0.00000 0.00248
O3 -0.00002 0.00000 -0.00244
O4 -0.00352 0.00000 -0.00538
O5 -0.00288 0.00000 0.00972
O6 0.00081 0.00000 -0.00040
O7 -0.00053 0.00000 0.00025
O8 0.00576 0.00000 -0.01186
Na1 0.00049 0.00000 -0.00088
Na2 -0.00021 0.00000 0.00105
Na3 -0.00079 0.00000 -0.00560
Na4 0.00087 0.00000 0.00580
Cu1 0.00131 0.00000 -0.00377
Cu2 0.00133 0.00000 -0.00149
Cu3 -0.00215 0.00000 0.00284
Cu4 -0.00143 0.00000 0.00139
Ag1 -0.02119 0.00000 -0.03099
Ag2 -0.00061 0.00000 -0.00393
Ag3 0.01298 0.00000 -0.02425
Ag4 0.00166 0.00000 -0.00014
Au1 0.00757 0.00000 0.09020
Au2 0.02266 0.00000 -0.01276
Au3 0.00102 0.00000 -0.00243
Au4 -0.02342 0.00000 -0.01154

Au1 moved by -0.00013 0.00000 0.01500
O1 -0.00489 0.00000 -0.00132
O2 -0.00016 0.00000 0.00239
O3 0.00037 0.00000 -0.00243
O4 0.00795 0.00000 0.00261
O5 0.00126 0.00000 0.00771
O6 0.00090 0.00000 -0.00054
O7 -0.00117 0.00000 0.00069
O8 -0.00419 0.00000 -0.00547
Na1 0.00041 0.00000 -0.00224
Na2 -0.00071 0.00000 0.00206
Na3 -0.00077 0.00000 -0.00576
Na4 0.00069 0.00000 0.00555
Cu1 0.00297 0.00000 -0.00320
Cu2 0.00127 0.00000 -0.00124
Cu3 -0.00209 0.00000 0.00415
Cu4 -0.00117 0.00000 0.00135
Ag1 0.02376 0.00000 0.02840
Ag2 -0.00047 0.00000 0.00783
Ag3 -0.01589 0.00000 0.02413
Ag4 0.00007 0.00000 0.00148
Au1 -0.00727 0.00000 -0.11028
Au2 -0.02209 0.00000 0.03147
Au3 -0.00081 0.00000 -0.02335
Au4 0.02204 0.00000 0.03600

Au3 moved by -0.01358 -0.00638 0.00000
O1 -0.00263 -0.00005 0.00087
O2 -0.00020 0.00000 0.00241
O3 0.00016 0.00000 -0.00241
O4 0.00178 -0.00036 -0.00042
O5 -0.00039 0.00003 0.00849
O6 0.00089 0.00000 -0.00050
O7 -0.00087 0.00000 0.00051
O8 -0.00042 -0.00029 -0.00829
Na1 0.00039 -0.00003 -0.00161
Na2 -0.00051 0.00000 0.00165
Na3 -0.00078 0.00000 -0.00568
Na4 0.00077 0.00000 0.00571
Cu1 0.00223 0.00000 -0.00349
Cu2 0.00130 0.00000 -0.00135
Cu3 -0.00209 -0.00003 0.00347
Cu4 -0.00129 0.00000 0.00132
Ag1 -0.01167 -0.00422 0.02178
Ag2 -0.00060 0.00034 0.00231
Ag3 -0.00780 -0.00260 -0.02017
Ag4 0.00158 -0.00001 0.00089
Au1 -0.03552 -0.00078 -0.00942
Au2 -0.00990 -0.00366 -0.01119
Au3 0.07393 0.01515 -0.01905
Au4 -0.00834 -0.00350 0.03416

Au3 moved by 0.01358 0.00638 0.00000
O1 -0.00182 0.00007 0.00191
O2 -0.00014 0.00000 0.00245
O3 0.00019 0.00000 -0.00245
O4 0.00261 0.00032 -0.00242
O5 -0.00120 -0.00003 0.00890
O6 0.00082 0.00000 -0.00044
O7 -0.00083 0.00001 0.00043
O8 0.00206 0.00031 -0.00914
Na1 0.00052 0.00003 -0.00149
Na2 -0.00041 0.00001 0.00146
Na3 -0.00078 -0.00001 -0.00567
Na4 0.00079 0.00001 0.00565
Cu1 0.00205 0.00000 -0.00351
Cu2 0.00130 0.00000 -0.00139
Cu3 -0.00218 0.00003 0.00354
Cu4 -0.00131 0.00000 0.00142
Ag1 0.01227 0.00382 -0.02460
Ag2 -0.00045 -0.00034 0.00157
Ag3 0.00637 0.00289 0.01967
Ag4 0.00013 0.00001 0.00045
Au1 0.03699 0.00073 -0.01044
Au2 0.00890 0.00329 0.03013
Au3 -0.07432 -0.01497 -0.00677
Au4 0.00845 0.00385 -0.00926

Au3 moved by 0.00013 0.00000 -0.01500
O1 -0.00125 0.00000 0.00142
O2 -0.00010 0.00000 0.00245
O3 0.00006 0.00000 -0.00253
O4 0.00145 0.00000 -0.00528
O5 -0.00215 0.00000 0.00970
O6 0.00077 0.00000 -0.00045
O7 -0.00076 0.00000 0.00050
O8 0.00120 0.00000 -0.01135
Na1 0.00044 0.00000 -0.00205
Na2 -0.00063 0.00000 0.00114
Na3 -0.00079 0.00000 -0.00578
Na4 0.00077 0.00000 0.00577
Cu1 0.00269 0.00000 -0.00380
Cu2 0.00133 0.00000 -0.00135
Cu3 -0.00187 0.00000 0.00207
Cu4 -0.00130 0.00000 0.00151
Ag1 0.02182 0.00000 -0.02462
Ag2 -0.00139 0.00000 0.00195
Ag3 -0.01533 0.00000 -0.02132
Ag4 0.00112 0.00000 -0.00380
Au1 0.00070 0.00000 0.00057
Au2 -0.02408 0.00000 -0.01452
Au3 -0.00737 0.00000 0.08418
Au4 0.02468 0.00000 -0.01442

Au3 moved by -0.00013 0.00000 0.01500
O1 -0.00321 0.00000 0.00138
O2 -0.00025 0.00000 0.00242
O3 0.00028 0.00000 -0.00234
O4 0.00305 0.00000 0.00261
O5 0.00061 0.00000 0.00762
O6 0.00095 0.00000 -0.00049
O7 -0.00095 0.00000 0.00045
O8 0.00034 0.00000 -0.00593
Na1 0.00047 0.00000 -0.00106
Na2 -0.00027 0.00000 0.00199
Na3 -0.00076 0.00000 -0.00557
Na4 0.00079 0.00000 0.00558
Cu1 0.00154 0.00000 -0.00318
Cu2 0.00127 0.00000 -0.00139
Cu3 -0.00240 0.00000 0.00492
Cu4 -0.00130 0.00000 0.00122
Ag1 -0.02212 0.00000 0.02166
Ag2 0.00035 0.00000 0.00195
Ag3 0.01474 0.00000 0.02095
Ag4 0.00058 0.00000 0.00519
Au1 -0.00006 0.00000 -0.02035
Au2 0.02211 0.00000 0.03303
Au3 0.00770 0.00000 -0.10935
Au4 -0.02348 0.00000 0.03871
```

### The modes' shifts

Each relaxed mode's eigenvector was applied to the two cells' dynamical matrices, which gives its frequency in each to first order and keeps the modes paired. The bulk modulus from the two cells is 1.6850/0.02400 = 70.2 GPa. For the highest mode the slope is (634.56 − 630.30)/1.6850 = 2.52 cm⁻¹ per GPa, and its Grüneisen parameter, the modulus times the slope over the frequency, is 70.2 × 2.52/632.7 = 0.28. An error bar is half the difference between the slopes from squeezing and from stretching, so it holds both the noise and the curvature.

| cm⁻¹ | Symmetry | Squeezed | Stretched | Slope (cm⁻¹ per GPa) | Grüneisen parameter | Kinetic energy and motion |
| --- | --- | --- | --- | --- | --- | --- |
| 27.21 | Au | 27.55 | 26.91 | 0.38 ± 0.02 | 0.98 | Cu 38%, Au 20%, O 19% |
| 29.88 | Bu | 30.52 | 29.40 | 0.66 ± 0.07 | 1.56 | Cu 39%, O 20%, Au 20% |
| 34.96 | Bg | 35.66 | 34.17 | 0.89 ± 0.09 | 1.78 | Ag 52%, Au 22% |
| 40.38 | Ag | 41.66 | 39.17 | 1.47 ± 0.03 | 2.56 | Ag 53%, Au 24% |
| 46.10 | Ag | 47.24 | 45.33 | 1.14 ± 0.17 | 1.73 | Au 68%, Ag 23% |
| 46.38 | Bg | 47.16 | 45.63 | 0.91 ± 0.03 | 1.38 | Ag 76% |
| 47.95 | Au | 49.03 | 46.93 | 1.25 ± 0.03 | 1.83 | Ag 90% |
| 48.68 | Bu | 51.18 | 46.77 | 2.62 ± 0.25 | 3.78 | Au 62%, Ag 21% |
| 53.83 | Bu | 58.80 | 50.06 | 5.19 ± 0.50 | 6.77 | Cu 39%, Au 27%, O 16% |
| 55.03 | Bg | 55.79 | 54.34 | 0.86 ± 0.01 | 1.09 | Ag 36%, Cu 33%, O 16% |
| 58.39 | Ag | 59.28 | 57.64 | 0.97 ± 0.05 | 1.17 | Cu 38%, O 19%, Ag 16% |
| 58.99 | Bg | 60.39 | 57.66 | 1.62 ± 0.04 | 1.93 | Au 99% |
| 59.50 | Au | 60.96 | 58.11 | 1.69 ± 0.04 | 2.00 | Au 99% |
| 64.12 | Au | 66.53 | 61.87 | 2.77 ± 0.03 | 3.03 | Cu 43%, O 20% |
| 66.64 | Ag | 69.12 | 65.17 | 2.34 ± 0.51 | 2.47 | Ag 42%, Cu 25%, Au 20% |
| 67.60 | Au | 69.01 | 66.27 | 1.63 ± 0.03 | 1.69 | Ag 61%, Au 23% |
| 72.56 | Bu | 75.05 | 70.26 | 2.85 ± 0.01 | 2.75 | Cu 28%, Ag 27%, Au 21% |
| 77.70 | Bu | 79.76 | 75.87 | 2.31 ± 0.05 | 2.08 | Ag 41%, Cu 24% |
| 78.56 | Bg | 79.52 | 77.35 | 1.29 ± 0.20 | 1.15 | Au 66%, Ag 34% |
| 83.57 | Bu | 85.69 | 81.70 | 2.37 ± 0.05 | 1.99 | Ag 57%, Au 36% |
| 85.01 | Bg | 88.35 | 81.84 | 3.87 ± 0.06 | 3.19 | Cu 57%, O 26%, Na 17% |
| 85.24 | Ag | 87.73 | 83.06 | 2.78 ± 0.08 | 2.29 | Ag 50%, Au 43% |
| 88.23 | Ag | 91.44 | 85.46 | 3.55 ± 0.12 | 2.82 | Au 34%, Ag 27%, Cu 23% |
| 89.87 | Ag | 94.47 | 86.09 | 4.97 ± 0.29 | 3.88 | Cu 36%, Au 24%, Ag 16% |
| 107.01 | Bu | 109.78 | 104.92 | 2.88 ± 0.29 | 1.89 | Cu 36%, Au 33%, Ag 22% |
| 110.20 | Ag | 112.46 | 108.66 | 2.26 ± 0.34 | 1.44 | Cu 55%, O 24% |
| 120.34 | Ag | 122.95 | 117.97 | 2.96 ± 0.02 | 1.73 | Ag 43%, Au 32%, Cu 19% |
| 120.98 | Bu | 123.36 | 118.73 | 2.75 ± 0.05 | 1.60 | Ag 70%, Au 25% |
| 124.14 | Ag | 125.80 | 122.99 | 1.66 ± 0.24 | 0.94 | Au 53%, Ag 20% |
| 137.23 | Bu | 140.53 | 134.18 | 3.77 ± 0.01 | 1.93 | Au 62%, Ag 26% |
| 137.25 | Ag | 141.04 | 134.05 | 4.15 ± 0.17 | 2.12 | Au 53%, Ag 23% |
| 149.86 | Ag | 153.43 | 147.38 | 3.59 ± 0.50 | 1.68 | Na 28%, O 24%, Au 23% |
| 155.88 | Bu | 160.98 | 152.02 | 5.31 ± 0.52 | 2.39 | Na 66%, Cu 16% |
| 167.10 | Bu | 168.53 | 166.02 | 1.49 ± 0.15 | 0.63 | Cu 44%, Ag 42% |
| 168.26 | Ag | 170.28 | 166.59 | 2.19 ± 0.12 | 0.91 | Cu 46%, Ag 37% |
| 178.62 | Bu | 180.65 | 177.52 | 1.85 ± 0.48 | 0.73 | Na 44%, O 44% |
| 198.95 | Ag | 205.58 | 193.68 | 7.06 ± 0.52 | 2.49 | Na 64%, O 32% |
| 202.50 | Au | 206.78 | 198.14 | 5.13 ± 0.27 | 1.78 | Na 81%, Cu 17% |
| 203.09 | Bg | 207.43 | 198.67 | 5.20 ± 0.27 | 1.80 | Na 82%, Cu 16% |
| 225.34 | Au | 230.99 | 219.67 | 6.72 ± 0.30 | 2.09 | Na 79%, Cu 20% |
| 225.35 | Bg | 231.00 | 219.67 | 6.72 ± 0.30 | 2.09 | Na 79%, Cu 20% |
| 252.52 | Bu | 253.73 | 252.10 | 0.97 ± 0.44 | 0.27 | O 49%, Na 30%, Cu 19% |
| 255.22 | Ag | 257.91 | 252.91 | 2.97 ± 0.11 | 0.82 | Na 53%, O 26%, Cu 18% |
| 292.74 | Bu | 297.12 | 288.44 | 5.15 ± 0.17 | 1.24 | Na 73% |
| 293.86 | Ag | 298.76 | 288.90 | 5.85 ± 0.30 | 1.40 | Na 82% |
| 307.04 | Bu | 313.60 | 300.74 | 7.63 ± 0.17 | 1.75 | Na 57%, O 27% |
| 308.70 | Ag | 315.46 | 302.18 | 7.88 ± 0.19 | 1.79 | Na 64%, O 20%, Cu 15% |
| 314.81 | Bu | 321.20 | 309.05 | 7.21 ± 0.07 | 1.61 | O 63%, Na 23% |
| 323.36 | Ag | 331.04 | 316.53 | 8.61 ± 0.15 | 1.87 | O 69%, Na 15% |
| 333.01 | Bu | 337.84 | 328.72 | 5.41 ± 0.10 | 1.14 | O 63%, Na 28% |
| 367.24 | Ag | 372.31 | 363.26 | 5.37 ± 0.43 | 1.03 | O 80% |
| 383.03 | Au | 385.66 | 380.32 | 3.17 ± 0.18 | 0.58 | O 100%; stretches Cu–O |
| 383.03 | Bg | 385.68 | 380.32 | 3.18 ± 0.18 | 0.58 | O 100%; stretches Cu–O |
| 389.99 | Bu | 393.84 | 386.52 | 4.35 ± 0.05 | 0.78 | O 90% |
| 400.23 | Ag | 409.16 | 392.82 | 9.70 ± 0.50 | 1.70 | O 89% |
| 459.54 | Au | 460.07 | 458.38 | 1.00 ± 0.43 | 0.15 | O 100%; stretches Cu–O |
| 460.64 | Bg | 461.68 | 459.08 | 1.54 ± 0.38 | 0.24 | O 100%; stretches Cu–O |
| 480.58 | Bu | 483.32 | 478.10 | 3.10 ± 0.03 | 0.45 | O 99%; stretches Cu–O |
| 502.72 | Au | 505.22 | 500.34 | 2.90 ± 0.07 | 0.40 | O 72%, Cu 25%; stretches Cu–O |
| 502.73 | Bg | 505.23 | 500.34 | 2.90 ± 0.06 | 0.41 | O 72%, Cu 25%; stretches Cu–O |
| 509.20 | Ag | 514.62 | 504.13 | 6.22 ± 0.06 | 0.86 | O 98%; stretches Cu–O |
| 518.52 | Bu | 521.66 | 515.26 | 3.80 ± 0.24 | 0.51 | O 77%, Cu 21%; stretches Cu–O |
| 520.84 | Ag | 523.40 | 518.20 | 3.09 ± 0.18 | 0.42 | O 75%, Cu 23%; stretches Cu–O |
| 539.39 | Bu | 541.81 | 536.77 | 2.99 ± 0.25 | 0.39 | O 95%; stretches Cu–O |
| 558.50 | Au | 561.07 | 555.80 | 3.13 ± 0.22 | 0.39 | O 71%, Cu 28%; stretches Cu–O |
| 565.95 | Bg | 568.98 | 562.87 | 3.62 ± 0.19 | 0.45 | O 72%, Cu 27%; stretches Cu–O |
| 570.65 | Ag | 571.98 | 569.03 | 1.75 ± 0.25 | 0.22 | O 99%; stretches Cu–O |
| 626.47 | Bu | 628.13 | 624.30 | 2.28 ± 0.41 | 0.26 | O 70%, Cu 30%; stretches Cu–O |
| 632.68 | Ag | 634.56 | 630.30 | 2.52 ± 0.41 | 0.28 | O 71%, Cu 29%; stretches Cu–O |

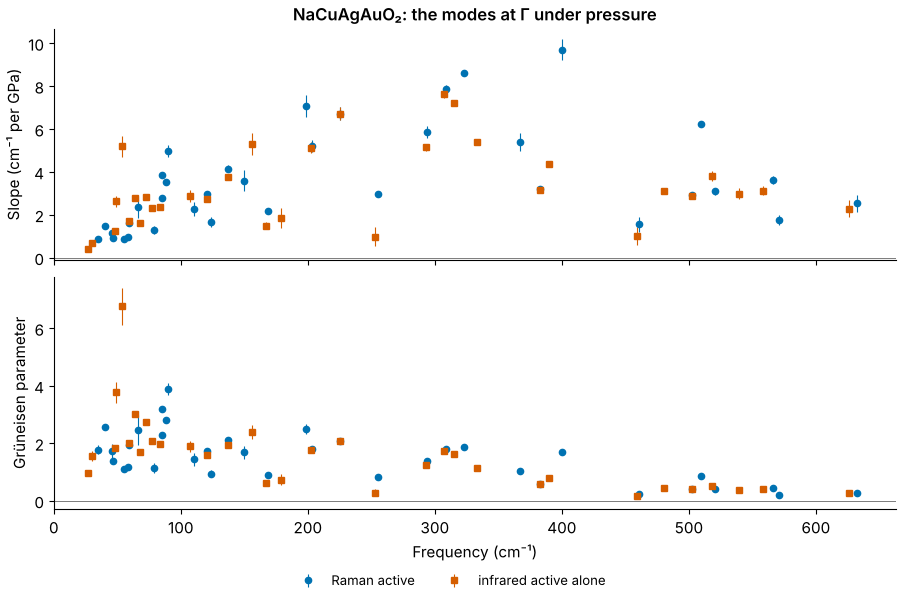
The slope with pressure (top) and the Grüneisen parameter (bottom) of each mode at Γ of ordering F1-1 (P2_1/m). An error bar is half the difference between the slopes from squeezing and from stretching.

The error bars are numerical, and rounded up. They leave out the functional's own error, which is usually the larger, and all effects of temperature.

```
Our DFT code, r²SCAN+rVV10+U with spin, the stress and forces of a strained cell: 24 atoms (P2_1/m at rest), 14×7×2 k-points, 500 eV, 27 s (median of 12 runs) on one NVIDIA H100 GPU
Our DFT code, r²SCAN+rVV10+U with spin, the forces in the squeezed cell: 24 atoms (P2_1/m at rest), 12×6×2 k-points, 500 eV, 7 s (median of 49 runs) on one NVIDIA H100 GPU
Our DFT code, r²SCAN+rVV10+U with spin, the forces in the stretched cell: 24 atoms (P2_1/m at rest), 12×6×2 k-points, 500 eV, 7 s (median of 49 runs) on one NVIDIA H100 GPU
```

## Ion migration in NaCuAgAuO2, polymorph F1

Barriers to a vacancy's hops by the climbing-image nudged elastic band, and its diffusion by molecular dynamics, in a learned interatomic potential that is given the cell's charge. It asks whether any ion moves easily enough to conduct. Only single vacancies are followed. Interstitials, the cost of making a vacancy, its trapping by dopants, grain boundaries and electronic conduction are left out, and the nuclei are classical. In the r²SCAN+rVV10 relaxation this structure had no gap, though another spin order or a hybrid functional may open one. In a true metal the charges are only nominal, and a real vacancy would be screened. Runs with vacancies were made only for Ag, which needn't be the most mobile ion. No barrier was checked in DFT.

Polymorph F1 has several orderings. Only F1-1 was run, and it stands for orderings that have 85% of the weight at 300 K. No run is long enough for the orderings to come to equilibrium, so each keeps the one that it began with unless atoms are seen to move.

### The cell

The hops below are between the numbered atoms of the cell as the potential relaxed it.

Relaxed again in the learned potential, the cell has 24 atoms, with a = 2.817, b = 5.996 and c = 18.798 Å, α = 90.9°, β = 90.0° and γ = 90.0°. Its volume is 13.227 Å³ per atom, 0.1% less than in r²SCAN+rVV10. This is the smallest cell with its shortest edges, and all directions below refer to it.

| Atom | Element | x | y | z |
| --- | --- | --- | --- | --- |
| 1 | O | 0.2500 | 0.1848 | 0.7719 |
| 2 | O | 0.7500 | 0.9345 | 0.9198 |
| 3 | O | 0.2500 | 0.0655 | 0.0802 |
| 4 | O | 0.7500 | 0.8152 | 0.2281 |
| 5 | O | 0.2500 | 0.6101 | 0.7831 |
| 6 | O | 0.7500 | 0.3303 | 0.9432 |
| 7 | O | 0.2500 | 0.6697 | 0.0568 |
| 8 | O | 0.7500 | 0.3899 | 0.2169 |
| 9 | Na | 0.2500 | 0.0970 | 0.2020 |
| 10 | Na | 0.7500 | 0.9030 | 0.7980 |
| 11 | Na | 0.2500 | 0.6289 | 0.9280 |
| 12 | Na | 0.7500 | 0.3711 | 0.0720 |
| 13 | Cu | 0.7500 | 0.3969 | 0.7788 |
| 14 | Cu | 0.2500 | 0.1327 | 0.9316 |
| 15 | Cu | 0.2500 | 0.6031 | 0.2212 |
| 16 | Cu | 0.7500 | 0.8673 | 0.0684 |
| 17 | Ag | 0.7500 | 0.8738 | 0.3442 |
| 18 | Ag | 0.2500 | 0.1262 | 0.6558 |
| 19 | Ag | 0.7500 | 0.3626 | 0.3392 |
| 20 | Ag | 0.2500 | 0.6374 | 0.6608 |
| 21 | Au | 0.2500 | 0.1264 | 0.4470 |
| 22 | Au | 0.7500 | 0.8736 | 0.5530 |
| 23 | Au | 0.2500 | 0.6187 | 0.4458 |
| 24 | Au | 0.7500 | 0.3813 | 0.5542 |

### Hops of an Ag vacancy

Taking out one Ag ion leaves a cell of charge -1, by the nominal charges, and that was given to the potential. The box was 4×2×1 cells, with 192 sites and a width of 11.3 Å. All energies are differences at one charge. In P2_1/m the cell's 4 Ag sites are of 2 kinds, with 15 distinct hops of up to 6.5 Å. All were calculated. A longer hop, or a way through another element's sites, can be easier, so the barriers below are upper bounds in that respect.

For each hop both ends were relaxed, and a band of seven images between them was relaxed with its highest image climbing to the saddle, until no nudged force was over 0.03 eV/Å. Each band follows, with the moving ion's fractional coordinates. Energies are measured from the lowest point of all the bands, which is the vacancy's lowest form and can lie between two sites. A band can settle on a ridge or fail to converge, so those that failed, and those within 0.25 eV of the highest crossing, were tried twice more from other starts. The lowest is kept.

Hop 1 takes the ion from the site of atom 18 in cell [−1 0 0] to that of atom 18. At the highest image its neighbours are O at 2.35, O at 2.44, Au at 2.67, Cu at 2.70, Au at 2.72, Na at 2.86 Å. The tries that converged had saddles at 0.623, 0.618 and 0.581 eV.

| Path (Å) | x | y | z | Energy (eV) |
| --- | --- | --- | --- | --- |
| 0.00 | -0.713 | 0.126 | 0.657 | 0.159 |
| 0.39 | -0.605 | 0.124 | 0.659 | 0.220 |
| 0.76 | -0.479 | 0.119 | 0.663 | 0.380 |
| 1.14 | -0.352 | 0.117 | 0.667 | 0.522 |
| 1.51 | -0.225 | 0.117 | 0.669 | 0.581 |
| 1.87 | -0.117 | 0.120 | 0.667 | 0.562 |
| 2.22 | 0.001 | 0.123 | 0.664 | 0.415 |
| 2.58 | 0.117 | 0.127 | 0.659 | 0.262 |
| 2.94 | 0.215 | 0.127 | 0.657 | 0.206 |

Hop 2 takes the ion from the site of atom 20 in cell [−1 0 0] to that of atom 20. At the highest image its neighbours are O at 2.60, Cu at 2.64, O at 2.70, Au at 2.71, Au at 2.75, Na at 2.90 Å. The tries that converged had saddles at 0.519, 0.519 and 0.519 eV.

| Path (Å) | x | y | z | Energy (eV) |
| --- | --- | --- | --- | --- |
| 0.00 | -0.714 | 0.637 | 0.661 | 0.001 |
| 0.39 | -0.609 | 0.640 | 0.664 | 0.063 |
| 0.80 | -0.475 | 0.645 | 0.669 | 0.250 |
| 1.21 | -0.335 | 0.649 | 0.672 | 0.443 |
| 1.62 | -0.200 | 0.649 | 0.673 | 0.519 |
| 1.96 | -0.101 | 0.646 | 0.671 | 0.441 |
| 2.30 | 0.011 | 0.642 | 0.668 | 0.270 |
| 2.65 | 0.123 | 0.638 | 0.664 | 0.113 |
| 3.00 | 0.218 | 0.637 | 0.661 | 0.059 |

Hop 3 takes the ion from the site of atom 19 in cell [0 1 0] to that of atom 17. At the highest image its neighbours are O at 2.37, O at 2.67, Au at 2.74, Au at 2.74, Na at 2.84, Na at 2.85 Å. The tries that converged had saddles at 0.565, 0.565 and 0.553 eV.

| Path (Å) | x | y | z | Energy (eV) |
| --- | --- | --- | --- | --- |
| 0.00 | 0.750 | 1.354 | 0.339 | 0.159 |
| 0.45 | 0.751 | 1.299 | 0.336 | 0.217 |
| 0.90 | 0.752 | 1.232 | 0.329 | 0.368 |
| 1.34 | 0.753 | 1.164 | 0.324 | 0.499 |
| 1.77 | 0.756 | 1.096 | 0.325 | 0.553 |
| 2.19 | 0.758 | 1.041 | 0.329 | 0.445 |
| 2.59 | 0.757 | 0.982 | 0.335 | 0.266 |
| 2.99 | 0.755 | 0.924 | 0.341 | 0.108 |
| 3.39 | 0.750 | 0.879 | 0.345 | 0.059 |

Hop 4 takes the ion from the site of atom 19 in cell [0 0 0] to that of atom 17. At the highest image its neighbours are O at 2.45, Cu at 2.64, Cu at 2.66, Au at 2.68, Au at 2.68, O at 2.70 Å. The tries that converged had saddles at 0.564, 0.565 and 0.564 eV.

| Path (Å) | x | y | z | Energy (eV) |
| --- | --- | --- | --- | --- |
| 0.00 | 0.749 | 0.368 | 0.340 | 0.160 |
| 0.38 | 0.748 | 0.398 | 0.338 | 0.180 |
| 0.77 | 0.747 | 0.455 | 0.334 | 0.315 |
| 1.17 | 0.746 | 0.516 | 0.331 | 0.482 |
| 1.58 | 0.744 | 0.581 | 0.330 | 0.564 |
| 2.05 | 0.743 | 0.657 | 0.332 | 0.492 |
| 2.53 | 0.744 | 0.734 | 0.336 | 0.308 |
| 3.03 | 0.746 | 0.811 | 0.341 | 0.087 |
| 3.53 | 0.750 | 0.869 | 0.345 | 0.002 |

Hop 5 takes the ion from the site of atom 19 in cell [−1 1 0] to that of atom 17. At the highest image its neighbours are Na at 2.49, O at 2.55, Ag at 2.57, Ag at 2.58, O at 2.60, Au at 2.66 Å.

| Path (Å) | x | y | z | Energy (eV) |
| --- | --- | --- | --- | --- |
| 0.00 | -0.249 | 1.362 | 0.340 | 0.159 |
| 0.65 | -0.191 | 1.321 | 0.333 | 0.327 |
| 1.32 | -0.083 | 1.259 | 0.320 | 0.960 |
| 2.00 | 0.068 | 1.192 | 0.311 | 1.831 |
| 2.69 | 0.238 | 1.120 | 0.309 | 2.285 |
| 3.36 | 0.405 | 1.049 | 0.313 | 1.844 |
| 4.03 | 0.556 | 0.985 | 0.325 | 0.956 |
| 4.72 | 0.675 | 0.920 | 0.337 | 0.220 |
| 5.43 | 0.748 | 0.874 | 0.344 | 0.001 |

Hop 6 takes the ion from the site of atom 19 in cell [−1 0 0] to that of atom 17. At the highest image its neighbours are Cu at 2.43, O at 2.52, Au at 2.55, Ag at 2.58, Ag at 2.60, O at 2.81 Å.

| Path (Å) | x | y | z | Energy (eV) |
| --- | --- | --- | --- | --- |
| 0.00 | -0.249 | 0.364 | 0.339 | 0.159 |
| 0.68 | -0.184 | 0.410 | 0.334 | 0.347 |
| 1.36 | -0.078 | 0.477 | 0.329 | 1.052 |
| 2.03 | 0.062 | 0.547 | 0.326 | 1.998 |
| 2.68 | 0.223 | 0.617 | 0.325 | 2.473 |
| 3.37 | 0.398 | 0.687 | 0.327 | 1.946 |
| 4.06 | 0.555 | 0.756 | 0.333 | 0.974 |
| 4.73 | 0.671 | 0.824 | 0.340 | 0.273 |
| 5.40 | 0.748 | 0.872 | 0.345 | 0.056 |

Hop 7 takes the ion from the site of atom 17 in cell [−2 0 0] to that of atom 17. At the highest image its neighbours are O at 2.23, O at 2.38, Ag at 2.47, Ag at 2.56, Na at 2.60, Na at 2.62 Å.

| Path (Å) | x | y | z | Energy (eV) |
| --- | --- | --- | --- | --- |
| 0.00 | -1.252 | 0.873 | 0.344 | 0.161 |
| 1.22 | -1.052 | 0.933 | 0.330 | 0.742 |
| 2.44 | -0.804 | 1.027 | 0.308 | 2.233 |
| 3.66 | -0.545 | 1.127 | 0.296 | 3.245 |
| 4.88 | -0.244 | 1.161 | 0.293 | 3.529 |
| 7.66 | -0.058 | 0.967 | 0.324 | 1.338 |
| 10.45 | -0.273 | 0.865 | 0.341 | 0.511 |
| 13.25 | 0.630 | 0.873 | 0.341 | 0.242 |
| 16.03 | 0.747 | 0.873 | 0.343 | 0.206 |

Hop 8 takes the ion from the site of atom 19 in cell [−2 0 0] to that of atom 19. At the highest image its neighbours are Ag at 2.46, Au at 2.57, Au at 2.59, Au at 2.71, Au at 2.73, Ag at 2.74 Å.

| Path (Å) | x | y | z | Energy (eV) |
| --- | --- | --- | --- | --- |
| 0.00 | -1.252 | 0.362 | 0.339 | 0.001 |
| 3.11 | -1.178 | 0.363 | 0.341 | 0.056 |
| 6.22 | -0.213 | 0.363 | 0.341 | 0.027 |
| 9.33 | -0.367 | 0.375 | 0.345 | 0.407 |
| 12.45 | -0.275 | 0.432 | 0.386 | 3.439 |
| 15.56 | -0.130 | 0.378 | 0.346 | 0.490 |
| 18.66 | -0.288 | 0.365 | 0.339 | 0.001 |
| 21.75 | 0.678 | 0.364 | 0.340 | 0.056 |
| 24.85 | 0.747 | 0.362 | 0.340 | 0.060 |

Hop 9 takes the ion from the site of atom 17 in cell [0 −1 0] to that of atom 17. At the highest image its neighbours are Ag at 2.42, Au at 2.53, Au at 2.54, Au at 2.57, Au at 2.58, Au at 2.67 Å.

| Path (Å) | x | y | z | Energy (eV) |
| --- | --- | --- | --- | --- |
| 0.00 | 0.751 | -0.126 | 0.344 | 0.160 |
| 3.21 | 0.752 | -0.098 | 0.342 | 0.037 |
| 6.39 | 0.757 | 0.328 | 0.332 | 0.683 |
| 9.59 | 0.747 | 0.327 | 0.353 | 0.642 |
| 12.80 | 0.736 | 0.345 | 0.420 | 4.029 |
| 15.82 | 0.746 | 0.403 | 0.361 | 0.737 |
| 18.83 | 0.756 | 0.409 | 0.334 | 0.655 |
| 21.87 | 0.752 | 0.841 | 0.342 | 0.134 |
| 24.91 | 0.750 | 0.875 | 0.345 | 0.176 |

Hop 10 takes the ion from the site of atom 19 in cell [0 −1 0] to that of atom 19. At the highest image its neighbours are O at 2.08, Ag at 2.44, Cu at 2.77, Cu at 2.78, Ag at 2.83, Ag at 2.83 Å.

| Path (Å) | x | y | z | Energy (eV) |
| --- | --- | --- | --- | --- |
| 0.00 | 0.749 | -0.637 | 0.339 | 0.000 |
| 1.17 | 0.746 | -0.565 | 0.329 | 0.443 |
| 2.36 | 0.742 | -0.453 | 0.319 | 1.878 |
| 3.57 | 0.740 | -0.306 | 0.310 | 3.320 |
| 4.79 | 0.748 | -0.125 | 0.300 | 3.966 |
| 5.93 | 0.758 | 0.037 | 0.302 | 3.341 |
| 7.06 | 0.762 | 0.179 | 0.312 | 1.864 |
| 8.20 | 0.755 | 0.289 | 0.329 | 0.458 |
| 9.33 | 0.749 | 0.361 | 0.340 | 0.059 |

Hop 11 takes the ion from the site of atom 18 in cell [0 1 0] to that of atom 17. At the highest image its neighbours are Au at 2.49, Au at 2.50, Au at 2.62, Au at 2.65, Au at 2.70, Au at 2.75 Å.

| Path (Å) | x | y | z | Energy (eV) |
| --- | --- | --- | --- | --- |
| 0.00 | 0.249 | 1.126 | 0.656 | 0.160 |
| 1.30 | 0.281 | 1.111 | 0.634 | 0.811 |
| 2.61 | 0.336 | 1.079 | 0.589 | 2.760 |
| 3.91 | 0.452 | 1.029 | 0.539 | 3.912 |
| 5.22 | 0.560 | 0.978 | 0.494 | 4.133 |
| 6.39 | 0.634 | 0.942 | 0.454 | 3.768 |
| 7.57 | 0.700 | 0.906 | 0.407 | 2.474 |
| 8.76 | 0.731 | 0.883 | 0.364 | 0.710 |
| 9.96 | 0.750 | 0.873 | 0.343 | 0.206 |

Hop 12 takes the ion from the site of atom 19 in cell [−1 0 0] to that of atom 18. At the highest image its neighbours are Au at 2.49, Au at 2.51, Au at 2.58, Au at 2.62, Au at 2.73, Au at 2.79 Å.

| Path (Å) | x | y | z | Energy (eV) |
| --- | --- | --- | --- | --- |
| 0.00 | -0.248 | 0.362 | 0.339 | 0.160 |
| 1.14 | -0.228 | 0.358 | 0.364 | 0.689 |
| 2.27 | -0.194 | 0.340 | 0.402 | 2.142 |
| 3.41 | -0.132 | 0.310 | 0.447 | 3.643 |
| 4.54 | -0.065 | 0.275 | 0.489 | 4.097 |
| 5.99 | -0.094 | 0.278 | 0.526 | 3.653 |
| 7.46 | 0.076 | 0.210 | 0.578 | 3.124 |
| 8.92 | 0.187 | 0.161 | 0.628 | 1.169 |
| 10.39 | 0.249 | 0.128 | 0.656 | 0.056 |

Hop 13 takes the ion from the site of atom 19 in cell [−2 1 0] to that of atom 17. At the highest image its neighbours are O at 2.22, O at 2.34, Ag at 2.46, Ag at 2.54, Na at 2.59, Na at 2.60 Å.

| Path (Å) | x | y | z | Energy (eV) |
| --- | --- | --- | --- | --- |
| 0.00 | -1.250 | 1.363 | 0.339 | 0.159 |
| 1.13 | -1.113 | 1.304 | 0.327 | 0.719 |
| 2.25 | -0.869 | 1.233 | 0.306 | 1.995 |
| 3.36 | -0.573 | 1.171 | 0.296 | 2.945 |
| 4.48 | -0.252 | 1.160 | 0.290 | 3.369 |
| 5.73 | 0.021 | 1.164 | 0.294 | 3.094 |
| 6.98 | 0.304 | 1.077 | 0.303 | 2.434 |
| 8.24 | 0.578 | 0.968 | 0.325 | 0.797 |
| 9.50 | 0.749 | 0.873 | 0.344 | 0.000 |

Hop 14 takes the ion from the site of atom 20 in cell [0 0 0] to that of atom 19. At the highest image its neighbours are Au at 2.50, Au at 2.50, Au at 2.64, Au at 2.65, Au at 2.68, Au at 2.68 Å.

| Path (Å) | x | y | z | Energy (eV) |
| --- | --- | --- | --- | --- |
| 0.00 | 0.250 | 0.637 | 0.660 | 0.001 |
| 1.43 | 0.308 | 0.609 | 0.629 | 0.988 |
| 2.86 | 0.414 | 0.558 | 0.586 | 2.895 |
| 4.31 | 0.564 | 0.486 | 0.534 | 3.607 |
| 5.76 | 0.497 | 0.500 | 0.500 | 4.018 |
| 7.01 | 0.551 | 0.464 | 0.457 | 3.720 |
| 8.27 | 0.653 | 0.414 | 0.410 | 2.434 |
| 9.53 | 0.716 | 0.381 | 0.368 | 0.680 |
| 10.79 | 0.749 | 0.363 | 0.340 | 0.001 |

A hop's forward barrier is its saddle less its start, and its backward one the saddle less its end. The last column is the furthest that any other atom ends from where it began, which is large when the hop rearranges its surroundings.

| Hop | Length (Å) | Start (eV) | Saddle (eV) | End (eV) | Forward (eV) | Back (eV) | Steps | Others move (Å) |
| --- | --- | --- | --- | --- | --- | --- | --- | --- |
| 1 | 2.82 | 0.159 | 0.581 | 0.206 | 0.422 | 0.375 | 36 | 0.14 |
| 2 | 2.82 | 0.001 | 0.519 | 0.059 | 0.518 | 0.460 | 55 | 0.37 |
| 3 | 2.93 | 0.159 | 0.553 | 0.059 | 0.395 | 0.494 | 64 | 0.37 |
| 4 | 3.07 | 0.160 | 0.564 | 0.002 | 0.404 | 0.563 | 63 | 0.31 |
| 5 | 4.07 | 0.159 | 2.285 | 0.001 | 2.126 | 2.284 | 74 | 0.30 |
| 6 | 4.16 | 0.159 | 2.473 | 0.056 | 2.314 | 2.416 | 53 | 0.36 |
| 7 | 5.63 | 0.161 | 3.529 | 0.206 | 3.368 | 3.323 | 186 | 0.20 |
| 8 | 5.63 | 0.001 | 3.439 | 0.060 | 3.438 | 3.379 | 398 | 0.35 |
| 9 | 6.00 | 0.160 | 4.029 | 0.176 | 3.869 | 3.852 | 292 | 0.14 |
| 10 | 6.00 | 0.000 | 3.966 | 0.059 | 3.965 | 3.907 | 148 | 0.35 |
| 11 | 6.19 | 0.160 | 4.133 | 0.206 | 3.973 | 3.927 | 90 | 0.12 |
| 12 | 6.30 | 0.160 | 4.097 | 0.056 | 3.937 | 4.041 | 92 | 0.35 |
| 13 | 6.35 | 0.159 | 3.369 | 0.000 | 3.210 | 3.369 | 173 | 0.30 |
| 14 | 6.40 | 0.001 | 4.018 | 0.001 | 4.017 | 4.017 | 152 | 0.29 |
| 15 | 6.41 | did not converge |  |  |  |  |  |  |

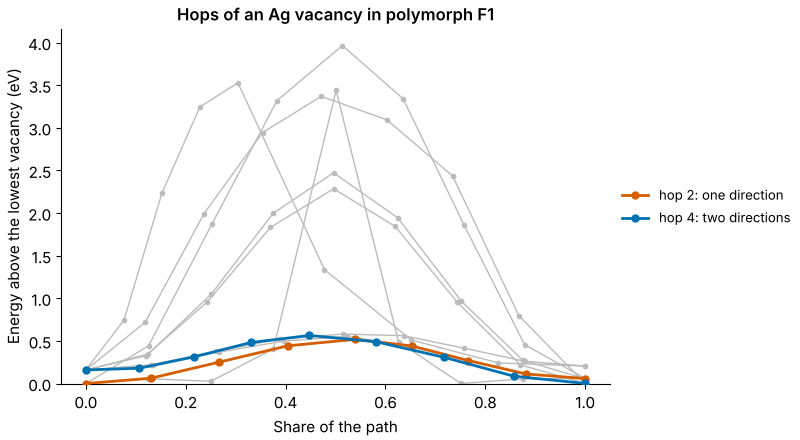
The energy along the ten lowest hops of an Ag vacancy in polymorph F1, with a point for each image of the band. The coloured ones are those that first open a way across the crystal.

The ends also give a vacancy's energy on each kind of site. Where the lowest and highest differ, the vacancy can relax in more than one way.

| Atoms | Lowest end (eV) | Highest end (eV) |
| --- | --- | --- |
| 19 and 20 | 0.000 | 0.060 |
| 17 and 18 | 0.159 | 0.206 |

An easy hop may only rattle a vacancy between two sites. So the hops and their copies under the symmetry were added in order of their saddles, until they joined a site to its own image in another cell. That saddle, measured from the lowest vacancy, is the barrier to crossing the crystal.

| Crosses | Barrier (eV) | Set by hop |
| --- | --- | --- |
| along [1 0 0] | 0.519 | 2 |
| within the (0 0 1) planes | 0.564 | 4 |

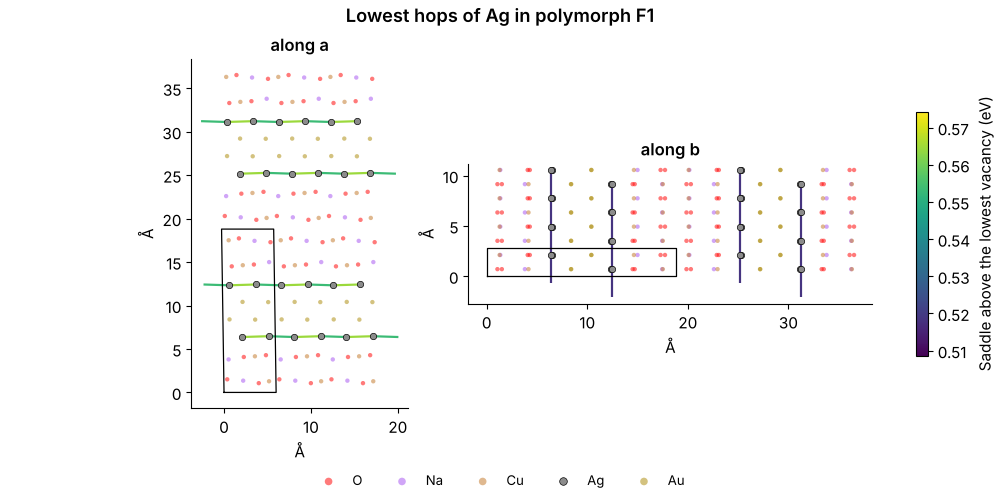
The Ag sites of polymorph F1 (outlined) and the hops between them whose saddles lie at most 0.56 eV above the lowest vacancy, drawn as straight lines and coloured by that height. They cross the crystal within the (0 0 1) planes. The black outline is the smallest cell (a, b, c = 2.82, 6.00, 18.80 Å; α, β, γ = 91°, 90°, 90°), whose axes needn't be the conventional cell's. Hops that overlap in projection may lie at different depths.

A vacancy's strain and charge reach its images, so the limiting hops were found again in 6×3×1 cells (432 sites, 16.9 Å wide). The largest of the changes in a hop's forward barrier, its backward barrier and its saddle's height above the band's lowest point is taken as the error, or 0.01 eV if it's less.

| Hop | The band's energies in the larger box (eV) | Forward and back there (eV) | In the first box (eV) |
| --- | --- | --- | --- |
| 2 | 0.000, 0.044, 0.190, 0.351, 0.429, 0.368, 0.214, 0.054, 0.003 | 0.429, 0.426 | 0.518, 0.460 |
| 4 | 0.000, 0.013, 0.138, 0.301, 0.384, 0.311, 0.125, -0.093, -0.156 | 0.384, 0.540 | 0.404, 0.563 |

An Ag vacancy crosses the crystal along [1 0 0] over 0.52 ± 0.09 eV and within the (0 0 1) planes over 0.56 ± 0.02 eV. The error is the change in the limiting hop's own barrier in a larger box,
  though a way in more directions may need an earlier row's hop too, and share its error. It leaves out any change in that hop's height above the lowest vacancy, and the potential's own error. No chain of the hops tried crosses it in the third direction. Of the 15 bands, 1 did not converge and is left out, so an easier way may exist.

With no vacancies put in, no diffusion of Ag through the framework was resolved in 40 ps at up to 1275 K.

### Hops of an O vacancy

Taking out one O ion leaves a cell of charge +2, by the nominal charges, and that was given to the potential. The box was 4×2×1 cells, with 192 sites and a width of 11.3 Å. All energies are differences at one charge. In P2_1/m the cell's 8 O sites are of 4 kinds, with 52 distinct hops of up to 6.5 Å. The shortest, and any others needed to join the sites, were calculated, 24 in all. A longer hop, or a way through another element's sites, can be easier, so the barriers below are upper bounds in that respect.

For each hop both ends were relaxed, and a band of seven images between them was relaxed with its highest image climbing to the saddle, until no nudged force was over 0.03 eV/Å. Each band follows, with the moving ion's fractional coordinates. Energies are measured from the lowest point of all the bands, which is the vacancy's lowest form and can lie between two sites. A band can settle on a ridge or fail to converge, so those that failed, and those within 0.25 eV of the highest crossing, were tried twice more from other starts. The lowest is kept.

Hop 1 takes the ion from the site of atom 6 in cell [0 1 0] to that of atom 2. At the highest image its neighbours are Cu at 1.75, Cu at 1.75, Na at 2.35, Cu at 2.80, O at 2.99, O at 2.99 Å. The tries that converged had saddles at 1.098, 1.220 and 1.098 eV.

| Path (Å) | x | y | z | Energy (eV) |
| --- | --- | --- | --- | --- |
| 0.00 | 0.750 | 1.316 | 0.938 | 0.245 |
| 0.59 | 0.750 | 1.296 | 0.924 | 0.377 |
| 1.17 | 0.750 | 1.236 | 0.907 | 0.872 |
| 1.74 | 0.751 | 1.146 | 0.902 | 1.098 |
| 2.10 | 0.751 | 1.089 | 0.903 | 0.996 |
| 2.46 | 0.751 | 1.036 | 0.907 | 0.665 |
| 2.80 | 0.750 | 0.990 | 0.913 | 0.242 |
| 3.16 | 0.750 | 0.955 | 0.919 | 0.055 |
| 3.53 | 0.750 | 0.947 | 0.922 | 0.088 |

Hop 2 takes the ion from the site of atom 5 in cell [0 0 0] to that of atom 1. At the highest image its neighbours are Cu at 1.76, Cu at 1.77, Na at 2.43, Cu at 2.76, O at 2.94, O at 2.95 Å. The tries that converged had saddles at 1.554, 1.554 and 1.561 eV.

| Path (Å) | x | y | z | Energy (eV) |
| --- | --- | --- | --- | --- |
| 0.00 | 0.255 | 0.590 | 0.781 | 0.001 |
| 0.40 | 0.253 | 0.585 | 0.785 | 0.026 |
| 0.81 | 0.249 | 0.563 | 0.799 | 0.221 |
| 1.23 | 0.243 | 0.519 | 0.812 | 0.721 |
| 1.64 | 0.247 | 0.464 | 0.819 | 1.356 |
| 2.05 | 0.252 | 0.408 | 0.821 | 1.554 |
| 2.75 | 0.264 | 0.304 | 0.810 | 1.085 |
| 3.45 | 0.256 | 0.234 | 0.785 | 0.289 |
| 4.15 | 0.253 | 0.206 | 0.772 | 0.128 |

Hop 3 takes the ion from the site of atom 1 in cell [−1 0 0] to that of atom 1. At the highest image its neighbours are Cu at 1.84, Na at 2.08, Ag at 2.19, Ag at 2.19, Na at 3.22, Na at 3.27 Å. The tries that converged had saddles at 1.116, 1.116 and 1.116 eV.

| Path (Å) | x | y | z | Energy (eV) |
| --- | --- | --- | --- | --- |
| 0.00 | -0.724 | 0.178 | 0.772 | 0.000 |
| 0.52 | -0.658 | 0.168 | 0.766 | 0.116 |
| 1.05 | -0.523 | 0.144 | 0.755 | 0.682 |
| 1.57 | -0.380 | 0.126 | 0.746 | 0.883 |
| 2.09 | -0.255 | 0.110 | 0.741 | 1.116 |
| 2.62 | -0.136 | 0.119 | 0.744 | 1.041 |
| 3.15 | 0.016 | 0.141 | 0.755 | 0.736 |
| 3.69 | 0.154 | 0.167 | 0.766 | 0.177 |
| 4.22 | 0.223 | 0.178 | 0.773 | 0.049 |

Hop 4 takes the ion from the site of atom 3 in cell [−1 0 0] to that of atom 3. At the highest image its neighbours are Cu at 1.77, Na at 2.05, Na at 2.24, Na at 2.24, O at 2.91, O at 3.13 Å. The tries that converged had saddles at 1.832, 1.833 and 1.833 eV.

| Path (Å) | x | y | z | Energy (eV) |
| --- | --- | --- | --- | --- |
| 0.00 | -0.753 | 0.071 | 0.080 | 0.191 |
| 0.58 | -0.714 | 0.076 | 0.083 | 0.286 |
| 1.15 | -0.591 | 0.096 | 0.090 | 0.910 |
| 1.73 | -0.427 | 0.120 | 0.099 | 1.502 |
| 2.31 | -0.250 | 0.133 | 0.104 | 1.832 |
| 2.90 | -0.068 | 0.119 | 0.099 | 1.510 |
| 3.48 | 0.098 | 0.095 | 0.089 | 0.902 |
| 4.07 | 0.218 | 0.077 | 0.082 | 0.289 |
| 4.65 | 0.253 | 0.073 | 0.079 | 0.263 |

Hop 5 takes the ion from the site of atom 5 in cell [−1 0 0] to that of atom 5. At the highest image its neighbours are Cu at 1.83, Na at 2.08, Ag at 2.21, Ag at 2.22, Na at 3.21, Na at 3.28 Å. The tries that converged had saddles at 1.402, 1.401 and 1.400 eV.

| Path (Å) | x | y | z | Energy (eV) |
| --- | --- | --- | --- | --- |
| 0.00 | -0.722 | 0.617 | 0.782 | 0.127 |
| 0.46 | -0.693 | 0.622 | 0.775 | 0.169 |
| 0.92 | -0.607 | 0.638 | 0.765 | 0.515 |
| 1.37 | -0.496 | 0.656 | 0.756 | 0.941 |
| 1.81 | -0.369 | 0.674 | 0.746 | 1.173 |
| 2.26 | -0.257 | 0.685 | 0.742 | 1.400 |
| 2.98 | -0.057 | 0.668 | 0.752 | 1.194 |
| 3.70 | 0.136 | 0.633 | 0.768 | 0.409 |
| 4.43 | 0.221 | 0.617 | 0.782 | 0.176 |

Hop 6 takes the ion from the site of atom 7 in cell [−1 0 0] to that of atom 7. At the highest image its neighbours are Cu at 1.77, Na at 2.06, Na at 2.33, Na at 2.33, O at 2.81, O at 3.04 Å.

| Path (Å) | x | y | z | Energy (eV) |
| --- | --- | --- | --- | --- |
| 0.00 | -0.758 | 0.664 | 0.059 | 0.060 |
| 0.62 | -0.728 | 0.665 | 0.054 | 0.124 |
| 1.26 | -0.625 | 0.648 | 0.048 | 0.794 |
| 1.89 | -0.456 | 0.619 | 0.037 | 1.567 |
| 2.51 | -0.260 | 0.605 | 0.031 | 2.003 |
| 3.14 | -0.061 | 0.620 | 0.037 | 1.596 |
| 3.76 | 0.108 | 0.646 | 0.047 | 0.861 |
| 4.38 | 0.220 | 0.664 | 0.054 | 0.140 |
| 5.02 | 0.257 | 0.664 | 0.059 | 0.099 |

Hop 7 takes the ion from the site of atom 7 in cell [0 0 1] to that of atom 6. At the highest image its neighbours are Na at 2.16, Na at 2.16, Cu at 2.39, Cu at 2.39, Na at 2.43, Na at 2.44 Å.

| Path (Å) | x | y | z | Energy (eV) |
| --- | --- | --- | --- | --- |
| 0.00 | 0.257 | 0.666 | 1.053 | 0.061 |
| 0.57 | 0.283 | 0.656 | 1.044 | 0.108 |
| 1.15 | 0.372 | 0.623 | 1.031 | 0.497 |
| 1.72 | 0.467 | 0.573 | 1.016 | 1.249 |
| 2.29 | 0.502 | 0.500 | 1.000 | 2.133 |
| 2.86 | 0.535 | 0.427 | 0.985 | 1.256 |
| 3.43 | 0.629 | 0.377 | 0.970 | 0.509 |
| 4.01 | 0.719 | 0.344 | 0.957 | 0.107 |
| 4.60 | 0.744 | 0.334 | 0.947 | 0.060 |

Hop 8 takes the ion from the site of atom 7 in cell [0 0 1] to that of atom 2. At the highest image its neighbours are Cu at 1.79, Cu at 2.06, Na at 2.12, Na at 2.42, O at 2.53, Cu at 2.62 Å. The tries that converged had saddles at 1.533, 1.532 and 1.533 eV.

| Path (Å) | x | y | z | Energy (eV) |
| --- | --- | --- | --- | --- |
| 0.00 | 0.253 | 0.672 | 1.052 | 0.247 |
| 0.52 | 0.274 | 0.681 | 1.045 | 0.231 |
| 1.04 | 0.312 | 0.702 | 1.030 | 0.515 |
| 1.57 | 0.380 | 0.727 | 1.013 | 0.961 |
| 2.09 | 0.428 | 0.773 | 0.994 | 1.372 |
| 2.60 | 0.517 | 0.807 | 0.976 | 1.532 |
| 3.31 | 0.617 | 0.863 | 0.953 | 0.757 |
| 4.02 | 0.699 | 0.906 | 0.933 | 0.166 |
| 4.74 | 0.752 | 0.929 | 0.921 | 0.061 |

Hop 9 takes the ion from the site of atom 3 in cell [0 1 1] to that of atom 2. At the highest image its neighbours are Cu at 1.80, Cu at 1.92, Na at 2.31, Cu at 2.32, O at 2.54, O at 2.60 Å.

| Path (Å) | x | y | z | Energy (eV) |
| --- | --- | --- | --- | --- |
| 0.00 | 0.250 | 1.066 | 1.080 | 0.246 |
| 0.68 | 0.266 | 1.064 | 1.073 | 0.317 |
| 1.36 | 0.295 | 1.047 | 1.050 | 0.885 |
| 2.03 | 0.360 | 1.014 | 1.026 | 1.456 |
| 2.69 | 0.435 | 0.969 | 1.000 | 2.143 |
| 3.39 | 0.590 | 0.955 | 0.977 | 1.371 |
| 4.07 | 0.691 | 0.942 | 0.952 | 0.779 |
| 4.75 | 0.729 | 0.935 | 0.928 | 0.291 |
| 5.44 | 0.750 | 0.933 | 0.919 | 0.263 |

Hop 10 takes the ion from the site of atom 5 in cell [0 −1 0] to that of atom 1. At the highest image its neighbours are Ag at 2.05, Na at 2.09, Na at 2.12, Ag at 2.27, Cu at 2.89, Cu at 3.01 Å. The tries that converged had saddles at 1.673, 1.673 and 1.676 eV.

| Path (Å) | x | y | z | Energy (eV) |
| --- | --- | --- | --- | --- |
| 0.00 | 0.247 | -0.384 | 0.782 | 0.001 |
| 0.71 | 0.244 | -0.353 | 0.767 | 0.187 |
| 1.42 | 0.232 | -0.265 | 0.749 | 1.262 |
| 2.12 | 0.241 | -0.168 | 0.732 | 1.597 |
| 2.81 | 0.267 | -0.098 | 0.727 | 1.657 |
| 3.49 | 0.281 | -0.024 | 0.735 | 1.673 |
| 4.16 | 0.283 | 0.073 | 0.750 | 1.168 |
| 4.82 | 0.260 | 0.153 | 0.765 | 0.251 |
| 5.48 | 0.254 | 0.179 | 0.772 | 0.128 |

Hop 11 takes the ion from the site of atom 4 in cell [0 −1 0] to that of atom 3. At the highest image its neighbours are Cu at 1.79, Cu at 2.03, Na at 2.06, Na at 2.41, O at 2.51, Cu at 2.60 Å. The tries that converged had saddles at 1.805, 1.808 and 1.808 eV.

| Path (Å) | x | y | z | Energy (eV) |
| --- | --- | --- | --- | --- |
| 0.00 | 0.728 | -0.187 | 0.226 | 0.191 |
| 0.62 | 0.712 | -0.177 | 0.221 | 0.248 |
| 1.24 | 0.688 | -0.164 | 0.203 | 0.588 |
| 1.86 | 0.629 | -0.132 | 0.180 | 1.404 |
| 2.47 | 0.519 | -0.090 | 0.161 | 1.805 |
| 3.21 | 0.414 | -0.030 | 0.135 | 1.357 |
| 3.94 | 0.326 | 0.020 | 0.110 | 0.516 |
| 4.69 | 0.277 | 0.053 | 0.090 | 0.031 |
| 5.44 | 0.252 | 0.065 | 0.081 | 0.001 |

Hop 12 takes the ion from the site of atom 5 in cell [0 0 0] to that of atom 2. At the highest image its neighbours are Na at 2.07, Na at 2.11, Cu at 2.34, Cu at 2.35, Na at 2.41, Na at 2.47 Å.

| Path (Å) | x | y | z | Energy (eV) |
| --- | --- | --- | --- | --- |
| 0.00 | 0.257 | 0.615 | 0.787 | 0.244 |
| 0.72 | 0.277 | 0.624 | 0.794 | 0.330 |
| 1.44 | 0.325 | 0.638 | 0.818 | 0.820 |
| 2.16 | 0.442 | 0.685 | 0.840 | 1.827 |
| 2.87 | 0.516 | 0.763 | 0.861 | 2.516 |
| 3.55 | 0.563 | 0.844 | 0.881 | 1.396 |
| 4.24 | 0.662 | 0.896 | 0.900 | 0.441 |
| 4.93 | 0.731 | 0.922 | 0.912 | 0.134 |
| 5.62 | 0.747 | 0.930 | 0.918 | 0.128 |

Hop 13 takes the ion from the site of atom 7 in cell [0 0 0] to that of atom 4. At the highest image its neighbours are Cu at 1.82, Cu at 1.91, Na at 2.33, Cu at 2.36, O at 2.55, O at 2.64 Å. The tries that converged had saddles at 1.512, 1.564 and 1.564 eV.

| Path (Å) | x | y | z | Energy (eV) |
| --- | --- | --- | --- | --- |
| 0.00 | 0.252 | 0.670 | 0.055 | 0.049 |
| 0.66 | 0.268 | 0.671 | 0.072 | 0.110 |
| 1.32 | 0.316 | 0.669 | 0.096 | 0.290 |
| 1.99 | 0.399 | 0.684 | 0.118 | 0.854 |
| 2.65 | 0.548 | 0.694 | 0.140 | 1.512 |
| 3.30 | 0.650 | 0.742 | 0.164 | 1.040 |
| 3.95 | 0.705 | 0.790 | 0.188 | 0.558 |
| 4.59 | 0.727 | 0.812 | 0.216 | 0.110 |
| 5.25 | 0.745 | 0.820 | 0.229 | 0.006 |

Hop 14 takes the ion from the site of atom 7 in cell [0 0 0] to that of atom 3. At the highest image its neighbours are Na at 2.09, Na at 2.10, Na at 2.34, Cu at 2.68, O at 2.89, O at 2.89 Å.

| Path (Å) | x | y | z | Energy (eV) |
| --- | --- | --- | --- | --- |
| 0.00 | 0.251 | 0.670 | 0.057 | 0.191 |
| 0.82 | 0.252 | 0.660 | 0.059 | 0.342 |
| 1.65 | 0.228 | 0.611 | 0.059 | 0.982 |
| 2.49 | 0.293 | 0.493 | 0.052 | 3.084 |
| 3.32 | 0.271 | 0.364 | 0.046 | 3.640 |
| 4.21 | 0.298 | 0.231 | 0.054 | 2.611 |
| 5.09 | 0.224 | 0.125 | 0.068 | 0.771 |
| 5.97 | 0.250 | 0.086 | 0.077 | 0.191 |
| 6.85 | 0.249 | 0.066 | 0.080 | 0.060 |

Hop 15 takes the ion from the site of atom 6 in cell [−1 1 0] to that of atom 2. At the highest image its neighbours are Cu at 1.76, Na at 2.26, Na at 2.35, O at 2.37, O at 2.41, Cu at 2.51 Å.

| Path (Å) | x | y | z | Energy (eV) |
| --- | --- | --- | --- | --- |
| 0.00 | -0.289 | 1.341 | 0.941 | 0.244 |
| 0.98 | -0.264 | 1.331 | 0.917 | 0.477 |
| 1.97 | -0.153 | 1.287 | 0.892 | 1.302 |
| 2.95 | 0.126 | 1.246 | 0.875 | 2.506 |
| 3.93 | 0.377 | 1.159 | 0.869 | 2.734 |
| 4.74 | 0.547 | 1.080 | 0.880 | 2.273 |
| 5.55 | 0.699 | 0.994 | 0.895 | 0.913 |
| 6.36 | 0.770 | 0.935 | 0.911 | 0.195 |
| 7.19 | 0.791 | 0.921 | 0.918 | 0.089 |

Hop 16 takes the ion from the site of atom 6 in cell [0 0 0] to that of atom 5. At the highest image its neighbours are Cu at 1.86, Cu at 2.01, Na at 2.11, Na at 2.49, Cu at 2.55, O at 2.65 Å. The tries that converged had saddles at 1.703, 1.697 and 1.700 eV.

| Path (Å) | x | y | z | Energy (eV) |
| --- | --- | --- | --- | --- |
| 0.00 | 0.750 | 0.331 | 0.944 | 0.128 |
| 0.71 | 0.736 | 0.341 | 0.931 | 0.225 |
| 1.40 | 0.690 | 0.360 | 0.908 | 0.500 |
| 2.09 | 0.607 | 0.400 | 0.891 | 1.017 |
| 2.80 | 0.485 | 0.452 | 0.870 | 1.697 |
| 3.53 | 0.395 | 0.512 | 0.845 | 1.343 |
| 4.27 | 0.314 | 0.571 | 0.820 | 0.586 |
| 5.01 | 0.274 | 0.602 | 0.794 | 0.135 |
| 5.76 | 0.253 | 0.613 | 0.785 | 0.063 |

Hop 17 takes the ion from the site of atom 5 in cell [−1 0 0] to that of atom 1. At the highest image its neighbours are Cu at 1.80, O at 2.21, Na at 2.33, Cu at 2.41, O at 2.54, O at 2.63 Å.

| Path (Å) | x | y | z | Energy (eV) |
| --- | --- | --- | --- | --- |
| 0.00 | -0.759 | 0.616 | 0.780 | 0.000 |
| 0.98 | -0.709 | 0.592 | 0.804 | 0.347 |
| 1.95 | -0.532 | 0.530 | 0.835 | 1.986 |
| 2.91 | -0.289 | 0.465 | 0.855 | 3.117 |
| 3.86 | -0.127 | 0.355 | 0.855 | 3.199 |
| 4.67 | 0.074 | 0.303 | 0.837 | 2.333 |
| 5.47 | 0.200 | 0.234 | 0.811 | 1.003 |
| 6.26 | 0.243 | 0.192 | 0.778 | 0.286 |
| 7.05 | 0.262 | 0.179 | 0.770 | 0.176 |

Hop 18 takes the ion from the site of atom 5 in cell [−1 −1 0] to that of atom 1. At the highest image its neighbours are Ag at 2.08, Na at 2.10, Ag at 2.20, Ag at 2.36, Ag at 2.73, Cu at 2.78 Å.

| Path (Å) | x | y | z | Energy (eV) |
| --- | --- | --- | --- | --- |
| 0.00 | -0.775 | -0.396 | 0.783 | 0.000 |
| 0.96 | -0.688 | -0.364 | 0.763 | 0.329 |
| 1.92 | -0.499 | -0.297 | 0.736 | 1.543 |
| 2.89 | -0.365 | -0.194 | 0.707 | 2.315 |
| 3.89 | -0.230 | -0.125 | 0.686 | 2.055 |
| 4.90 | -0.078 | -0.088 | 0.701 | 2.199 |
| 5.91 | 0.063 | 0.016 | 0.727 | 2.162 |
| 6.92 | 0.184 | 0.134 | 0.754 | 0.625 |
| 7.91 | 0.255 | 0.182 | 0.771 | 0.128 |

Hop 21 takes the ion from the site of atom 5 in cell [0 1 0] to that of atom 2. At the highest image its neighbours are O at 1.53, Cu at 2.17, Cu at 2.31, Cu at 2.35, Na at 2.53, Na at 2.62 Å.

| Path (Å) | x | y | z | Energy (eV) |
| --- | --- | --- | --- | --- |
| 0.00 | 0.247 | 1.613 | 0.782 | 0.244 |
| 1.03 | 0.321 | 1.586 | 0.809 | 0.537 |
| 2.07 | 0.510 | 1.539 | 0.848 | 2.950 |
| 3.11 | 0.715 | 1.473 | 0.882 | 3.503 |
| 4.19 | 0.735 | 1.413 | 0.887 | 3.538 |
| 5.28 | 0.713 | 1.268 | 0.883 | 3.693 |
| 6.25 | 0.736 | 1.130 | 0.883 | 3.199 |
| 7.24 | 0.743 | 0.995 | 0.903 | 0.675 |
| 8.23 | 0.751 | 0.936 | 0.919 | 0.128 |

Hop 22 takes the ion from the site of atom 7 in cell [−1 0 1] to that of atom 6. At the highest image its neighbours are O at 1.51, Cu at 1.89, Na at 2.13, Na at 2.30, Na at 2.64, O at 2.74 Å.

| Path (Å) | x | y | z | Energy (eV) |
| --- | --- | --- | --- | --- |
| 0.00 | -0.751 | 0.670 | 1.056 | 0.061 |
| 0.77 | -0.714 | 0.670 | 1.048 | 0.204 |
| 1.53 | -0.541 | 0.639 | 1.036 | 1.436 |
| 2.30 | -0.339 | 0.619 | 1.031 | 3.366 |
| 3.04 | -0.180 | 0.626 | 1.026 | 3.677 |
| 4.29 | 0.170 | 0.546 | 1.017 | 3.360 |
| 5.54 | 0.427 | 0.517 | 1.005 | 2.954 |
| 6.78 | 0.591 | 0.377 | 0.970 | 1.073 |
| 8.02 | 0.752 | 0.330 | 0.942 | 0.058 |

Hop 23 takes the ion from the site of atom 7 in cell [0 0 1] to that of atom 5. At the highest image its neighbours are O at 1.39, Na at 2.03, Na at 2.08, Na at 2.57, Cu at 2.70, O at 2.73 Å.

| Path (Å) | x | y | z | Energy (eV) |
| --- | --- | --- | --- | --- |
| 0.00 | 0.250 | 0.668 | 1.063 | 0.128 |
| 1.01 | 0.214 | 0.683 | 1.036 | 0.507 |
| 2.02 | 0.050 | 0.707 | 1.000 | 2.713 |
| 3.03 | -0.107 | 0.760 | 0.961 | 3.457 |
| 4.05 | -0.160 | 0.753 | 0.916 | 4.040 |
| 5.19 | -0.219 | 0.780 | 0.880 | 3.536 |
| 6.33 | -0.133 | 0.668 | 0.844 | 3.589 |
| 7.49 | 0.133 | 0.622 | 0.810 | 0.798 |
| 8.64 | 0.255 | 0.615 | 0.781 | 0.063 |

Hop 24 takes the ion from the site of atom 7 in cell [−1 0 1] to that of atom 2. At the highest image its neighbours are O at 1.50, Cu at 1.87, Na at 2.11, Cu at 2.94, Na at 2.99, Cu at 3.06 Å.

| Path (Å) | x | y | z | Energy (eV) |
| --- | --- | --- | --- | --- |
| 0.00 | -0.749 | 0.670 | 1.057 | 0.245 |
| 1.22 | -0.636 | 0.694 | 1.028 | 1.105 |
| 2.44 | -0.337 | 0.719 | 0.991 | 3.823 |
| 3.67 | -0.086 | 0.814 | 0.960 | 3.558 |
| 4.90 | 0.231 | 0.877 | 0.935 | 3.835 |
| 5.68 | 0.384 | 0.867 | 0.921 | 3.426 |
| 6.46 | 0.578 | 0.890 | 0.920 | 1.296 |
| 7.24 | 0.727 | 0.924 | 0.919 | 0.172 |
| 8.01 | 0.752 | 0.934 | 0.919 | 0.099 |

A hop's forward barrier is its saddle less its start, and its backward one the saddle less its end. The last column is the furthest that any other atom ends from where it began, which is large when the hop rearranges its surroundings.

| Hop | Length (Å) | Start (eV) | Saddle (eV) | End (eV) | Forward (eV) | Back (eV) | Steps | Others move (Å) |
| --- | --- | --- | --- | --- | --- | --- | --- | --- |
| 1 | 2.41 | 0.245 | 1.098 | 0.088 | 0.853 | 1.010 | 77 | 0.47 |
| 2 | 2.56 | 0.001 | 1.554 | 0.128 | 1.553 | 1.427 | 105 | 0.24 |
| 3 | 2.82 | 0.000 | 1.116 | 0.049 | 1.116 | 1.067 | 132 | 0.18 |
| 4 | 2.82 | 0.191 | 1.832 | 0.263 | 1.641 | 1.570 | 72 | 0.20 |
| 5 | 2.82 | 0.127 | 1.400 | 0.176 | 1.273 | 1.224 | 115 | 0.28 |
| 6 | 2.82 | 0.060 | 2.003 | 0.099 | 1.944 | 1.904 | 102 | 0.48 |
| 7 | 3.25 | 0.061 | 2.133 | 0.060 | 2.072 | 2.074 | 66 | 0.32 |
| 8 | 3.35 | 0.247 | 1.532 | 0.061 | 1.285 | 1.471 | 89 | 0.31 |
| 9 | 3.41 | 0.246 | 2.143 | 0.263 | 1.897 | 1.880 | 84 | 0.23 |
| 10 | 3.46 | 0.001 | 1.673 | 0.128 | 1.672 | 1.546 | 86 | 0.27 |
| 11 | 3.48 | 0.191 | 1.805 | 0.001 | 1.613 | 1.804 | 80 | 0.18 |
| 12 | 3.50 | 0.244 | 2.516 | 0.128 | 2.271 | 2.388 | 91 | 0.35 |
| 13 | 3.61 | 0.049 | 1.512 | 0.006 | 1.463 | 1.506 | 63 | 0.32 |
| 14 | 3.66 | 0.191 | 3.640 | 0.060 | 3.449 | 3.581 | 94 | 0.39 |
| 15 | 3.71 | 0.244 | 2.734 | 0.089 | 2.490 | 2.645 | 123 | 0.41 |
| 16 | 3.74 | 0.128 | 1.697 | 0.063 | 1.569 | 1.634 | 108 | 0.34 |
| 17 | 3.80 | 0.000 | 3.199 | 0.176 | 3.199 | 3.023 | 181 | 0.28 |
| 18 | 4.46 | 0.000 | 2.315 | 0.128 | 2.314 | 2.186 | 64 | 0.21 |
| 19 | 4.61 | did not converge |  |  |  |  |  |  |
| 20 | 4.74 | did not converge |  |  |  |  |  |  |
| 21 | 5.03 | 0.244 | 3.693 | 0.128 | 3.448 | 3.565 | 223 | 0.30 |
| 22 | 5.14 | 0.061 | 3.677 | 0.058 | 3.616 | 3.619 | 286 | 0.42 |
| 23 | 5.15 | 0.128 | 4.040 | 0.063 | 3.913 | 3.978 | 108 | 0.63 |
| 24 | 5.21 | 0.245 | 3.835 | 0.099 | 3.589 | 3.736 | 177 | 0.37 |

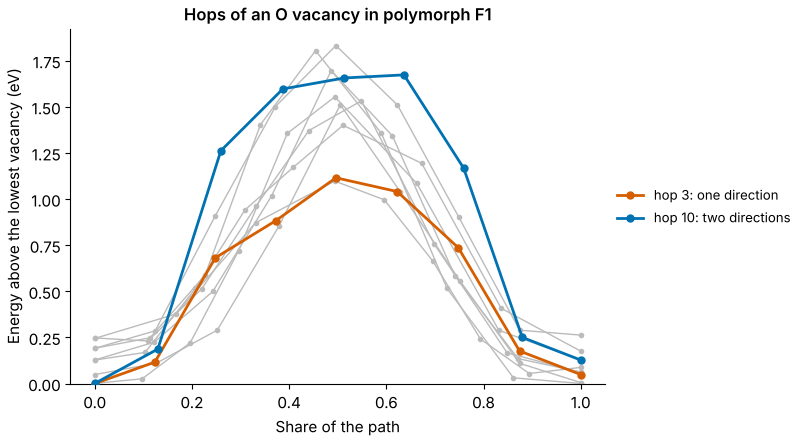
The energy along the ten lowest hops of an O vacancy in polymorph F1, with a point for each image of the band. The coloured ones are those that first open a way across the crystal.

The ends also give a vacancy's energy on each kind of site. Where the lowest and highest differ, the vacancy can relax in more than one way.

| Atoms | Lowest end (eV) | Highest end (eV) |
| --- | --- | --- |
| 1 and 4 | 0.000 | 0.049 |
| 6 and 7 | 0.006 | 0.099 |
| 5 and 8 | 0.127 | 0.176 |
| 2 and 3 | 0.191 | 0.263 |

An easy hop may only rattle a vacancy between two sites. So the hops and their copies under the symmetry were added in order of their saddles, until they joined a site to its own image in another cell. That saddle, measured from the lowest vacancy, is the barrier to crossing the crystal.

| Crosses | Barrier (eV) | Set by hop |
| --- | --- | --- |
| along [1 0 0] | 1.116 | 3 |
| within the (0 0 1) planes | 1.673 | 10 |

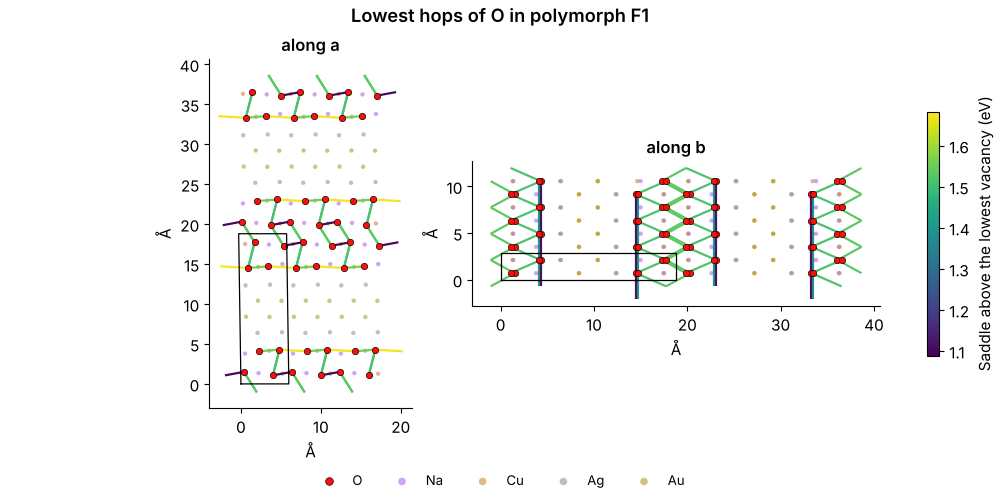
The O sites of polymorph F1 (outlined) and the hops between them whose saddles lie at most 1.67 eV above the lowest vacancy, drawn as straight lines and coloured by that height. They cross the crystal within the (0 0 1) planes. The black outline is the smallest cell (a, b, c = 2.82, 6.00, 18.80 Å; α, β, γ = 91°, 90°, 90°), whose axes needn't be the conventional cell's. Hops that overlap in projection may lie at different depths.

A vacancy's strain and charge reach its images, so the limiting hops were found again in 6×3×1 cells (432 sites, 16.9 Å wide). The largest of the changes in a hop's forward barrier, its backward barrier and its saddle's height above the band's lowest point is taken as the error, or 0.01 eV if it's less.

| Hop | The band's energies in the larger box (eV) | Forward and back there (eV) | In the first box (eV) |
| --- | --- | --- | --- |
| 3 | 0.000, 0.131, 0.601, 0.847, 1.078, 0.838, 0.583, 0.125, 0.001 | 1.078, 1.078 | 1.116, 1.067 |
| 10 | 0.000, 0.230, 1.269, 1.620, 1.613, 1.738, 1.170, 0.262, 0.129 | 1.738, 1.609 | 1.672, 1.546 |

An O vacancy crosses the crystal along [1 0 0] over 1.12 ± 0.04 eV and within the (0 0 1) planes over 1.67 ± 0.07 eV. The error is the change in the limiting hop's own barrier in a larger box,
  though a way in more directions may need an earlier row's hop too, and share its error. It leaves out any change in that hop's height above the lowest vacancy, and the potential's own error. No chain of the hops tried crosses it in the third direction. Of the 24 bands, 2 did not converge and are left out, so an easier way may exist.

With no vacancies put in, no diffusion of O through the framework was resolved in 40 ps at up to 1275 K.

### Hops of an Na vacancy

Taking out one Na ion leaves a cell of charge -1, by the nominal charges, and that was given to the potential. The box was 4×2×1 cells, with 192 sites and a width of 11.3 Å. All energies are differences at one charge. In P2_1/m the cell's 4 Na sites are of 2 kinds, with 15 distinct hops of up to 6.5 Å. All were calculated. A longer hop, or a way through another element's sites, can be easier, so the barriers below are upper bounds in that respect.

For each hop both ends were relaxed, and a band of seven images between them was relaxed with its highest image climbing to the saddle, until no nudged force was over 0.03 eV/Å. Each band follows, with the moving ion's fractional coordinates. Energies are measured from the lowest point of all the bands, which is the vacancy's lowest form and can lie between two sites. A band can settle on a ridge or fail to converge, so those that failed, and those within 0.25 eV of the highest crossing, were tried twice more from other starts. The lowest is kept.

Hop 1 takes the ion from the site of atom 9 in cell [−1 0 0] to that of atom 9. At the highest image its neighbours are O at 2.09, O at 2.09, O at 2.33, O at 2.52, Cu at 2.66, Na at 2.89 Å. The tries that converged had saddles at 0.549, 0.559 and 0.559 eV.

| Path (Å) | x | y | z | Energy (eV) |
| --- | --- | --- | --- | --- |
| 0.00 | -0.692 | 0.098 | 0.200 | 0.038 |
| 0.43 | -0.615 | 0.096 | 0.196 | 0.106 |
| 0.86 | -0.484 | 0.093 | 0.189 | 0.332 |
| 1.31 | -0.336 | 0.092 | 0.184 | 0.505 |
| 1.76 | -0.183 | 0.092 | 0.184 | 0.549 |
| 2.09 | -0.090 | 0.090 | 0.187 | 0.503 |
| 2.43 | 0.017 | 0.090 | 0.193 | 0.369 |
| 2.78 | 0.116 | 0.093 | 0.198 | 0.238 |
| 3.15 | 0.175 | 0.096 | 0.202 | 0.200 |

Hop 2 takes the ion from the site of atom 11 in cell [−1 0 0] to that of atom 11. At the highest image its neighbours are O at 2.05, O at 2.08, O at 2.53, O at 2.54, Cu at 2.74, Na at 2.99 Å. The tries that converged had saddles at 0.461, 0.461 and 0.461 eV.

| Path (Å) | x | y | z | Energy (eV) |
| --- | --- | --- | --- | --- |
| 0.00 | -0.680 | 0.629 | 0.930 | 0.000 |
| 0.38 | -0.619 | 0.631 | 0.936 | 0.039 |
| 0.77 | -0.510 | 0.635 | 0.941 | 0.201 |
| 1.16 | -0.383 | 0.639 | 0.946 | 0.387 |
| 1.55 | -0.248 | 0.641 | 0.949 | 0.461 |
| 1.92 | -0.122 | 0.639 | 0.947 | 0.396 |
| 2.30 | 0.001 | 0.636 | 0.942 | 0.225 |
| 2.69 | 0.113 | 0.631 | 0.936 | 0.059 |
| 3.09 | 0.178 | 0.630 | 0.930 | 0.018 |

Hop 3 takes the ion from the site of atom 12 in cell [−1 0 0] to that of atom 9. At the highest image its neighbours are O at 2.10, O at 2.10, O at 2.46, Cu at 2.69, Na at 2.71, Na at 2.72 Å. The tries that converged had saddles at 0.795, 0.813 and 0.792 eV.

| Path (Å) | x | y | z | Energy (eV) |
| --- | --- | --- | --- | --- |
| 0.00 | -0.243 | 0.368 | 0.076 | 0.038 |
| 0.61 | -0.212 | 0.365 | 0.091 | 0.101 |
| 1.21 | -0.139 | 0.348 | 0.110 | 0.325 |
| 1.79 | -0.036 | 0.313 | 0.129 | 0.625 |
| 2.36 | 0.063 | 0.261 | 0.148 | 0.792 |
| 2.89 | 0.123 | 0.202 | 0.165 | 0.621 |
| 3.40 | 0.177 | 0.150 | 0.180 | 0.279 |
| 3.91 | 0.221 | 0.115 | 0.194 | 0.040 |
| 4.41 | 0.241 | 0.103 | 0.199 | 0.010 |

Hop 4 takes the ion from the site of atom 12 in cell [−1 0 1] to that of atom 11. At the highest image its neighbours are O at 2.10, O at 2.10, O at 2.49, O at 2.52, Cu at 2.75, Na at 2.76 Å. The tries that converged had saddles at 0.745, 0.746 and 0.745 eV.

| Path (Å) | x | y | z | Energy (eV) |
| --- | --- | --- | --- | --- |
| 0.00 | -0.245 | 0.372 | 1.068 | 0.001 |
| 0.56 | -0.220 | 0.378 | 1.053 | 0.048 |
| 1.12 | -0.160 | 0.401 | 1.035 | 0.260 |
| 1.68 | -0.081 | 0.447 | 1.017 | 0.588 |
| 2.22 | -0.006 | 0.504 | 0.999 | 0.745 |
| 2.78 | 0.073 | 0.560 | 0.981 | 0.564 |
| 3.32 | 0.156 | 0.602 | 0.964 | 0.252 |
| 3.86 | 0.216 | 0.623 | 0.947 | 0.058 |
| 4.40 | 0.244 | 0.629 | 0.933 | 0.009 |

Hop 5 takes the ion from the site of atom 11 in cell [0 1 0] to that of atom 10. At the highest image its neighbours are O at 2.15, O at 2.17, Cu at 2.30, Cu at 2.40, O at 2.60, O at 2.78 Å. The tries that converged had saddles at 2.393, 2.397 and 2.391 eV.

| Path (Å) | x | y | z | Energy (eV) |
| --- | --- | --- | --- | --- |
| 0.00 | 0.250 | 1.629 | 0.929 | 0.194 |
| 0.92 | 0.263 | 1.603 | 0.912 | 0.375 |
| 1.83 | 0.307 | 1.526 | 0.886 | 1.011 |
| 2.73 | 0.392 | 1.412 | 0.867 | 1.830 |
| 3.62 | 0.563 | 1.302 | 0.856 | 2.391 |
| 4.56 | 0.684 | 1.168 | 0.845 | 1.912 |
| 5.50 | 0.718 | 1.033 | 0.826 | 1.014 |
| 6.44 | 0.740 | 0.930 | 0.805 | 0.129 |
| 7.37 | 0.750 | 0.906 | 0.798 | 0.011 |

Hop 6 takes the ion from the site of atom 12 in cell [−2 0 0] to that of atom 9. At the highest image its neighbours are O at 2.13, Na at 2.17, O at 2.30, O at 2.51, Cu at 2.56, O at 2.64 Å. The tries that converged had saddles at 2.408 and 2.408 eV.

| Path (Å) | x | y | z | Energy (eV) |
| --- | --- | --- | --- | --- |
| 0.00 | -1.246 | 0.370 | 0.071 | 0.037 |
| 0.99 | -1.204 | 0.383 | 0.091 | 0.258 |
| 1.97 | -1.003 | 0.408 | 0.116 | 1.057 |
| 2.96 | -0.698 | 0.421 | 0.131 | 1.962 |
| 3.94 | -0.387 | 0.437 | 0.132 | 2.408 |
| 6.45 | -0.230 | 0.387 | 0.103 | 0.487 |
| 8.95 | 0.043 | 0.274 | 0.141 | 0.879 |
| 11.44 | 0.248 | 0.103 | 0.200 | 0.014 |
| 13.94 | 0.247 | 0.099 | 0.201 | 0.017 |

Hop 7 takes the ion from the site of atom 12 in cell [−2 0 1] to that of atom 11. At the highest image its neighbours are O at 2.10, O at 2.11, Na at 2.35, Na at 2.42, O at 2.60, O at 2.66 Å. The tries that converged had saddles at 2.356, 2.353 and 2.354 eV.

| Path (Å) | x | y | z | Energy (eV) |
| --- | --- | --- | --- | --- |
| 0.00 | -1.248 | 0.372 | 1.071 | 0.002 |
| 1.24 | -1.143 | 0.375 | 1.044 | 0.455 |
| 2.47 | -0.815 | 0.400 | 1.017 | 1.605 |
| 3.71 | -0.483 | 0.488 | 1.001 | 2.353 |
| 4.47 | -0.299 | 0.560 | 0.991 | 2.007 |
| 5.24 | -0.100 | 0.604 | 0.978 | 1.387 |
| 6.00 | 0.101 | 0.621 | 0.961 | 0.657 |
| 6.75 | 0.213 | 0.629 | 0.946 | 0.160 |
| 7.50 | 0.248 | 0.629 | 0.930 | 0.017 |

Hop 8 takes the ion from the site of atom 12 in cell [−1 1 1] to that of atom 11. At the highest image its neighbours are O at 2.13, O at 2.13, Cu at 2.32, Cu at 2.32, O at 2.66, O at 2.66 Å.

| Path (Å) | x | y | z | Energy (eV) |
| --- | --- | --- | --- | --- |
| 0.00 | -0.251 | 1.371 | 1.071 | 0.003 |
| 0.76 | -0.237 | 1.349 | 1.055 | 0.150 |
| 1.52 | -0.207 | 1.298 | 1.039 | 0.667 |
| 2.27 | -0.171 | 1.209 | 1.023 | 1.499 |
| 3.02 | -0.114 | 1.106 | 1.009 | 2.260 |
| 3.78 | -0.001 | 1.001 | 1.000 | 2.700 |
| 5.00 | 0.146 | 0.831 | 0.983 | 1.812 |
| 6.24 | 0.212 | 0.686 | 0.957 | 0.473 |
| 7.48 | 0.249 | 0.629 | 0.929 | 0.002 |

Hop 9 takes the ion from the site of atom 9 in cell [−2 0 0] to that of atom 9. At the highest image its neighbours are Na at 2.05, O at 2.31, O at 2.31, O at 2.32, O at 2.32, Ag at 2.64 Å.

| Path (Å) | x | y | z | Energy (eV) |
| --- | --- | --- | --- | --- |
| 0.00 | -1.750 | 0.099 | 0.203 | 0.037 |
| 2.73 | -1.617 | 0.101 | 0.199 | 0.275 |
| 5.47 | -0.768 | 0.101 | 0.198 | 0.491 |
| 8.20 | -0.843 | 0.102 | 0.216 | 0.605 |
| 10.93 | -0.750 | 0.114 | 0.275 | 3.222 |
| 13.66 | -0.658 | 0.102 | 0.216 | 0.602 |
| 16.38 | -0.728 | 0.101 | 0.198 | 0.478 |
| 19.11 | 0.120 | 0.100 | 0.199 | 0.269 |
| 21.84 | 0.250 | 0.099 | 0.203 | 0.039 |

Hop 10 takes the ion from the site of atom 11 in cell [−2 0 0] to that of atom 11. At the highest image its neighbours are O at 2.19, O at 2.27, Na at 2.27, O at 2.29, O at 2.55, Cu at 2.55 Å. The tries that converged had saddles at 2.394 and 2.395 eV.

| Path (Å) | x | y | z | Energy (eV) |
| --- | --- | --- | --- | --- |
| 0.00 | -1.749 | 0.629 | 0.928 | 0.002 |
| 1.10 | -1.668 | 0.610 | 0.907 | 0.254 |
| 2.20 | -1.381 | 0.582 | 0.883 | 1.259 |
| 3.29 | -1.029 | 0.551 | 0.874 | 2.133 |
| 4.40 | -0.739 | 0.484 | 0.869 | 2.394 |
| 5.49 | -0.467 | 0.556 | 0.876 | 2.097 |
| 6.57 | -0.122 | 0.586 | 0.885 | 1.278 |
| 7.66 | 0.159 | 0.612 | 0.910 | 0.279 |
| 8.75 | 0.249 | 0.629 | 0.929 | 0.010 |

Hop 11 takes the ion from the site of atom 12 in cell [0 1 1] to that of atom 10. At the highest image its neighbours are O at 1.99, O at 2.10, O at 2.12, Cu at 2.26, Na at 2.45, Cu at 2.58 Å.

| Path (Å) | x | y | z | Energy (eV) |
| --- | --- | --- | --- | --- |
| 0.00 | 0.749 | 1.370 | 1.073 | 0.194 |
| 1.14 | 0.786 | 1.359 | 1.044 | 0.674 |
| 2.28 | 0.850 | 1.346 | 1.019 | 2.672 |
| 3.41 | 0.971 | 1.306 | 0.989 | 4.189 |
| 4.53 | 1.087 | 1.245 | 0.943 | 5.248 |
| 5.86 | 1.199 | 1.186 | 0.886 | 3.664 |
| 7.20 | 1.068 | 1.095 | 0.858 | 2.740 |
| 8.53 | 0.857 | 0.986 | 0.828 | 0.988 |
| 9.86 | 0.750 | 0.907 | 0.798 | 0.017 |

Hop 12 takes the ion from the site of atom 10 in cell [0 −1 0] to that of atom 10. At the highest image its neighbours are O at 2.19, O at 2.24, O at 2.32, O at 2.32, Cu at 2.39, Cu at 2.43 Å.

| Path (Å) | x | y | z | Energy (eV) |
| --- | --- | --- | --- | --- |
| 0.00 | 0.751 | -0.099 | 0.800 | 0.192 |
| 1.13 | 0.726 | -0.052 | 0.813 | 0.326 |
| 2.26 | 0.664 | 0.083 | 0.838 | 1.504 |
| 3.37 | 0.527 | 0.232 | 0.856 | 2.516 |
| 4.48 | 0.319 | 0.370 | 0.864 | 2.714 |
| 5.80 | 0.419 | 0.535 | 0.867 | 2.409 |
| 7.11 | 0.641 | 0.690 | 0.847 | 1.653 |
| 8.42 | 0.717 | 0.842 | 0.814 | 0.490 |
| 9.74 | 0.749 | 0.902 | 0.800 | 0.200 |

Hop 13 takes the ion from the site of atom 11 in cell [0 −1 0] to that of atom 11. At the highest image its neighbours are O at 2.12, O at 2.18, O at 2.21, Na at 2.28, Cu at 2.48, O at 2.51 Å.

| Path (Å) | x | y | z | Energy (eV) |
| --- | --- | --- | --- | --- |
| 0.00 | 0.250 | -0.371 | 0.927 | 0.001 |
| 1.21 | 0.311 | -0.353 | 0.897 | 0.509 |
| 2.42 | 0.452 | -0.252 | 0.868 | 2.059 |
| 3.63 | 0.605 | -0.101 | 0.844 | 2.965 |
| 4.85 | 0.727 | 0.069 | 0.849 | 3.308 |
| 6.24 | 0.701 | 0.235 | 0.855 | 2.868 |
| 7.62 | 0.428 | 0.396 | 0.868 | 1.867 |
| 8.99 | 0.288 | 0.560 | 0.898 | 0.456 |
| 10.36 | 0.249 | 0.630 | 0.929 | 0.011 |

Hop 14 takes the ion from the site of atom 11 in cell [0 0 −1] to that of atom 9. At the highest image its neighbours are O at 2.03, O at 2.05, Na at 2.09, Na at 2.10, O at 2.62, O at 2.67 Å.

| Path (Å) | x | y | z | Energy (eV) |
| --- | --- | --- | --- | --- |
| 0.00 | 0.250 | 0.627 | -0.071 | 0.039 |
| 1.16 | 0.248 | 0.593 | -0.033 | 0.325 |
| 2.33 | 0.251 | 0.465 | 0.005 | 1.852 |
| 3.51 | 0.249 | 0.361 | 0.039 | 3.183 |
| 4.69 | 0.239 | 0.360 | 0.082 | 4.301 |
| 5.65 | 0.248 | 0.357 | 0.120 | 3.375 |
| 6.62 | 0.256 | 0.291 | 0.147 | 2.124 |
| 7.58 | 0.264 | 0.179 | 0.176 | 0.704 |
| 8.54 | 0.250 | 0.099 | 0.202 | 0.002 |

Hop 15 takes the ion from the site of atom 12 in cell [−1 1 1] to that of atom 10. At the highest image its neighbours are O at 2.06, O at 2.08, Na at 2.35, O at 2.38, Cu at 2.38, Cu at 2.46 Å.

| Path (Å) | x | y | z | Energy (eV) |
| --- | --- | --- | --- | --- |
| 0.00 | -0.250 | 1.370 | 1.070 | 0.194 |
| 1.84 | -0.078 | 1.297 | 1.019 | 1.164 |
| 3.69 | 0.170 | 1.174 | 0.973 | 2.431 |
| 5.55 | 0.272 | 1.177 | 0.914 | 2.941 |
| 7.39 | 0.392 | 1.352 | 0.879 | 4.852 |
| 9.20 | 0.424 | 1.476 | 0.868 | 3.482 |
| 11.02 | 0.428 | 1.309 | 0.858 | 2.658 |
| 12.85 | 0.666 | 1.059 | 0.831 | 1.394 |
| 14.69 | 0.750 | 0.907 | 0.799 | 0.002 |

A hop's forward barrier is its saddle less its start, and its backward one the saddle less its end. The last column is the furthest that any other atom ends from where it began, which is large when the hop rearranges its surroundings.

| Hop | Length (Å) | Start (eV) | Saddle (eV) | End (eV) | Forward (eV) | Back (eV) | Steps | Others move (Å) |
| --- | --- | --- | --- | --- | --- | --- | --- | --- |
| 1 | 2.82 | 0.038 | 0.549 | 0.200 | 0.511 | 0.348 | 61 | 0.21 |
| 2 | 2.82 | 0.000 | 0.461 | 0.018 | 0.461 | 0.443 | 50 | 0.22 |
| 3 | 3.28 | 0.038 | 0.792 | 0.010 | 0.755 | 0.783 | 66 | 0.28 |
| 4 | 3.44 | 0.001 | 0.745 | 0.009 | 0.744 | 0.736 | 64 | 0.29 |
| 5 | 5.16 | 0.194 | 2.391 | 0.011 | 2.197 | 2.380 | 90 | 0.26 |
| 6 | 5.16 | 0.037 | 2.408 | 0.017 | 2.371 | 2.391 | 254 | 0.26 |
| 7 | 5.26 | 0.002 | 2.353 | 0.017 | 2.351 | 2.336 | 101 | 0.24 |
| 8 | 5.36 | 0.003 | 2.700 | 0.002 | 2.697 | 2.698 | 97 | 0.26 |
| 9 | 5.63 | 0.037 | 3.222 | 0.039 | 3.185 | 3.183 | 205 | 0.32 |
| 10 | 5.63 | 0.002 | 2.394 | 0.010 | 2.393 | 2.385 | 148 | 0.41 |
| 11 | 5.83 | 0.194 | 5.248 | 0.017 | 5.054 | 5.231 | 125 | 0.23 |
| 12 | 6.00 | 0.192 | 2.714 | 0.200 | 2.522 | 2.515 | 155 | 0.21 |
| 13 | 6.00 | 0.001 | 3.308 | 0.011 | 3.307 | 3.297 | 324 | 0.26 |
| 14 | 6.10 | 0.039 | 4.301 | 0.002 | 4.262 | 4.299 | 105 | 0.25 |
| 15 | 6.47 | 0.194 | 4.852 | 0.002 | 4.658 | 4.850 | 197 | 0.21 |

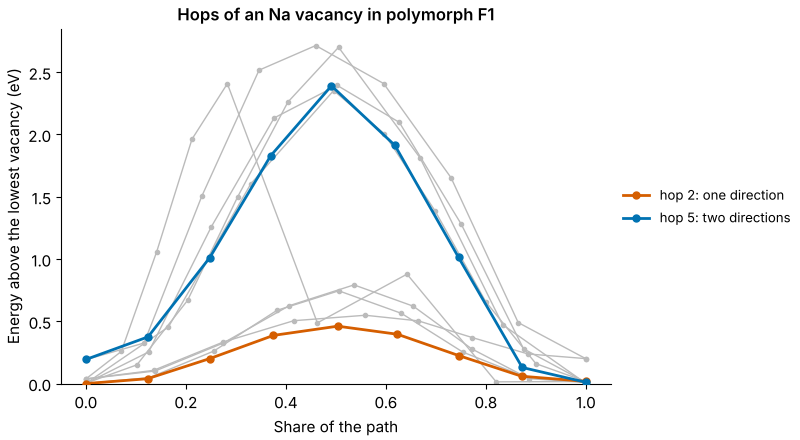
The energy along the ten lowest hops of an Na vacancy in polymorph F1, with a point for each image of the band. The coloured ones are those that first open a way across the crystal.

The ends also give a vacancy's energy on each kind of site. Where the lowest and highest differ, the vacancy can relax in more than one way.

| Atoms | Lowest end (eV) | Highest end (eV) |
| --- | --- | --- |
| 11 and 12 | 0.000 | 0.018 |
| 9 and 10 | 0.037 | 0.200 |

An easy hop may only rattle a vacancy between two sites. So the hops and their copies under the symmetry were added in order of their saddles, until they joined a site to its own image in another cell. That saddle, measured from the lowest vacancy, is the barrier to crossing the crystal.

| Crosses | Barrier (eV) | Set by hop |
| --- | --- | --- |
| along [1 0 0] | 0.461 | 2 |
| within the (0 0 1) planes | 2.391 | 5 |

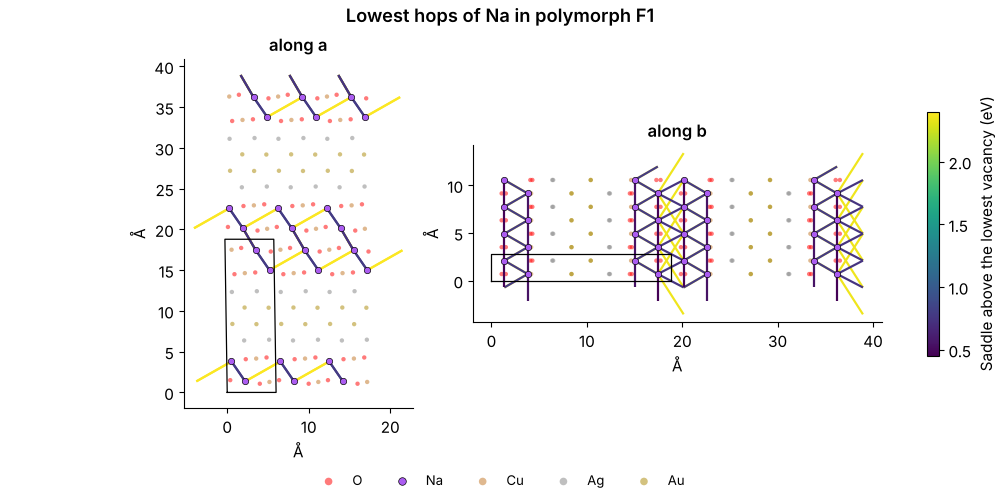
The Na sites of polymorph F1 (outlined) and the hops between them whose saddles lie at most 2.39 eV above the lowest vacancy, drawn as straight lines and coloured by that height. They cross the crystal within the (0 0 1) planes. The black outline is the smallest cell (a, b, c = 2.82, 6.00, 18.80 Å; α, β, γ = 91°, 90°, 90°), whose axes needn't be the conventional cell's. Hops that overlap in projection may lie at different depths.

A vacancy's strain and charge reach its images, so the limiting hops were found again in 6×3×1 cells (432 sites, 16.9 Å wide). The largest of the changes in a hop's forward barrier, its backward barrier and its saddle's height above the band's lowest point is taken as the error, or 0.01 eV if it's less.

| Hop | The band's energies in the larger box (eV) | Forward and back there (eV) | In the first box (eV) |
| --- | --- | --- | --- |
| 2 | 0.000, 0.039, 0.187, 0.342, 0.400, 0.341, 0.188, 0.043, 0.006 | 0.400, 0.394 | 0.461, 0.443 |
| 5 | 0.000, 0.149, 0.743, 1.700, 2.189, 1.811, 0.773, -0.085, -0.173 | 2.189, 2.362 | 2.197, 2.380 |

An Na vacancy crosses the crystal along [1 0 0] over 0.46 ± 0.06 eV and within the (0 0 1) planes over 2.39 ± 0.02 eV. The error is the change in the limiting hop's own barrier in a larger box,
  though a way in more directions may need an earlier row's hop too, and share its error. It leaves out any change in that hop's height above the lowest vacancy, and the potential's own error. No chain of the hops tried crosses it in the third direction.

With no vacancies put in, the molecular dynamics of the perfect crystal resolved a D for Na at 1275 K (only as an upper limit at 1275 K). At 1275 K it was at most 1.0 × 10⁻⁶ cm²/s, with 10 of 60 atoms beyond 2 Å and 0 beyond 6 Å. Of the other atoms 0% went beyond 2 Å.

### Hops of a Cu vacancy

Taking out one Cu ion leaves a cell of charge -1, by the nominal charges, and that was given to the potential. The box was 4×2×1 cells, with 192 sites and a width of 11.3 Å. All energies are differences at one charge. In P2_1/m the cell's 4 Cu sites are of 2 kinds, with 14 distinct hops of up to 6.5 Å. All were calculated. A longer hop, or a way through another element's sites, can be easier, so the barriers below are upper bounds in that respect.

For each hop both ends were relaxed, and a band of seven images between them was relaxed with its highest image climbing to the saddle, until no nudged force was over 0.03 eV/Å. Each band follows, with the moving ion's fractional coordinates. Energies are measured from the lowest point of all the bands, which is the vacancy's lowest form and can lie between two sites. A band can settle on a ridge or fail to converge, so those that failed, and those within 0.25 eV of the highest crossing, were tried twice more from other starts. The lowest is kept.

Hop 1 takes the ion from the site of atom 13 in cell [−1 0 0] to that of atom 13. At the highest image its neighbours are O at 1.72, O at 1.74, Ag at 2.67, Ag at 2.75, O at 3.06, Na at 3.13 Å. The tries that converged had saddles at 1.715, 1.715 and 1.712 eV.

| Path (Å) | x | y | z | Energy (eV) |
| --- | --- | --- | --- | --- |
| 0.00 | -0.257 | 0.399 | 0.777 | 0.000 |
| 0.60 | -0.217 | 0.387 | 0.775 | 0.149 |
| 1.19 | -0.096 | 0.369 | 0.772 | 0.946 |
| 1.77 | 0.088 | 0.361 | 0.771 | 1.649 |
| 2.36 | 0.284 | 0.360 | 0.769 | 1.712 |
| 2.88 | 0.454 | 0.361 | 0.771 | 1.581 |
| 3.40 | 0.614 | 0.371 | 0.772 | 0.876 |
| 3.94 | 0.720 | 0.387 | 0.775 | 0.195 |
| 4.49 | 0.762 | 0.398 | 0.778 | 0.039 |

Hop 2 takes the ion from the site of atom 14 in cell [−1 0 0] to that of atom 14. At the highest image its neighbours are O at 1.71, O at 1.71, O at 2.97, Na at 3.06, Na at 3.06, Na at 3.14 Å. The tries that converged had saddles at 3.937 and 3.938 eV.

| Path (Å) | x | y | z | Energy (eV) |
| --- | --- | --- | --- | --- |
| 0.00 | -0.797 | 0.131 | 0.929 | 1.670 |
| 1.04 | -0.741 | 0.130 | 0.931 | 1.655 |
| 2.06 | -0.736 | 0.132 | 0.933 | 1.423 |
| 3.08 | -0.699 | 0.130 | 0.929 | 1.397 |
| 4.10 | -0.520 | 0.123 | 0.928 | 3.261 |
| 5.12 | -0.193 | 0.118 | 0.927 | 3.937 |
| 6.20 | 0.118 | 0.124 | 0.925 | 2.708 |
| 7.27 | 0.227 | 0.130 | 0.929 | 1.738 |
| 8.33 | 0.298 | 0.130 | 0.931 | 1.685 |

Hop 3 takes the ion from the site of atom 16 in cell [−1 −1 1] to that of atom 14. At the highest image its neighbours are O at 1.81, O at 1.82, O at 1.93, O at 2.12, O at 2.48, Cu at 2.67 Å. The tries that converged had saddles at 2.986, 2.700 and 2.986 eV.

| Path (Å) | x | y | z | Energy (eV) |
| --- | --- | --- | --- | --- |
| 0.00 | -0.250 | -0.133 | 1.068 | 1.670 |
| 1.09 | -0.244 | -0.123 | 1.061 | 1.739 |
| 2.18 | -0.160 | -0.068 | 1.034 | 2.483 |
| 3.26 | -0.023 | -0.006 | 1.006 | 2.228 |
| 4.34 | 0.000 | 0.000 | 0.999 | 2.429 |
| 5.41 | 0.112 | 0.038 | 0.976 | 2.700 |
| 6.14 | 0.210 | 0.098 | 0.955 | 2.323 |
| 6.87 | 0.242 | 0.123 | 0.937 | 1.773 |
| 7.59 | 0.249 | 0.132 | 0.932 | 1.681 |

Hop 4 takes the ion from the site of atom 14 in cell [0 0 0] to that of atom 13. At the highest image its neighbours are O at 1.86, O at 1.89, O at 2.15, O at 2.31, O at 2.35, Na at 2.63 Å. The tries that converged had saddles at 2.081, 2.080 and 2.067 eV.

| Path (Å) | x | y | z | Energy (eV) |
| --- | --- | --- | --- | --- |
| 0.00 | 0.251 | 0.132 | 0.932 | 0.001 |
| 0.74 | 0.263 | 0.142 | 0.921 | 0.140 |
| 1.49 | 0.291 | 0.162 | 0.902 | 0.573 |
| 2.24 | 0.385 | 0.212 | 0.875 | 1.565 |
| 2.99 | 0.516 | 0.256 | 0.852 | 1.975 |
| 3.76 | 0.606 | 0.290 | 0.834 | 2.067 |
| 4.76 | 0.732 | 0.369 | 0.804 | 1.702 |
| 5.79 | 0.759 | 0.393 | 0.791 | 1.499 |
| 6.80 | 0.749 | 0.398 | 0.778 | 1.674 |

Hop 5 takes the ion from the site of atom 16 in cell [−2 −1 1] to that of atom 14. At the highest image its neighbours are O at 1.84, O at 1.86, O at 1.91, Cu at 2.27, Cu at 2.28, O at 2.47 Å.

| Path (Å) | x | y | z | Energy (eV) |
| --- | --- | --- | --- | --- |
| 0.00 | -1.248 | -0.135 | 1.070 | 1.670 |
| 1.23 | -1.194 | -0.130 | 1.065 | 1.960 |
| 2.46 | -1.032 | -0.108 | 1.034 | 4.064 |
| 3.68 | -0.705 | -0.081 | 1.006 | 5.323 |
| 4.90 | -0.540 | -0.013 | 1.001 | 5.283 |
| 6.13 | -0.368 | 0.049 | 0.992 | 5.460 |
| 7.45 | -0.001 | 0.093 | 0.968 | 4.557 |
| 8.78 | 0.196 | 0.128 | 0.934 | 2.018 |
| 10.10 | 0.252 | 0.135 | 0.930 | 1.689 |

Hop 6 takes the ion from the site of atom 16 in cell [−1 0 1] to that of atom 14. At the highest image its neighbours are O at 1.75, O at 1.76, Na at 2.41, Na at 2.42, Na at 2.66, Na at 2.67 Å. The tries that converged had saddles at 6.580, 6.623 and 6.621 eV.

| Path (Å) | x | y | z | Energy (eV) |
| --- | --- | --- | --- | --- |
| 0.00 | -0.246 | 0.861 | 1.065 | 1.670 |
| 1.12 | -0.239 | 0.844 | 1.058 | 2.046 |
| 2.23 | -0.184 | 0.753 | 1.027 | 4.332 |
| 3.34 | -0.174 | 0.592 | 1.012 | 5.631 |
| 4.44 | 0.014 | 0.495 | 1.000 | 6.580 |
| 5.53 | 0.197 | 0.398 | 0.988 | 5.521 |
| 6.63 | 0.207 | 0.238 | 0.971 | 4.249 |
| 7.72 | 0.246 | 0.153 | 0.942 | 1.970 |
| 8.82 | 0.249 | 0.139 | 0.934 | 1.678 |

Hop 9 takes the ion from the site of atom 13 in cell [−2 0 0] to that of atom 13. At the highest image its neighbours are O at 1.91, O at 2.02, O at 2.04, Cu at 2.26, O at 2.43, Na at 2.55 Å.

| Path (Å) | x | y | z | Energy (eV) |
| --- | --- | --- | --- | --- |
| 0.00 | -1.250 | 0.398 | 0.782 | 0.000 |
| 1.06 | -1.200 | 0.395 | 0.788 | 0.279 |
| 2.12 | -1.036 | 0.390 | 0.826 | 2.292 |
| 3.20 | -0.748 | 0.395 | 0.849 | 4.185 |
| 4.27 | -0.474 | 0.470 | 0.863 | 4.673 |
| 5.35 | -0.265 | 0.545 | 0.861 | 4.994 |
| 7.04 | 0.120 | 0.419 | 0.855 | 4.490 |
| 8.72 | 0.582 | 0.396 | 0.813 | 1.718 |
| 10.40 | 0.751 | 0.399 | 0.781 | 0.042 |

Hop 13 takes the ion from the site of atom 16 in cell [0 0 1] to that of atom 13. At the highest image its neighbours are O at 1.83, O at 1.84, Na at 2.34, Na at 2.45, Na at 2.91, O at 2.91 Å.

| Path (Å) | x | y | z | Energy (eV) |
| --- | --- | --- | --- | --- |
| 0.00 | 0.750 | 0.867 | 1.067 | 0.000 |
| 1.34 | 0.734 | 0.856 | 1.055 | 0.545 |
| 2.67 | 0.628 | 0.794 | 1.008 | 3.542 |
| 4.00 | 0.646 | 0.673 | 0.966 | 5.788 |
| 5.32 | 0.846 | 0.622 | 0.916 | 6.905 |
| 6.49 | 0.947 | 0.550 | 0.871 | 5.603 |
| 7.67 | 0.869 | 0.462 | 0.836 | 3.678 |
| 8.85 | 0.758 | 0.405 | 0.791 | 1.863 |
| 10.05 | 0.748 | 0.398 | 0.777 | 1.671 |

Hop 14 takes the ion from the site of atom 16 in cell [0 −1 1] to that of atom 13. At the highest image its neighbours are O at 1.72, O at 1.82, Cu at 2.28, Cu at 2.35, O at 2.68, Na at 2.74 Å.

| Path (Å) | x | y | z | Energy (eV) |
| --- | --- | --- | --- | --- |
| 0.00 | 0.750 | -0.133 | 1.069 | 0.001 |
| 1.57 | 0.745 | -0.110 | 1.051 | 0.953 |
| 3.15 | 0.650 | -0.044 | 1.003 | 4.787 |
| 4.74 | 0.703 | 0.020 | 0.951 | 7.140 |
| 6.02 | 0.731 | 0.101 | 0.899 | 6.477 |
| 7.30 | 0.627 | 0.185 | 0.864 | 5.403 |
| 8.59 | 0.645 | 0.266 | 0.841 | 4.129 |
| 9.87 | 0.733 | 0.368 | 0.799 | 2.073 |
| 11.14 | 0.748 | 0.397 | 0.778 | 1.676 |

A hop's forward barrier is its saddle less its start, and its backward one the saddle less its end. The last column is the furthest that any other atom ends from where it began, which is large when the hop rearranges its surroundings.

| Hop | Length (Å) | Start (eV) | Saddle (eV) | End (eV) | Forward (eV) | Back (eV) | Steps | Others move (Å) |
| --- | --- | --- | --- | --- | --- | --- | --- | --- |
| 1 | 2.82 | 0.000 | 1.712 | 0.039 | 1.712 | 1.673 | 87 | 0.42 |
| 2 | 2.82 | 1.670 | 3.937 | 1.685 | 2.267 | 2.252 | 330 | 0.33 |
| 3 | 3.35 | 1.670 | 2.700 | 1.681 | 1.030 | 1.019 | 148 | 0.30 |
| 4 | 3.59 | 0.001 | 2.067 | 1.674 | 2.066 | 0.393 | 64 | 0.29 |
| 5 | 5.21 | 1.670 | 5.460 | 1.689 | 3.790 | 3.771 | 138 | 0.30 |
| 6 | 5.26 | 1.670 | 6.580 | 1.678 | 4.911 | 4.903 | 137 | 0.56 |
| 7 | 5.36 | did not converge |  |  |  |  |  |  |
| 8 | 5.42 | did not converge |  |  |  |  |  |  |
| 9 | 5.63 | 0.000 | 4.994 | 0.042 | 4.994 | 4.951 | 140 | 0.24 |
| 10 | 5.63 | did not converge |  |  |  |  |  |  |
| 11 | 6.00 | did not converge |  |  |  |  |  |  |
| 12 | 6.00 | did not converge |  |  |  |  |  |  |
| 13 | 6.09 | 0.000 | 6.905 | 1.671 | 6.905 | 5.235 | 115 | 0.52 |
| 14 | 6.34 | 0.001 | 7.140 | 1.676 | 7.139 | 5.464 | 130 | 0.36 |

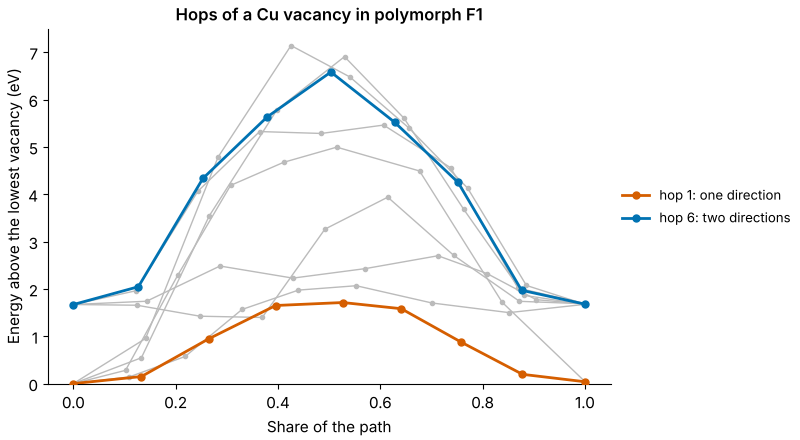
The energy along 9 hops of a Cu vacancy in polymorph F1, with a point for each image of the band. The coloured ones are those that first open a way across the crystal.

The ends also give a vacancy's energy on each kind of site. Where the lowest and highest differ, the vacancy can relax in more than one way.

| Atoms | Lowest end (eV) | Highest end (eV) |
| --- | --- | --- |
| 13 and 15 | 0.000 | 0.042 |
| 14 and 16 | 1.670 | 1.689 |

An easy hop may only rattle a vacancy between two sites. So the hops and their copies under the symmetry were added in order of their saddles, until they joined a site to its own image in another cell. That saddle, measured from the lowest vacancy, is the barrier to crossing the crystal.

| Crosses | Barrier (eV) | Set by hop |
| --- | --- | --- |
| along [1 0 0] | 1.712 | 1 |
| within the (0 0 1) planes | 6.580 | 6 |

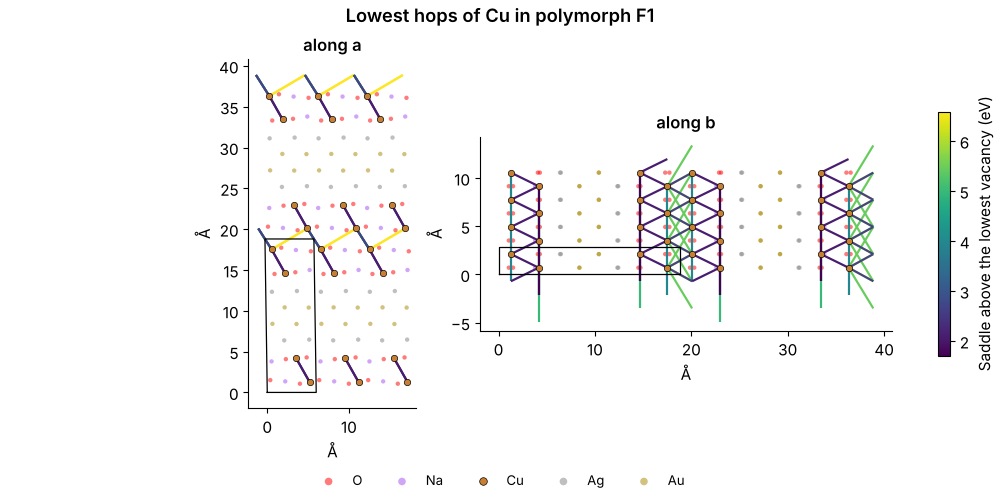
The Cu sites of polymorph F1 (outlined) and the hops between them whose saddles lie at most 6.58 eV above the lowest vacancy, drawn as straight lines and coloured by that height. They cross the crystal within the (0 0 1) planes. The black outline is the smallest cell (a, b, c = 2.82, 6.00, 18.80 Å; α, β, γ = 91°, 90°, 90°), whose axes needn't be the conventional cell's. Hops that overlap in projection may lie at different depths.

A vacancy's strain and charge reach its images, so the limiting hops were found again in 6×3×1 cells (432 sites, 16.9 Å wide). The largest of the changes in a hop's forward barrier, its backward barrier and its saddle's height above the band's lowest point is taken as the error, or 0.01 eV if it's less.

| Hop | The band's energies in the larger box (eV) | Forward and back there (eV) | In the first box (eV) |
| --- | --- | --- | --- |
| 1 | 0.000, 0.215, 1.140, 1.798, 1.858, 1.720, 0.973, 0.218, 0.035 | 1.858, 1.822 | 1.712, 1.673 |
| 6 | 0.000, 0.236, 2.331, 3.616, 4.745, 3.704, 2.460, 0.281, 0.011 | 4.745, 4.734 | 4.911, 4.903 |

A Cu vacancy crosses the crystal along [1 0 0] over 1.71 ± 0.15 eV and within the (0 0 1) planes over 6.58 ± 0.17 eV. The error is the change in the limiting hop's own barrier in a larger box,
  though a way in more directions may need an earlier row's hop too, and share its error. It leaves out any change in that hop's height above the lowest vacancy, and the potential's own error. No chain of the hops tried crosses it in the third direction. Of the 14 bands, 5 did not converge and are left out, so an easier way may exist.

With no vacancies put in, no diffusion of Cu through the framework was resolved in 40 ps at up to 1275 K.

### Hops of an Au vacancy

Taking out one Au ion leaves a cell of charge -1, by the nominal charges, and that was given to the potential. The box was 4×2×1 cells, with 192 sites and a width of 11.3 Å. All energies are differences at one charge. In P2_1/m the cell's 4 Au sites are of 2 kinds, with 23 distinct hops of up to 6.5 Å. The shortest, and any others needed to join the sites, were calculated, 20 in all. A longer hop, or a way through another element's sites, can be easier, so the barriers below are upper bounds in that respect.

For each hop both ends were relaxed, and a band of seven images between them was relaxed with its highest image climbing to the saddle, until no nudged force was over 0.03 eV/Å. Each band follows, with the moving ion's fractional coordinates. Energies are measured from the lowest point of all the bands, which is the vacancy's lowest form and can lie between two sites. A band can settle on a ridge or fail to converge, so those that failed, and those within 0.25 eV of the highest crossing, were tried twice more from other starts. The lowest is kept.

Hop 1 takes the ion from the site of atom 21 in cell [−1 0 0] to that of atom 21. At the highest image its neighbours are Ag at 2.63, Ag at 2.64, Au at 2.67, Au at 2.68, Au at 3.07, Au at 3.08 Å. The tries that converged had saddles at 0.855, 0.858 and 0.859 eV.

| Path (Å) | x | y | z | Energy (eV) |
| --- | --- | --- | --- | --- |
| 0.00 | -0.735 | 0.128 | 0.447 | 0.100 |
| 0.44 | -0.665 | 0.128 | 0.445 | 0.168 |
| 0.88 | -0.536 | 0.130 | 0.444 | 0.438 |
| 1.30 | -0.392 | 0.133 | 0.444 | 0.740 |
| 1.72 | -0.246 | 0.136 | 0.444 | 0.855 |
| 2.17 | -0.091 | 0.134 | 0.444 | 0.714 |
| 2.61 | 0.055 | 0.130 | 0.444 | 0.396 |
| 3.03 | 0.176 | 0.127 | 0.446 | 0.151 |
| 3.44 | 0.235 | 0.128 | 0.448 | 0.096 |

Hop 2 takes the ion from the site of atom 23 in cell [−1 0 0] to that of atom 23. At the highest image its neighbours are Ag at 2.67, Ag at 2.68, Au at 2.68, Au at 2.70, Au at 3.06, Au at 3.09 Å. The tries that converged had saddles at 0.813, 0.809 and 0.809 eV.

| Path (Å) | x | y | z | Energy (eV) |
| --- | --- | --- | --- | --- |
| 0.00 | -0.739 | 0.618 | 0.446 | 0.004 |
| 0.57 | -0.627 | 0.617 | 0.442 | 0.156 |
| 1.14 | -0.448 | 0.612 | 0.440 | 0.580 |
| 1.70 | -0.255 | 0.608 | 0.439 | 0.809 |
| 2.05 | -0.131 | 0.609 | 0.439 | 0.716 |
| 2.41 | -0.008 | 0.612 | 0.440 | 0.469 |
| 2.77 | 0.104 | 0.616 | 0.442 | 0.201 |
| 3.11 | 0.191 | 0.618 | 0.445 | 0.043 |
| 3.45 | 0.237 | 0.618 | 0.446 | 0.004 |

Hop 3 takes the ion from the site of atom 24 in cell [−1 0 0] to that of atom 23. At the highest image its neighbours are Au at 2.64, Au at 2.64, Au at 2.70, Au at 2.70, Ag at 2.96, Ag at 2.96 Å. The tries that converged had saddles at 0.660, 0.661 and 0.660 eV.

| Path (Å) | x | y | z | Energy (eV) |
| --- | --- | --- | --- | --- |
| 0.00 | -0.241 | 0.389 | 0.551 | 0.004 |
| 0.62 | -0.199 | 0.413 | 0.542 | 0.105 |
| 1.23 | -0.105 | 0.456 | 0.521 | 0.482 |
| 1.82 | 0.000 | 0.500 | 0.500 | 0.660 |
| 2.21 | 0.069 | 0.528 | 0.486 | 0.586 |
| 2.59 | 0.135 | 0.556 | 0.473 | 0.374 |
| 2.97 | 0.192 | 0.583 | 0.460 | 0.135 |
| 3.35 | 0.227 | 0.603 | 0.452 | 0.025 |
| 3.72 | 0.240 | 0.612 | 0.449 | 0.005 |

Hop 4 takes the ion from the site of atom 23 in cell [0 0 0] to that of atom 22. At the highest image its neighbours are Au at 2.64, Au at 2.66, Au at 2.70, Au at 2.72, Ag at 2.83, Ag at 2.98 Å. The tries that converged had saddles at 0.686, 0.686 and 0.686 eV.

| Path (Å) | x | y | z | Energy (eV) |
| --- | --- | --- | --- | --- |
| 0.00 | 0.258 | 0.628 | 0.448 | 0.109 |
| 0.46 | 0.276 | 0.638 | 0.453 | 0.141 |
| 0.92 | 0.320 | 0.667 | 0.464 | 0.315 |
| 1.39 | 0.394 | 0.705 | 0.480 | 0.577 |
| 1.86 | 0.480 | 0.742 | 0.496 | 0.686 |
| 2.40 | 0.583 | 0.784 | 0.514 | 0.556 |
| 2.93 | 0.674 | 0.825 | 0.532 | 0.225 |
| 3.45 | 0.730 | 0.856 | 0.546 | 0.024 |
| 3.96 | 0.743 | 0.868 | 0.550 | 0.004 |

Hop 5 takes the ion from the site of atom 22 in cell [−1 −1 0] to that of atom 21. At the highest image its neighbours are Au at 2.65, Au at 2.65, Au at 2.72, Au at 2.73, Ag at 2.86, Ag at 2.86 Å. The tries that converged had saddles at 0.674, 0.674 and 0.674 eV.

| Path (Å) | x | y | z | Energy (eV) |
| --- | --- | --- | --- | --- |
| 0.00 | -0.242 | -0.119 | 0.550 | 0.100 |
| 0.64 | -0.210 | -0.096 | 0.540 | 0.182 |
| 1.26 | -0.122 | -0.048 | 0.520 | 0.513 |
| 1.88 | -0.004 | -0.001 | 0.500 | 0.674 |
| 2.28 | 0.076 | 0.030 | 0.487 | 0.603 |
| 2.68 | 0.149 | 0.061 | 0.474 | 0.407 |
| 3.08 | 0.206 | 0.094 | 0.461 | 0.196 |
| 3.48 | 0.233 | 0.113 | 0.453 | 0.108 |
| 3.89 | 0.243 | 0.118 | 0.450 | 0.097 |

Hop 6 takes the ion from the site of atom 23 in cell [0 0 0] to that of atom 21. At the highest image its neighbours are Ag at 2.64, Ag at 2.64, Au at 2.69, Au at 2.69, Au at 2.99, Au at 3.00 Å. The tries that converged had saddles at 0.801, 0.800 and 0.802 eV.

| Path (Å) | x | y | z | Energy (eV) |
| --- | --- | --- | --- | --- |
| 0.00 | 0.251 | 0.614 | 0.446 | 0.100 |
| 0.47 | 0.250 | 0.590 | 0.444 | 0.134 |
| 0.95 | 0.251 | 0.534 | 0.442 | 0.336 |
| 1.44 | 0.251 | 0.460 | 0.441 | 0.661 |
| 1.94 | 0.252 | 0.380 | 0.441 | 0.800 |
| 2.45 | 0.251 | 0.299 | 0.441 | 0.661 |
| 2.95 | 0.251 | 0.222 | 0.442 | 0.316 |
| 3.46 | 0.250 | 0.159 | 0.445 | 0.061 |
| 3.98 | 0.250 | 0.129 | 0.447 | 0.004 |

Hop 7 takes the ion from the site of atom 24 in cell [0 1 0] to that of atom 22. At the highest image its neighbours are Ag at 2.63, Ag at 2.63, Au at 2.67, Au at 2.67, Au at 2.97, Au at 2.98 Å. The tries that converged had saddles at 0.912, 0.913 and 0.912 eV.

| Path (Å) | x | y | z | Energy (eV) |
| --- | --- | --- | --- | --- |
| 0.00 | 0.749 | 1.381 | 0.554 | 0.109 |
| 0.53 | 0.749 | 1.362 | 0.554 | 0.145 |
| 1.08 | 0.749 | 1.310 | 0.555 | 0.345 |
| 1.63 | 0.750 | 1.228 | 0.556 | 0.741 |
| 2.20 | 0.750 | 1.138 | 0.556 | 0.912 |
| 2.77 | 0.750 | 1.047 | 0.556 | 0.751 |
| 3.34 | 0.750 | 0.961 | 0.555 | 0.331 |
| 3.93 | 0.750 | 0.899 | 0.554 | 0.060 |
| 4.52 | 0.751 | 0.873 | 0.552 | 0.004 |

Hop 8 takes the ion from the site of atom 23 in cell [−1 0 0] to that of atom 21. At the highest image its neighbours are Ag at 2.48, Au at 2.56, Au at 2.56, Au at 2.63, Ag at 3.04, Ag at 3.04 Å.

| Path (Å) | x | y | z | Energy (eV) |
| --- | --- | --- | --- | --- |
| 0.00 | -0.747 | 0.616 | 0.446 | 0.100 |
| 0.77 | -0.688 | 0.578 | 0.442 | 0.370 |
| 1.52 | -0.580 | 0.517 | 0.434 | 1.288 |
| 2.27 | -0.433 | 0.447 | 0.428 | 2.266 |
| 3.00 | -0.260 | 0.370 | 0.426 | 2.691 |
| 3.78 | -0.072 | 0.288 | 0.431 | 2.152 |
| 4.55 | 0.087 | 0.218 | 0.438 | 1.075 |
| 5.31 | 0.194 | 0.163 | 0.445 | 0.231 |
| 6.05 | 0.246 | 0.128 | 0.447 | 0.003 |

Hop 9 takes the ion from the site of atom 24 in cell [−1 1 0] to that of atom 22. At the highest image its neighbours are Ag at 2.48, Au at 2.55, Au at 2.56, Au at 2.60, Ag at 3.01, Ag at 3.13 Å.

| Path (Å) | x | y | z | Energy (eV) |
| --- | --- | --- | --- | --- |
| 0.00 | -0.245 | 1.380 | 0.554 | 0.109 |
| 0.77 | -0.186 | 1.341 | 0.556 | 0.379 |
| 1.51 | -0.079 | 1.281 | 0.560 | 1.324 |
| 2.25 | 0.063 | 1.209 | 0.565 | 2.407 |
| 2.98 | 0.233 | 1.130 | 0.567 | 2.935 |
| 3.77 | 0.426 | 1.046 | 0.563 | 2.308 |
| 4.55 | 0.583 | 0.972 | 0.558 | 1.143 |
| 5.31 | 0.694 | 0.913 | 0.555 | 0.238 |
| 6.05 | 0.748 | 0.875 | 0.552 | 0.003 |

Hop 10 takes the ion from the site of atom 24 in cell [−2 0 0] to that of atom 23. At the highest image its neighbours are Au at 2.52, Au at 2.52, Au at 2.66, Au at 2.66, Ag at 2.85, Ag at 2.86 Å.

| Path (Å) | x | y | z | Energy (eV) |
| --- | --- | --- | --- | --- |
| 0.00 | -1.251 | 0.382 | 0.554 | 0.003 |
| 1.02 | -1.181 | 0.401 | 0.547 | 0.381 |
| 2.05 | -1.026 | 0.441 | 0.533 | 1.765 |
| 3.09 | -0.787 | 0.484 | 0.518 | 3.214 |
| 4.12 | -0.497 | 0.502 | 0.500 | 3.726 |
| 5.13 | -0.212 | 0.518 | 0.481 | 3.224 |
| 6.15 | 0.026 | 0.559 | 0.467 | 1.789 |
| 7.18 | 0.183 | 0.599 | 0.453 | 0.403 |
| 8.21 | 0.251 | 0.618 | 0.446 | 0.001 |

Hop 11 takes the ion from the site of atom 23 in cell [−1 0 0] to that of atom 22. At the highest image its neighbours are Au at 2.59, Au at 2.60, Au at 2.71, Ag at 2.77, Au at 2.78, Au at 2.90 Å.

| Path (Å) | x | y | z | Energy (eV) |
| --- | --- | --- | --- | --- |
| 0.00 | -0.748 | 0.621 | 0.446 | 0.111 |
| 2.77 | -0.741 | 0.616 | 0.445 | 0.004 |
| 5.52 | -0.705 | 0.615 | 0.446 | 0.025 |
| 8.28 | 0.177 | 0.617 | 0.449 | 0.800 |
| 11.05 | 0.165 | 0.679 | 0.469 | 3.311 |
| 12.30 | 0.359 | 0.729 | 0.497 | 3.118 |
| 13.55 | 0.555 | 0.793 | 0.525 | 2.074 |
| 14.80 | 0.698 | 0.848 | 0.544 | 0.525 |
| 16.05 | 0.749 | 0.873 | 0.553 | 0.003 |

Hop 12 takes the ion from the site of atom 22 in cell [−2 −1 0] to that of atom 21. At the highest image its neighbours are Au at 2.53, Au at 2.53, Au at 2.67, Au at 2.68, Ag at 2.76, Ag at 2.78 Å.

| Path (Å) | x | y | z | Energy (eV) |
| --- | --- | --- | --- | --- |
| 0.00 | -1.249 | -0.124 | 0.552 | 0.099 |
| 1.06 | -1.195 | -0.108 | 0.545 | 0.424 |
| 2.11 | -1.048 | -0.066 | 0.532 | 1.638 |
| 3.16 | -0.805 | -0.025 | 0.517 | 2.999 |
| 4.21 | -0.509 | -0.001 | 0.501 | 3.478 |
| 5.27 | -0.210 | 0.023 | 0.483 | 3.056 |
| 6.34 | 0.039 | 0.065 | 0.469 | 1.699 |
| 7.41 | 0.193 | 0.109 | 0.455 | 0.436 |
| 8.47 | 0.249 | 0.124 | 0.448 | 0.100 |

Hop 13 takes the ion from the site of atom 22 in cell [−1 0 0] to that of atom 21. At the highest image its neighbours are Au at 2.53, Au at 2.53, Au at 2.63, Au at 2.63, Ag at 2.91, Ag at 2.94 Å.

| Path (Å) | x | y | z | Energy (eV) |
| --- | --- | --- | --- | --- |
| 0.00 | -0.249 | 0.873 | 0.553 | 0.101 |
| 1.01 | -0.222 | 0.823 | 0.549 | 0.560 |
| 2.02 | -0.148 | 0.733 | 0.540 | 2.084 |
| 3.04 | -0.046 | 0.625 | 0.524 | 3.627 |
| 4.07 | 0.009 | 0.502 | 0.499 | 4.177 |
| 5.07 | 0.055 | 0.383 | 0.475 | 3.688 |
| 6.08 | 0.153 | 0.274 | 0.459 | 2.184 |
| 7.10 | 0.224 | 0.180 | 0.451 | 0.599 |
| 8.13 | 0.250 | 0.128 | 0.447 | 0.101 |

Hop 14 takes the ion from the site of atom 23 in cell [0 1 0] to that of atom 22. At the highest image its neighbours are Au at 2.58, Au at 2.63, Au at 2.67, Au at 2.75, Au at 2.75, Ag at 2.80 Å.

| Path (Å) | x | y | z | Energy (eV) |
| --- | --- | --- | --- | --- |
| 0.00 | 0.251 | 1.618 | 0.446 | 0.108 |
| 1.17 | 0.299 | 1.590 | 0.454 | 0.730 |
| 2.33 | 0.402 | 1.528 | 0.473 | 2.273 |
| 3.48 | 0.547 | 1.442 | 0.499 | 3.289 |
| 4.62 | 0.664 | 1.351 | 0.529 | 3.411 |
| 5.92 | 0.698 | 1.211 | 0.544 | 3.373 |
| 7.20 | 0.733 | 1.067 | 0.550 | 2.436 |
| 8.48 | 0.751 | 0.943 | 0.553 | 0.625 |
| 9.75 | 0.752 | 0.874 | 0.553 | 0.000 |

Hop 15 takes the ion from the site of atom 24 in cell [−1 1 0] to that of atom 23. At the highest image its neighbours are Au at 2.52, Au at 2.52, Au at 2.64, Au at 2.65, Ag at 2.80, Ag at 2.86 Å.

| Path (Å) | x | y | z | Energy (eV) |
| --- | --- | --- | --- | --- |
| 0.00 | -0.251 | 1.383 | 0.554 | 0.004 |
| 1.05 | -0.224 | 1.338 | 0.550 | 0.475 |
| 2.10 | -0.152 | 1.239 | 0.540 | 1.986 |
| 3.18 | -0.046 | 1.123 | 0.523 | 3.313 |
| 4.28 | 0.015 | 0.996 | 0.498 | 3.735 |
| 5.32 | 0.063 | 0.875 | 0.475 | 3.296 |
| 6.37 | 0.157 | 0.762 | 0.459 | 1.973 |
| 7.42 | 0.224 | 0.662 | 0.450 | 0.460 |
| 8.49 | 0.252 | 0.617 | 0.446 | 0.003 |

Hop 16 takes the ion from the site of atom 21 in cell [−2 0 0] to that of atom 21. At the highest image its neighbours are Au at 2.49, Ag at 2.56, Ag at 2.57, Au at 2.65, Ag at 2.71, Ag at 2.71 Å.

| Path (Å) | x | y | z | Energy (eV) |
| --- | --- | --- | --- | --- |
| 0.00 | -1.751 | 0.127 | 0.446 | 0.100 |
| 1.35 | -1.652 | 0.161 | 0.441 | 0.651 |
| 2.70 | -1.395 | 0.215 | 0.423 | 2.354 |
| 4.06 | -1.040 | 0.254 | 0.405 | 3.475 |
| 5.41 | -0.753 | 0.249 | 0.388 | 4.041 |
| 8.22 | -0.663 | 0.192 | 0.429 | 1.403 |
| 11.01 | -0.751 | 0.116 | 0.447 | 0.300 |
| 13.81 | 0.192 | 0.125 | 0.447 | 0.128 |
| 16.59 | 0.251 | 0.125 | 0.447 | 0.114 |

A hop's forward barrier is its saddle less its start, and its backward one the saddle less its end. The last column is the furthest that any other atom ends from where it began, which is large when the hop rearranges its surroundings.

| Hop | Length (Å) | Start (eV) | Saddle (eV) | End (eV) | Forward (eV) | Back (eV) | Steps | Others move (Å) |
| --- | --- | --- | --- | --- | --- | --- | --- | --- |
| 1 | 2.82 | 0.100 | 0.855 | 0.096 | 0.754 | 0.758 | 56 | 0.06 |
| 2 | 2.82 | 0.004 | 0.809 | 0.004 | 0.804 | 0.805 | 60 | 0.07 |
| 3 | 2.87 | 0.004 | 0.660 | 0.005 | 0.656 | 0.654 | 60 | 0.06 |
| 4 | 2.88 | 0.109 | 0.686 | 0.004 | 0.577 | 0.682 | 66 | 0.07 |
| 5 | 2.89 | 0.100 | 0.674 | 0.097 | 0.574 | 0.577 | 55 | 0.08 |
| 6 | 2.95 | 0.100 | 0.800 | 0.004 | 0.699 | 0.795 | 58 | 0.10 |
| 7 | 3.04 | 0.109 | 0.912 | 0.004 | 0.802 | 0.907 | 55 | 0.08 |
| 8 | 4.08 | 0.100 | 2.691 | 0.003 | 2.591 | 2.688 | 65 | 0.11 |
| 9 | 4.15 | 0.109 | 2.935 | 0.003 | 2.826 | 2.932 | 64 | 0.10 |
| 10 | 4.91 | 0.003 | 3.726 | 0.001 | 3.723 | 3.725 | 75 | 0.08 |
| 11 | 4.92 | 0.111 | 3.311 | 0.003 | 3.201 | 3.309 | 374 | 0.10 |
| 12 | 4.92 | 0.099 | 3.478 | 0.100 | 3.379 | 3.378 | 82 | 0.10 |
| 13 | 5.07 | 0.101 | 4.177 | 0.101 | 4.076 | 4.076 | 96 | 0.09 |
| 14 | 5.13 | 0.108 | 3.411 | 0.000 | 3.302 | 3.411 | 106 | 0.08 |
| 15 | 5.17 | 0.004 | 3.735 | 0.003 | 3.732 | 3.732 | 91 | 0.08 |
| 16 | 5.63 | 0.100 | 4.041 | 0.114 | 3.941 | 3.927 | 169 | 0.10 |
| 17 | 5.63 | did not converge |  |  |  |  |  |  |
| 18 | 6.00 | did not converge |  |  |  |  |  |  |
| 19 | 6.00 | did not converge |  |  |  |  |  |  |
| 20 | 6.36 | did not converge |  |  |  |  |  |  |

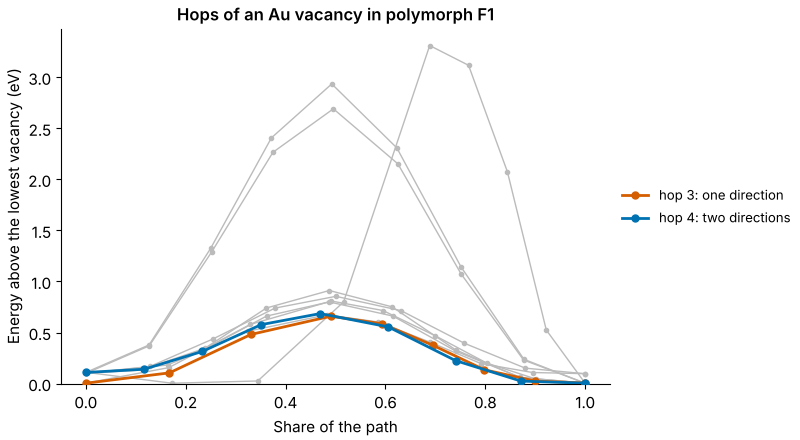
The energy along the ten lowest hops of an Au vacancy in polymorph F1, with a point for each image of the band. The coloured ones are those that first open a way across the crystal.

The ends also give a vacancy's energy on each kind of site. Where the lowest and highest differ, the vacancy can relax in more than one way.

| Atoms | Lowest end (eV) | Highest end (eV) |
| --- | --- | --- |
| 23 and 24 | 0.000 | 0.005 |
| 21 and 22 | 0.096 | 0.114 |

An easy hop may only rattle a vacancy between two sites. So the hops and their copies under the symmetry were added in order of their saddles, until they joined a site to its own image in another cell. That saddle, measured from the lowest vacancy, is the barrier to crossing the crystal.

| Crosses | Barrier (eV) | Set by hop |
| --- | --- | --- |
| along [1 0 0] | 0.660 | 3 |
| within the (0 0 1) planes | 0.686 | 4 |

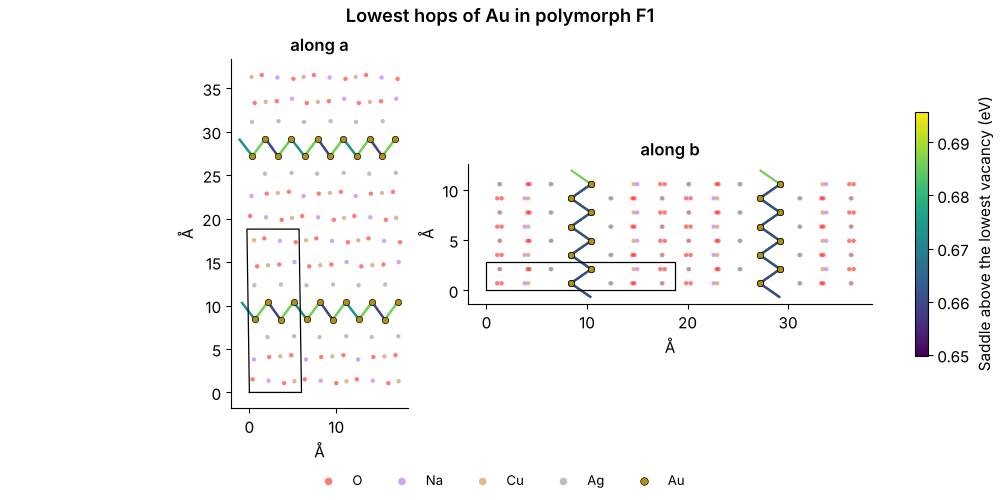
The Au sites of polymorph F1 (outlined) and the hops between them whose saddles lie at most 0.69 eV above the lowest vacancy, drawn as straight lines and coloured by that height. They cross the crystal within the (0 0 1) planes. The black outline is the smallest cell (a, b, c = 2.82, 6.00, 18.80 Å; α, β, γ = 91°, 90°, 90°), whose axes needn't be the conventional cell's. Hops that overlap in projection may lie at different depths.

A vacancy's strain and charge reach its images, so the limiting hops were found again in 6×3×1 cells (432 sites, 16.9 Å wide). The largest of the changes in a hop's forward barrier, its backward barrier and its saddle's height above the band's lowest point is taken as the error, or 0.01 eV if it's less.

| Hop | The band's energies in the larger box (eV) | Forward and back there (eV) | In the first box (eV) |
| --- | --- | --- | --- |
| 3 | 0.000, 0.043, 0.393, 0.597, 0.501, 0.253, 0.058, 0.000, 0.001 | 0.597, 0.597 | 0.656, 0.654 |
| 4 | 0.000, 0.012, 0.139, 0.402, 0.523, 0.400, 0.078, -0.088, -0.094 | 0.523, 0.617 | 0.577, 0.682 |

An Au vacancy crosses the crystal along [1 0 0] over 0.66 ± 0.06 eV and within the (0 0 1) planes over 0.69 ± 0.06 eV. The error is the change in the limiting hop's own barrier in a larger box,
  though a way in more directions may need an earlier row's hop too, and share its error. It leaves out any change in that hop's height above the lowest vacancy, and the potential's own error. No chain of the hops tried crosses it in the third direction. Of the 20 bands, 4 did not converge and are left out, so an easier way may exist.

With no vacancies put in, no diffusion of Au through the framework was resolved in 40 ps at up to 1275 K.

### Diffusion of Ag with vacancies

A perfect crystal this small has no vacancies, so 1 of its 60 Ag ions was taken out, at random, and the cell was given a charge of -1. That stands for a doped sample whose dopants don't trap the vacancies. Each run had the lattice of the perfect crystal at its temperature, settled for 10 ps and was followed for 120 ps. D is a sixth of the slope of the mean squared displacement, between a tenth and four tenths of the run, with an error from resampling the ions. A hop is a move of over 1.8 Å in 2 ps. A run counts if under a tenth of the other atoms ended over 2 Å from where they began, and either D is over three times its error with ten ions beyond 2 Å, or over twice its error with five beyond 6 Å.

| Time (ps) | 710 K (Å²) | 850 K (Å²) | 990 K (Å²) | 1130 K (Å²) | 1280 K (Å²) |
| --- | --- | --- | --- | --- | --- |
| 0.1 | 0.116 | 0.140 | 0.168 | 0.189 | 0.210 |
| 0.2 | 0.220 | 0.272 | 0.333 | 0.381 | 0.435 |
| 0.3 | 0.245 | 0.313 | 0.394 | 0.461 | 0.541 |
| 0.6 | 0.243 | 0.334 | 0.444 | 0.539 | 0.655 |
| 1.1 | 0.223 | 0.303 | 0.397 | 0.509 | 0.652 |
| 2.0 | 0.243 | 0.316 | 0.409 | 0.514 | 0.648 |
| 3.6 | 0.253 | 0.337 | 0.447 | 0.591 | 0.778 |
| 6.6 | 0.278 | 0.390 | 0.519 | 0.725 | 0.891 |
| 12.0 | 0.348 | 0.479 | 0.597 | 0.880 | 1.159 |
| 18.0 | 0.415 | 0.533 | 0.749 | 1.035 | 1.415 |
| 24.0 | 0.490 | 0.581 | 0.894 | 1.133 | 1.653 |
| 30.0 | 0.550 | 0.665 | 1.110 | 1.244 | 1.833 |
| 36.0 | 0.614 | 0.765 | 1.209 | 1.310 | 2.063 |
| 42.0 | 0.664 | 0.850 | 1.428 | 1.433 | 2.118 |
| 48.0 | 0.720 | 0.878 | 1.579 | 1.303 | 2.368 |

The Nernst–Einstein conductivity is σ = n q² D / kT, which takes the ions to move independently. The second conductivity uses the displacement of all the ions together over 5 ps, which includes their correlations but is noisier, and counts hops that are later undone. Where under two ions went beyond 6 Å, the motion may be only local, and both are upper limits.

| T (K) | Hops | Ions beyond 2 Å | Beyond 6 Å | Other atoms moved (%) | D (cm²/s) | Principal values of D (cm²/s) | σ, independent (S/cm) | σ, together (S/cm) |
| --- | --- | --- | --- | --- | --- | --- | --- | --- |
| 710 | 11 | 7 | 0 | 0 | not resolved |  |  |  |
| 850 | 13 | 9 | 0 | 0 | not resolved |  |  |  |
| 990 | 31 | 7 | 0 | 0 | not resolved |  |  |  |
| 1130 | 40 | 11 | 1 | 2 | at most 2.22e-7 ± 6.71e-8 | 3.95e-7, 2.56e-7, 1.68e-8 | 4.08e-3 | 6.13e-2 ± 1.22e-2 |
| 1280 | 50 | 20 | 1 | 6 | at most 5.40e-7 ± 1.21e-7 | 8.68e-7, 7.66e-7, 0 | 8.63e-3 | 5.96e-2 ± 9.50e-3 |

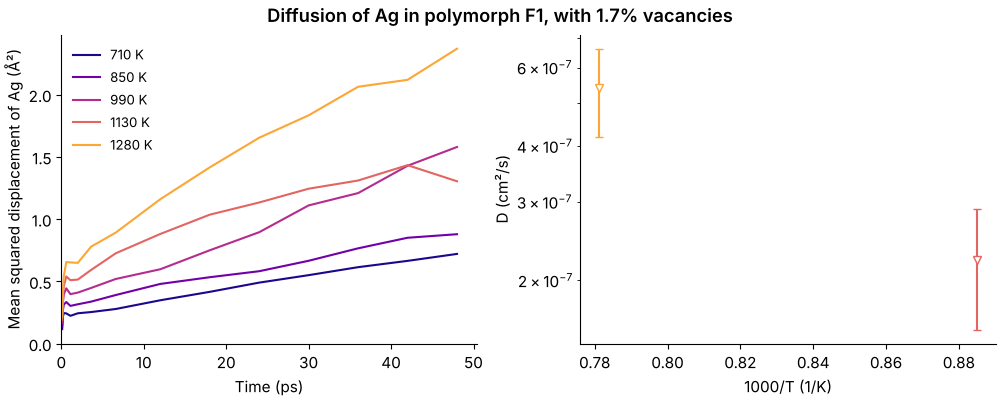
The mean squared displacement of Ag in polymorph F1 with 1.7% of its sites empty, and its diffusion coefficient against inverse temperature in the runs with a resolved D and an intact framework. Open triangles are upper limits, from runs in which under two ions went 6 Å, and no line is fitted to them.

At 1280 K the slope is 0.0324 Å²/ps, so D = 0.0324/6 Å²/ps = 5.40 × 10⁻⁷ cm²/s. There n = 59/5364 Å³ = 1.10 × 10²² cm⁻³, q = e and kT = 0.1103 eV. So σ = 1.10 × 10²² × 1.602 × 10⁻¹⁹ × 5.40 × 10⁻⁷ / 0.1103 = 8.63 × 10⁻³ S/cm.

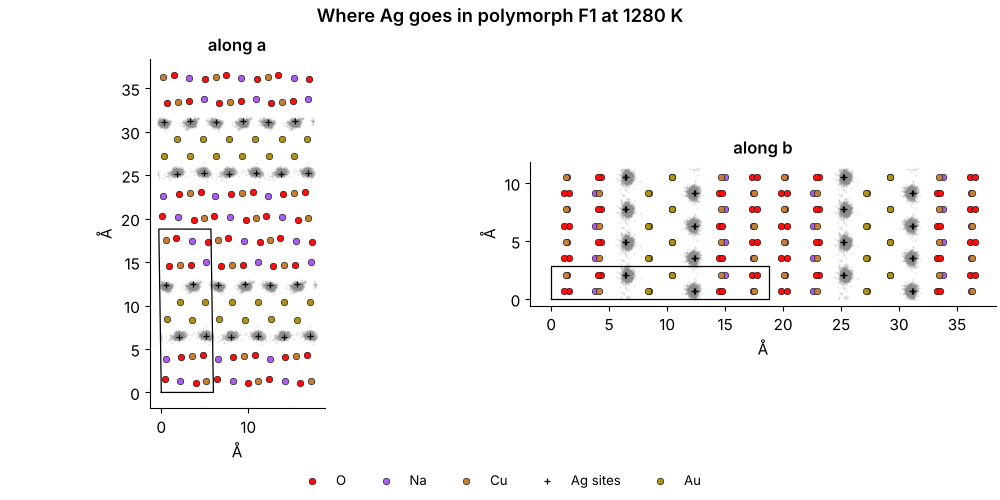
The positions that Ag took in polymorph F1 at 1280 K (small dots), from 40 frames folded into one cell and repeated. Crosses are its sites at rest, and circles the other atoms.

With 1 vacancy on 60 Ag sites (1.7%), Ag has a D of at most 5.4 × 10⁻⁷ cm²/s at 1280 K, which by Nernst and Einstein is a conductivity of at most 8.6 × 10⁻³ S/cm. Under three of the runs that count showed ions travelling beyond 6 Å, which is too few for an activation energy. In no run that counts did two ions go beyond 6 Å, so transport over long distances wasn't shown, and the conductivity may be only an upper limit. The number of vacancies was chosen and not calculated, and an undoped crystal would usually have far fewer and conduct less.

In the bands of Ag and O taken together the potential warned, for 6% of the configurations, that its answers are less reliable.

The potential refused 1 configuration in the bands of Na, Cu and Au taken together, and what depended on them is left out.

The bands of polymorph F1 start from the undistorted cell, and after molecular dynamics at 300 K the crystal relaxes to a form 1.9 meV per atom below its undistorted cell, in which the barriers may differ.

## Core-level photoemission of NaCuAgAuO2, polymorph F1

A core electron's binding energy is the cost of taking it out, and has two parts. The first is the depth of its level in the ground state, which follows the electrostatic potential at the atom. The second is the energy that the other electrons gain as they screen the hole. The second's change between crystals can outweigh the first's, so both are calculated. What the hole adds to the depth is E(hole) − E(ground) + the level in that supercell + the images' correction, or in a metal less the Fermi level in place of that correction. Softer PAW files move the zero of all levels, so a supercell's level differs from that in the crystal's own cell.

The depths come from the crystal's own cell, in r²SCAN at a cutoff of 500 eV, on the structure that r²SCAN+rVV10 relaxed. They are repeated in LAK, a meta-GGA of another design, for an error bar. A level includes exchange and correlation, and feels the potential over its own shell, so its shifts differ from shell to shell, and from those of the electrostatic potential at the core. The holes are made one at a time in supercells, in the same functional at 450 eV with the atoms held, and with softer PAW files for the atoms that only screen. They are made on sites that are picked to differ in depth and in neighbours, and each other site takes the screening of the one that is most like it in both.

Every energy with a hole holds a constant of that atom's PAW file, so the sums below aren't binding energies, and only their differences between crystals or sites have meaning. Each crystal's energies are counted from its own valence top, or from its Fermi level if it has no gap. A spectrometer counts from the Fermi level, whose place in a gap depends on the sample, so a measurement would shift all of one insulator's lines together, and their spacings are the safer test. Spin–orbit partners, multiplets and satellites aren't calculated.

Orderings of polymorph F1: F1-1, P21/m, 24 atoms, standing for orderings with 85% of the polymorph's weight at 300 K; F1-19, P1, 48 atoms, standing for orderings with 13% of the polymorph's weight at 300 K; F1-277, P1, 48 atoms, standing for orderings with 1% of the polymorph's weight at 300 K. Taken as metals: NaCuAgAuO2, AgAu.

Spins in F1-1 are parallel (ferromagnetic), as relaxed, which need not be the lowest order; in F1-19 are parallel (ferromagnetic), as relaxed, which need not be the lowest order; in F1-277 are parallel (ferromagnetic), as relaxed, which need not be the lowest order. No phase here has a Hubbard U.

For reference, NaCuO2 and AgAu are relaxed in the same way and put through the same calculation. They made up the lowest mixture of competing phases at 0 K in the learned potential of the structure search. DFT may favour another mixture, so a sample that split could hold other phases, with other spectra.

### NaCuAgAuO2, polymorph F1, ordering F1-1

Within 0.02 Å its space group is P21/m, and its cell of 24 atoms has these vectors in Å, which fix x, y and z: a₁ = (0.0000, -2.8132, 0.0000); a₂ = (-5.9946, 0.0000, 0.0023); a₃ = (0.2098, 0.0000, -18.7550). Each atom's number in VASP's tables for this cell (a supercell has its own), its site and its fractional coordinates are:

```
  1 O1    0.25000 0.18739 0.27558
  2 O2    0.75000 0.93377 0.42200
  3 O2    0.25000 0.06623 0.57800
  4 O1    0.75000 0.81260 0.72442
  5 O3    0.25000 0.61086 0.28869
  6 O4    0.75000 0.33202 0.44286
  7 O4    0.25000 0.66797 0.55714
  8 O3    0.75000 0.38914 0.71131
  9 Na1   0.25000 0.09526 0.69860
 10 Na1   0.75000 0.90474 0.30140
 11 Na2   0.25000 0.62966 0.42970
 12 Na2   0.75000 0.37034 0.57030
 13 Cu1   0.75000 0.39856 0.28356
 14 Cu2   0.25000 0.13319 0.43296
 15 Cu1   0.25000 0.60144 0.71644
 16 Cu2   0.75000 0.86681 0.56704
 17 Ag1   0.75000 0.87601 0.84026
 18 Ag1   0.25000 0.12399 0.15974
 19 Ag2   0.75000 0.36494 0.83456
 20 Ag2   0.25000 0.63506 0.16544
 21 Au1   0.25000 0.12695 0.94466
 22 Au1   0.75000 0.87305 0.05534
 23 Au2   0.25000 0.61908 0.94374
 24 Au2   0.75000 0.38092 0.05626
```

| Site | Atoms in the cell | Neighbours (within 1.2 times either atom's nearest, as they are or scaled by covalent radii, with no atom but hydrogen between; a cation among anions lists only those) |
| --- | --- | --- |
| O1 | 2 | 2 Cu at 1.90 Å; 1 Ag at 2.20 Å; 2 Na at 2.26 Å |
| O2 | 2 | 2 Cu at 1.86 Å; 3 Na at 2.27–2.31 Å |
| O3 | 2 | 2 Cu at 1.90 Å; 2 Na at 2.26 Å; 1 Ag at 2.32 Å; 1 Na at 2.65 Å |
| O4 | 2 | 2 Cu at 1.85 Å; 3 Na at 2.29–2.40 Å |
| Na1 | 2 | 5 O at 2.26–2.27 Å |
| Na2 | 2 | 6 O at 2.29–2.65 Å |
| Cu1 | 2 | 4 O at 1.90 Å |
| Cu2 | 2 | 4 O at 1.85 Å |
| Ag1 | 2 | 1 O at 2.20 Å |
| Ag2 | 2 | 1 O at 2.32 Å |
| Au1 | 2 | 8 Au at 2.81–3.04 Å; 4 Ag at 2.83–2.89 Å |
| Au2 | 2 | 8 Au at 2.81–3.04 Å; 4 Ag at 2.86–2.90 Å |

The ground state in r²SCAN, on a 12×6×2 mesh, where the Fermi level is at 5.4341 eV. Its core levels, by atom, are:

```
       N       E                     dE             d eps       ncg     rms          rms(c)
DAV:  22    -0.400544082251E+03   -0.24348E-05   -0.10378E-05 29408   0.511E-02
   1 F= -.40054408E+03 E0= -.40053248E+03  d E =-.232077E-01  mag=     1.4012

the core state eigenenergies are
   1-  1s   -513.3332
   2-  1s   -513.3849
   3-  1s   -513.3849
   4-  1s   -513.3332
   5-  1s   -513.3249
   6-  1s   -513.4001
   7-  1s   -513.4001
   8-  1s   -513.3249
   9-  1s  -1040.6714  2s    -49.9829
  10-  1s  -1040.6714  2s    -49.9829
  11-  1s  -1040.9483  2s    -50.1895
  12-  1s  -1040.9483  2s    -50.1895
  13-  1s  -8904.9640  2s  -1075.5724  2p   -931.1955
  14-  1s  -8905.6208  2s  -1076.3259  2p   -931.9417
  15-  1s  -8904.9640  2s  -1075.5724  2p   -931.1955
  16-  1s  -8905.6208  2s  -1076.3259  2p   -931.9417
  17-  1s -25426.6498  2s  -3760.1336  2p  -3377.8009  3s   -692.8595  3p   -566.0280
       3d   -365.9704
  18-  1s -25426.6498  2s  -3760.1336  2p  -3377.8009  3s   -692.8595  3p   -566.0280
       3d   -365.9704
  19-  1s -25426.6968  2s  -3760.1663  2p  -3377.8346  3s   -692.8873  3p   -566.0556
       3d   -365.9979
  20-  1s -25426.6968  2s  -3760.1663  2p  -3377.8346  3s   -692.8873  3p   -566.0556
       3d   -365.9979
  21-  1s -80955.0463  2s -14321.1013  2p -12387.9175  3s  -3394.9971  3p  -2832.6991
       3d  -2233.9492  4s   -743.4390  4p   -558.0089  4d   -335.1178  4f    -87.3598
  22-  1s -80955.0463  2s -14321.1013  2p -12387.9175  3s  -3394.9971  3p  -2832.6991
       3d  -2233.9492  4s   -743.4390  4p   -558.0089  4d   -335.1178  4f    -87.3598
  23-  1s -80955.0347  2s -14321.0888  2p -12387.9050  3s  -3394.9845  3p  -2832.6864
       3d  -2233.9364  4s   -743.4264  4p   -557.9964  4d   -335.1052  4f    -87.3472
  24-  1s -80955.0347  2s -14321.0888  2p -12387.9050  3s  -3394.9845  3p  -2832.6864
       3d  -2233.9364  4s   -743.4264  4p   -557.9964  4d   -335.1052  4f    -87.3472
```

The ground state in LAK, on a 12×6×2 mesh, where the Fermi level is at 5.7860 eV. Its core levels, by atom, are:

```
       N       E                     dE             d eps       ncg     rms          rms(c)
DAV:  22     0.327743556085E+03   -0.58631E-06   -0.52380E-06 26216   0.383E-02
   1 F= 0.32774356E+03 E0= 0.32775304E+03  d E =-.189579E-01  mag=     1.4468

the core state eigenenergies are
   1-  1s   -513.5382
   2-  1s   -513.7546
   3-  1s   -513.7546
   4-  1s   -513.5382
   5-  1s   -513.5491
   6-  1s   -513.7697
   7-  1s   -513.7697
   8-  1s   -513.5491
   9-  1s  -1042.1699  2s    -51.4345
  10-  1s  -1042.1699  2s    -51.4345
  11-  1s  -1042.4372  2s    -51.6378
  12-  1s  -1042.4372  2s    -51.6378
  13-  1s  -8916.3182  2s  -1080.8343  2p   -937.1869
  14-  1s  -8917.1415  2s  -1081.7452  2p   -938.0945
  15-  1s  -8916.3182  2s  -1080.8343  2p   -937.1869
  16-  1s  -8917.1415  2s  -1081.7452  2p   -938.0945
  17-  1s -25447.7175  2s  -3771.5717  2p  -3390.2940  3s   -697.3151  3p   -570.4972
       3d   -370.6912
  18-  1s -25447.7175  2s  -3771.5717  2p  -3390.2940  3s   -697.3151  3p   -570.4972
       3d   -370.6912
  19-  1s -25447.7923  2s  -3771.6329  2p  -3390.3561  3s   -697.3693  3p   -570.5513
       3d   -370.7456
  20-  1s -25447.7923  2s  -3771.6329  2p  -3390.3561  3s   -697.3693  3p   -570.5513
       3d   -370.7456
  21-  1s -80988.8405  2s -14342.3598  2p -12411.2582  3s  -3404.3688  3p  -2842.6181
       3d  -2245.1908  4s   -747.7677  4p   -562.2800  4d   -339.4328  4f    -91.0338
  22-  1s -80988.8405  2s -14342.3598  2p -12411.2582  3s  -3404.3688  3p  -2842.6181
       3d  -2245.1908  4s   -747.7677  4p   -562.2800  4d   -339.4328  4f    -91.0338
  23-  1s -80988.8285  2s -14342.3468  2p -12411.2453  3s  -3404.3556  3p  -2842.6048
       3d  -2245.1775  4s   -747.7543  4p   -562.2666  4d   -339.4193  4f    -91.0203
  24-  1s -80988.8285  2s -14342.3468  2p -12411.2453  3s  -3404.3556  3p  -2842.6048
       3d  -2245.1775  4s   -747.7543  4p   -562.2666  4d   -339.4193  4f    -91.0203
```

A level's depth is the Fermi level less its own energy:

| Site | Shell | Depth in r²SCAN (eV) | Depth in LAK (eV) |
| --- | --- | --- | --- |
| O1 | 1s | 518.767 | 519.324 |
| O2 | 1s | 518.819 | 519.541 |
| O3 | 1s | 518.759 | 519.335 |
| O4 | 1s | 518.834 | 519.556 |
| Na1 | 1s | 1046.106 | 1047.956 |
| Na2 | 1s | 1046.382 | 1048.223 |
| Cu1 | 2p | 936.630 | 942.973 |
| Cu2 | 2p | 937.376 | 943.880 |
| Ag1 | 3d | 371.405 | 376.477 |
| Ag2 | 3d | 371.432 | 376.532 |
| Au1 | 4f | 92.794 | 96.820 |
| Au2 | 4f | 92.781 | 96.806 |

Its holes are made in a supercell of 96 atoms, in which a hole's images lie at least 8.2 Å away. It has no gap, so the electron stays in the cell, at the Fermi level.

A hole in O1's 1s shell, on a 4×4×2 mesh, with a net moment of 6 μB before it. The settings with the hole are below, and then the last cycles without it and with it.

```
ENCUT = 450
LREAL = Auto
NBANDS = 414
ISMEAR = 0
SIGMA = 0.1
ISPIN = 2
METAGGA = R2SCAN
ICORELEVEL = 2
CLNT = 1
CLN = 1
CLL = 0
CLZ = 1
NELECT = 737.0

       N       E                     dE             d eps       ncg     rms          rms(c)
DAV:  19    -0.164699815992E+04   -0.17530E-03   -0.13503E-03 51150   0.236E-01    0.964E-02
DAV:  20    -0.164699817723E+04   -0.17311E-04   -0.38277E-04 30900   0.114E-01
   1 F= -.16469982E+04 E0= -.16469562E+04  d E =-.838923E-01  mag=     5.6958
the core state eigenenergies are
   1-  1s   -513.2593

       N       E                     dE             d eps       ncg     rms          rms(c)
DAV:  20    -0.177469441952E+04    0.10063E-03   -0.90102E-04 38835   0.266E-01    0.894E-02
DAV:  21    -0.177469444055E+04   -0.21027E-04   -0.44312E-04 35715   0.102E-01
   1 F= -.17746944E+04 E0= -.17746421E+04  d E =-.104720E+00  mag=     6.1767
```

VASP's list of core levels for the supercell without the hole has it at -513.2593 eV, and that run has its Fermi level at 5.6727 eV. So the hole adds (-1774.642) − (-1646.956) + (-513.259) − (5.673) = -646.618 eV to the level's depth.

A hole in O4's 1s shell, on a 4×4×2 mesh, with a net moment of 6 μB before it. The settings with the hole are below, and then the last cycles without it and with it.

```
ENCUT = 450
LREAL = Auto
NBANDS = 414
ISMEAR = 0
SIGMA = 0.1
ISPIN = 2
METAGGA = R2SCAN
ICORELEVEL = 2
CLNT = 1
CLN = 1
CLL = 0
CLZ = 1
NELECT = 737.0

       N       E                     dE             d eps       ncg     rms          rms(c)
DAV:  19    -0.164700070421E+04   -0.23265E-03   -0.13017E-03 49590   0.160E-01    0.948E-02
DAV:  20    -0.164700068578E+04    0.18433E-04   -0.61461E-04 37605   0.166E-01
   1 F= -.16470007E+04 E0= -.16469588E+04  d E =-.836849E-01  mag=     5.6935
the core state eigenenergies are
   1-  1s   -513.2568

       N       E                     dE             d eps       ncg     rms          rms(c)
DAV:  21    -0.177474363979E+04   -0.12639E-03   -0.67460E-04 42135   0.159E-01    0.128E-01
DAV:  22    -0.177474363745E+04    0.23386E-05   -0.36247E-04 29985   0.106E-01
   1 F= -.17747436E+04 E0= -.17746879E+04  d E =-.111391E+00  mag=     5.7464
```

VASP's list of core levels for the supercell without the hole has it at -513.2568 eV, and that run has its Fermi level at 5.6735 eV. So the hole adds (-1774.688) − (-1646.959) + (-513.257) − (5.673) = -646.659 eV to the level's depth.

A hole in Na1's 1s shell, on a 4×4×2 mesh, with a net moment of 6 μB before it. The settings with the hole are below, and then the last cycles without it and with it.

```
ENCUT = 450
LREAL = Auto
NBANDS = 417
ISMEAR = 0
SIGMA = 0.1
ISPIN = 2
NELECT = 743.0
METAGGA = R2SCAN
ICORELEVEL = 2
CLNT = 2
CLN = 1
CLL = 0
CLZ = 1

       N       E                     dE             d eps       ncg     rms          rms(c)
DAV:  19    -0.164688315881E+04   -0.14408E-03   -0.15164E-03 50475   0.266E-01    0.107E-01
DAV:  20    -0.164688319134E+04   -0.32536E-04   -0.50977E-04 38835   0.982E-02
   1 F= -.16468832E+04 E0= -.16468413E+04  d E =-.838596E-01  mag=     5.6974
the core state eigenenergies are
  33-  1s  -1040.4396  2s    -49.7479

       N       E                     dE             d eps       ncg     rms          rms(c)
DAV:  18    -0.182993095823E+04   -0.28773E-03   -0.22455E-03 50955   0.187E-01    0.946E-02
DAV:  19    -0.182993101494E+04   -0.56713E-04   -0.25930E-04 28200   0.931E-02
   1 F= -.18299310E+04 E0= -.18298815E+04  d E =-.990039E-01  mag=     5.6303
```

VASP's list of core levels for the supercell without the hole has it at -1040.4396 eV, and that run has its Fermi level at 5.6556 eV. So the hole adds (-1829.882) − (-1646.841) + (-1040.440) − (5.656) = -1229.135 eV to the level's depth.

A hole in Na2's 1s shell, on a 4×4×2 mesh, with a net moment of 6 μB before it. The settings with the hole are below, and then the last cycles without it and with it.

```
ENCUT = 450
LREAL = Auto
NBANDS = 417
ISMEAR = 0
SIGMA = 0.1
ISPIN = 2
NELECT = 743.0
METAGGA = R2SCAN
ICORELEVEL = 2
CLNT = 2
CLN = 1
CLL = 0
CLZ = 1

       N       E                     dE             d eps       ncg     rms          rms(c)
DAV:  19    -0.164690820264E+04   -0.19639E-03   -0.13564E-03 49575   0.148E-01    0.932E-02
DAV:  20    -0.164690818411E+04    0.18534E-04   -0.49448E-04 32955   0.155E-01
   1 F= -.16469082E+04 E0= -.16468663E+04  d E =-.837261E-01  mag=     5.6942
the core state eigenenergies are
  33-  1s  -1040.6671  2s    -49.9018

       N       E                     dE             d eps       ncg     rms          rms(c)
DAV:  49    -0.182966083650E+04    0.46175E-03   -0.78645E-04 23940   0.108E-01    0.996E-01
DAV:  50    -0.182966085922E+04   -0.22714E-04   -0.12933E-04 23115   0.397E-02
   1 F= -.18296609E+04 E0= -.18296110E+04  d E =-.997081E-01  mag=     5.7405
```

VASP's list of core levels for the supercell without the hole has it at -1040.6671 eV, and that run has its Fermi level at 5.6566 eV. So the hole adds (-1829.611) − (-1646.866) + (-1040.667) − (5.657) = -1229.068 eV to the level's depth.

A hole in Cu1's 2p shell, on a 4×4×2 mesh, with a net moment of 6 μB before it. The settings with the hole are below, and then the last cycles without it and with it.

```
ENCUT = 450
LREAL = Auto
NBANDS = 418
ISMEAR = 0
SIGMA = 0.1
ISPIN = 2
NELECT = 745.0
METAGGA = R2SCAN
ICORELEVEL = 2
CLNT = 3
CLN = 2
CLL = 1
CLZ = 1

       N       E                     dE             d eps       ncg     rms          rms(c)
DAV:  20    -0.164707602889E+04    0.43498E-04   -0.15494E-03 52680   0.217E-01    0.868E-02
DAV:  21    -0.164707604102E+04   -0.12132E-04   -0.46483E-04 34905   0.121E-01
   1 F= -.16470760E+04 E0= -.16470341E+04  d E =-.839119E-01  mag=     5.6916
the core state eigenenergies are
  49-  1s  -8905.1582  2s  -1075.6099  2p   -931.2538

       N       E                     dE             d eps       ncg     rms          rms(c)
DAV:  16    -0.227847225095E+04   -0.95590E-04   -0.22444E-03 59505   0.653E-01    0.101E-01
DAV:  17    -0.227847219891E+04    0.52042E-04   -0.29773E-04 28410   0.168E-01
   1 F= -.22784722E+04 E0= -.22784310E+04  d E =-.824281E-01  mag=     4.6910
```

VASP's list of core levels for the supercell without the hole has it at -931.2538 eV, and that run has its Fermi level at 5.6653 eV. So the hole adds (-2278.431) − (-1647.034) + (-931.254) − (5.665) = -1568.316 eV to the level's depth.

A hole in Cu2's 2p shell, on a 4×4×2 mesh, with a net moment of 6 μB before it. The settings with the hole are below, and then the last cycles without it and with it.

```
ENCUT = 450
LREAL = Auto
NBANDS = 418
ISMEAR = 0
SIGMA = 0.1
ISPIN = 2
NELECT = 745.0
METAGGA = R2SCAN
ICORELEVEL = 2
CLNT = 3
CLN = 2
CLL = 1
CLZ = 1

       N       E                     dE             d eps       ncg     rms          rms(c)
DAV:  20    -0.164710682717E+04   -0.18666E-05   -0.24904E-03 57840   0.197E-01    0.109E-01
DAV:  21    -0.164710678045E+04    0.46723E-04   -0.31096E-04 26055   0.145E-01
   1 F= -.16471068E+04 E0= -.16470650E+04  d E =-.836327E-01  mag=     5.6975
the core state eigenenergies are
  49-  1s  -8905.7532  2s  -1076.3013  2p   -931.9380

       N       E                     dE             d eps       ncg     rms          rms(c)
DAV:  20    -0.227810308829E+04    0.18417E-03   -0.25402E-04 29805   0.666E-02    0.278E-01
DAV:  21    -0.227810301171E+04    0.76583E-04   -0.64993E-05 19800   0.350E-02
   1 F= -.22781030E+04 E0= -.22780595E+04  d E =-.870500E-01  mag=     5.6582
```

VASP's list of core levels for the supercell without the hole has it at -931.9380 eV, and that run has its Fermi level at 5.6649 eV. So the hole adds (-2278.059) − (-1647.065) + (-931.938) − (5.665) = -1568.597 eV to the level's depth.

A hole in Ag1's 3d shell, on a 4×4×2 mesh, with a net moment of 6 μB before it. The settings with the hole are below, and then the last cycles without it and with it.

```
ENCUT = 450
LREAL = Auto
NBANDS = 418
ISMEAR = 0
SIGMA = 0.1
ISPIN = 2
NELECT = 745.0
METAGGA = R2SCAN
ICORELEVEL = 2
CLNT = 4
CLN = 3
CLL = 2
CLZ = 1

       N       E                     dE             d eps       ncg     rms          rms(c)
DAV:  22    -0.164488750467E+04   -0.18163E-03   -0.12609E-03 49905   0.241E-01    0.113E-01
DAV:  23    -0.164488753340E+04   -0.28727E-04   -0.42130E-04 34620   0.159E-01
   1 F= -.16448875E+04 E0= -.16448457E+04  d E =-.836342E-01  mag=     5.6833
the core state eigenenergies are
  65-  1s -25426.2992  2s  -3759.8171  2p  -3377.4793  3s   -692.6016  3p   -565.7700
       3d   -365.7079

       N       E                     dE             d eps       ncg     rms          rms(c)
DAV:  15    -0.206821840467E+04    0.17900E-03   -0.95681E-04 43965   0.190E-01    0.618E-02
DAV:  16    -0.206821847490E+04   -0.70222E-04   -0.52354E-04 37290   0.108E-01
   1 F= -.20682185E+04 E0= -.20681661E+04  d E =-.104768E+00  mag=     5.5863
```

VASP's list of core levels for the supercell without the hole has it at -365.7079 eV, and that run has its Fermi level at 5.6483 eV. So the hole adds (-2068.166) − (-1644.846) + (-365.708) − (5.648) = -794.677 eV to the level's depth.

A hole in Ag2's 3d shell, on a 4×4×2 mesh, with a net moment of 6 μB before it. The settings with the hole are below, and then the last cycles without it and with it.

```
ENCUT = 450
LREAL = Auto
NBANDS = 418
ISMEAR = 0
SIGMA = 0.1
ISPIN = 2
NELECT = 745.0
METAGGA = R2SCAN
ICORELEVEL = 2
CLNT = 4
CLN = 3
CLL = 2
CLZ = 1

       N       E                     dE             d eps       ncg     rms          rms(c)
DAV:  20    -0.164488653065E+04    0.24719E-03   -0.46811E-03 52305   0.316E-01    0.168E-01
DAV:  21    -0.164488656641E+04   -0.35753E-04   -0.70411E-04 45645   0.165E-01
   1 F= -.16448866E+04 E0= -.16448447E+04  d E =-.836846E-01  mag=     5.7117
the core state eigenenergies are
  65-  1s -25426.3403  2s  -3759.8442  2p  -3377.5073  3s   -692.6266  3p   -565.7948
       3d   -365.7324

       N       E                     dE             d eps       ncg     rms          rms(c)
DAV:  14    -0.206811654050E+04   -0.13342E-03   -0.34977E-03 54540   0.305E-01    0.119E-01
DAV:  15    -0.206811654588E+04   -0.53866E-05   -0.58794E-04 36375   0.137E-01
   1 F= -.20681165E+04 E0= -.20680648E+04  d E =-.103399E+00  mag=     5.5745
```

VASP's list of core levels for the supercell without the hole has it at -365.7324 eV, and that run has its Fermi level at 5.6461 eV. So the hole adds (-2068.065) − (-1644.845) + (-365.732) − (5.646) = -794.599 eV to the level's depth.

A hole in Au2's 4f shell, on a 4×4×2 mesh, with a net moment of 6 μB before it. The settings with the hole are below, and then the last cycles without it and with it.

```
ENCUT = 450
LREAL = Auto
NBANDS = 418
ISMEAR = 0
SIGMA = 0.1
ISPIN = 2
NELECT = 745.0
METAGGA = R2SCAN
ICORELEVEL = 2
CLNT = 5
CLN = 4
CLL = 3
CLZ = 1

       N       E                     dE             d eps       ncg     rms          rms(c)
DAV:  20    -0.164629067704E+04    0.16010E-03   -0.74716E-04 43260   0.224E-01    0.977E-02
DAV:  21    -0.164629066958E+04    0.74530E-05   -0.77637E-04 46485   0.122E-01
   1 F= -.16462907E+04 E0= -.16462488E+04  d E =-.837022E-01  mag=     5.6964
the core state eigenenergies are
  81-  1s -80954.8897  2s -14320.9454  2p -12387.7616  3s  -3394.8380  3p  -2832.5399
       3d  -2233.7905  4s   -743.2748  4p   -557.8443  4d   -334.9526  4f    -87.1934

       N       E                     dE             d eps       ncg     rms          rms(c)
DAV:  22    -0.201110334107E+04    0.76735E-03   -0.17105E-03 50250   0.394E-01    0.101E-01
DAV:  23    -0.201110339736E+04   -0.56297E-04   -0.67953E-04 44505   0.935E-02
   1 F= -.20111034E+04 E0= -.20110481E+04  d E =-.110583E+00  mag=     5.4505
```

VASP's list of core levels for the supercell without the hole has it at -87.1934 eV, and that run has its Fermi level at 5.6555 eV. So the hole adds (-2011.048) − (-1646.249) + (-87.193) − (5.656) = -457.648 eV to the level's depth.

| Site | Depth (eV) | Hole taken from | What it adds (eV) | Sum (eV) |
| --- | --- | --- | --- | --- |
| O1 | 518.767 | O1 | -646.618 | -127.851 |
| O2 | 518.819 | O4 | -646.659 | -127.840 |
| O3 | 518.759 | O1 | -646.618 | -127.859 |
| O4 | 518.834 | O4 | -646.659 | -127.825 |
| Na1 | 1046.106 | Na1 | -1229.135 | -183.030 |
| Na2 | 1046.382 | Na2 | -1229.068 | -182.686 |
| Cu1 | 936.630 | Cu1 | -1568.316 | -631.686 |
| Cu2 | 937.376 | Cu2 | -1568.597 | -631.222 |
| Ag1 | 371.405 | Ag1 | -794.677 | -423.272 |
| Ag2 | 371.432 | Ag2 | -794.599 | -423.167 |
| Au1 | 92.794 | Au2 | -457.648 | -364.854 |
| Au2 | 92.781 | Au2 | -457.648 | -364.867 |

### NaCuAgAuO2, polymorph F1, ordering F1-19

Within 0.02 Å its space group is P1, and its cell of 48 atoms has these vectors in Å, which fix x, y and z: a₁ = (5.6248, 0.0000, 0.0015); a₂ = (-2.7933, 5.9760, -0.0152); a₃ = (-0.0049, -0.2195, 18.8453). Each atom's number in VASP's tables for this cell (a supercell has its own), its site and its fractional coordinates are:

```
  1 O1    0.35101 0.94190 0.28059
  2 O2    0.67318 0.08538 0.44808
  3 O3    0.29077 0.81945 0.58375
  4 O4    0.70148 0.14249 0.71736
  5 O5    0.06222 0.36596 0.29230
  6 O6    0.97443 0.68609 0.42681
  7 O7    0.09178 0.42056 0.56198
  8 O8    0.91301 0.56636 0.72894
  9 O9    0.85070 0.94164 0.28074
 10 O10   0.17308 0.08517 0.44858
 11 O11   0.79014 0.81946 0.58388
 12 O12   0.20392 0.14293 0.71519
 13 O13   0.56251 0.36610 0.29215
 14 O14   0.47448 0.68614 0.42667
 15 O15   0.59200 0.42053 0.56204
 16 O16   0.41467 0.56572 0.72919
 17 Na1   0.95931 0.65960 0.30689
 18 Na2   0.30525 0.84801 0.70394
 19 Na3   0.07241 0.38273 0.43524
 20 Na4   0.69262 0.12259 0.57450
 21 Na5   0.45914 0.65946 0.30674
 22 Na6   0.19276 0.12296 0.57610
 23 Na7   0.80555 0.84948 0.70412
 24 Na8   0.57213 0.38273 0.43529
 25 Cu1   0.32391 0.88601 0.43806
 26 Cu2   0.05862 0.35482 0.72158
 27 Cu3   0.70639 0.15339 0.28790
 28 Cu4   0.94108 0.61983 0.57253
 29 Cu5   0.82398 0.88603 0.43804
 30 Cu6   0.20635 0.15337 0.28793
 31 Cu7   0.44095 0.61952 0.57249
 32 Cu8   0.55845 0.35498 0.72114
 33 Ag1   0.32013 0.87900 0.16503
 34 Ag2   0.94064 0.62143 0.84502
 35 Ag3   0.07535 0.39126 0.16981
 36 Ag4   0.06730 0.37304 0.94956
 37 Ag5   0.19174 0.11740 0.83928
 38 Ag6   0.82264 0.88315 0.16490
 39 Ag7   0.44339 0.62724 0.84497
 40 Ag8   0.57562 0.39203 0.16993
 41 Au1   0.69123 0.11524 0.84186
 42 Au2   0.31801 0.87734 0.94934
 43 Au3   0.69824 0.13549 0.06158
 44 Au4   0.94509 0.62948 0.06017
 45 Au5   0.82049 0.87741 0.94936
 46 Au6   0.19829 0.13589 0.06075
 47 Au7   0.56588 0.37318 0.94924
 48 Au8   0.44418 0.62788 0.06046
```

| Site | Atoms in the cell | Neighbours (within 1.2 times either atom's nearest, as they are or scaled by covalent radii, with no atom but hydrogen between; a cation among anions lists only those) |
| --- | --- | --- |
| O1 | 1 | 2 Cu at 1.89 Å; 1 Ag at 2.20 Å; 2 Na at 2.25–2.26 Å |
| O2 | 1 | 2 Cu at 1.85 Å; 3 Na at 2.28–2.39 Å |
| O3 | 1 | 2 Cu at 1.85 Å; 3 Na at 2.27–2.31 Å |
| O4 | 1 | 2 Cu at 1.89–1.90 Å; 2 Na at 2.26–2.26 Å; 1 Au at 2.35 Å; 1 Na at 2.69 Å |
| O5 | 1 | 2 Cu at 1.89 Å; 2 Na at 2.26–2.27 Å; 1 Ag at 2.32 Å; 1 Na at 2.69 Å |
| O6 | 1 | 2 Cu at 1.85 Å; 3 Na at 2.26–2.31 Å |
| O7 | 1 | 2 Cu at 1.85 Å; 3 Na at 2.28–2.40 Å |
| O8 | 1 | 2 Cu at 1.89 Å; 1 Ag at 2.21 Å; 2 Na at 2.25–2.26 Å |
| O9 | 1 | 2 Cu at 1.89 Å; 1 Ag at 2.21 Å; 2 Na at 2.25–2.26 Å |
| O10 | 1 | 2 Cu at 1.85 Å; 3 Na at 2.28–2.41 Å |
| O11 | 1 | 2 Cu at 1.85 Å; 3 Na at 2.27–2.31 Å |
| O12 | 1 | 2 Cu at 1.89–1.90 Å; 2 Na at 2.25–2.26 Å; 1 Ag at 2.35 Å; 1 Na at 2.62 Å |
| O13 | 1 | 2 Cu at 1.89 Å; 2 Na at 2.26–2.27 Å; 1 Ag at 2.31 Å; 1 Na at 2.70 Å |
| O14 | 1 | 2 Cu at 1.85 Å; 3 Na at 2.26–2.31 Å |
| O15 | 1 | 2 Cu at 1.85 Å; 3 Na at 2.28–2.40 Å |
| O16 | 1 | 2 Cu at 1.89–1.90 Å; 1 Ag at 2.21 Å; 2 Na at 2.25–2.26 Å |
| Na1 | 1 | 5 O at 2.25–2.27 Å |
| Na2 | 1 | 5 O at 2.25–2.27 Å |
| Na3 | 1 | 6 O at 2.28–2.69 Å |
| Na4 | 1 | 6 O at 2.28–2.69 Å |
| Na5 | 1 | 5 O at 2.25–2.27 Å |
| Na6 | 1 | 6 O at 2.28–2.62 Å |
| Na7 | 1 | 5 O at 2.25–2.27 Å |
| Na8 | 1 | 6 O at 2.28–2.70 Å |
| Cu1 | 1 | 4 O at 1.85–1.86 Å |
| Cu2 | 1 | 4 O at 1.90 Å |
| Cu3 | 1 | 4 O at 1.89 Å |
| Cu4 | 1 | 4 O at 1.85–1.86 Å |
| Cu5 | 1 | 4 O at 1.85–1.86 Å |
| Cu6 | 1 | 4 O at 1.89–1.90 Å |
| Cu7 | 1 | 4 O at 1.85–1.86 Å |
| Cu8 | 1 | 4 O at 1.89–1.89 Å |
| Ag1 | 1 | 1 O at 2.20 Å |
| Ag2 | 1 | 1 O at 2.21 Å |
| Ag3 | 1 | 1 O at 2.32 Å |
| Ag4 | 1 | 9 Au at 2.80–3.01 Å; 3 Ag at 2.85–2.93 Å |
| Ag5 | 1 | 1 O at 2.35 Å |
| Ag6 | 1 | 1 O at 2.21 Å |
| Ag7 | 1 | 1 O at 2.21 Å |
| Ag8 | 1 | 1 O at 2.31 Å |
| Au1 | 1 | 1 O at 2.35 Å |
| Au2 | 1 | 8 Au at 2.80–2.96 Å; 4 Ag at 2.83–3.01 Å |
| Au3 | 1 | 7 Au at 2.81–3.03 Å; 5 Ag at 2.85–2.92 Å |
| Au4 | 1 | 7 Au at 2.81–3.03 Å; 5 Ag at 2.84–2.93 Å |
| Au5 | 1 | 8 Au at 2.80–3.01 Å; 4 Ag at 2.84–2.96 Å |
| Au6 | 1 | 7 Au at 2.81–3.03 Å; 5 Ag at 2.86–2.91 Å |
| Au7 | 1 | 5 Ag at 2.80–2.91 Å; 7 Au at 2.90–3.01 Å |
| Au8 | 1 | 7 Au at 2.81–3.03 Å; 5 Ag at 2.83–2.93 Å |

The ground state in r²SCAN, on a 7×6×2 mesh, where the Fermi level is at 5.4128 eV. Its core levels, by atom, are:

```
       N       E                     dE             d eps       ncg     rms          rms(c)
DAV:  23    -0.800943270699E+03   -0.44015E-05   -0.23921E-05 50490   0.711E-02
   1 F= -.80094327E+03 E0= -.80091659E+03  d E =-.533577E-01  mag=     2.7063

the core state eigenenergies are
   1-  1s   -513.3663
   2-  1s   -513.4363
   3-  1s   -513.4175
   4-  1s   -513.5113
   5-  1s   -513.3633
   6-  1s   -513.4235
   7-  1s   -513.4323
   8-  1s   -513.3409
   9-  1s   -513.3639
  10-  1s   -513.4384
  11-  1s   -513.4171
  12-  1s   -513.2968
  13-  1s   -513.3679
  14-  1s   -513.4216
  15-  1s   -513.4328
  16-  1s   -513.3663
  17-  1s  -1040.6819  2s    -49.9955
  18-  1s  -1040.6686  2s    -49.9819
  19-  1s  -1040.9780  2s    -50.2219
  20-  1s  -1040.9828  2s    -50.2270
  21-  1s  -1040.6792  2s    -49.9931
  22-  1s  -1040.9465  2s    -50.1901
  23-  1s  -1040.6697  2s    -49.9828
  24-  1s  -1040.9806  2s    -50.2244
  25-  1s  -8905.6643  2s  -1076.3700  2p   -931.9858
  26-  1s  -8904.9502  2s  -1075.5538  2p   -931.1772
  27-  1s  -8905.0155  2s  -1075.6284  2p   -931.2512
  28-  1s  -8905.6560  2s  -1076.3615  2p   -931.9773
  29-  1s  -8905.6651  2s  -1076.3709  2p   -931.9867
  30-  1s  -8905.0016  2s  -1075.6124  2p   -931.2353
  31-  1s  -8905.6668  2s  -1076.3740  2p   -931.9897
  32-  1s  -8905.0659  2s  -1075.6869  2p   -931.3091
  33-  1s -25426.6657  2s  -3760.1489  2p  -3377.8162  3s   -692.8740  3p   -566.0424
       3d   -365.9849
  34-  1s -25426.6560  2s  -3760.1379  2p  -3377.8054  3s   -692.8622  3p   -566.0306
       3d   -365.9731
  35-  1s -25426.7030  2s  -3760.1736  2p  -3377.8418  3s   -692.8945  3p   -566.0629
       3d   -366.0052
  36-  1s -25426.9673  2s  -3760.4551  2p  -3378.1225  3s   -693.1727  3p   -566.3411
       3d   -366.2847
  37-  1s -25426.6518  2s  -3760.1196  2p  -3377.7879  3s   -692.8403  3p   -566.0087
       3d   -365.9509
  38-  1s -25426.6641  2s  -3760.1473  2p  -3377.8147  3s   -692.8726  3p   -566.0410
       3d   -365.9835
  39-  1s -25426.6588  2s  -3760.1415  2p  -3377.8089  3s   -692.8663  3p   -566.0347
       3d   -365.9772
  40-  1s -25426.6988  2s  -3760.1682  2p  -3377.8364  3s   -692.8891  3p   -566.0574
       3d   -365.9997
  41-  1s -80954.7149  2s -14320.7586  2p -12387.5749  3s  -3394.6565  3p  -2832.3585
       3d  -2233.6075  4s   -743.1028  4p   -557.6728  4d   -334.7815  4f    -87.0242
  42-  1s -80955.0447  2s -14321.0998  2p -12387.9159  3s  -3394.9960  3p  -2832.6980
       3d  -2233.9480  4s   -743.4383  4p   -558.0083  4d   -335.1171  4f    -87.3592
  43-  1s -80955.0503  2s -14321.1043  2p -12387.9206  3s  -3394.9986  3p  -2832.7006
       3d  -2233.9508  4s   -743.4386  4p   -558.0083  4d   -335.1170  4f    -87.3586
  44-  1s -80955.0677  2s -14321.1238  2p -12387.9399  3s  -3395.0188  3p  -2832.7207
       3d  -2233.9710  4s   -743.4592  4p   -558.0291  4d   -335.1378  4f    -87.3796
  45-  1s -80955.0458  2s -14321.1005  2p -12387.9166  3s  -3394.9969  3p  -2832.6989
       3d  -2233.9489  4s   -743.4395  4p   -558.0095  4d   -335.1183  4f    -87.3605
  46-  1s -80955.0626  2s -14321.1176  2p -12387.9339  3s  -3395.0120  3p  -2832.7139
       3d  -2233.9642  4s   -743.4519  4p   -558.0217  4d   -335.1303  4f    -87.3720
  47-  1s -80955.0173  2s -14321.0703  2p -12387.8865  3s  -3394.9656  3p  -2832.6675
       3d  -2233.9175  4s   -743.4070  4p   -557.9769  4d   -335.0856  4f    -87.3275
  48-  1s -80955.0700  2s -14321.1261  2p -12387.9422  3s  -3395.0209  3p  -2832.7229
       3d  -2233.9731  4s   -743.4612  4p   -558.0310  4d   -335.1397  4f    -87.3815
```

The ground state in LAK, on a 7×6×2 mesh, where the Fermi level is at 5.7610 eV. Its core levels, by atom, are:

```
       N       E                     dE             d eps       ncg     rms          rms(c)
DAV:  24     0.655595308834E+03   -0.16691E-05   -0.10625E-05 42540   0.290E-02
   1 F= 0.65559531E+03 E0= 0.65561941E+03  d E =-.481980E-01  mag=     2.8343

the core state eigenenergies are
   1-  1s   -513.5609
   2-  1s   -513.8065
   3-  1s   -513.7908
   4-  1s   -513.7153
   5-  1s   -513.5740
   6-  1s   -513.7980
   7-  1s   -513.8022
   8-  1s   -513.5391
   9-  1s   -513.5598
  10-  1s   -513.8087
  11-  1s   -513.7906
  12-  1s   -513.5069
  13-  1s   -513.5780
  14-  1s   -513.7962
  15-  1s   -513.8027
  16-  1s   -513.5618
  17-  1s  -1042.1705  2s    -51.4368
  18-  1s  -1042.1583  2s    -51.4250
  19-  1s  -1042.4671  2s    -51.6701
  20-  1s  -1042.4712  2s    -51.6745
  21-  1s  -1042.1676  2s    -51.4342
  22-  1s  -1042.4338  2s    -51.6362
  23-  1s  -1042.1588  2s    -51.4254
  24-  1s  -1042.4697  2s    -51.6726
  25-  1s  -8917.1831  2s  -1081.7884  2p   -938.1376
  26-  1s  -8916.2814  2s  -1080.7942  2p   -937.1467
  27-  1s  -8916.3562  2s  -1080.8769  2p   -937.2292
  28-  1s  -8917.1753  2s  -1081.7803  2p   -938.1295
  29-  1s  -8917.1838  2s  -1081.7892  2p   -938.1384
  30-  1s  -8916.3401  2s  -1080.8591  2p   -937.2114
  31-  1s  -8917.1844  2s  -1081.7909  2p   -938.1400
  32-  1s  -8916.4063  2s  -1080.9338  2p   -937.2859
  33-  1s -25447.7413  2s  -3771.5950  2p  -3390.3174  3s   -697.3377  3p   -570.5198
       3d   -370.7139
  34-  1s -25447.7324  2s  -3771.5849  2p  -3390.3074  3s   -697.3269  3p   -570.5090
       3d   -370.7031
  35-  1s -25447.8004  2s  -3771.6423  2p  -3390.3655  3s   -697.3792  3p   -570.5612
       3d   -370.7555
  36-  1s -25448.0562  2s  -3771.9140  2p  -3390.6366  3s   -697.6529  3p   -570.8350
       3d   -371.0296
  37-  1s -25447.7382  2s  -3771.5770  2p  -3390.3001  3s   -697.3141  3p   -570.4961
       3d   -370.6902
  38-  1s -25447.7405  2s  -3771.5942  2p  -3390.3166  3s   -697.3372  3p   -570.5192
       3d   -370.7133
  39-  1s -25447.7329  2s  -3771.5861  2p  -3390.3086  3s   -697.3288  3p   -570.5108
       3d   -370.7049
  40-  1s -25447.7974  2s  -3771.6381  2p  -3390.3613  3s   -697.3748  3p   -570.5568
       3d   -370.7510
  41-  1s -80988.5269  2s -14342.0347  2p -12410.9335  3s  -3404.0437  3p  -2842.2930
       3d  -2244.8651  4s   -747.4429  4p   -561.9547  4d   -339.1068  4f    -90.7079
  42-  1s -80988.8455  2s -14342.3645  2p -12411.2629  3s  -3404.3741  3p  -2842.6233
       3d  -2245.1959  4s   -747.7735  4p   -562.2857  4d   -339.4385  4f    -91.0398
  43-  1s -80988.8559  2s -14342.3744  2p -12411.2730  3s  -3404.3816  3p  -2842.6308
       3d  -2245.2037  4s   -747.7779  4p   -562.2900  4d   -339.4425  4f    -91.0430
  44-  1s -80988.8705  2s -14342.3908  2p -12411.2892  3s  -3404.3989  3p  -2842.6481
       3d  -2245.2210  4s   -747.7963  4p   -562.3084  4d   -339.4612  4f    -91.0619
  45-  1s -80988.8459  2s -14342.3641  2p -12411.2625  3s  -3404.3741  3p  -2842.6233
       3d  -2245.1959  4s   -747.7741  4p   -562.2863  4d   -339.4390  4f    -91.0404
  46-  1s -80988.8681  2s -14342.3875  2p -12411.2860  3s  -3404.3949  3p  -2842.6440
       3d  -2245.2170  4s   -747.7912  4p   -562.3033  4d   -339.4560  4f    -91.0565
  47-  1s -80988.8230  2s -14342.3404  2p -12411.2389  3s  -3404.3486  3p  -2842.5978
       3d  -2245.1705  4s   -747.7463  4p   -562.2584  4d   -339.4110  4f    -91.0118
  48-  1s -80988.8738  2s -14342.3941  2p -12411.2925  3s  -3404.4020  3p  -2842.6512
       3d  -2245.2242  4s   -747.7991  4p   -562.3113  4d   -339.4640  4f    -91.0647
```

A level's depth is the Fermi level less its own energy:

| Site | Shell | Depth in r²SCAN (eV) | Depth in LAK (eV) |
| --- | --- | --- | --- |
| O1 | 1s | 518.779 | 519.322 |
| O2 | 1s | 518.849 | 519.568 |
| O3 | 1s | 518.830 | 519.552 |
| O4 | 1s | 518.924 | 519.476 |
| O5 | 1s | 518.776 | 519.335 |
| O6 | 1s | 518.836 | 519.559 |
| O7 | 1s | 518.845 | 519.563 |
| O8 | 1s | 518.754 | 519.300 |
| O9 | 1s | 518.777 | 519.321 |
| O10 | 1s | 518.851 | 519.570 |
| O11 | 1s | 518.830 | 519.552 |
| O12 | 1s | 518.710 | 519.268 |
| O13 | 1s | 518.781 | 519.339 |
| O14 | 1s | 518.834 | 519.557 |
| O15 | 1s | 518.846 | 519.564 |
| O16 | 1s | 518.779 | 519.323 |
| Na1 | 1s | 1046.095 | 1047.932 |
| Na2 | 1s | 1046.081 | 1047.919 |
| Na3 | 1s | 1046.391 | 1048.228 |
| Na4 | 1s | 1046.396 | 1048.232 |
| Na5 | 1s | 1046.092 | 1047.929 |
| Na6 | 1s | 1046.359 | 1048.195 |
| Na7 | 1s | 1046.082 | 1047.920 |
| Na8 | 1s | 1046.393 | 1048.231 |
| Cu1 | 2p | 937.399 | 943.899 |
| Cu2 | 2p | 936.590 | 942.908 |
| Cu3 | 2p | 936.664 | 942.990 |
| Cu4 | 2p | 937.390 | 943.891 |
| Cu5 | 2p | 937.399 | 943.899 |
| Cu6 | 2p | 936.648 | 942.972 |
| Cu7 | 2p | 937.402 | 943.901 |
| Cu8 | 2p | 936.722 | 943.047 |
| Ag1 | 3d | 371.398 | 376.475 |
| Ag2 | 3d | 371.386 | 376.464 |
| Ag3 | 3d | 371.418 | 376.517 |
| Ag4 | 3d | 371.697 | 376.791 |
| Ag5 | 3d | 371.364 | 376.451 |
| Ag6 | 3d | 371.396 | 376.474 |
| Ag7 | 3d | 371.390 | 376.466 |
| Ag8 | 3d | 371.412 | 376.512 |
| Au1 | 4f | 92.437 | 96.469 |
| Au2 | 4f | 92.772 | 96.801 |
| Au3 | 4f | 92.771 | 96.804 |
| Au4 | 4f | 92.792 | 96.823 |
| Au5 | 4f | 92.773 | 96.801 |
| Au6 | 4f | 92.785 | 96.818 |
| Au7 | 4f | 92.740 | 96.773 |
| Au8 | 4f | 92.794 | 96.826 |

Its holes are made in a supercell of 144 atoms, in which a hole's images lie at least 10.3 Å away. It has no gap, so the electron stays in the cell, at the Fermi level.

A hole in O3's 1s shell, on a 4×4×2 mesh, with a net moment of 8 μB before it. The settings with the hole are below, and then the last cycles without it and with it.

```
ENCUT = 450
LREAL = Auto
NBANDS = 621
ISMEAR = 0
SIGMA = 0.1
ISPIN = 2
METAGGA = R2SCAN
ICORELEVEL = 2
CLNT = 1
CLN = 1
CLL = 0
CLZ = 1
NELECT = 1105.0

       N       E                     dE             d eps       ncg     rms          rms(c)
DAV:  20    -0.247008636602E+04    0.20178E-03   -0.32046E-03 75540   0.220E-01    0.117E-01
DAV:  21    -0.247008635801E+04    0.80091E-05   -0.65034E-04 54960   0.113E-01
   1 F= -.24700864E+04 E0= -.24700154E+04  d E =-.141825E+00  mag=     8.2490
the core state eigenenergies are
   1-  1s   -513.2955

       N       E                     dE             d eps       ncg     rms          rms(c)
DAV:  22    -0.259777475204E+04    0.17600E-04   -0.18483E-03 65235   0.183E-01    0.120E-01
DAV:  23    -0.259777482266E+04   -0.70624E-04   -0.11405E-03 52395   0.158E-01
   1 F= -.25977748E+04 E0= -.25976895E+04  d E =-.170588E+00  mag=     8.2839
```

VASP's list of core levels for the supercell without the hole has it at -513.2955 eV, and that run has its Fermi level at 5.6216 eV. So the hole adds (-2597.690) − (-2470.015) + (-513.295) − (5.622) = -646.591 eV to the level's depth.

A hole in O4's 1s shell, on a 4×4×2 mesh, with a net moment of 8 μB before it. The settings with the hole are below, and then the last cycles without it and with it.

```
ENCUT = 450
LREAL = Auto
NBANDS = 621
ISMEAR = 0
SIGMA = 0.1
ISPIN = 2
METAGGA = R2SCAN
ICORELEVEL = 2
CLNT = 1
CLN = 1
CLL = 0
CLZ = 1
NELECT = 1105.0

       N       E                     dE             d eps       ncg     rms          rms(c)
DAV:  20    -0.247008550117E+04    0.10155E-03   -0.39416E-03 76020   0.199E-01    0.116E-01
DAV:  21    -0.247008550417E+04   -0.30023E-05   -0.55603E-04 43350   0.127E-01
   1 F= -.24700855E+04 E0= -.24700145E+04  d E =-.142028E+00  mag=     8.2533
the core state eigenenergies are
   1-  1s   -513.4537

       N       E                     dE             d eps       ncg     rms          rms(c)
DAV:  15    -0.259779562595E+04   -0.15695E-03   -0.16004E-03 65655   0.200E-01    0.118E-01
DAV:  16    -0.259779570460E+04   -0.78647E-04   -0.24630E-04 33000   0.129E-01
   1 F= -.25977957E+04 E0= -.25977271E+04  d E =-.137162E+00  mag=     8.8477
```

VASP's list of core levels for the supercell without the hole has it at -513.4537 eV, and that run has its Fermi level at 5.6213 eV. So the hole adds (-2597.727) − (-2470.014) + (-513.454) − (5.621) = -646.788 eV to the level's depth.

A hole in Na1's 1s shell, on a 4×4×2 mesh, with a net moment of 8 μB before it. The settings with the hole are below, and then the last cycles without it and with it.

```
ENCUT = 450
LREAL = Auto
NBANDS = 624
ISMEAR = 0
SIGMA = 0.1
ISPIN = 2
NELECT = 1111.0
METAGGA = R2SCAN
ICORELEVEL = 2
CLNT = 2
CLN = 1
CLL = 0
CLZ = 1

       N       E                     dE             d eps       ncg     rms          rms(c)
DAV:  20    -0.246996836586E+04    0.17012E-03   -0.30761E-03 75255   0.223E-01    0.123E-01
DAV:  21    -0.246996833634E+04    0.29521E-04   -0.61719E-04 49230   0.115E-01
   1 F= -.24699683E+04 E0= -.24698974E+04  d E =-.141972E+00  mag=     8.2489
the core state eigenenergies are
  49-  1s  -1040.4513  2s    -49.7624

       N       E                     dE             d eps       ncg     rms          rms(c)
DAV:  17    -0.265305158789E+04   -0.20530E-03   -0.42598E-04 38730   0.116E-01    0.591E-02
DAV:  18    -0.265305163283E+04   -0.44948E-04   -0.33757E-04 38295   0.707E-02
   1 F= -.26530516E+04 E0= -.26529807E+04  d E =-.141825E+00  mag=     8.0864
```

VASP's list of core levels for the supercell without the hole has it at -1040.4513 eV, and that run has its Fermi level at 5.6102 eV. So the hole adds (-2652.981) − (-2469.897) + (-1040.451) − (5.610) = -1229.145 eV to the level's depth.

A hole in Na6's 1s shell, on a 4×4×2 mesh, with a net moment of 8 μB before it. The settings with the hole are below, and then the last cycles without it and with it.

```
ENCUT = 450
LREAL = Auto
NBANDS = 624
ISMEAR = 0
SIGMA = 0.1
ISPIN = 2
NELECT = 1111.0
METAGGA = R2SCAN
ICORELEVEL = 2
CLNT = 2
CLN = 1
CLL = 0
CLZ = 1

       N       E                     dE             d eps       ncg     rms          rms(c)
DAV:  20    -0.246999331324E+04    0.20902E-03   -0.32625E-03 75705   0.227E-01    0.122E-01
DAV:  21    -0.246999329527E+04    0.17971E-04   -0.68546E-04 50550   0.119E-01
   1 F= -.24699933E+04 E0= -.24699224E+04  d E =-.141843E+00  mag=     8.2503
the core state eigenenergies are
  49-  1s  -1040.6746  2s    -49.9113

       N       E                     dE             d eps       ncg     rms          rms(c)
DAV:  14    -0.265276839625E+04   -0.52192E-03   -0.32422E-03 77985   0.302E-01    0.190E-01
DAV:  15    -0.265276846879E+04   -0.72547E-04   -0.10614E-03 60060   0.146E-01
   1 F= -.26527685E+04 E0= -.26526879E+04  d E =-.161137E+00  mag=     8.2763
```

VASP's list of core levels for the supercell without the hole has it at -1040.6746 eV, and that run has its Fermi level at 5.6105 eV. So the hole adds (-2652.688) − (-2469.922) + (-1040.675) − (5.610) = -1229.051 eV to the level's depth.

A hole in Cu4's 2p shell, on a 4×4×2 mesh, with a net moment of 8 μB before it. The settings with the hole are below, and then the last cycles without it and with it.

```
ENCUT = 450
LREAL = Auto
NBANDS = 625
ISMEAR = 0
SIGMA = 0.1
ISPIN = 2
NELECT = 1113.0
METAGGA = R2SCAN
ICORELEVEL = 2
CLNT = 3
CLN = 2
CLL = 1
CLZ = 1

       N       E                     dE             d eps       ncg     rms          rms(c)
DAV:  21    -0.247019189450E+04    0.15311E-04   -0.20566E-03 86370   0.191E-01    0.975E-02
DAV:  22    -0.247019187519E+04    0.19317E-04   -0.24453E-04 29730   0.113E-01
   1 F= -.24701919E+04 E0= -.24701211E+04  d E =-.141626E+00  mag=     8.2603
the core state eigenenergies are
  73-  1s  -8905.8019  2s  -1076.3513  2p   -931.9878

       N       E                     dE             d eps       ncg     rms          rms(c)
DAV:  15    -0.310122670023E+04   -0.16957E-03   -0.59941E-03 93405   0.378E-01    0.211E-01
DAV:  16    -0.310122665330E+04    0.46930E-04   -0.12466E-03 66330   0.243E-01
   1 F= -.31012267E+04 E0= -.31011618E+04  d E =-.129790E+00  mag=     8.1567
```

VASP's list of core levels for the supercell without the hole has it at -931.9878 eV, and that run has its Fermi level at 5.6169 eV. So the hole adds (-3101.162) − (-2470.121) + (-931.988) − (5.617) = -1568.645 eV to the level's depth.

A hole in Cu8's 2p shell, on a 4×4×2 mesh, with a net moment of 8 μB before it. The settings with the hole are below, and then the last cycles without it and with it.

```
ENCUT = 450
LREAL = Auto
NBANDS = 625
ISMEAR = 0
SIGMA = 0.1
ISPIN = 2
NELECT = 1113.0
METAGGA = R2SCAN
ICORELEVEL = 2
CLNT = 3
CLN = 2
CLL = 1
CLZ = 1

       N       E                     dE             d eps       ncg     rms          rms(c)
DAV:  21    -0.247016574465E+04   -0.20707E-04   -0.25736E-03 86565   0.159E-01    0.105E-01
DAV:  22    -0.247016575789E+04   -0.13243E-04   -0.18469E-04 28140   0.114E-01
   1 F= -.24701658E+04 E0= -.24700947E+04  d E =-.142047E+00  mag=     8.2452
the core state eigenenergies are
  73-  1s  -8905.2605  2s  -1075.7260  2p   -931.3688

       N       E                     dE             d eps       ncg     rms          rms(c)
DAV:  15    -0.310151582895E+04    0.12472E-03   -0.15079E-03 69270   0.289E-01    0.105E-01
DAV:  16    -0.310151573426E+04    0.94686E-04   -0.46257E-04 40965   0.271E-01
   1 F= -.31015157E+04 E0= -.31014449E+04  d E =-.141675E+00  mag=     7.2394
```

VASP's list of core levels for the supercell without the hole has it at -931.3688 eV, and that run has its Fermi level at 5.6166 eV. So the hole adds (-3101.445) − (-2470.095) + (-931.369) − (5.617) = -1568.336 eV to the level's depth.

A hole in Ag4's 3d shell, on a 4×4×2 mesh, with a net moment of 8 μB before it. The settings with the hole are below, and then the last cycles without it and with it.

```
ENCUT = 450
LREAL = Auto
NBANDS = 625
ISMEAR = 0
SIGMA = 0.1
ISPIN = 2
NELECT = 1113.0
METAGGA = R2SCAN
ICORELEVEL = 2
CLNT = 4
CLN = 3
CLL = 2
CLZ = 1

       N       E                     dE             d eps       ncg     rms          rms(c)
DAV:  21    -0.246796825218E+04   -0.75601E-04   -0.14776E-03 72930   0.185E-01    0.115E-01
DAV:  22    -0.246796819550E+04    0.56677E-04   -0.39022E-04 31320   0.103E-01
   1 F= -.24679682E+04 E0= -.24678972E+04  d E =-.141987E+00  mag=     8.2406
the core state eigenenergies are
  97-  1s -25426.5914  2s  -3760.1133  2p  -3377.7756  3s   -692.8916  3p   -566.0600
       3d   -365.9988

       N       E                     dE             d eps       ncg     rms          rms(c)
DAV:  12    -0.289109689326E+04    0.29077E-03   -0.46286E-03 78345   0.298E-01    0.192E-01
DAV:  13    -0.289109689310E+04    0.16292E-06   -0.12707E-03 61440   0.222E-01
   1 F= -.28910969E+04 E0= -.28910283E+04  d E =-.137194E+00  mag=     8.3087
```

VASP's list of core levels for the supercell without the hole has it at -365.9988 eV, and that run has its Fermi level at 5.6046 eV. So the hole adds (-2891.028) − (-2467.897) + (-365.999) − (5.605) = -794.735 eV to the level's depth.

A hole in Ag6's 3d shell, on a 4×4×2 mesh, with a net moment of 8 μB before it. The settings with the hole are below, and then the last cycles without it and with it.

```
ENCUT = 450
LREAL = Auto
NBANDS = 625
ISMEAR = 0
SIGMA = 0.1
ISPIN = 2
NELECT = 1113.0
METAGGA = R2SCAN
ICORELEVEL = 2
CLNT = 4
CLN = 3
CLL = 2
CLZ = 1

       N       E                     dE             d eps       ncg     rms          rms(c)
DAV:  21    -0.246797415273E+04   -0.64283E-04   -0.34200E-03 84465   0.248E-01    0.165E-01
DAV:  22    -0.246797425055E+04   -0.97819E-04   -0.56363E-04 41910   0.158E-01
   1 F= -.24679743E+04 E0= -.24679034E+04  d E =-.141677E+00  mag=     8.2614
the core state eigenenergies are
  97-  1s -25426.2925  2s  -3759.8097  2p  -3377.4720  3s   -692.5944  3p   -565.7628
       3d   -365.7007

       N       E                     dE             d eps       ncg     rms          rms(c)
DAV:  15    -0.289135258035E+04   -0.72503E-04   -0.33970E-03 73620   0.144E-01    0.104E-01
DAV:  16    -0.289135260564E+04   -0.25290E-04   -0.21127E-04 30375   0.123E-01
   1 F= -.28913526E+04 E0= -.28912858E+04  d E =-.133663E+00  mag=     8.4173
```

VASP's list of core levels for the supercell without the hole has it at -365.7007 eV, and that run has its Fermi level at 5.6049 eV. So the hole adds (-2891.286) − (-2467.903) + (-365.701) − (5.605) = -794.688 eV to the level's depth.

A hole in Au1's 4f shell, on a 4×4×2 mesh, with a net moment of 8 μB before it. The settings with the hole are below, and then the last cycles without it and with it.

```
ENCUT = 450
LREAL = Auto
NBANDS = 625
ISMEAR = 0
SIGMA = 0.1
ISPIN = 2
NELECT = 1113.0
METAGGA = R2SCAN
ICORELEVEL = 2
CLNT = 5
CLN = 4
CLL = 3
CLZ = 1

       N       E                     dE             d eps       ncg     rms          rms(c)
DAV:  20    -0.246938355537E+04   -0.32368E-03   -0.49452E-03 86535   0.335E-01    0.171E-01
DAV:  21    -0.246938354197E+04    0.13397E-04   -0.13472E-03 57300   0.244E-01
   1 F= -.24693835E+04 E0= -.24693125E+04  d E =-.142098E+00  mag=     8.2581
the core state eigenenergies are
 121-  1s -80954.5365  2s -14320.5814  2p -12387.3978  3s  -3394.4770  3p  -2832.1790
       3d  -2233.4284  4s   -742.9193  4p   -557.4890  4d   -334.5972  4f    -86.8390

       N       E                     dE             d eps       ncg     rms          rms(c)
DAV:  28    -0.283452963589E+04    0.14640E-03   -0.60118E-04 41325   0.187E-01    0.966E-02
DAV:  29    -0.283452961800E+04    0.17893E-04   -0.66126E-04 44820   0.901E-02
   1 F= -.28345296E+04 E0= -.28344632E+04  d E =-.132925E+00  mag=     8.4032
```

VASP's list of core levels for the supercell without the hole has it at -86.8390 eV, and that run has its Fermi level at 5.6098 eV. So the hole adds (-2834.463) − (-2469.312) + (-86.839) − (5.610) = -457.599 eV to the level's depth.

A hole in Au5's 4f shell, on a 4×4×2 mesh, with a net moment of 8 μB before it. The settings with the hole are below, and then the last cycles without it and with it.

```
ENCUT = 450
LREAL = Auto
NBANDS = 625
ISMEAR = 0
SIGMA = 0.1
ISPIN = 2
NELECT = 1113.0
METAGGA = R2SCAN
ICORELEVEL = 2
CLNT = 5
CLN = 4
CLL = 3
CLZ = 1

       N       E                     dE             d eps       ncg     rms          rms(c)
DAV:  20    -0.246937661396E+04    0.18508E-03   -0.39463E-03 79065   0.307E-01    0.136E-01
DAV:  21    -0.246937647495E+04    0.13901E-03   -0.93503E-04 54795   0.180E-01
   1 F= -.24693765E+04 E0= -.24693052E+04  d E =-.142539E+00  mag=     8.2516
the core state eigenenergies are
 121-  1s -80954.8665  2s -14320.9222  2p -12387.7384  3s  -3394.8159  3p  -2832.5178
       3d  -2233.7683  4s   -743.2539  4p   -557.8234  4d   -334.9318  4f    -87.1729

       N       E                     dE             d eps       ncg     rms          rms(c)
DAV:  20    -0.283427074151E+04    0.20561E-03   -0.47215E-04 38805   0.163E-01    0.597E-02
DAV:  21    -0.283427076705E+04   -0.25539E-04   -0.78992E-04 53550   0.932E-02
   1 F= -.28342708E+04 E0= -.28342027E+04  d E =-.136133E+00  mag=     8.3526
```

VASP's list of core levels for the supercell without the hole has it at -87.1729 eV, and that run has its Fermi level at 5.6096 eV. So the hole adds (-2834.203) − (-2469.305) + (-87.173) − (5.610) = -457.680 eV to the level's depth.

| Site | Depth (eV) | Hole taken from | What it adds (eV) | Sum (eV) |
| --- | --- | --- | --- | --- |
| O1 | 518.779 | O3 | -646.591 | -127.812 |
| O2 | 518.849 | O3 | -646.591 | -127.742 |
| O3 | 518.830 | O3 | -646.591 | -127.761 |
| O4 | 518.924 | O4 | -646.788 | -127.864 |
| O5 | 518.776 | O3 | -646.591 | -127.815 |
| O6 | 518.836 | O3 | -646.591 | -127.755 |
| O7 | 518.845 | O3 | -646.591 | -127.746 |
| O8 | 518.754 | O3 | -646.591 | -127.837 |
| O9 | 518.777 | O3 | -646.591 | -127.814 |
| O10 | 518.851 | O3 | -646.591 | -127.740 |
| O11 | 518.830 | O3 | -646.591 | -127.761 |
| O12 | 518.710 | O3 | -646.591 | -127.882 |
| O13 | 518.781 | O3 | -646.591 | -127.810 |
| O14 | 518.834 | O3 | -646.591 | -127.757 |
| O15 | 518.846 | O3 | -646.591 | -127.746 |
| O16 | 518.779 | O3 | -646.591 | -127.812 |
| Na1 | 1046.095 | Na1 | -1229.145 | -183.050 |
| Na2 | 1046.081 | Na1 | -1229.145 | -183.063 |
| Na3 | 1046.391 | Na1 | -1229.145 | -182.754 |
| Na4 | 1046.396 | Na1 | -1229.145 | -182.749 |
| Na5 | 1046.092 | Na1 | -1229.145 | -183.053 |
| Na6 | 1046.359 | Na6 | -1229.051 | -182.691 |
| Na7 | 1046.082 | Na1 | -1229.145 | -183.062 |
| Na8 | 1046.393 | Na1 | -1229.145 | -182.751 |
| Cu1 | 937.399 | Cu4 | -1568.645 | -631.247 |
| Cu2 | 936.590 | Cu8 | -1568.336 | -631.746 |
| Cu3 | 936.664 | Cu8 | -1568.336 | -631.672 |
| Cu4 | 937.390 | Cu4 | -1568.645 | -631.255 |
| Cu5 | 937.399 | Cu4 | -1568.645 | -631.246 |
| Cu6 | 936.648 | Cu8 | -1568.336 | -631.687 |
| Cu7 | 937.402 | Cu4 | -1568.645 | -631.243 |
| Cu8 | 936.722 | Cu8 | -1568.336 | -631.614 |
| Ag1 | 371.398 | Ag6 | -794.688 | -423.290 |
| Ag2 | 371.386 | Ag6 | -794.688 | -423.302 |
| Ag3 | 371.418 | Ag6 | -794.688 | -423.270 |
| Ag4 | 371.697 | Ag4 | -794.735 | -423.037 |
| Ag5 | 371.364 | Ag6 | -794.688 | -423.324 |
| Ag6 | 371.396 | Ag6 | -794.688 | -423.292 |
| Ag7 | 371.390 | Ag6 | -794.688 | -423.298 |
| Ag8 | 371.412 | Ag6 | -794.688 | -423.275 |
| Au1 | 92.437 | Au1 | -457.599 | -365.162 |
| Au2 | 92.772 | Au5 | -457.680 | -364.908 |
| Au3 | 92.771 | Au5 | -457.680 | -364.909 |
| Au4 | 92.792 | Au5 | -457.680 | -364.888 |
| Au5 | 92.773 | Au5 | -457.680 | -364.907 |
| Au6 | 92.785 | Au5 | -457.680 | -364.895 |
| Au7 | 92.740 | Au5 | -457.680 | -364.940 |
| Au8 | 92.794 | Au5 | -457.680 | -364.886 |

### NaCuAgAuO2, polymorph F1, ordering F1-277

It has no levels, since it stopped with an error.

### NaCuO2, a competing phase

Within 0.02 Å its space group is C2/m, and its cell of 4 atoms has these vectors in Å, which fix x, y and z: a₁ = (0.0000, -2.7280, 0.0000); a₂ = (-3.1326, 1.3640, -0.0010); a₃ = (-0.0190, 1.3640, -5.1726). Each atom's number in VASP's tables for this cell (a supercell has its own), its site and its fractional coordinates are:

```
  1 O1    0.33502 0.39642 0.27362
  2 O1    0.66498 0.60358 0.72638
  3 Na1   0.50000 0.00000 0.00000
  4 Cu1   0.00000 0.50000 0.50000
```

| Site | Atoms in the cell | Neighbours (within 1.2 times either atom's nearest, as they are or scaled by covalent radii, with no atom but hydrogen between; a cation among anions lists only those) |
| --- | --- | --- |
| O1 | 2 | 2 Cu at 1.83 Å; 3 Na at 2.33–2.36 Å |
| Na1 | 1 | 6 O at 2.33–2.36 Å |
| Cu1 | 1 | 4 O at 1.83 Å |

The ground state in r²SCAN, on a 9×7×5 mesh, where the highest filled level is at 2.6827 and the lowest empty one at 3.6646 eV. Its core levels, by atom, are:

```
       N       E                     dE             d eps       ncg     rms          rms(c)
DAV:   9    -0.311288443442E+02    0.74405E-06   -0.16702E-07  5176   0.186E-02
   1 F= -.31128844E+02 E0= -.31128844E+02  d E =-.635519E-48

the core state eigenenergies are
   1-  1s   -515.2062
   2-  1s   -515.2062
   3-  1s  -1042.5427  2s    -51.7951
   4-  1s  -8907.5929  2s  -1078.3468  2p   -933.9586
```

The ground state in LAK, on a 9×7×5 mesh, where the highest filled level is at 2.7732 and the lowest empty one at 3.9587 eV. Its core levels, by atom, are:

```
       N       E                     dE             d eps       ncg     rms          rms(c)
DAV:  10    -0.396860752741E+01    0.22148E-07   -0.19350E-07  5044   0.945E-03
   1 F= -.39686075E+01 E0= -.39686075E+01  d E =-.844504E-45

the core state eigenenergies are
   1-  1s   -515.6614
   2-  1s   -515.6614
   3-  1s  -1044.1158  2s    -53.3243
   4-  1s  -8919.1901  2s  -1083.8400  2p   -940.1860
```

A level's depth is the highest filled level less its own energy:

| Site | Shell | Depth in r²SCAN (eV) | Depth in LAK (eV) |
| --- | --- | --- | --- |
| O1 | 1s | 517.889 | 518.435 |
| Na1 | 1s | 1045.225 | 1046.889 |
| Cu1 | 2p | 936.641 | 942.959 |

Its holes are made in a supercell of 56 atoms, in which a hole's images lie at least 8.3 Å away. The electron leaves the cell, whose charge a uniform background cancels.

The charge's images are screened by the electrons' permittivity, which r²SCAN gives, for independent particles and at zero frequency, as:

```
  frequency dependent      REAL DIELECTRIC FUNCTION (independent particle, no local field effects) density-density
     E(ev)        X           Y           Z          XY          YZ          ZX
  --------------------------------------------------------------------------------------------------------------
    0.000000    3.072686    8.743238    6.154801   -0.000000   -0.000000    0.741754
```

With it, Ewald's sum for a point charge in this supercell gives 0.447 eV, which the images have taken off the hole's energy and is added back.

A hole in O1's 1s shell, on a 3×3×3 mesh. The settings with the hole are below, and then the last cycles without it and with it.

```
ENCUT = 450
LREAL = Auto
NBANDS = 177
ISMEAR = 0
SIGMA = 0.03
METAGGA = R2SCAN
ICORELEVEL = 2
CLNT = 1
CLN = 1
CLL = 0
CLZ = 1
NELECT = 336.0

       N       E                     dE             d eps       ncg     rms          rms(c)
DAV:   9    -0.435113049279E+03   -0.43916E-04   -0.80557E-04  6760   0.191E-01    0.430E-02
DAV:  10    -0.435113028912E+03    0.20367E-04   -0.10836E-04  3056   0.158E-01
   1 F= -.43511303E+03 E0= -.43511303E+03  d E =-.288603E-17
the core state eigenenergies are
   1-  1s   -515.6517

       N       E                     dE             d eps       ncg     rms          rms(c)
DAV:  15    -0.565754764399E+03   -0.93871E-04   -0.16139E-03  8064   0.252E-01    0.849E-02
DAV:  16    -0.565754747044E+03    0.17355E-04   -0.17845E-04  3600   0.111E-01
   1 F= -.56575475E+03 E0= -.56575475E+03  d E =-.575995E-07
```

VASP's list of core levels for the supercell without the hole has it at -515.6517 eV. So the hole adds (-565.755) − (-435.113) + (-515.652) + 0.447 = -645.846 eV to the level's depth.

A hole in Na1's 1s shell, on a 3×3×3 mesh. The settings with the hole are below, and then the last cycles without it and with it.

```
ENCUT = 450
LREAL = Auto
NBANDS = 180
ISMEAR = 0
SIGMA = 0.03
NELECT = 342.0
METAGGA = R2SCAN
ICORELEVEL = 2
CLNT = 2
CLN = 1
CLL = 0
CLZ = 1

       N       E                     dE             d eps       ncg     rms          rms(c)
DAV:   9    -0.435015925621E+03   -0.66510E-04   -0.15875E-03  7384   0.465E-01    0.343E-02
DAV:  10    -0.435015918595E+03    0.70261E-05   -0.20978E-04  4160   0.153E-01
   1 F= -.43501592E+03 E0= -.43501592E+03  d E =-.697198E-13
the core state eigenenergies are
  29-  1s  -1042.8597  2s    -52.1073

       N       E                     dE             d eps       ncg     rms          rms(c)
DAV:  15    -0.621275186897E+03    0.18079E-03   -0.11497E-04  3608   0.138E-01    0.213E-02
DAV:  16    -0.621275219776E+03   -0.32879E-04   -0.65283E-05  3024   0.500E-02
   1 F= -.62127522E+03 E0= -.62127522E+03  d E =-.241972E-12
```

VASP's list of core levels for the supercell without the hole has it at -1042.8597 eV. So the hole adds (-621.275) − (-435.016) + (-1042.860) + 0.447 = -1228.672 eV to the level's depth.

A hole in Cu1's 2p shell, on a 3×3×3 mesh. The hole pulls an empty level down to the valence top or below it, and the gap, which is negative if an empty level of one spin lies under a filled one of the other, goes from 0.90 to 0.01 eV. Electrons flow into that level, and the charge may spread. The settings with the hole are below, and then the last cycles without it and with it.

```
ENCUT = 450
LREAL = Auto
NBANDS = 181
ISMEAR = 0
SIGMA = 0.03
NELECT = 344.0
METAGGA = R2SCAN
ICORELEVEL = 2
CLNT = 3
CLN = 2
CLL = 1
CLZ = 1

       N       E                     dE             d eps       ncg     rms          rms(c)
DAV:   9    -0.435230257519E+03   -0.47055E-04   -0.60263E-04  7588   0.207E-01    0.243E-02
DAV:  10    -0.435230249497E+03    0.80224E-05   -0.61384E-05  3075   0.126E-01
   1 F= -.43523025E+03 E0= -.43523025E+03  d E =-.195417E-51
the core state eigenenergies are
  43-  1s  -8908.3043  2s  -1078.8984  2p   -934.5313

       N       E                     dE             d eps       ncg     rms          rms(c)
DAV:  49    -0.106795481296E+04   -0.38931E-03   -0.11369E-03  9064   0.186E-01    0.510E-01
DAV:  50    -0.106795475700E+04    0.55963E-04   -0.87258E-05  3081   0.569E-02
   1 F= -.10679548E+04 E0= -.10679476E+04  d E =-.142550E-01
```

VASP's list of core levels for the supercell without the hole has it at -934.5313 eV. So the hole adds (-1067.948) − (-435.230) + (-934.531) + 0.447 = -1566.801 eV to the level's depth.

| Site | Depth (eV) | Hole taken from | What it adds (eV) | Sum (eV) |
| --- | --- | --- | --- | --- |
| O1 | 517.889 | O1 | -645.846 | -127.957 |
| Na1 | 1045.225 | Na1 | -1228.672 | -183.446 |
| Cu1 | 936.641 | Cu1 | -1566.801 | -630.160 |

### AgAu, a competing phase

Within 0.02 Å its space group is P4/mmm, and its cell of 2 atoms has these vectors in Å, which fix x, y and z: a₁ = (2.8978, 0.0000, 0.0000); a₂ = (0.0000, 2.8978, 0.0000); a₃ = (0.0000, 0.0000, 4.0718). Each atom's number in VASP's tables for this cell (a supercell has its own), its site and its fractional coordinates are:

```
  1 Ag1   0.00000 0.00000 0.50000
  2 Au1   0.50000 0.50000 0.00000
```

| Site | Atoms in the cell | Neighbours (within 1.2 times either atom's nearest, as they are or scaled by covalent radii, with no atom but hydrogen between; a cation among anions lists only those) |
| --- | --- | --- |
| Ag1 | 1 | 8 Au at 2.89 Å; 4 Ag at 2.90 Å |
| Au1 | 1 | 8 Ag at 2.89 Å; 4 Au at 2.90 Å |

The ground state in r²SCAN, on a 11×11×8 mesh, where the Fermi level is at 8.0116 eV. Its core levels, by atom, are:

```
       N       E                     dE             d eps       ncg     rms          rms(c)
DAV:   9    -0.692975152147E+02   -0.61013E-07   -0.14445E-07  3380   0.701E-03
   1 F= -.69297515E+02 E0= -.69296307E+02  d E =-.241577E-02

the core state eigenenergies are
   1-  1s -25424.5369  2s  -3758.0290  2p  -3375.6962  3s   -690.7477  3p   -563.9162
       3d   -363.8598
   2-  1s -80952.6701  2s -14318.7282  2p -12385.5444  3s  -3392.6211  3p  -2830.3230
       3d  -2231.5737  4s   -741.0588  4p   -555.6284  4d   -332.7371  4f    -84.9784
```

The ground state in LAK, on a 11×11×8 mesh, where the Fermi level is at 8.4961 eV. Its core levels, by atom, are:

```
       N       E                     dE             d eps       ncg     rms          rms(c)
DAV:  11     0.856788934077E+02    0.10425E-06   -0.90704E-08  3268   0.669E-03
   1 F= 0.85678893E+02 E0= 0.85680122E+02  d E =-.245747E-02

the core state eigenenergies are
   1-  1s -25445.4879  2s  -3769.3500  2p  -3388.0723  3s   -695.0903  3p   -568.2724
       3d   -368.4670
   2-  1s -80986.3423  2s -14339.8658  2p -12408.7643  3s  -3401.8710  3p  -2840.1202
       3d  -2242.6936  4s   -745.2643  4p   -559.7764  4d   -336.9291  4f    -88.5288
```

A level's depth is the Fermi level less its own energy:

| Site | Shell | Depth in r²SCAN (eV) | Depth in LAK (eV) |
| --- | --- | --- | --- |
| Ag1 | 3d | 371.871 | 376.963 |
| Au1 | 4f | 92.990 | 97.025 |

Its holes are made in a supercell of 34 atoms, in which a hole's images lie at least 8.6 Å away. It has no gap, so the electron stays in the cell, at the Fermi level.

A hole in Ag1's 3d shell, on a 4×4×4 mesh. The settings with the hole are below, and then the last cycles without it and with it.

```
ENCUT = 450
LREAL = Auto
NBANDS = 207
ISMEAR = 0
SIGMA = 0.1
NELECT = 383.0
METAGGA = R2SCAN
ICORELEVEL = 2
CLNT = 1
CLN = 3
CLL = 2
CLZ = 1

       N       E                     dE             d eps       ncg     rms          rms(c)
DAV:   7    -0.122369672296E+04   -0.13319E-03   -0.18239E-03 22615   0.134E-01    0.435E-02
DAV:   8    -0.122369670438E+04    0.18576E-04   -0.40987E-05  8480   0.126E-01
   1 F= -.12236967E+04 E0= -.12236751E+04  d E =-.432887E-01
the core state eigenenergies are
   1-  1s -25423.4796  2s  -3757.0051  2p  -3374.6674  3s   -689.7817  3p   -562.9501
       3d   -362.8893

       N       E                     dE             d eps       ncg     rms          rms(c)
DAV:   9    -0.164677362528E+04    0.11671E-03   -0.73883E-04 19881   0.123E-01    0.571E-02
DAV:  10    -0.164677365067E+04   -0.25392E-04   -0.18577E-04 10770   0.632E-02
   1 F= -.16467737E+04 E0= -.16467491E+04  d E =-.490252E-01
```

VASP's list of core levels for the supercell without the hole has it at -362.8893 eV, and that run has its Fermi level at 8.8054 eV. So the hole adds (-1646.749) − (-1223.675) + (-362.889) − (8.805) = -794.769 eV to the level's depth.

A hole in Au1's 4f shell, on a 4×4×4 mesh. The settings with the hole are below, and then the last cycles without it and with it.

```
ENCUT = 450
LREAL = Auto
NBANDS = 207
ISMEAR = 0
SIGMA = 0.1
NELECT = 383.0
METAGGA = R2SCAN
ICORELEVEL = 2
CLNT = 2
CLN = 4
CLL = 3
CLZ = 1

       N       E                     dE             d eps       ncg     rms          rms(c)
DAV:   8    -0.122510551181E+04    0.44904E-04   -0.32575E-05  8662   0.100E-01    0.489E-02
DAV:   9    -0.122510549088E+04    0.20929E-04   -0.48726E-05  9181   0.834E-02
   1 F= -.12251055E+04 E0= -.12250838E+04  d E =-.432959E-01
the core state eigenenergies are
  18-  1s -80951.7821  2s -14317.8410  2p -12384.6574  3s  -3391.7314  3p  -2829.4333
       3d  -2230.6844  4s   -740.1648  4p   -554.7340  4d   -331.8423  4f    -84.0825

       N       E                     dE             d eps       ncg     rms          rms(c)
DAV:   9    -0.158986841901E+04   -0.46296E-05   -0.15435E-03 16287   0.111E-01    0.422E-01
DAV:  10    -0.158986841934E+04   -0.33665E-06   -0.24643E-04 18362   0.796E-02
   1 F= -.15898684E+04 E0= -.15898436E+04  d E =-.496270E-01
```

VASP's list of core levels for the supercell without the hole has it at -84.0825 eV, and that run has its Fermi level at 8.8212 eV. So the hole adds (-1589.844) − (-1225.084) + (-84.082) − (8.821) = -457.663 eV to the level's depth.

| Site | Depth (eV) | Hole taken from | What it adds (eV) | Sum (eV) |
| --- | --- | --- | --- | --- |
| Ag1 | 371.871 | Ag1 | -794.769 | -422.897 |
| Au1 | 92.990 | Au1 | -457.663 | -364.673 |

### Shifts

The mean of O's sums in NaCuO2, weighted by atoms, is -127.957 eV. So O1's line lies at -127.851 − (-127.957) = +0.11 eV from it. The column without the hole is the same difference of the depths alone, and the error bar is how much that changes in LAK.

| Element | Reference | Mean of its sums (eV) |
| --- | --- | --- |
| O | NaCuO2 | -127.957 |
| Na | NaCuO2 | -183.446 |
| Cu | NaCuO2 | -630.160 |
| Ag | AgAu | -422.897 |
| Au | AgAu | -364.673 |

| Line | Phase | Site | Atoms | Reference | Shift (eV) | That shell's level, without the hole (eV) | Own hole |
| --- | --- | --- | --- | --- | --- | --- | --- |
| O 1s | F1-1 | O1 | 2 | NaCuO2 | +0.11 ± 0.01 | +0.88 | yes |
| O 1s | F1-1 | O2 | 2 | NaCuO2 | +0.12 ± 0.18 | +0.93 | no |
| O 1s | F1-1 | O3 | 2 | NaCuO2 | +0.10 ± 0.03 | +0.87 | no |
| O 1s | F1-1 | O4 | 2 | NaCuO2 | +0.13 ± 0.18 | +0.95 | yes |
| O 1s | F1-19 | O1 | 1 | NaCuO2 | +0.15 ± <0.01 | +0.89 | no |
| O 1s | F1-19 | O2 | 1 | NaCuO2 | +0.22 ± 0.17 | +0.96 | no |
| O 1s | F1-19 | O3 | 1 | NaCuO2 | +0.20 ± 0.18 | +0.94 | yes |
| O 1s | F1-19 | O4 | 1 | NaCuO2 | +0.09 ± 0.01 | +1.04 | yes |
| O 1s | F1-19 | O5 | 1 | NaCuO2 | +0.14 ± 0.01 | +0.89 | no |
| O 1s | F1-19 | O6 | 1 | NaCuO2 | +0.20 ± 0.18 | +0.95 | no |
| O 1s | F1-19 | O7 | 1 | NaCuO2 | +0.21 ± 0.17 | +0.96 | no |
| O 1s | F1-19 | O8 | 1 | NaCuO2 | +0.12 ± <0.01 | +0.86 | no |
| O 1s | F1-19 | O9 | 1 | NaCuO2 | +0.14 ± <0.01 | +0.89 | no |
| O 1s | F1-19 | O10 | 1 | NaCuO2 | +0.22 ± 0.17 | +0.96 | no |
| O 1s | F1-19 | O11 | 1 | NaCuO2 | +0.20 ± 0.18 | +0.94 | no |
| O 1s | F1-19 | O12 | 1 | NaCuO2 | +0.08 ± 0.01 | +0.82 | no |
| O 1s | F1-19 | O13 | 1 | NaCuO2 | +0.15 ± 0.01 | +0.89 | no |
| O 1s | F1-19 | O14 | 1 | NaCuO2 | +0.20 ± 0.18 | +0.95 | no |
| O 1s | F1-19 | O15 | 1 | NaCuO2 | +0.21 ± 0.17 | +0.96 | no |
| O 1s | F1-19 | O16 | 1 | NaCuO2 | +0.15 ± <0.01 | +0.89 | no |
| Na 1s | F1-1 | Na1 | 2 | NaCuO2 | +0.42 ± 0.19 | +0.88 | yes |
| Na 1s | F1-1 | Na2 | 2 | NaCuO2 | +0.76 ± 0.18 | +1.16 | yes |
| Na 1s | F1-19 | Na1 | 1 | NaCuO2 | +0.40 ± 0.17 | +0.87 | yes |
| Na 1s | F1-19 | Na2 | 1 | NaCuO2 | +0.38 ± 0.17 | +0.86 | no |
| Na 1s | F1-19 | Na3 | 1 | NaCuO2 | +0.69 ± 0.17 | +1.17 | no |
| Na 1s | F1-19 | Na4 | 1 | NaCuO2 | +0.70 ± 0.17 | +1.17 | no |
| Na 1s | F1-19 | Na5 | 1 | NaCuO2 | +0.39 ± 0.17 | +0.87 | no |
| Na 1s | F1-19 | Na6 | 1 | NaCuO2 | +0.75 ± 0.17 | +1.13 | yes |
| Na 1s | F1-19 | Na7 | 1 | NaCuO2 | +0.38 ± 0.17 | +0.86 | no |
| Na 1s | F1-19 | Na8 | 1 | NaCuO2 | +0.69 ± 0.17 | +1.17 | no |
| Cu 2p | F1-1 | Cu1 | 2 | NaCuO2 | -1.53 ± 0.47 | -0.01 | yes |
| Cu 2p | F1-1 | Cu2 | 2 | NaCuO2 | -1.06 ± 0.63 | +0.73 | yes |
| Cu 2p | F1-19 | Cu1 | 1 | NaCuO2 | -1.09 ± 0.63 | +0.76 | no |
| Cu 2p | F1-19 | Cu2 | 1 | NaCuO2 | -1.59 ± 0.45 | -0.05 | no |
| Cu 2p | F1-19 | Cu3 | 1 | NaCuO2 | -1.51 ± 0.46 | +0.02 | no |
| Cu 2p | F1-19 | Cu4 | 1 | NaCuO2 | -1.10 ± 0.63 | +0.75 | yes |
| Cu 2p | F1-19 | Cu5 | 1 | NaCuO2 | -1.09 ± 0.63 | +0.76 | no |
| Cu 2p | F1-19 | Cu6 | 1 | NaCuO2 | -1.53 ± 0.45 | +0.01 | no |
| Cu 2p | F1-19 | Cu7 | 1 | NaCuO2 | -1.08 ± 0.63 | +0.76 | no |
| Cu 2p | F1-19 | Cu8 | 1 | NaCuO2 | -1.45 ± 0.45 | +0.08 | yes |
| Ag 3d | F1-1 | Ag1 | 2 | AgAu | -0.37 ± 0.02 | -0.47 | yes |
| Ag 3d | F1-1 | Ag2 | 2 | AgAu | -0.27 ± 0.01 | -0.44 | yes |
| Ag 3d | F1-19 | Ag1 | 1 | AgAu | -0.39 ± 0.01 | -0.47 | no |
| Ag 3d | F1-19 | Ag2 | 1 | AgAu | -0.40 ± 0.01 | -0.49 | no |
| Ag 3d | F1-19 | Ag3 | 1 | AgAu | -0.37 ± 0.01 | -0.45 | no |
| Ag 3d | F1-19 | Ag4 | 1 | AgAu | -0.14 ± <0.01 | -0.17 | yes |
| Ag 3d | F1-19 | Ag5 | 1 | AgAu | -0.43 ± <0.01 | -0.51 | no |
| Ag 3d | F1-19 | Ag6 | 1 | AgAu | -0.39 ± 0.01 | -0.48 | yes |
| Ag 3d | F1-19 | Ag7 | 1 | AgAu | -0.40 ± 0.02 | -0.48 | no |
| Ag 3d | F1-19 | Ag8 | 1 | AgAu | -0.38 ± 0.01 | -0.46 | no |
| Au 4f | F1-1 | Au1 | 2 | AgAu | -0.18 ± 0.01 | -0.20 | no |
| Au 4f | F1-1 | Au2 | 2 | AgAu | -0.19 ± 0.01 | -0.21 | yes |
| Au 4f | F1-19 | Au1 | 1 | AgAu | -0.49 ± <0.01 | -0.55 | yes |
| Au 4f | F1-19 | Au2 | 1 | AgAu | -0.23 ± 0.01 | -0.22 | no |
| Au 4f | F1-19 | Au3 | 1 | AgAu | -0.24 ± <0.01 | -0.22 | no |
| Au 4f | F1-19 | Au4 | 1 | AgAu | -0.21 ± <0.01 | -0.20 | no |
| Au 4f | F1-19 | Au5 | 1 | AgAu | -0.23 ± 0.01 | -0.22 | yes |
| Au 4f | F1-19 | Au6 | 1 | AgAu | -0.22 ± <0.01 | -0.21 | no |
| Au 4f | F1-19 | Au7 | 1 | AgAu | -0.27 ± <0.01 | -0.25 | no |
| Au 4f | F1-19 | Au8 | 1 | AgAu | -0.21 ± <0.01 | -0.20 | no |

Where a hole closes the gap in one of two crystals that are compared, that crystal's correction for images is added to the ± of that line's shifts and spacings, and where it does in both, the difference between their corrections is.

The spacing of two elements' lines needs no valence top, and no correction for images while both holes stay compact, so its change from a competing phase is the surer mark. Its error bar is how much the same change, taken from the depths alone, differs in LAK.

| Lines | Phase | Competing phase | Difference of the mean sums (eV) | The same in the competing phase (eV) | Change (eV) |
| --- | --- | --- | --- | --- | --- |
| Na 1s − O 1s | F1-1 | NaCuO2 | -55.014 | -55.489 | +0.47 ± 0.08 |
| Na 1s − O 1s | F1-19 | NaCuO2 | -55.106 | -55.489 | +0.38 ± 0.08 |
| Cu 2p − O 1s | F1-1 | NaCuO2 | -503.610 | -502.203 | -1.41 ± 0.46 |
| Cu 2p − O 1s | F1-19 | NaCuO2 | -503.673 | -502.203 | -1.47 ± 0.45 |
| Cu 2p − Na 1s | F1-1 | NaCuO2 | -448.596 | -446.714 | -1.88 ± 0.52 |
| Cu 2p − Na 1s | F1-19 | NaCuO2 | -448.567 | -446.714 | -1.85 ± 0.53 |
| Au 4f − Ag 3d | F1-1 | AgAu | 58.359 | 58.224 | +0.13 ± <0.01 |
| Au 4f − Ag 3d | F1-19 | AgAu | 58.324 | 58.224 | +0.10 ± <0.01 |

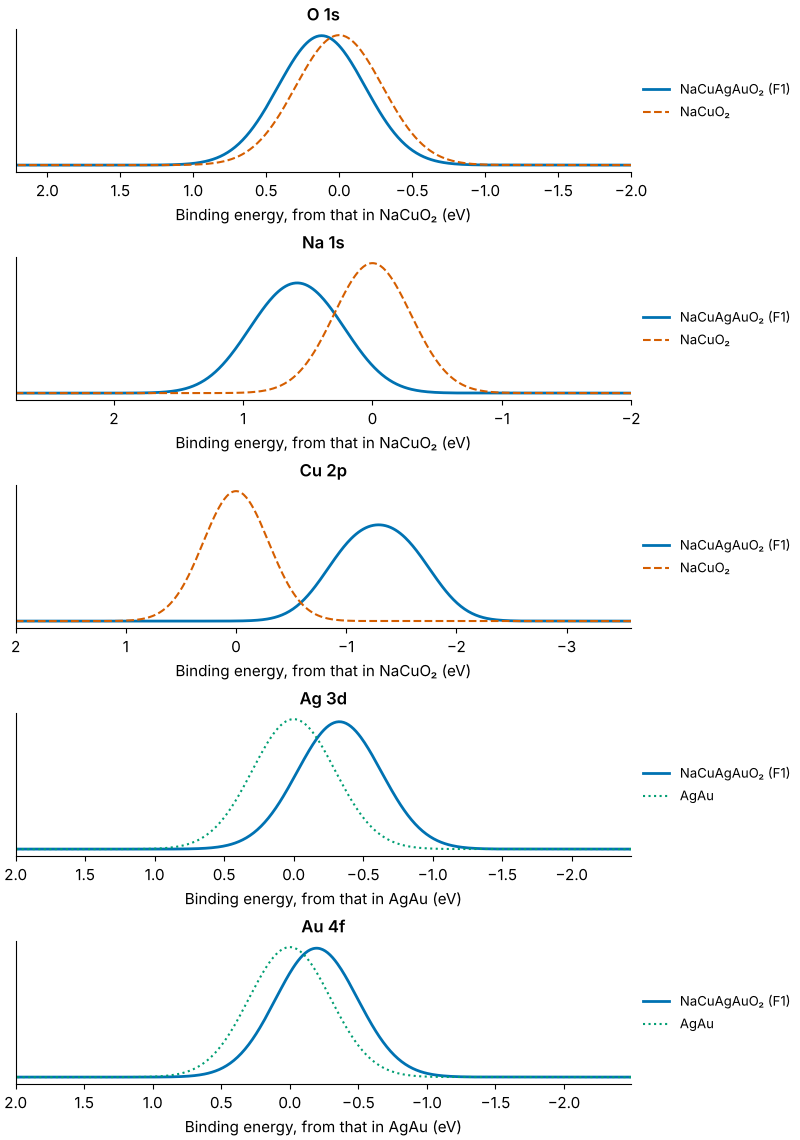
The core-level photoemission lines of NaCuAgAuO2 (F1) and of its competing phases, with a core hole, in r²SCAN. Each crystal's energies are counted from its own valence top, or Fermi level if it has no gap, so unless both are metals, an offset between two crystals' lines includes the difference between those zeros. Each panel's zero is the mean line of the phase that its axis names. Lines are drawn 0.7 eV wide, without spin–orbit partners or satellites.

Each is the whole time from the start to the converged result. Like runs can differ several times over from one machine to another.

```
```

## X-ray absorption at the K edges of NaCuAgAuO2, polymorph F1

At a K edge an X-ray lifts a 1s electron into the empty states that have p character at the same atom. The edge's place follows the atom's charge, and its shape the neighbours' arrangement, so it is a fingerprint of the site that needs no long-range order. An electron-loss spectrum at small angles has the same shape.

The hole pulls those states down, so it is put in. For each absorbing site a supercell is converged in r²SCAN at a cutoff of 450 eV, with the atoms held and one electron taken from that atom's 1s shell. With that density held, many more bands are found on a mesh at least as fine, and VASP sums the dipole transitions into the imaginary permittivity ε₂. It prints that multiplied by the factor CH_AMPLIFICATION, and the cross-section is σ = ωε₂V/c, with V the supercell's volume.

A transition's energy is the cost of making the hole, plus the empty level's own energy, which in a metal is counted from the Fermi level. That holds a constant of the absorber's PAW file, so only differences between crystals have meaning. The absorbing atom can have a fuller PAW file than the others, with its hole or without, so one supercell's energy and count of electrons can differ from one absorbing element to the next. The holes are made on sites that are picked to differ in the ground state's core levels and in neighbours, and each stands for the sites that are most like it in both. Quadrupole transitions, spin–orbit coupling, vibrations, multiplets and the hole's lifetime are left out.

Orderings of polymorph F1: F1-1, P21/m, 24 atoms, standing for orderings with 85% of the polymorph's weight at 300 K; F1-19, P1, 48 atoms, standing for orderings with 13% of the polymorph's weight at 300 K; F1-277, P1, 48 atoms, standing for orderings with 1% of the polymorph's weight at 300 K. Taken as metals: NaCuAgAuO2, AgAu.

Spins in F1-1 are parallel (ferromagnetic), as relaxed, which need not be the lowest order; in F1-19 are parallel (ferromagnetic), as relaxed, which need not be the lowest order; in F1-277 are parallel (ferromagnetic), as relaxed, which need not be the lowest order. No phase here has a Hubbard U.

For reference, NaCuO2 and AgAu are relaxed in the same way and put through the same calculation. They made up the lowest mixture of competing phases at 0 K in the learned potential of the structure search. DFT may favour another mixture, so a sample that split could hold other phases, with other spectra.

### NaCuAgAuO2, polymorph F1, ordering F1-1

Within 0.02 Å its space group is P21/m, and its cell of 24 atoms has these vectors in Å, which fix x, y and z: a₁ = (0.0000, -2.8132, 0.0000); a₂ = (-5.9946, 0.0000, 0.0023); a₃ = (0.2098, 0.0000, -18.7550). Each atom's number in VASP's tables for this cell (a supercell has its own), its site and its fractional coordinates are:

(This output is printed above, under “Core-level photoemission of NaCuAgAuO2, polymorph F1”.)

(This table is printed above, under “Core-level photoemission of NaCuAgAuO2, polymorph F1”.)

Its holes are made in a supercell of 96 atoms, in which a hole's images lie at least 8.2 Å away. It has no gap, so the electron stays in the cell, at the Fermi level.

A hole in O1's 1s shell, on a 4×4×2 mesh, with a net moment of 6 μB before it. The settings with the hole are below, and then the last cycles without it and with it.

(This output is printed above, under “Core-level photoemission of NaCuAgAuO2, polymorph F1”.)

The transitions use 1080 bands on a 5×5×2 mesh, and are amplified 10000 times. These are VASP's rows round the strongest, with the energy in eV on its own scale and ε₂ along xx, yy and zz, cut of the off-diagonal columns, which aren't used:

```
    535.592924590595      0.351482900233      0.482618139955      0.142260779430
    535.613301768534      0.370748715371      0.573598409174      0.140767823517
    535.633678946474      0.385912369276      0.645796534501      0.134845115316
    535.654056124413      0.396692221936      0.703471533885      0.125241234109
    535.674433302352      0.407967698043      0.750591624389      0.116938984228
    535.694810480291      0.423445384890      0.776975960252      0.115249940453
    535.715187658230      0.441889527631      0.771791720683      0.120021036454
    535.735564836170      0.461227399483      0.738295868034      0.126958419046
    535.755942014109      0.484452004432      0.687343712852      0.133809951091
    535.776319192048      0.513922025686      0.624680318253      0.141457498353
    535.796696369987      0.542076402493      0.554776964319      0.149975807040
    535.817073547927      0.557138377300      0.487472648276      0.157116223953
    535.837450725866      0.556023322848      0.432326771836      0.160703446118
```

In the strongest row the mean of xx, yy and zz is 0.445, so before any further broadening σ = 535.7 eV × (0.445/10000) × 1265 Å³/(ħc = 1973.3 eV Å) = 1.53 Mb, as 1 Å² is 100 Mb. The table's scale differs from the bands' by a constant, and on theirs that row is at 21.01 eV.

With the PAW file's arbitrary constant, the hole changes the energy by (-1774.642) − (-1646.956) = -127.686 eV, and the lowest empty level is at 5.705 eV, with the Fermi level at 5.724. So on the scale with that constant, which isn't the photon's energy, the transitions begin at -127.705 eV. This site stands for O1, O3.

A hole in O4's 1s shell, on a 4×4×2 mesh, with a net moment of 6 μB before it. The settings with the hole are below, and then the last cycles without it and with it.

(This output is printed above, under “Core-level photoemission of NaCuAgAuO2, polymorph F1”.)

The transitions use 1080 bands on a 5×5×2 mesh, and are amplified 10000 times. These are VASP's rows round the strongest, with the energy in eV on its own scale and ε₂ along xx, yy and zz, cut of the off-diagonal columns, which aren't used:

```
    520.309000333579      0.219114965481      0.016709560877      0.002851094912
    520.329304650408      0.360588359796      0.022914478575      0.005453397032
    520.349608967236      0.635119540350      0.031886850337      0.010911986799
    520.369913284065      1.103355874676      0.050162605714      0.020406522064
    520.390217600894      1.667026918363      0.082282823180      0.032419481262
    520.410521917722      2.040556808837      0.126808477653      0.042161592512
    520.430826234551      1.985387307672      0.182763504867      0.045846576131
    520.451130551379      1.562333280157      0.250400781705      0.045702773960
    520.471434868208      1.068294083631      0.320024256856      0.048321041144
    520.491739185037      0.748820918103      0.380564212019      0.057234598266
    520.512043501865      0.642971046124      0.441753205657      0.068960691560
    520.532347818694      0.655996589882      0.519155306707      0.076834281204
    520.552652135522      0.678975996151      0.605733053614      0.077000235261
```

In the strongest row the mean of xx, yy and zz is 0.738, so before any further broadening σ = 520.4 eV × (0.738/10000) × 1265 Å³/(ħc = 1973.3 eV Å) = 2.46 Mb, as 1 Å² is 100 Mb. The table's scale differs from the bands' by a constant, and on theirs that row is at 5.73 eV.

With the PAW file's arbitrary constant, the hole changes the energy by (-1774.688) − (-1646.959) = -127.729 eV, and the lowest empty level is at 5.694 eV, with the Fermi level at 5.707. So on the scale with that constant, which isn't the photon's energy, the transitions begin at -127.742 eV. This site stands for O2, O4.

A hole in Na1's 1s shell, on a 4×4×2 mesh, with a net moment of 6 μB before it. The settings with the hole are below, and then the last cycles without it and with it.

(This output is printed above, under “Core-level photoemission of NaCuAgAuO2, polymorph F1”.)

The transitions use 1140 bands on a 5×5×2 mesh, and are amplified 40000 times. These are VASP's rows round the strongest, with the energy in eV on its own scale and ε₂ along xx, yy and zz, cut of the off-diagonal columns, which aren't used:

```
   1048.714930058530      0.085315145563      0.216752748715      0.063392510669
   1048.740189825165      0.084094196237      0.214504400889      0.064119927172
   1048.765449591800      0.091665073742      0.222336838108      0.074139953792
   1048.790709358434      0.103595201375      0.250338413626      0.092544331434
   1048.815969125069      0.114083170051      0.309162559468      0.114301776900
   1048.841228891703      0.121270981050      0.375505521674      0.129422765295
   1048.866488658338      0.119751739056      0.407511484805      0.127914216696
   1048.891748424972      0.106648938380      0.395340079766      0.111128040508
   1048.917008191607      0.092676944889      0.371199980469      0.092493494288
   1048.942267958241      0.089671982655      0.370224011665      0.087389408815
   1048.967527724876      0.091442730349      0.387064965724      0.101977173926
   1048.992787491511      0.086461697944      0.385066906865      0.124977352767
   1049.018047258145      0.078792562936      0.352536913066      0.136442457986
```

In the strongest row the mean of xx, yy and zz is 0.218, so before any further broadening σ = 1048.9 eV × (0.218/40000) × 1265 Å³/(ħc = 1973.3 eV Å) = 0.367 Mb, as 1 Å² is 100 Mb. The table's scale differs from the bands' by a constant, and on theirs that row is at 15.12 eV.

With the PAW file's arbitrary constant, the hole changes the energy by (-1829.882) − (-1646.841) = -183.040 eV, and the lowest empty level is at 5.729 eV, with the Fermi level at 5.751. So on the scale with that constant, which isn't the photon's energy, the transitions begin at -183.062 eV. This site stands for Na1.

A hole in Na2's 1s shell, on a 4×4×2 mesh, with a net moment of 6 μB before it. The settings with the hole are below, and then the last cycles without it and with it.

(This output is printed above, under “Core-level photoemission of NaCuAgAuO2, polymorph F1”.)

The transitions use 1140 bands on a 5×5×2 mesh, and are amplified 40000 times. These are VASP's rows round the strongest, with the energy in eV on its own scale and ε₂ along xx, yy and zz, cut of the off-diagonal columns, which aren't used:

```
   1050.599780285783      0.514235089229      0.039149653664      0.119593748789
   1050.625075227275      0.549162790144      0.030330553006      0.103858845674
   1050.650370168767      0.596319457443      0.025814436065      0.091008102521
   1050.675665110258      0.691711424163      0.026622266450      0.088969667084
   1050.700960051750      0.841441787148      0.030965880140      0.100507991936
   1050.726254993242      0.978820752046      0.036044024932      0.119331650551
   1050.751549934734      1.019217314660      0.041063821552      0.133053525029
   1050.776844876225      0.950456571835      0.047682214839      0.133291866847
   1050.802139817717      0.853271428075      0.056116197178      0.123022221857
   1050.827434759209      0.785374467040      0.064518416379      0.111707314131
   1050.852729700701      0.685214372061      0.072202788797      0.104722751185
   1050.878024642192      0.530292974104      0.076511847317      0.104419212204
   1050.903319583684      0.413703263888      0.072438066306      0.107449663587
```

In the strongest row the mean of xx, yy and zz is 0.398, so before any further broadening σ = 1050.8 eV × (0.398/40000) × 1265 Å³/(ħc = 1973.3 eV Å) = 0.67 Mb, as 1 Å² is 100 Mb. The table's scale differs from the bands' by a constant, and on theirs that row is at 17.00 eV.

With the PAW file's arbitrary constant, the hole changes the energy by (-1829.611) − (-1646.866) = -182.745 eV, and the lowest empty level is at 5.736 eV, with the Fermi level at 5.752. So on the scale with that constant, which isn't the photon's energy, the transitions begin at -182.760 eV. This site stands for Na2.

A hole in Cu1's 1s shell, on a 4×4×2 mesh, with a net moment of 6 μB before it. The settings with the hole are below, and then the last cycles without it and with it.

```
ENCUT = 450
LREAL = Auto
NBANDS = 418
ISMEAR = 0
SIGMA = 0.1
ISPIN = 2
NELECT = 745.0
METAGGA = R2SCAN
ICORELEVEL = 2
CLNT = 3
CLN = 1
CLL = 0
CLZ = 1

       N       E                     dE             d eps       ncg     rms          rms(c)
DAV:  20    -0.164707602889E+04    0.43499E-04   -0.15494E-03 52680   0.217E-01    0.868E-02
DAV:  21    -0.164707604102E+04   -0.12131E-04   -0.46483E-04 34905   0.121E-01
   1 F= -.16470760E+04 E0= -.16470341E+04  d E =-.839119E-01  mag=     5.6916
the core state eigenenergies are
  49-  1s  -8905.1582  2s  -1075.6099  2p   -931.2538

       N       E                     dE             d eps       ncg     rms          rms(c)
DAV:  16    -0.210863038306E+04   -0.11014E-03   -0.30577E-03 64515   0.465E-01    0.120E-01
DAV:  17    -0.210863040224E+04   -0.19180E-04   -0.52802E-04 35790   0.257E-01
   1 F= -.21086304E+04 E0= -.21085890E+04  d E =-.827606E-01  mag=     4.7094
```

The transitions use 1140 bands on a 5×5×2 mesh, and are amplified 3e+06 times. These are VASP's rows round the strongest, with the energy in eV on its own scale and ε₂ along xx, yy and zz, cut of the off-diagonal columns, which aren't used:

```
   8874.417181935856      0.387378305131      0.495113655778      0.106101184501
   8874.444443534871      0.378626986124      0.461346093451      0.108550502877
   8874.471705133883      0.389076652901      0.443612871839      0.118336176899
   8874.498966732897      0.411699265273      0.445102820984      0.146294883646
   8874.526228331912      0.435590192804      0.475400456384      0.177880049947
   8874.553489930924      0.470011207195      0.539261076689      0.192743838689
   8874.580751529938      0.487487393965      0.582437137186      0.186420312384
   8874.608013128953      0.443859384483      0.554759526709      0.164981093316
   8874.635274727965      0.358831039502      0.461199850477      0.136766302224
   8874.662536326980      0.285932450695      0.349871378845      0.111094788317
   8874.689797925992      0.246755499205      0.293935509529      0.094317240837
   8874.717059525006      0.238028252428      0.333639314898      0.089963253782
   8874.744321124021      0.246323119208      0.413289446963      0.094868844716
```

In the strongest row the mean of xx, yy and zz is 0.419, so before any further broadening σ = 8874.6 eV × (0.419/3e+06) × 1265 Å³/(ħc = 1973.3 eV Å) = 0.0794 Mb, as 1 Å² is 100 Mb. The table's scale differs from the bands' by a constant, and on theirs that row is at 23.86 eV.

With the PAW file's arbitrary constant, the hole changes the energy by (-2108.589) − (-1647.034) = -461.555 eV, and the lowest empty level is at 5.660 eV, with the Fermi level at 5.665. So on the scale with that constant, which isn't the photon's energy, the transitions begin at -461.560 eV. This site stands for Cu1.

A hole in Cu2's 1s shell, on a 4×4×2 mesh, with a net moment of 6 μB before it. The settings with the hole are below, and then the last cycles without it and with it.

```
ENCUT = 450
LREAL = Auto
NBANDS = 418
ISMEAR = 0
SIGMA = 0.1
ISPIN = 2
NELECT = 745.0
METAGGA = R2SCAN
ICORELEVEL = 2
CLNT = 3
CLN = 1
CLL = 0
CLZ = 1

       N       E                     dE             d eps       ncg     rms          rms(c)
DAV:  20    -0.164710682717E+04   -0.18677E-05   -0.24904E-03 57840   0.197E-01    0.109E-01
DAV:  21    -0.164710678045E+04    0.46723E-04   -0.31096E-04 26055   0.145E-01
   1 F= -.16471068E+04 E0= -.16470650E+04  d E =-.836327E-01  mag=     5.6975
the core state eigenenergies are
  49-  1s  -8905.7532  2s  -1076.3013  2p   -931.9380

       N       E                     dE             d eps       ncg     rms          rms(c)
DAV:  22    -0.210833473019E+04   -0.20260E-04   -0.33394E-03 54720   0.409E-01    0.176E-01
DAV:  23    -0.210833474704E+04   -0.16856E-04   -0.59852E-04 42645   0.111E-01
   1 F= -.21083347E+04 E0= -.21082920E+04  d E =-.854406E-01  mag=     5.6599
```

The transitions use 1140 bands on a 5×5×2 mesh, and are amplified 3e+06 times. These are VASP's rows round the strongest, with the energy in eV on its own scale and ε₂ along xx, yy and zz, cut of the off-diagonal columns, which aren't used:

```
   8875.540669098638      0.248953937500      0.348422450808      0.070150017966
   8875.567931687112      0.250496853942      0.427011942317      0.066710228953
   8875.595194275584      0.247235096803      0.594666507194      0.061405484728
   8875.622456864057      0.253120575562      0.715525937682      0.055128261950
   8875.649719452529      0.301146069658      0.728328866693      0.052422693036
   8875.676982041003      0.360472746403      0.736376849926      0.057569689201
   8875.704244629476      0.362136363587      0.763522875648      0.068706853710
   8875.731507217948      0.301047767961      0.710892546588      0.076254443277
   8875.758769806422      0.229500239160      0.575525460972      0.074065597283
   8875.786032394893      0.180410952683      0.462561508952      0.069129541066
   8875.813294983367      0.149140411524      0.432690850251      0.063660464826
   8875.840557571839      0.141755199561      0.503135505194      0.051804850044
   8875.867820160312      0.181292324022      0.634526449666      0.038979617397
```

In the strongest row the mean of xx, yy and zz is 0.398, so before any further broadening σ = 8875.7 eV × (0.398/3e+06) × 1265 Å³/(ħc = 1973.3 eV Å) = 0.0755 Mb, as 1 Å² is 100 Mb. The table's scale differs from the bands' by a constant, and on theirs that row is at 24.98 eV.

With the PAW file's arbitrary constant, the hole changes the energy by (-2108.292) − (-1647.065) = -461.227 eV, and the lowest empty level is at 5.611 eV, with the Fermi level at 5.599. So on the scale with that constant, which isn't the photon's energy, the transitions begin at -461.215 eV. This site stands for Cu2.

A hole in Ag1's 1s shell, on a 4×4×2 mesh, with a net moment of 6 μB before it. The settings with the hole are below, and then the last cycles without it and with it.

```
ENCUT = 450
LREAL = Auto
NBANDS = 418
ISMEAR = 0
SIGMA = 0.1
ISPIN = 2
NELECT = 745.0
METAGGA = R2SCAN
ICORELEVEL = 2
CLNT = 4
CLN = 1
CLL = 0
CLZ = 1

       N       E                     dE             d eps       ncg     rms          rms(c)
DAV:  22    -0.164488750467E+04   -0.18163E-03   -0.12609E-03 49905   0.241E-01    0.113E-01
DAV:  23    -0.164488753340E+04   -0.28727E-04   -0.42130E-04 34620   0.159E-01
   1 F= -.16448875E+04 E0= -.16448457E+04  d E =-.836342E-01  mag=     5.6833
the core state eigenenergies are
  65-  1s -25426.2992  2s  -3759.8171  2p  -3377.4793  3s   -692.6016  3p   -565.7700
       3d   -365.7079

       N       E                     dE             d eps       ncg     rms          rms(c)
DAV:  16    -0.163050627395E+04    0.51128E-04   -0.99398E-04 41745   0.181E-01    0.677E-02
DAV:  17    -0.163050633101E+04   -0.57051E-04   -0.44291E-04 35190   0.103E-01
   1 F= -.16305063E+04 E0= -.16304539E+04  d E =-.104840E+00  mag=     5.5848
```

The transitions use 1140 bands on a 5×5×2 mesh, and are amplified 2e+07 times. These are VASP's rows round the strongest, with the energy in eV on its own scale and ε₂ along xx, yy and zz, cut of the off-diagonal columns, which aren't used:

```
  25342.603466144810      0.136246271780      0.198327962100      0.260280498697
  25342.629027624283      0.137971933932      0.184688968280      0.261996223072
  25342.654589103757      0.139373192176      0.195987692483      0.251831959151
  25342.680150583234      0.129995075345      0.246410370433      0.247621754738
  25342.705712062707      0.116856745918      0.314209729491      0.258605238676
  25342.731273542180      0.116182132972      0.351663646782      0.282401034950
  25342.756835021657      0.131969456465      0.338182113249      0.308861152853
  25342.782396501130      0.150688710103      0.297624103867      0.326277186730
  25342.807957980604      0.152384833208      0.249186036564      0.327476021744
  25342.833519460080      0.131945562124      0.194687841034      0.311796049892
  25342.859080939554      0.105321412048      0.147268648084      0.282496990622
  25342.884642419027      0.088801986568      0.120346088243      0.245228128500
  25342.910203898500      0.086610061047      0.109648937321      0.213485758021
```

In the strongest row the mean of xx, yy and zz is 0.26, so before any further broadening σ = 25342.8 eV × (0.26/2e+07) × 1265 Å³/(ħc = 1973.3 eV Å) = 0.0211 Mb, as 1 Å² is 100 Mb. The table's scale differs from the bands' by a constant, and on theirs that row is at 21.04 eV.

With the PAW file's arbitrary constant, the hole changes the energy by (-1630.454) − (-1644.846) = 14.392 eV, and the lowest empty level is at 5.668 eV, with the Fermi level at 5.692. So on the scale with that constant, which isn't the photon's energy, the transitions begin at 14.368 eV. This site stands for Ag1.

A hole in Ag2's 1s shell, on a 4×4×2 mesh, with a net moment of 6 μB before it. The settings with the hole are below, and then the last cycles without it and with it.

```
ENCUT = 450
LREAL = Auto
NBANDS = 418
ISMEAR = 0
SIGMA = 0.1
ISPIN = 2
NELECT = 745.0
METAGGA = R2SCAN
ICORELEVEL = 2
CLNT = 4
CLN = 1
CLL = 0
CLZ = 1

       N       E                     dE             d eps       ncg     rms          rms(c)
DAV:  20    -0.164488653065E+04    0.24719E-03   -0.46811E-03 52305   0.316E-01    0.168E-01
DAV:  21    -0.164488656641E+04   -0.35752E-04   -0.70411E-04 45645   0.165E-01
   1 F= -.16448866E+04 E0= -.16448447E+04  d E =-.836846E-01  mag=     5.7117
the core state eigenenergies are
  65-  1s -25426.3403  2s  -3759.8442  2p  -3377.5073  3s   -692.6266  3p   -565.7948
       3d   -365.7324

       N       E                     dE             d eps       ncg     rms          rms(c)
DAV:  30    -0.163016025730E+04   -0.17494E-03   -0.37686E-03 48300   0.276E-01    0.265E-01
DAV:  31    -0.163016016161E+04    0.95691E-04   -0.49717E-04 29145   0.128E-01
   1 F= -.16301602E+04 E0= -.16301001E+04  d E =-.120206E+00  mag=     4.2780
```

The transitions use 1140 bands on a 5×5×2 mesh, and are amplified 2e+07 times. These are VASP's rows round the strongest, with the energy in eV on its own scale and ε₂ along xx, yy and zz, cut of the off-diagonal columns, which aren't used:

```
  25340.997094148071      0.146284489278      0.094352504403      0.241979596171
  25341.022656948127      0.120225378470      0.093433529416      0.276755824110
  25341.048219748183      0.117799364760      0.097924089919      0.328633244100
  25341.073782548239      0.143512767592      0.105422824148      0.381804529805
  25341.099345348295      0.179718007934      0.123620128104      0.428329057895
  25341.124908148351      0.202834928552      0.158965612806      0.459947953761
  25341.150470948407      0.202750956350      0.197597748575      0.452221821012
  25341.176033748463      0.183129984506      0.213671924801      0.400200405813
  25341.201596548519      0.152611785551      0.204401938570      0.339215087463
  25341.227159348578      0.121923670244      0.199427156879      0.312125011541
  25341.252722148634      0.102079760443      0.218952205877      0.319228132553
  25341.278284948690      0.091792555169      0.244657900218      0.320090852916
  25341.303847748746      0.082330331687      0.259253707468      0.298550481341
```

In the strongest row the mean of xx, yy and zz is 0.284, so before any further broadening σ = 25341.2 eV × (0.284/2e+07) × 1265 Å³/(ħc = 1973.3 eV Å) = 0.0231 Mb, as 1 Å² is 100 Mb. The table's scale differs from the bands' by a constant, and on theirs that row is at 19.43 eV.

With the PAW file's arbitrary constant, the hole changes the energy by (-1630.100) − (-1644.845) = 14.745 eV, and the lowest empty level is at 5.709 eV, with the Fermi level at 5.715. So on the scale with that constant, which isn't the photon's energy, the transitions begin at 14.739 eV. This site stands for Ag2.

### NaCuAgAuO2, polymorph F1, ordering F1-19

Within 0.02 Å its space group is P1, and its cell of 48 atoms has these vectors in Å, which fix x, y and z: a₁ = (5.6248, 0.0000, 0.0015); a₂ = (-2.7933, 5.9760, -0.0152); a₃ = (-0.0049, -0.2195, 18.8453). Each atom's number in VASP's tables for this cell (a supercell has its own), its site and its fractional coordinates are:

(This output is printed above, under “Core-level photoemission of NaCuAgAuO2, polymorph F1”.)

(This table is printed above, under “Core-level photoemission of NaCuAgAuO2, polymorph F1”.)

Its holes are made in a supercell of 144 atoms, in which a hole's images lie at least 10.3 Å away. It has no gap, so the electron stays in the cell, at the Fermi level.

A hole in O3's 1s shell, on a 4×4×2 mesh, with a net moment of 8 μB before it. The settings with the hole are below, and then the last cycles without it and with it.

(This output is printed above, under “Core-level photoemission of NaCuAgAuO2, polymorph F1”.)

The transitions use 1620 bands on a 4×4×2 mesh, and are amplified 10000 times. These are VASP's rows round the strongest, with the energy in eV on its own scale and ε₂ along xx, yy and zz, cut of the off-diagonal columns, which aren't used:

```
    520.252437596757      0.008502512393      0.138460629029      0.004719019887
    520.272772429806      0.009972116388      0.224723445613      0.007351018611
    520.293107262854      0.014345511638      0.381272737633      0.011889855491
    520.313442095903      0.026831106874      0.611276680400      0.018417683387
    520.333776928951      0.054138216311      0.865789349437      0.025488621751
    520.354111762000      0.101702151786      1.060784423413      0.030705138787
    520.374446595049      0.168106306223      1.117369444894      0.031946817001
    520.394781428097      0.239096682094      1.002440313605      0.028424179284
    520.415116261146      0.287885293236      0.761856465893      0.021485515708
    520.435451094195      0.291667568617      0.512404377381      0.014393583900
    520.455785927243      0.259677804694      0.361226032671      0.010087548960
    520.476120760292      0.237685405385      0.324822598536      0.008992112964
    520.496455593340      0.270725514726      0.339455000938      0.009460446867
```

In the strongest row the mean of xx, yy and zz is 0.439, so before any further broadening σ = 520.4 eV × (0.439/10000) × 1900 Å³/(ħc = 1973.3 eV Å) = 2.2 Mb, as 1 Å² is 100 Mb. The table's scale differs from the bands' by a constant, and on theirs that row is at 5.67 eV.

With the PAW file's arbitrary constant, the hole changes the energy by (-2597.690) − (-2470.015) = -127.674 eV, and the lowest empty level is at 5.650 eV, with the Fermi level at 5.643. So on the scale with that constant, which isn't the photon's energy, the transitions begin at -127.666 eV. This site stands for O1, O2, O3, O5, O6, O7, O8, O9, O10, O11, O12, O13, O14, O15, O16.

A hole in O4's 1s shell, on a 4×4×2 mesh, with a net moment of 8 μB before it. The settings with the hole are below, and then the last cycles without it and with it.

(This output is printed above, under “Core-level photoemission of NaCuAgAuO2, polymorph F1”.)

The transitions use 1620 bands on a 4×4×2 mesh, and are amplified 10000 times. These are VASP's rows round the strongest, with the energy in eV on its own scale and ε₂ along xx, yy and zz, cut of the off-diagonal columns, which aren't used:

```
    535.681164575347      0.219828666328      0.212561408641      0.062201154502
    535.701503598044      0.221909235303      0.216315454448      0.058602678352
    535.721842620741      0.225066113370      0.230061197173      0.054915566903
    535.742181643438      0.227590506410      0.256414806283      0.052906899066
    535.762520666135      0.229810825133      0.289433872096      0.053985506409
    535.782859688833      0.230629729499      0.315925309402      0.057589425197
    535.803198711530      0.227403786430      0.323933356760      0.061503217232
    535.823537734227      0.219429775569      0.310348034963      0.064152306903
    535.843876756924      0.208950116974      0.281761582729      0.065978637531
    535.864215779621      0.198103619344      0.248971300397      0.068007997568
    535.884554802318      0.187852670588      0.219805223558      0.069833160105
    535.904893825015      0.179561374434      0.196614493559      0.069997317973
    535.925232847712      0.174814069735      0.179583489513      0.067980879869
```

In the strongest row the mean of xx, yy and zz is 0.204, so before any further broadening σ = 535.8 eV × (0.204/10000) × 1900 Å³/(ħc = 1973.3 eV Å) = 1.05 Mb, as 1 Å² is 100 Mb. The table's scale differs from the bands' by a constant, and on theirs that row is at 21.10 eV.

With the PAW file's arbitrary constant, the hole changes the energy by (-2597.727) − (-2470.014) = -127.713 eV, and the lowest empty level is at 5.652 eV, with the Fermi level at 5.651. So on the scale with that constant, which isn't the photon's energy, the transitions begin at -127.712 eV. This site stands for O4.

A hole in Na1's 1s shell, on a 4×4×2 mesh, with a net moment of 8 μB before it. The settings with the hole are below, and then the last cycles without it and with it.

(This output is printed above, under “Core-level photoemission of NaCuAgAuO2, polymorph F1”.)

The transitions use 1620 bands on a 4×4×2 mesh, and are amplified 40000 times. These are VASP's rows round the strongest, with the energy in eV on its own scale and ε₂ along xx, yy and zz, cut of the off-diagonal columns, which aren't used:

```
   1048.516654970927      0.182945829432      0.031612187840      0.074469751749
   1048.541658935286      0.186096184826      0.031140959664      0.076617614459
   1048.566662899645      0.187691606711      0.032027253827      0.074308264504
   1048.591666864003      0.200042614626      0.035124893953      0.065608718830
   1048.616670828362      0.233811701106      0.042270212023      0.059769428372
   1048.641674792721      0.278629710281      0.052384748423      0.064497751640
   1048.666678757080      0.299426615392      0.061765424537      0.077095504935
   1048.691682721439      0.272926614075      0.068026412886      0.087401631779
   1048.716686685797      0.215852252508      0.071397091334      0.089917717348
   1048.741690650156      0.160051914117      0.073383927815      0.087715676552
   1048.766694614515      0.120943920204      0.075651387182      0.082700754832
   1048.791698578874      0.100109375740      0.077076184137      0.072829535201
   1048.816702543233      0.097613760055      0.074178810411      0.060052431860
```

In the strongest row the mean of xx, yy and zz is 0.146, so before any further broadening σ = 1048.7 eV × (0.146/40000) × 1900 Å³/(ħc = 1973.3 eV Å) = 0.369 Mb, as 1 Å² is 100 Mb. The table's scale differs from the bands' by a constant, and on theirs that row is at 14.92 eV.

With the PAW file's arbitrary constant, the hole changes the energy by (-2652.981) − (-2469.897) = -183.083 eV, and the lowest empty level is at 5.672 eV, with the Fermi level at 5.670. So on the scale with that constant, which isn't the photon's energy, the transitions begin at -183.082 eV. This site stands for Na1, Na2, Na3, Na4, Na5, Na7, Na8.

A hole in Na6's 1s shell, on a 4×4×2 mesh, with a net moment of 8 μB before it. The settings with the hole are below, and then the last cycles without it and with it.

(This output is printed above, under “Core-level photoemission of NaCuAgAuO2, polymorph F1”.)

The transitions use 1620 bands on a 4×4×2 mesh, and are amplified 40000 times. These are VASP's rows round the strongest, with the energy in eV on its own scale and ε₂ along xx, yy and zz, cut of the off-diagonal columns, which aren't used:

```
   1050.529936271401      0.036419681027      0.321503324847      0.080982528754
   1050.554974198655      0.032381081297      0.352357548711      0.088085383675
   1050.580012125910      0.029033124806      0.386534765354      0.096096459825
   1050.605050053165      0.028652634364      0.433209062323      0.102228477539
   1050.630087980420      0.030555825974      0.497769902130      0.102548253586
   1050.655125907675      0.032628563529      0.576582969585      0.096969236600
   1050.680163834930      0.032604532385      0.632615828203      0.087027417232
   1050.705201762184      0.030351814117      0.630260032842      0.075148061024
   1050.730239689439      0.028088859976      0.589364322340      0.065339495747
   1050.755277616694      0.027575406919      0.543880224472      0.060232790571
   1050.780315543949      0.029144341175      0.502700033362      0.060958483150
   1050.805353471203      0.034359961262      0.478746154541      0.067925036992
   1050.830391398458      0.045111247852      0.468438965241      0.075913510037
```

In the strongest row the mean of xx, yy and zz is 0.251, so before any further broadening σ = 1050.7 eV × (0.251/40000) × 1900 Å³/(ħc = 1973.3 eV Å) = 0.634 Mb, as 1 Å² is 100 Mb. The table's scale differs from the bands' by a constant, and on theirs that row is at 16.93 eV.

With the PAW file's arbitrary constant, the hole changes the energy by (-2652.688) − (-2469.922) = -182.766 eV, and the lowest empty level is at 5.674 eV, with the Fermi level at 5.670. So on the scale with that constant, which isn't the photon's energy, the transitions begin at -182.761 eV. This site stands for Na6.

The K edge of Cu4 gave nothing, since it ran out of memory.

A hole in Cu8's 1s shell, on a 4×4×2 mesh, with a net moment of 8 μB before it. The settings with the hole are below, and then the last cycles without it and with it.

```
ENCUT = 450
LREAL = Auto
NBANDS = 625
ISMEAR = 0
SIGMA = 0.1
ISPIN = 2
NELECT = 1113.0
METAGGA = R2SCAN
ICORELEVEL = 2
CLNT = 3
CLN = 1
CLL = 0
CLZ = 1

       N       E                     dE             d eps       ncg     rms          rms(c)
DAV:  20    -0.247016575067E+04    0.25600E-03   -0.29884E-03 79350   0.314E-01    0.127E-01
DAV:  21    -0.247016575526E+04   -0.45852E-05   -0.10792E-03 64560   0.156E-01
   1 F= -.24701658E+04 E0= -.24700949E+04  d E =-.141727E+00  mag=     8.2531
the core state eigenenergies are
  73-  1s  -8905.2679  2s  -1075.7326  2p   -931.3755

       N       E                     dE             d eps       ncg     rms          rms(c)
DAV:  14    -0.293168014941E+04   -0.15364E-03   -0.23948E-03 83250   0.309E-01    0.138E-01
DAV:  15    -0.293168019821E+04   -0.48799E-04   -0.78635E-04 51330   0.251E-01
   1 F= -.29316802E+04 E0= -.29316088E+04  d E =-.142795E+00  mag=     7.2578
```

The transitions use 1650 bands on a 4×4×2 mesh, and are amplified 3e+06 times. These are VASP's rows round the strongest, with the energy in eV on its own scale and ε₂ along xx, yy and zz, cut of the off-diagonal columns, which aren't used:

```
   8874.159988491341      0.325696845897      0.238241546986      0.088997294325
   8874.187212158176      0.329930023243      0.265672697218      0.087180245545
   8874.214435825013      0.300309165953      0.274807232387      0.086397740463
   8874.241659491850      0.256111219346      0.268412014483      0.085813080443
   8874.268883158687      0.241503181324      0.277985337960      0.086874495824
   8874.296106825524      0.260686301800      0.313933659640      0.089496401845
   8874.323330492361      0.277529664543      0.346705842037      0.090165255980
   8874.350554159197      0.261116013187      0.348743257306      0.084348676459
   8874.377777826034      0.221403161668      0.327084147298      0.072624228270
   8874.405001492871      0.196901126018      0.307691561450      0.060922583962
   8874.432225159708      0.211620280596      0.300385958866      0.055351408340
   8874.459448826545      0.242558079599      0.296573110869      0.055865391156
   8874.486672493382      0.241919181402      0.293324130718      0.057090361450
```

In the strongest row the mean of xx, yy and zz is 0.238, so before any further broadening σ = 8874.3 eV × (0.238/3e+06) × 1900 Å³/(ħc = 1973.3 eV Å) = 0.0678 Mb, as 1 Å² is 100 Mb. The table's scale differs from the bands' by a constant, and on theirs that row is at 23.60 eV.

With the PAW file's arbitrary constant, the hole changes the energy by (-2931.609) − (-2470.095) = -461.514 eV, and the lowest empty level is at 5.616 eV, with the Fermi level at 5.616. So on the scale with that constant, which isn't the photon's energy, the transitions begin at -461.514 eV. This site stands for Cu1, Cu2, Cu3, Cu4, Cu5, Cu6, Cu7, Cu8.

A hole in Ag4's 1s shell, on a 4×4×2 mesh, with a net moment of 8 μB before it. The settings with the hole are below, and then the last cycles without it and with it.

```
ENCUT = 450
LREAL = Auto
NBANDS = 625
ISMEAR = 0
SIGMA = 0.1
ISPIN = 2
NELECT = 1113.0
METAGGA = R2SCAN
ICORELEVEL = 2
CLNT = 4
CLN = 1
CLL = 0
CLZ = 1

       N       E                     dE             d eps       ncg     rms          rms(c)
DAV:  20    -0.246796819844E+04    0.48702E-03   -0.48146E-03 79140   0.268E-01    0.141E-01
DAV:  21    -0.246796822700E+04   -0.28564E-04   -0.87590E-04 63090   0.152E-01
   1 F= -.24679682E+04 E0= -.24678972E+04  d E =-.142012E+00  mag=     8.2572
the core state eigenenergies are
  97-  1s -25426.5958  2s  -3760.1177  2p  -3377.7800  3s   -692.8953  3p   -566.0637
       3d   -366.0026

       N       E                     dE             d eps       ncg     rms          rms(c)
DAV:  13    -0.245338348759E+04    0.10107E-03   -0.20581E-03 75840   0.219E-01    0.102E-01
DAV:  14    -0.245338351918E+04   -0.31586E-04   -0.88999E-04 51300   0.141E-01
   1 F= -.24533835E+04 E0= -.24533153E+04  d E =-.136514E+00  mag=     8.2959
```

The transitions use 1650 bands on a 4×4×2 mesh, and are amplified 2e+07 times. These are VASP's rows round the strongest, with the energy in eV on its own scale and ε₂ along xx, yy and zz, cut of the off-diagonal columns, which aren't used:

```
  25337.533607719670      0.103348616703      0.137597432288      0.204163944193
  25337.559156809202      0.118822341795      0.138664747334      0.194846293143
  25337.584705898735      0.139382200704      0.134894666731      0.182379917784
  25337.610254988267      0.151378402088      0.127756364625      0.176046626063
  25337.635804077800      0.148757137491      0.124727529257      0.188067201002
  25337.661353167332      0.135071874933      0.127371644656      0.221823980703
  25337.686902256864      0.116986347424      0.129295312673      0.251182047322
  25337.712451346397      0.099234608767      0.121211352854      0.234125081750
  25337.738000435929      0.084425999722      0.103554009072      0.175648012539
  25337.763549525462      0.075816969345      0.087440569890      0.123659039946
  25337.789098614994      0.076218384492      0.079678779360      0.100188881054
  25337.814647704527      0.083802566729      0.080451719199      0.094277623434
  25337.840196794059      0.092849113655      0.090355224889      0.097764137781
```

In the strongest row the mean of xx, yy and zz is 0.166, so before any further broadening σ = 25337.7 eV × (0.166/2e+07) × 1900 Å³/(ħc = 1973.3 eV Å) = 0.0202 Mb, as 1 Å² is 100 Mb. The table's scale differs from the bands' by a constant, and on theirs that row is at 15.97 eV.

With the PAW file's arbitrary constant, the hole changes the energy by (-2453.315) − (-2467.897) = 14.582 eV, and the lowest empty level is at 5.639 eV, with the Fermi level at 5.636. So on the scale with that constant, which isn't the photon's energy, the transitions begin at 14.585 eV. This site stands for Ag4.

A hole in Ag6's 1s shell, on a 4×4×2 mesh, with a net moment of 8 μB before it. The settings with the hole are below, and then the last cycles without it and with it.

```
ENCUT = 450
LREAL = Auto
NBANDS = 625
ISMEAR = 0
SIGMA = 0.1
ISPIN = 2
NELECT = 1113.0
METAGGA = R2SCAN
ICORELEVEL = 2
CLNT = 4
CLN = 1
CLL = 0
CLZ = 1

       N       E                     dE             d eps       ncg     rms          rms(c)
DAV:  21    -0.246797426496E+04   -0.16485E-03   -0.22879E-03 76890   0.191E-01    0.136E-01
DAV:  22    -0.246797428924E+04   -0.24283E-04   -0.25439E-04 31890   0.120E-01
   1 F= -.24679743E+04 E0= -.24679034E+04  d E =-.141798E+00  mag=     8.2540
the core state eigenenergies are
  97-  1s -25426.2959  2s  -3759.8127  2p  -3377.4751  3s   -692.5967  3p   -565.7651
       3d   -365.7030

       N       E                     dE             d eps       ncg     rms          rms(c)
DAV:  15    -0.245363959632E+04   -0.13714E-03   -0.61528E-03 74940   0.235E-01    0.959E-02
DAV:  16    -0.245363962801E+04   -0.31693E-04   -0.29309E-04 35400   0.111E-01
   1 F= -.24536396E+04 E0= -.24535727E+04  d E =-.133828E+00  mag=     8.4107
```

The transitions use 1650 bands on a 4×4×2 mesh, and are amplified 2e+07 times. These are VASP's rows round the strongest, with the energy in eV on its own scale and ε₂ along xx, yy and zz, cut of the off-diagonal columns, which aren't used:

```
  25341.004468437990      0.060336844517      0.086796519291      0.200042292396
  25341.030016210203      0.055611975755      0.086971006008      0.219188559367
  25341.055563982412      0.054937340617      0.094815493997      0.248384605855
  25341.081111754625      0.055948881409      0.115031559152      0.281504568787
  25341.106659526835      0.059797705660      0.144977616945      0.308656428462
  25341.132207299048      0.070615406608      0.172834021010      0.315033194548
  25341.157755071257      0.088064346212      0.185376265098      0.285889416953
  25341.183302843470      0.102377914135      0.178473431594      0.227120398205
  25341.208850615680      0.099845060934      0.157391967886      0.167300923245
  25341.234398387889      0.082051515836      0.133747085733      0.135711591891
  25341.259946160102      0.069457453696      0.120394569748      0.139548291841
  25341.285493932312      0.076723484603      0.116290269698      0.155514781026
  25341.311041704525      0.099236309674      0.108124773974      0.155514276060
```

In the strongest row the mean of xx, yy and zz is 0.186, so before any further broadening σ = 25341.2 eV × (0.186/2e+07) × 1900 Å³/(ħc = 1973.3 eV Å) = 0.0227 Mb, as 1 Å² is 100 Mb. The table's scale differs from the bands' by a constant, and on theirs that row is at 19.44 eV.

With the PAW file's arbitrary constant, the hole changes the energy by (-2453.573) − (-2467.903) = 14.331 eV, and the lowest empty level is at 5.642 eV, with the Fermi level at 5.641. So on the scale with that constant, which isn't the photon's energy, the transitions begin at 14.332 eV. This site stands for Ag1, Ag2, Ag3, Ag5, Ag6, Ag7, Ag8.

### NaCuAgAuO2, polymorph F1, ordering F1-277

It has no runs with a core hole.

### NaCuO2, a competing phase

Within 0.02 Å its space group is C2/m, and its cell of 4 atoms has these vectors in Å, which fix x, y and z: a₁ = (0.0000, -2.7280, 0.0000); a₂ = (-3.1326, 1.3640, -0.0010); a₃ = (-0.0190, 1.3640, -5.1726). Each atom's number in VASP's tables for this cell (a supercell has its own), its site and its fractional coordinates are:

```
  1 O1    0.33502 0.39642 0.27362
  2 O1    0.66498 0.60358 0.72638
  3 Na1   0.50000 0.00000 0.00000
  4 Cu1   0.00000 0.50000 0.50000
```

(This table is printed above, under “Core-level photoemission of NaCuAgAuO2, polymorph F1”.)

Its holes are made in a supercell of 56 atoms, in which a hole's images lie at least 8.3 Å away. The electron leaves the cell, whose charge a uniform background cancels.

With this electronic permittivity, from r²SCAN for independent particles, the images' energy is 0.447 eV.

(This output is printed above, under “Core-level photoemission of NaCuAgAuO2, polymorph F1”.)

A hole in O1's 1s shell, on a 3×3×3 mesh. The settings with the hole are below, and then the last cycles without it and with it.

(This output is printed above, under “Core-level photoemission of NaCuAgAuO2, polymorph F1”.)

The transitions use 528 bands on a 3×3×3 mesh, and are amplified 10000 times. These are VASP's rows round the strongest, with the energy in eV on its own scale and ε₂ along xx, yy and zz, cut of the off-diagonal columns, which aren't used:

```
    517.273835297688      0.039351658020      0.002127539565      0.477738485264
    517.294398566170      0.108951841789      0.005274819304      1.334395524370
    517.314961834651      0.226447141020      0.009456417441      2.804787836578
    517.335525103133      0.364920952238      0.012336320329      4.589435042957
    517.356088371614      0.483176324578      0.011933779364      6.200211891836
    517.376651640095      0.562834363550      0.008967413473      7.382646764148
    517.397214908577      0.590033307469      0.005731793046      7.873273349005
    517.417778177058      0.529556868971      0.003542321278      7.132913120779
    517.438341445540      0.378529539388      0.003308710064      5.117728129310
    517.458904714021      0.205011496744      0.011602548072      2.774158376532
    517.479467982503      0.082083439903      0.058525631685      1.110419985644
    517.500031250984      0.024120503536      0.229451620171      0.326708777545
    517.520594519466      0.005407215548      0.663015477760      0.075188800347
```

In the strongest row the mean of xx, yy and zz is 2.82, so before any further broadening σ = 517.4 eV × (2.82/10000) × 619 Å³/(ħc = 1973.3 eV Å) = 4.58 Mb, as 1 Å² is 100 Mb. The table's scale differs from the bands' by a constant, and on theirs that row is at 2.69 eV.

With the PAW file's arbitrary constant, the hole changes the energy by (-565.755) − (-435.113) = -130.642 eV, and the lowest empty level is at 2.630 eV. So on the scale with that constant, which isn't the photon's energy, the transitions begin at -128.012 eV. This site stands for O1.

A hole in Na1's 1s shell, on a 3×3×3 mesh. The settings with the hole are below, and then the last cycles without it and with it.

(This output is printed above, under “Core-level photoemission of NaCuAgAuO2, polymorph F1”.)

The transitions use 528 bands on a 3×3×3 mesh, and are amplified 40000 times. These are VASP's rows round the strongest, with the energy in eV on its own scale and ε₂ along xx, yy and zz, cut of the off-diagonal columns, which aren't used:

```
   1048.486603555787      0.469690043278      0.028075803209      2.216869149506
   1048.511686095643      0.476309035837      0.027097598005      2.163997491235
   1048.536768635498      0.544385550564      0.031490066846      1.986077262130
   1048.561851175354      0.569780120628      0.041301357356      1.921974930022
   1048.586933715210      0.520807252388      0.057412330031      1.966296377988
   1048.612016255065      0.500911608905      0.078014685051      2.072762321507
   1048.637098794921      0.527035017386      0.095207941138      2.202449859276
   1048.662181334777      0.490989811360      0.098328767068      2.163108049811
   1048.687263874632      0.381179520608      0.084135124589      1.768520544989
   1048.712346414488      0.284985209484      0.062159974614      1.162435926595
   1048.737428954344      0.216466118144      0.048088657886      0.641815342539
   1048.762511494199      0.148999636814      0.049093470175      0.319845510325
   1048.787594034055      0.103777605652      0.058402940915      0.175028385666
```

In the strongest row the mean of xx, yy and zz is 0.942, so before any further broadening σ = 1048.6 eV × (0.942/40000) × 619 Å³/(ħc = 1973.3 eV Å) = 0.774 Mb, as 1 Å² is 100 Mb. The table's scale differs from the bands' by a constant, and on theirs that row is at 14.89 eV.

With the PAW file's arbitrary constant, the hole changes the energy by (-621.275) − (-435.016) = -186.259 eV, and the lowest empty level is at 3.203 eV. So on the scale with that constant, which isn't the photon's energy, the transitions begin at -183.056 eV. This site stands for Na1.

A hole in Cu1's 1s shell, on a 3×3×3 mesh. The hole pulls an empty level down to the valence top or below it, and the gap, which is negative if an empty level of one spin lies under a filled one of the other, goes from 0.90 to 0.00 eV. Electrons flow into that level, and the charge may spread. The settings with the hole are below, and then the last cycles without it and with it.

```
ENCUT = 450
LREAL = Auto
NBANDS = 181
ISMEAR = 0
SIGMA = 0.03
NELECT = 344.0
METAGGA = R2SCAN
ICORELEVEL = 2
CLNT = 3
CLN = 1
CLL = 0
CLZ = 1

       N       E                     dE             d eps       ncg     rms          rms(c)
DAV:   9    -0.435230257492E+03   -0.47054E-04   -0.60263E-04  7588   0.207E-01    0.243E-02
DAV:  10    -0.435230249469E+03    0.80226E-05   -0.61384E-05  3075   0.126E-01
   1 F= -.43523025E+03 E0= -.43523025E+03  d E =-.195417E-51
the core state eigenenergies are
  43-  1s  -8908.3043  2s  -1078.8984  2p   -934.5313

       N       E                     dE             d eps       ncg     rms          rms(c)
DAV:  20    -0.898289691577E+03    0.64461E-03   -0.10049E-03  6344   0.538E-01    0.114E-01
DAV:  21    -0.898289682219E+03    0.93575E-05   -0.48110E-04  5153   0.262E-01
   1 F= -.89828968E+03 E0= -.89828179E+03  d E =-.157855E-01
```

The transitions use 528 bands on a 3×3×3 mesh, and are amplified 3e+06 times. These are VASP's rows round the strongest, with the energy in eV on its own scale and ε₂ along xx, yy and zz, cut of the off-diagonal columns, which aren't used:

```
   8860.148435985253      1.576908440398      0.005535465255      0.082950385730
   8860.175717205735      1.758911811290      0.005300183896      0.082190433530
   8860.202998426217      1.596650395954      0.005762986774      0.070703322960
   8860.230279646699      1.555802606780      0.007224237695      0.077929203732
   8860.257560867181      2.251584481506      0.010857788160      0.129904561396
   8860.284842087663      3.483079312855      0.018312724287      0.206283625404
   8860.312123308146      3.870516434800      0.023943348274      0.226107794950
   8860.339404528628      2.823106274588      0.020087091048      0.160604969007
   8860.366685749110      1.669289019540      0.011517191179      0.090554644644
   8860.393966969592      1.367728316769      0.008985214738      0.071885116377
   8860.421248190074      1.485080070643      0.015082304555      0.080406454699
   8860.448529410558      1.880339548333      0.022168845128      0.107832898007
   8860.475810631040      2.802286324662      0.021266103372      0.168881614210
```

In the strongest row the mean of xx, yy and zz is 1.37, so before any further broadening σ = 8860.3 eV × (1.37/3e+06) × 619 Å³/(ħc = 1973.3 eV Å) = 0.127 Mb, as 1 Å² is 100 Mb. The table's scale differs from the bands' by a constant, and on theirs that row is at 9.59 eV.

With the PAW file's arbitrary constant, the hole changes the energy by (-898.282) − (-435.230) = -463.052 eV, and the lowest empty level is at 2.232 eV. So on the scale with that constant, which isn't the photon's energy, the transitions begin at -460.819 eV. This site stands for Cu1.

### AgAu, a competing phase

Within 0.02 Å its space group is P4/mmm, and its cell of 2 atoms has these vectors in Å, which fix x, y and z: a₁ = (2.8978, 0.0000, 0.0000); a₂ = (0.0000, 2.8978, 0.0000); a₃ = (0.0000, 0.0000, 4.0718). Each atom's number in VASP's tables for this cell (a supercell has its own), its site and its fractional coordinates are:

```
  1 Ag1   0.00000 0.00000 0.50000
  2 Au1   0.50000 0.50000 0.00000
```

(This table is printed above, under “Core-level photoemission of NaCuAgAuO2, polymorph F1”.)

Its holes are made in a supercell of 34 atoms, in which a hole's images lie at least 8.6 Å away. It has no gap, so the electron stays in the cell, at the Fermi level.

A hole in Ag1's 1s shell, on a 4×4×4 mesh. The settings with the hole are below, and then the last cycles without it and with it.

```
ENCUT = 450
LREAL = Auto
NBANDS = 207
ISMEAR = 0
SIGMA = 0.1
NELECT = 383.0
METAGGA = R2SCAN
ICORELEVEL = 2
CLNT = 1
CLN = 1
CLL = 0
CLZ = 1

       N       E                     dE             d eps       ncg     rms          rms(c)
DAV:   7    -0.122369670997E+04   -0.67921E-04   -0.68877E-04 15610   0.616E-02    0.383E-02
DAV:   8    -0.122369670903E+04    0.93068E-06   -0.42889E-05  9200   0.109E-01
   1 F= -.12236967E+04 E0= -.12236751E+04  d E =-.432888E-01
the core state eigenenergies are
   1-  1s -25423.4740  2s  -3756.9997  2p  -3374.6619  3s   -689.7771  3p   -562.9455
       3d   -362.8846

       N       E                     dE             d eps       ncg     rms          rms(c)
DAV:  10    -0.120906574116E+04    0.50060E-04   -0.21633E-04 16740   0.511E-02    0.321E-02
DAV:  11    -0.120906576089E+04   -0.19737E-04   -0.22917E-05  8780   0.253E-02
   1 F= -.12090658E+04 E0= -.12090413E+04  d E =-.489426E-01
```

The transitions use 540 bands on a 5×5×5 mesh, and are amplified 2e+07 times. These are VASP's rows round the strongest, with the energy in eV on its own scale and ε₂ along xx, yy and zz, cut of the off-diagonal columns, which aren't used:

```
  25341.413704428105      0.346136380813      0.427313803539      0.380106722701
  25341.439265511974      0.396167265747      0.413746799276      0.296893913442
  25341.464826595839      0.457366958564      0.439441788134      0.297218196881
  25341.490387679707      0.468348898687      0.478191247941      0.385969865504
  25341.515948763572      0.462901746659      0.501048646187      0.516553653091
  25341.541509847437      0.483373449833      0.502740397167      0.618873615055
  25341.567070931305      0.494675413410      0.485011647841      0.663504938653
  25341.592632015170      0.455243517554      0.450484906899      0.661871526287
  25341.618193099035      0.386851494119      0.402845401826      0.612623576941
  25341.643754182904      0.342965734974      0.338956281387      0.551453637418
  25341.669315266769      0.346895499617      0.278480015210      0.561125531556
  25341.694876350633      0.363855867598      0.272382227362      0.632586171789
  25341.720437434502      0.354396297433      0.341928333040      0.658215091597
```

In the strongest row the mean of xx, yy and zz is 0.548, so before any further broadening σ = 25341.6 eV × (0.548/2e+07) × 581 Å³/(ħc = 1973.3 eV Å) = 0.0204 Mb, as 1 Å² is 100 Mb. The table's scale differs from the bands' by a constant, and on theirs that row is at 19.85 eV.

With the PAW file's arbitrary constant, the hole changes the energy by (-1209.041) − (-1223.675) = 14.634 eV, and the lowest empty level is at 8.860 eV, with the Fermi level at 8.864. So on the scale with that constant, which isn't the photon's energy, the transitions begin at 14.630 eV. This site stands for Ag1.

### The spectra

Each is the mean over directions and sites, broadened by a Gaussian of 0.7 eV and a Lorentzian of 0.4 eV. Energies are counted from where the reference's curve first reaches half its greatest height. Two crystals' maxima need not be the same features. So the reference's whole curve is moved, in steps of 0.01 eV up to 4 either way, and scaled, until it fits the other best by least squares, leaving out the last 4 eV. The misfit is the root mean square of what is left, as a share of the curve's own, and the shift is given only where that is under 15%. Transitions are kept up to 20 eV above the lowest empty level, or until bands run out, so an edge with weak low states ends soon after its main peak. A charged cell's images would raise a tightly bound final state by their energy and lower a free one by as much, so they aren't corrected for. The error bar is the largest of the difference between two crystals' image energies, the fit's own uncertainty, taken as half the range of shifts whose misfit is within a tenth of the best, and the spectra's step of 0.05 eV. O's edge is without F1-277, for which it has no result. Na's edge is without F1-277, for which it has no result. Cu's edge is without F1-277, for which it has no result. Ag's edge is without F1-277, for which it has no result. Au's edge in NaCuAgAuO2 wasn't calculated. Cu's curve in F1-19 rests only on Cu8 (of 8 sites). No edge came from Cu4, which may differ. In F1-1 these sites' edges stand in for their element's other sites: O1 and O4 (of 4 sites). In F1-19 these sites' edges stand in for their element's other sites: O3 and O4 (of 16 sites); Na1 and Na6 (of 8 sites); Ag4 and Ag6 (of 8 sites). A hole on Cu closes or all but closes the gap in NaCuO2, so its charge may spread there. Transitions were kept up to at most 20 eV above the lowest empty level, and these curves end within 1 eV of their highest point: Cu's in NaCuAgAuO2 (F1) and NaCuO2. So their main peak may be missing from the maxima, and a zero that one of them sets is only at half the height that it had reached.

#### O

The curves' zero, the half height of NaCuO2's, lies at -128.32 eV on the scale with the file's constant. The cross-sections are in Mb per atom.

| Energy (eV) | NaCuAgAuO2 (F1) | NaCuO2 |
| --- | --- | --- |
| -2.70 | 0.00469 | 0.00814 |
| -2.45 | 0.00543 | 0.0096 |
| -2.20 | 0.00636 | 0.0115 |
| -1.95 | 0.00755 | 0.014 |
| -1.70 | 0.00909 | 0.0175 |
| -1.45 | 0.0112 | 0.0226 |
| -1.20 | 0.0141 | 0.0304 |
| -0.95 | 0.0184 | 0.0438 |
| -0.70 | 0.0254 | 0.0701 |
| -0.45 | 0.0383 | 0.131 |
| -0.20 | 0.0666 | 0.275 |
| +0.05 | 0.131 | 0.536 |
| +0.30 | 0.253 | 0.816 |
| +0.55 | 0.405 | 0.905 |
| +0.80 | 0.508 | 0.745 |
| +1.05 | 0.526 | 0.514 |
| +1.30 | 0.499 | 0.354 |
| +1.55 | 0.449 | 0.257 |
| +1.80 | 0.366 | 0.18 |
| +2.05 | 0.269 | 0.119 |
| +2.30 | 0.189 | 0.0768 |
| +2.55 | 0.137 | 0.0499 |
| +2.80 | 0.112 | 0.0346 |
| +3.05 | 0.106 | 0.027 |
| +3.30 | 0.107 | 0.0235 |
| +3.55 | 0.109 | 0.0222 |
| +3.80 | 0.116 | 0.0224 |
| +4.05 | 0.126 | 0.0237 |
| +4.30 | 0.137 | 0.0267 |
| +4.55 | 0.148 | 0.0321 |
| +4.80 | 0.166 | 0.0418 |
| +5.05 | 0.2 | 0.0588 |
| +5.30 | 0.25 | 0.0848 |
| +5.55 | 0.314 | 0.123 |
| +5.80 | 0.389 | 0.183 |
| +6.05 | 0.465 | 0.282 |
| +6.30 | 0.526 | 0.422 |
| +6.55 | 0.56 | 0.577 |
| +6.80 | 0.58 | 0.71 |
| +7.05 | 0.605 | 0.772 |
| +7.30 | 0.642 | 0.742 |
| +7.55 | 0.684 | 0.665 |
| +7.80 | 0.718 | 0.59 |
| +8.05 | 0.729 | 0.531 |
| +8.30 | 0.725 | 0.494 |
| +8.55 | 0.718 | 0.482 |
| +8.80 | 0.713 | 0.512 |
| +9.05 | 0.72 | 0.6 |
| +9.30 | 0.752 | 0.727 |
| +9.55 | 0.792 | 0.836 |
| +9.80 | 0.811 | 0.889 |
| +10.05 | 0.796 | 0.894 |
| +10.30 | 0.75 | 0.856 |
| +10.55 | 0.69 | 0.783 |
| +10.80 | 0.645 | 0.712 |
| +11.05 | 0.624 | 0.667 |
| +11.30 | 0.602 | 0.646 |
| +11.55 | 0.554 | 0.63 |
| +11.80 | 0.492 | 0.614 |
| +12.05 | 0.448 | 0.601 |
| +12.30 | 0.428 | 0.601 |
| +12.55 | 0.423 | 0.601 |
| +12.80 | 0.422 | 0.575 |
| +13.05 | 0.427 | 0.528 |
| +13.30 | 0.436 | 0.485 |
| +13.55 | 0.446 | 0.464 |
| +13.80 | 0.449 | 0.474 |
| +14.05 | 0.442 | 0.501 |
| +14.30 | 0.432 | 0.511 |
| +14.55 | 0.428 | 0.484 |
| +14.80 | 0.436 | 0.435 |
| +15.05 | 0.461 | 0.398 |
| +15.30 | 0.505 | 0.396 |
| +15.55 | 0.568 | 0.423 |
| +15.80 | 0.632 | 0.454 |
| +16.05 | 0.666 | 0.471 |
| +16.30 | 0.657 | 0.481 |
| +16.55 | 0.622 | 0.502 |
| +16.80 | 0.589 | 0.532 |
| +17.05 | 0.573 | 0.561 |
| +17.30 | 0.577 | 0.593 |
| +17.55 | 0.587 | 0.634 |
| +17.80 | 0.59 | 0.662 |
| +18.05 | 0.58 | 0.663 |
| +18.30 | 0.572 | 0.658 |
| +18.55 | 0.577 | 0.655 |
| +18.80 | 0.59 | 0.643 |
| +19.05 | 0.597 | 0.616 |
| +19.30 | 0.591 |  |

#### Na

The curves' zero, the half height of NaCuO2's, lies at -176.58 eV on the scale with the file's constant. The cross-sections are in Mb per atom.

| Energy (eV) | NaCuAgAuO2 (F1) | NaCuO2 |
| --- | --- | --- |
| -9.50 | 0 | 0 |
| -9.25 | 0 | 0 |
| -9.00 | 0 | 0 |
| -8.75 | 0.000268 | 0 |
| -8.50 | 0.000326 | 0.000359 |
| -8.25 | 0.000404 | 0.000459 |
| -8.00 | 0.000512 | 0.000617 |
| -7.75 | 0.000675 | 0.000873 |
| -7.50 | 0.000934 | 0.00128 |
| -7.25 | 0.0014 | 0.00198 |
| -7.00 | 0.00239 | 0.00354 |
| -6.75 | 0.0045 | 0.00709 |
| -6.50 | 0.00842 | 0.0133 |
| -6.25 | 0.0137 | 0.0201 |
| -6.00 | 0.0181 | 0.0231 |
| -5.75 | 0.0195 | 0.0201 |
| -5.50 | 0.0182 | 0.0141 |
| -5.25 | 0.0153 | 0.00869 |
| -5.00 | 0.0118 | 0.00529 |
| -4.75 | 0.00907 | 0.00343 |
| -4.50 | 0.00781 | 0.00256 |
| -4.25 | 0.00788 | 0.00228 |
| -4.00 | 0.00867 | 0.00236 |
| -3.75 | 0.00982 | 0.00263 |
| -3.50 | 0.0113 | 0.00297 |
| -3.25 | 0.0131 | 0.00344 |
| -3.00 | 0.0152 | 0.0041 |
| -2.75 | 0.018 | 0.00503 |
| -2.50 | 0.0217 | 0.00634 |
| -2.25 | 0.0267 | 0.00814 |
| -2.00 | 0.0331 | 0.0108 |
| -1.75 | 0.0409 | 0.0159 |
| -1.50 | 0.0509 | 0.0254 |
| -1.25 | 0.0648 | 0.0398 |
| -1.00 | 0.0826 | 0.0573 |
| -0.75 | 0.102 | 0.0783 |
| -0.50 | 0.122 | 0.106 |
| -0.25 | 0.139 | 0.14 |
| +0.00 | 0.154 | 0.175 |
| +0.25 | 0.166 | 0.193 |
| +0.50 | 0.177 | 0.184 |
| +0.75 | 0.185 | 0.166 |
| +1.00 | 0.188 | 0.16 |
| +1.25 | 0.187 | 0.175 |
| +1.50 | 0.182 | 0.209 |
| +1.75 | 0.174 | 0.248 |
| +2.00 | 0.169 | 0.269 |
| +2.25 | 0.174 | 0.26 |
| +2.50 | 0.188 | 0.235 |
| +2.75 | 0.201 | 0.213 |
| +3.00 | 0.206 | 0.2 |
| +3.25 | 0.203 | 0.194 |
| +3.50 | 0.201 | 0.193 |
| +3.75 | 0.204 | 0.191 |
| +4.00 | 0.208 | 0.193 |
| +4.25 | 0.213 | 0.205 |
| +4.50 | 0.221 | 0.24 |
| +4.75 | 0.239 | 0.294 |
| +5.00 | 0.259 | 0.338 |
| +5.25 | 0.264 | 0.335 |
| +5.50 | 0.254 | 0.294 |
| +5.75 | 0.24 | 0.252 |
| +6.00 | 0.231 | 0.226 |
| +6.25 | 0.223 | 0.209 |
| +6.50 | 0.215 | 0.197 |
| +6.75 | 0.208 | 0.185 |
| +7.00 | 0.202 | 0.172 |
| +7.25 | 0.198 | 0.164 |
| +7.50 | 0.197 | 0.163 |
| +7.75 | 0.201 | 0.17 |
| +8.00 | 0.207 | 0.184 |
| +8.25 | 0.211 | 0.204 |
| +8.50 | 0.214 | 0.225 |
| +8.75 | 0.215 | 0.241 |
| +9.00 | 0.212 | 0.245 |
| +9.25 | 0.206 | 0.236 |
| +9.50 | 0.202 | 0.222 |
| +9.75 | 0.197 | 0.21 |
| +10.00 | 0.191 | 0.201 |
| +10.25 | 0.185 | 0.192 |
| +10.50 | 0.179 | 0.181 |
| +10.75 | 0.174 | 0.169 |
| +11.00 | 0.171 | 0.16 |
| +11.25 | 0.168 | 0.153 |
| +11.50 | 0.165 | 0.148 |
| +11.75 | 0.16 | 0.143 |
| +12.00 | 0.155 | 0.139 |
| +12.25 | 0.152 | 0.136 |

#### Cu

The curves' zero, the half height of NaCuO2's, lies at -453.85 eV on the scale with the file's constant. The cross-sections are in Mb per atom.

| Energy (eV) | NaCuAgAuO2 (F1) | NaCuO2 |
| --- | --- | --- |
| -10.70 | 0 | 0 |
| -10.45 | 0 | 0 |
| -10.20 | 0 | 0 |
| -9.95 | 0 | 0 |
| -9.70 | 0 | 0 |
| -9.45 | 0 | 0 |
| -9.20 | 0 | 0 |
| -8.95 | 0 | 0 |
| -8.70 | 0 | 0 |
| -8.45 | 0.00006 | 0 |
| -8.20 | 0.000101 | 0 |
| -7.95 | 0.000173 | 0 |
| -7.70 | 0.000278 | 0 |
| -7.45 | 0.0004 | 0 |
| -7.20 | 0.000532 | 0 |
| -6.95 | 0.000671 | 0.0000486 |
| -6.70 | 0.00078 | 0.0000702 |
| -6.45 | 0.000817 | 0.000122 |
| -6.20 | 0.000766 | 0.000235 |
| -5.95 | 0.000671 | 0.000415 |
| -5.70 | 0.0006 | 0.000605 |
| -5.45 | 0.000593 | 0.000712 |
| -5.20 | 0.000636 | 0.000685 |
| -4.95 | 0.000704 | 0.000559 |
| -4.70 | 0.000797 | 0.000418 |
| -4.45 | 0.000934 | 0.000316 |
| -4.20 | 0.00113 | 0.000266 |
| -3.95 | 0.00142 | 0.000258 |
| -3.70 | 0.0018 | 0.000273 |
| -3.45 | 0.00232 | 0.000303 |
| -3.20 | 0.00307 | 0.000345 |
| -2.95 | 0.00402 | 0.000399 |
| -2.70 | 0.00508 | 0.000469 |
| -2.45 | 0.00626 | 0.000558 |
| -2.20 | 0.00776 | 0.000683 |
| -1.95 | 0.00963 | 0.000864 |
| -1.70 | 0.0116 | 0.00113 |
| -1.45 | 0.0131 | 0.00154 |
| -1.20 | 0.0142 | 0.00221 |
| -0.95 | 0.0151 | 0.00344 |
| -0.70 | 0.0162 | 0.00579 |
| -0.45 | 0.0181 | 0.01 |
| -0.20 | 0.0206 | 0.0173 |
| +0.05 | 0.0227 | 0.0276 |
| +0.30 | 0.0229 | 0.0371 |
| +0.55 | 0.021 | 0.0398 |
| +0.80 | 0.0182 | 0.0341 |
| +1.05 | 0.0155 | 0.0251 |
| +1.30 | 0.0136 | 0.0179 |
| +1.55 | 0.0126 | 0.0136 |
| +1.80 | 0.0125 | 0.0112 |
| +2.05 | 0.0128 | 0.0102 |
| +2.30 | 0.0133 | 0.0102 |
| +2.55 | 0.0135 | 0.0107 |
| +2.80 | 0.0136 | 0.0109 |
| +3.05 | 0.0136 | 0.0104 |
| +3.30 | 0.0138 | 0.00962 |
| +3.55 | 0.0142 | 0.00935 |
| +3.80 | 0.0146 | 0.00981 |
| +4.05 | 0.0151 | 0.0107 |
| +4.30 | 0.0156 | 0.0118 |
| +4.55 | 0.0162 | 0.0128 |
| +4.80 | 0.0169 | 0.0136 |
| +5.05 | 0.0179 | 0.014 |
| +5.30 | 0.0195 | 0.014 |
| +5.55 | 0.0213 | 0.014 |
| +5.80 | 0.0227 | 0.0144 |
| +6.05 | 0.0233 | 0.0147 |
| +6.30 | 0.0235 | 0.0147 |
| +6.55 | 0.0236 | 0.0151 |
| +6.80 | 0.0239 | 0.0159 |
| +7.05 | 0.025 | 0.0171 |
| +7.30 | 0.0268 | 0.0185 |
| +7.55 | 0.0293 | 0.0197 |
| +7.80 | 0.032 | 0.0207 |
| +8.05 | 0.0342 | 0.0213 |
| +8.30 | 0.0356 | 0.0224 |
| +8.55 | 0.0365 | 0.0246 |
| +8.80 | 0.0373 | 0.0278 |
| +9.05 | 0.0386 | 0.0309 |
| +9.30 | 0.0408 | 0.0334 |
| +9.55 | 0.0437 | 0.035 |
| +9.80 | 0.0469 | 0.0359 |
| +10.05 | 0.0495 | 0.0363 |
| +10.30 | 0.0507 | 0.0366 |
| +10.55 | 0.0504 | 0.0381 |
| +10.80 | 0.0488 | 0.0409 |
| +11.05 | 0.0464 | 0.0436 |
| +11.30 |  | 0.045 |
| +11.55 |  | 0.046 |
| +11.80 |  | 0.0472 |

#### Ag

The curves' zero, the half height of AgAu's, lies at 21.96 eV on the scale with the file's constant. The cross-sections are in Mb per atom.

| Energy (eV) | NaCuAgAuO2 (F1) | AgAu |
| --- | --- | --- |
| -10.65 | 0.0000397 | 0.0000419 |
| -10.40 | 0.0000472 | 0.0000497 |
| -10.15 | 0.0000561 | 0.0000588 |
| -9.90 | 0.0000666 | 0.0000697 |
| -9.65 | 0.0000801 | 0.0000836 |
| -9.40 | 0.0000977 | 0.000101 |
| -9.15 | 0.000121 | 0.000124 |
| -8.90 | 0.000153 | 0.000157 |
| -8.65 | 0.000203 | 0.000206 |
| -8.40 | 0.000291 | 0.000289 |
| -8.15 | 0.00046 | 0.000458 |
| -7.90 | 0.00078 | 0.000819 |
| -7.65 | 0.00129 | 0.00148 |
| -7.40 | 0.00197 | 0.00238 |
| -7.15 | 0.00272 | 0.00318 |
| -6.90 | 0.00342 | 0.00369 |
| -6.65 | 0.00398 | 0.00397 |
| -6.40 | 0.00432 | 0.00419 |
| -6.15 | 0.00446 | 0.00437 |
| -5.90 | 0.00447 | 0.00447 |
| -5.65 | 0.00442 | 0.00445 |
| -5.40 | 0.00441 | 0.00438 |
| -5.15 | 0.00447 | 0.00435 |
| -4.90 | 0.00455 | 0.00434 |
| -4.65 | 0.0046 | 0.00429 |
| -4.40 | 0.0047 | 0.00419 |
| -4.15 | 0.00491 | 0.00413 |
| -3.90 | 0.00529 | 0.00418 |
| -3.65 | 0.0058 | 0.00431 |
| -3.40 | 0.00638 | 0.00444 |
| -3.15 | 0.00698 | 0.00459 |
| -2.90 | 0.00753 | 0.00477 |
| -2.65 | 0.00787 | 0.00499 |
| -2.40 | 0.00784 | 0.00521 |
| -2.15 | 0.0075 | 0.00546 |
| -1.90 | 0.007 | 0.00574 |
| -1.65 | 0.00652 | 0.00602 |
| -1.40 | 0.00624 | 0.00615 |
| -1.15 | 0.00624 | 0.00617 |
| -0.90 | 0.00644 | 0.0062 |
| -0.65 | 0.00676 | 0.00635 |
| -0.40 | 0.00712 | 0.00666 |
| -0.15 | 0.00743 | 0.00719 |
| +0.10 | 0.00767 | 0.00792 |
| +0.35 | 0.00785 | 0.00867 |
| +0.60 | 0.00799 | 0.00923 |
| +0.85 | 0.00812 | 0.00952 |
| +1.10 | 0.00832 | 0.0096 |
| +1.35 | 0.00864 | 0.00967 |
| +1.60 | 0.00902 | 0.0099 |
| +1.85 | 0.00936 | 0.0105 |
| +2.10 | 0.00959 | 0.0114 |
| +2.35 | 0.00969 | 0.0124 |
| +2.60 | 0.00957 | 0.0131 |
| +2.85 | 0.00934 | 0.0136 |
| +3.10 | 0.00922 | 0.0142 |
| +3.35 | 0.00936 | 0.0147 |
| +3.60 | 0.00971 | 0.015 |
| +3.85 | 0.0102 | 0.0149 |
| +4.10 | 0.0106 | 0.0145 |
| +4.35 | 0.011 | 0.0139 |
| +4.60 | 0.0112 | 0.0133 |
| +4.85 | 0.0112 | 0.0127 |
| +5.10 | 0.0112 | 0.0122 |
| +5.35 | 0.0115 | 0.0119 |
| +5.60 | 0.0123 | 0.0115 |
| +5.85 | 0.0133 | 0.0112 |
| +6.10 | 0.0141 | 0.0108 |
| +6.35 | 0.0146 | 0.0103 |
| +6.60 | 0.0147 | 0.00993 |
| +6.85 | 0.0145 | 0.00967 |
| +7.10 | 0.0141 | 0.00939 |
| +7.35 | 0.0137 | 0.00903 |
| +7.60 | 0.0132 | 0.00859 |
| +7.85 | 0.0126 | 0.00806 |
| +8.10 | 0.0118 | 0.00751 |
| +8.35 | 0.011 | 0.00713 |
| +8.60 | 0.0106 | 0.00707 |
| +8.85 | 0.0105 | 0.00729 |
| +9.10 | 0.0107 | 0.00759 |
| +9.35 | 0.0109 | 0.00797 |
| +9.60 | 0.011 | 0.00871 |
| +9.85 | 0.0111 | 0.00998 |
| +10.10 | 0.0111 | 0.0114 |
| +10.35 | 0.011 | 0.0124 |
| +10.60 | 0.0109 | 0.0127 |
| +10.85 | 0.0106 | 0.0124 |
| +11.10 | 0.0103 | 0.0119 |
| +11.35 |  | 0.0114 |

| Element | Phase | Reference | Up to five most prominent maxima, in eV (height in Mb) | Misfit to the reference (%) | Shift that aligns them (eV) |
| --- | --- | --- | --- | --- | --- |
| O | NaCuAgAuO2 (F1) | NaCuO2 | +1.0 (0.527), +9.8 (0.811), +16.1 (0.667) | 29.6 | shapes differ |
| O | NaCuO2 | NaCuO2 | +0.5 (0.91), +7.1 (0.773), +9.9 (0.897), +14.2 (0.512), +17.9 (0.665) | the reference |  |
| Na | NaCuAgAuO2 (F1) | NaCuO2 | -5.7 (0.0195), +1.0 (0.188), +5.2 (0.264), +8.6 (0.215) | 17.9 | shapes differ |
| Na | NaCuO2 | NaCuO2 | -6.0 (0.0231), +0.3 (0.193), +2.0 (0.269), +5.1 (0.343), +8.9 (0.246) | the reference |  |
| Cu | NaCuAgAuO2 (F1) | NaCuO2 | +0.2 (0.0231), +10.3 (0.0508) | 36.4 | shapes differ |
| Cu | NaCuO2 | NaCuO2 | +0.5 (0.04) | the reference |  |
| Ag | NaCuAgAuO2 (F1) | AgAu | -2.5 (0.0079), +2.3 (0.00969), +6.5 (0.0147), +9.9 (0.0111) | 24.0 | shapes differ |
| Ag | AgAu | AgAu | +3.6 (0.015), +10.5 (0.0127) | the reference |  |

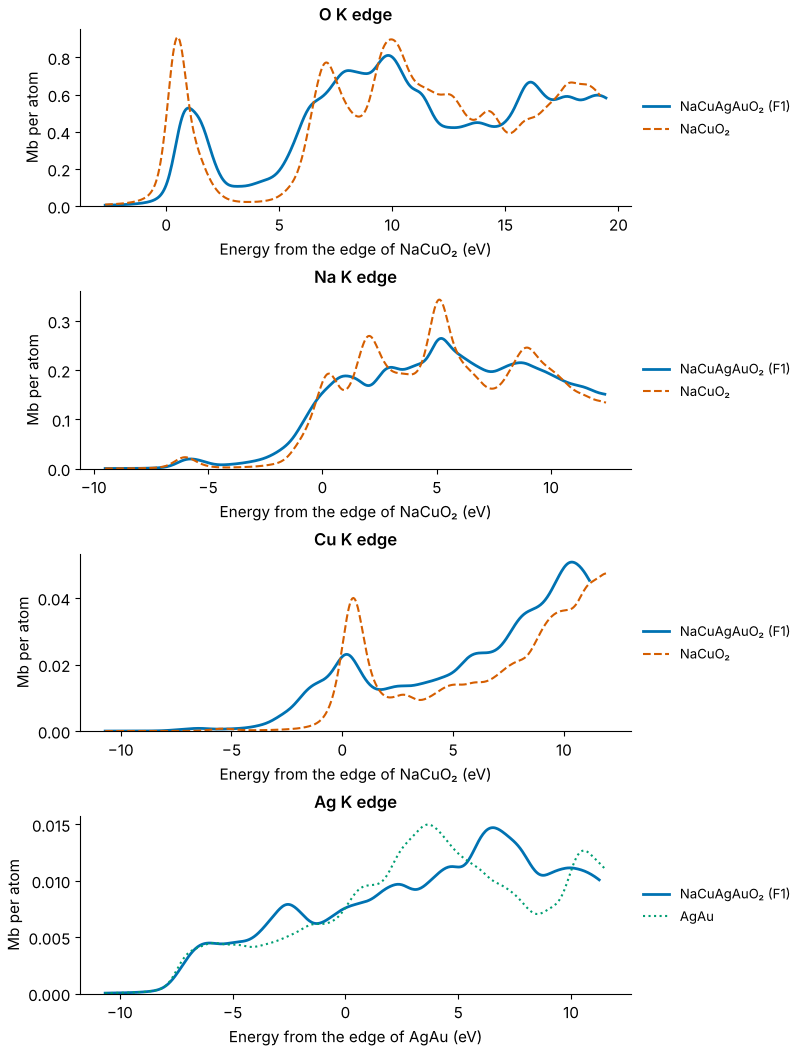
The K edges of a powder of NaCuAgAuO2 (F1) and of its competing phases, with a whole core hole, in r²SCAN. Lines are broadened by a Gaussian of 0.7 eV and a Lorentzian of 0.4 eV. The hole's lifetime isn't included, and would blur a heavy element's edge much more.

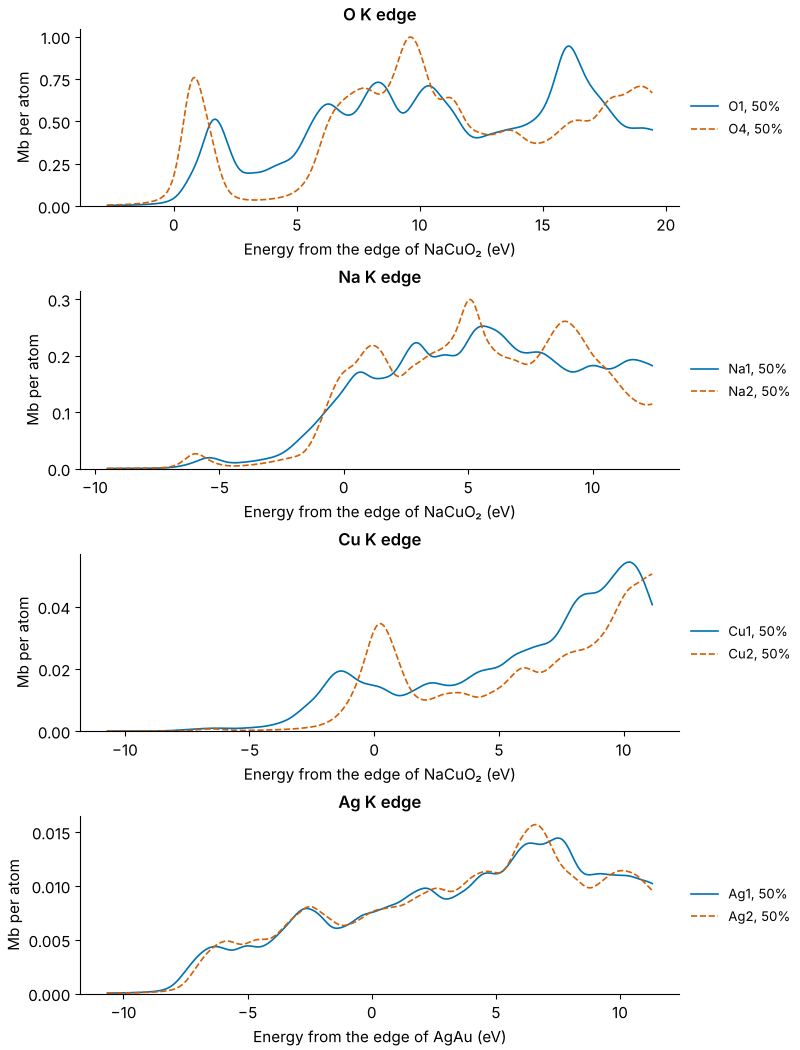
The K edges of single sites of NaCuAgAuO2 (F1-1), each with the share of the element's atoms that it stands for.

Each is the whole time from the start to the converged result. Like runs can differ several times over from one machine to another.

```
```

